# Simulated properties of Cs7K6Rb7Tl7N9, polymorph S354

The nominal charges in Cs7K6Rb7Tl7N9 are Cs +1, K +1, Rb +1, Tl +1 and N -3. A structure search gave the polymorphs and their orderings their names. “The learned potential” is the interatomic potential of that search. PET-MAD and PET-OMat are open learned potentials, and are named wherever they're used. Our DFT code, like VASP, is a plane-wave DFT code. These logs supplement a report on the compound, whose other calculations supply the inputs that aren't derived here.

S354, an ordered state, as relaxed in r²SCAN+rVV10 with no U, in fractional coordinates:
P1; a 8.397, b 9.214, c 23.585, α 88.5, β 89.6, γ 66.6
Cs 0.188 0.956 0.910
Cs 0.366 0.496 0.792
Cs 0.953 0.263 0.754
Cs 0.482 0.351 0.979
Cs 0.903 0.561 0.881
Cs 0.638 0.040 0.830
Cs 0.723 0.923 0.433
K 0.717 0.529 0.620
K 0.359 0.741 0.501
K 0.809 0.385 0.445
K 0.286 0.441 0.384
K 0.334 0.903 0.707
K 0.888 0.791 0.697
Rb 0.713 0.810 0.059
Rb 0.046 0.225 0.099
Rb 0.253 0.680 0.159
Rb 0.183 0.004 0.330
Rb 0.788 0.575 0.261
Rb 0.598 0.146 0.218
Rb 0.952 0.019 0.574
Tl 0.279 0.564 0.631
Tl 0.553 0.213 0.670
Tl 0.491 0.315 0.534
Tl 0.238 0.164 0.488
Tl 0.069 0.549 0.521
Tl 0.527 0.968 0.583
Tl 0.185 0.273 0.615
N 0.288 0.267 0.882
N 0.505 0.768 0.819
N 0.695 0.339 0.868
N 0.829 0.242 0.883
N 0.700 0.633 0.747
N 0.053 0.908 0.785
N 0.211 0.252 0.843
N 0.604 0.701 0.783
N 0.032 0.805 0.810
Cs has 0 to 8 N at 3.01–3.66 Å; K has 0 to 4 N at 2.78–3.22 Å; N–N contacts of 1.17–1.18 Å.
By those neighbours, the Cs polyhedra share corners, edges and faces with one another and form isolated groups and sheets; no two Rb share an anion; the K polyhedra share corners with one another and form isolated groups and chains; no two Tl share an anion. All the bonds between cations and anions together form isolated groups and sheets.

A calculation below may use another cell or other axes, or relax the structure again.

## Vibrations at the zone centre, in DFT: polymorph S354 of Cs7K6Rb7Tl7N9

### The relaxed cell

Frequencies are curvatures of the energy at its minimum, and a low one moves a lot with a small error in the structure. So the cell and the atoms were relaxed again with the settings that give the forces: r²SCAN+rVV10 in our DFT code, with projector-augmented waves up to 500 eV and a mesh of 5×4×2 k-points through Γ. All the runs here are without spin polarisation or spin–orbit coupling, so what follows holds for the unpolarised crystal only. Our DFT code's steps follow, between which the energy can also shift slightly as the basis follows the cell. The aim was forces under 0.004 eV/Å and stresses under 0.01 GPa.

| Step | Energy above the lowest (meV/atom) | Largest force component (eV/Å) | Pressure (GPa) |
| --- | --- | --- | --- |
| 1 | 0.193 | 0.0451 | -0.018 |
| 2 | 0.092 | 0.0519 | 0.002 |
| 3 | 0.032 | 0.0204 | -0.004 |
| 4 | 0.018 | 0.0269 | 0.001 |
| 5 | 0.004 | 0.0309 | -0.002 |
| 6 | 0.002 | 0.0054 | 0.000 |
| 7 | 0.000 | 0.0018 | 0.000 |
| 8 | 0.000 | 0.0012 | 0.000 |

The volume went from 46.499 to 46.304 Å³ per atom. The total energy at rest is -4322.8883 eV per atom, which compares only with runs of the same build and settings. The space group is P1 and the point group 1. The primitive cell that it returned, averaged over that symmetry, has these vectors, as rows in Å. They fix the Cartesian axes x, y and z of every tensor below:

```
 8.4025  -0.0168  -0.0004
 3.6450   8.4435   0.0069
 0.1460   0.6277  23.4762
```

| Atom | Fractional coordinates in the primitive cell |
| --- | --- |
| N1 | 0.29006 0.27065 0.88231 |
| N2 | 0.50630 0.77056 0.82036 |
| N3 | 0.69498 0.33984 0.86980 |
| N4 | 0.82985 0.24320 0.88296 |
| N5 | 0.70012 0.63140 0.74840 |
| N6 | 0.05157 0.90693 0.78656 |
| N7 | 0.21473 0.25225 0.84320 |
| N8 | 0.60457 0.70118 0.78477 |
| N9 | 0.03317 0.80098 0.81082 |
| K1 | 0.71640 0.52726 0.61869 |
| K2 | 0.35608 0.74011 0.49935 |
| K3 | 0.80755 0.38263 0.44243 |
| K4 | 0.28396 0.44076 0.38153 |
| K5 | 0.33508 0.90084 0.70715 |
| K6 | 0.88897 0.78882 0.69719 |
| Rb1 | 0.70926 0.81269 0.06104 |
| Rb2 | 0.05060 0.22694 0.10205 |
| Rb3 | 0.25051 0.68033 0.15987 |
| Rb4 | 0.18165 0.00639 0.32679 |
| Rb5 | 0.78534 0.58061 0.26000 |
| Rb6 | 0.60041 0.14980 0.21851 |
| Rb7 | 0.94955 0.01875 0.57337 |
| Cs1 | 0.18621 0.95759 0.91056 |
| Cs2 | 0.37043 0.49644 0.79228 |
| Cs3 | 0.95458 0.26136 0.75407 |
| Cs4 | 0.48189 0.35458 0.97958 |
| Cs5 | 0.90539 0.55920 0.88275 |
| Cs6 | 0.64136 0.04177 0.83091 |
| Cs7 | 0.72327 0.92103 0.43206 |
| Tl1 | 0.27783 0.56270 0.63014 |
| Tl2 | 0.55180 0.21192 0.66958 |
| Tl3 | 0.49080 0.31368 0.53280 |
| Tl4 | 0.23648 0.16339 0.48620 |
| Tl5 | 0.06921 0.54489 0.51954 |
| Tl6 | 0.52433 0.96756 0.58219 |
| Tl7 | 0.18555 0.27085 0.61463 |

On the 5×4×2 k-mesh, r²SCAN+rVV10 gives this structure no gap. The levels are filled as a metal's, with a Gaussian smearing of 0.1 eV, and the frequencies can depend on both that width and the mesh. The response to an electric field wasn't calculated, as that is done here only for gaps above 0.3 eV.

### Displaced cells and force constants

Each atom that symmetry doesn't relate to an earlier one was moved by 0.015 Å, in as many directions as its site's symmetry needs, and in both senses unless symmetry turns one into the other. That takes 216 cells, where there would be 216 without symmetry. Our DFT code returned these energies in eV (at zero smearing) and forces along x, y and z in eV/Å, with the shifts in Å:

```
at rest; energy -155623.977054
N1 -0.00001 -0.00016 0.00035
N2 0.00043 0.00011 0.00040
N3 -0.00060 0.00120 -0.00007
N4 0.00022 -0.00101 0.00011
N5 -0.00037 -0.00008 0.00059
N6 0.00057 0.00047 0.00017
N7 -0.00012 0.00002 -0.00047
N8 0.00011 -0.00026 -0.00055
N9 -0.00094 -0.00052 -0.00034
K1 -0.00013 -0.00006 -0.00011
K2 -0.00010 0.00008 0.00007
K3 0.00004 0.00004 0.00009
K4 0.00013 -0.00001 0.00023
K5 -0.00032 -0.00011 0.00008
K6 0.00007 0.00018 -0.00012
Rb1 -0.00003 0.00001 -0.00013
Rb2 0.00001 -0.00005 -0.00004
Rb3 0.00001 -0.00017 -0.00001
Rb4 -0.00002 -0.00016 -0.00005
Rb5 -0.00004 -0.00001 0.00009
Rb6 0.00013 0.00011 0.00004
Rb7 0.00018 -0.00001 0.00037
Cs1 -0.00008 0.00015 -0.00024
Cs2 0.00003 0.00011 0.00008
Cs3 0.00010 0.00007 0.00001
Cs4 0.00016 0.00032 -0.00034
Cs5 0.00008 -0.00019 0.00007
Cs6 0.00025 -0.00002 0.00000
Cs7 -0.00012 -0.00002 0.00006
Tl1 -0.00008 0.00013 0.00020
Tl2 -0.00001 -0.00014 -0.00006
Tl3 -0.00002 -0.00002 -0.00004
Tl4 0.00005 0.00009 -0.00005
Tl5 0.00011 0.00013 -0.00035
Tl6 0.00008 -0.00025 0.00011
Tl7 0.00022 0.00002 -0.00015

N1 moved by 0.01500 -0.00003 0.00000; energy -155623.973835
N1 -0.42498 -0.09216 -0.49563
N2 0.00293 -0.00383 -0.00210
N3 0.02575 -0.01847 0.01030
N4 -0.02660 0.01892 -0.00736
N5 0.00009 0.00086 0.00035
N6 -0.00834 -0.01466 0.00872
N7 0.40731 0.09786 0.49373
N8 -0.00229 0.00173 0.00205
N9 0.00838 0.01426 -0.01109
K1 -0.00013 0.00004 0.00021
K2 -0.00012 0.00014 0.00016
K3 0.00000 -0.00003 0.00025
K4 0.00003 -0.00004 0.00035
K5 0.00051 0.00059 0.00177
K6 -0.00054 -0.00050 -0.00013
Rb1 -0.00017 0.00034 0.00021
Rb2 0.00009 -0.00016 0.00019
Rb3 0.00003 -0.00006 0.00020
Rb4 -0.00001 -0.00014 -0.00008
Rb5 0.00000 0.00006 0.00000
Rb6 0.00012 -0.00001 0.00014
Rb7 0.00021 -0.00006 0.00029
Cs1 0.00940 0.01148 -0.00333
Cs2 -0.00485 -0.00412 0.00208
Cs3 0.00876 0.00077 0.00836
Cs4 -0.00054 0.00032 -0.00177
Cs5 0.01236 -0.01276 -0.00029
Cs6 -0.00842 -0.00030 -0.00168
Cs7 -0.00011 0.00002 0.00016
Tl1 0.00018 -0.00010 -0.00075
Tl2 0.00035 0.00047 -0.00274
Tl3 -0.00089 -0.00019 -0.00058
Tl4 0.00016 0.00007 -0.00014
Tl5 0.00035 -0.00029 -0.00048
Tl6 -0.00005 -0.00017 -0.00036
Tl7 0.00103 0.00010 -0.00101

N1 moved by -0.01500 0.00003 0.00000; energy -155623.973805
N1 0.43695 0.09913 0.53412
N2 -0.00204 0.00402 0.00286
N3 -0.02673 0.02077 -0.01045
N4 0.02690 -0.02085 0.00756
N5 -0.00080 -0.00104 0.00083
N6 0.00941 0.01541 -0.00824
N7 -0.41969 -0.10521 -0.53247
N8 0.00247 -0.00221 -0.00309
N9 -0.01020 -0.01515 0.01031
K1 -0.00013 -0.00017 -0.00043
K2 -0.00007 0.00002 -0.00003
K3 0.00008 0.00010 -0.00007
K4 0.00023 0.00003 0.00012
K5 -0.00115 -0.00082 -0.00161
K6 0.00067 0.00086 -0.00009
Rb1 0.00012 -0.00033 -0.00047
Rb2 -0.00009 0.00006 -0.00026
Rb3 0.00000 -0.00028 -0.00022
Rb4 -0.00002 -0.00017 -0.00002
Rb5 -0.00008 -0.00008 0.00019
Rb6 0.00013 0.00023 -0.00007
Rb7 0.00015 0.00005 0.00045
Cs1 -0.00958 -0.01126 0.00282
Cs2 0.00490 0.00433 -0.00195
Cs3 -0.00861 -0.00061 -0.00845
Cs4 0.00099 0.00038 0.00129
Cs5 -0.01227 0.01274 0.00043
Cs6 0.00898 0.00011 0.00162
Cs7 -0.00013 -0.00006 -0.00004
Tl1 -0.00035 0.00037 0.00113
Tl2 -0.00034 -0.00076 0.00262
Tl3 0.00087 0.00016 0.00048
Tl4 -0.00006 0.00011 0.00004
Tl5 -0.00014 0.00055 -0.00024
Tl6 0.00022 -0.00034 0.00057
Tl7 -0.00062 -0.00007 0.00072

N1 moved by 0.00595 0.01377 0.00001; energy -155623.975738
N1 -0.25797 -0.08878 -0.32184
N2 0.00215 -0.00227 -0.00157
N3 0.01603 -0.01187 0.00713
N4 -0.01611 0.01188 -0.00579
N5 -0.00067 0.00064 0.00100
N6 -0.00576 -0.00907 0.00485
N7 0.25406 0.07844 0.32028
N8 -0.00178 0.00099 0.00048
N9 0.00513 0.00869 -0.00715
K1 -0.00018 0.00006 0.00002
K2 -0.00007 0.00011 0.00006
K3 -0.00005 0.00000 0.00019
K4 0.00011 0.00000 0.00028
K5 0.00026 0.00021 0.00113
K6 -0.00026 -0.00039 -0.00021
Rb1 -0.00019 0.00023 0.00021
Rb2 0.00020 -0.00019 0.00007
Rb3 0.00006 -0.00009 0.00011
Rb4 -0.00001 -0.00016 -0.00008
Rb5 -0.00003 0.00002 0.00002
Rb6 0.00012 0.00006 0.00011
Rb7 0.00022 -0.00001 0.00037
Cs1 0.00617 0.00832 -0.00167
Cs2 -0.00032 0.00093 -0.00266
Cs3 0.00592 -0.00074 0.00518
Cs4 -0.00051 0.00250 -0.00098
Cs5 0.00491 -0.00684 0.00007
Cs6 -0.01226 0.00742 0.00406
Cs7 -0.00016 0.00001 0.00011
Tl1 -0.00005 -0.00008 -0.00024
Tl2 0.00015 0.00030 -0.00192
Tl3 -0.00059 -0.00019 -0.00045
Tl4 0.00018 0.00008 0.00002
Tl5 0.00030 -0.00022 -0.00026
Tl6 -0.00004 -0.00019 -0.00017
Tl7 0.00104 0.00018 -0.00079

N1 moved by -0.00595 -0.01377 -0.00001; energy -155623.975651
N1 0.26019 0.08025 0.33051
N2 -0.00126 0.00248 0.00230
N3 -0.01683 0.01395 -0.00715
N4 0.01619 -0.01366 0.00596
N5 -0.00011 -0.00075 0.00025
N6 0.00681 0.00980 -0.00429
N7 -0.25657 -0.07018 -0.32920
N8 0.00203 -0.00152 -0.00159
N9 -0.00703 -0.00957 0.00631
K1 -0.00008 -0.00019 -0.00024
K2 -0.00012 0.00006 0.00007
K3 0.00013 0.00007 -0.00002
K4 0.00015 -0.00001 0.00019
K5 -0.00090 -0.00044 -0.00098
K6 0.00041 0.00073 -0.00003
Rb1 0.00014 -0.00025 -0.00045
Rb2 -0.00020 0.00009 -0.00014
Rb3 -0.00003 -0.00024 -0.00013
Rb4 -0.00002 -0.00016 -0.00002
Rb5 -0.00005 -0.00004 0.00017
Rb6 0.00014 0.00017 -0.00004
Rb7 0.00014 0.00000 0.00037
Cs1 -0.00646 -0.00809 0.00109
Cs2 0.00040 -0.00064 0.00269
Cs3 -0.00572 0.00097 -0.00518
Cs4 0.00091 -0.00183 0.00040
Cs5 -0.00459 0.00637 0.00004
Cs6 0.01269 -0.00732 -0.00397
Cs7 -0.00008 -0.00006 0.00000
Tl1 -0.00011 0.00035 0.00063
Tl2 -0.00016 -0.00060 0.00180
Tl3 0.00057 0.00015 0.00036
Tl4 -0.00008 0.00009 -0.00012
Tl5 -0.00008 0.00049 -0.00045
Tl6 0.00021 -0.00032 0.00037
Tl7 -0.00062 -0.00015 0.00049

N1 moved by 0.00009 0.00040 0.01499; energy -155623.971860
N1 -0.49303 -0.12802 -0.68738
N2 0.00273 -0.00377 -0.00274
N3 0.02665 -0.02351 0.00905
N4 -0.02585 0.02356 -0.00521
N5 -0.00028 0.00112 -0.00001
N6 -0.00927 -0.01689 0.00811
N7 0.49084 0.13004 0.66647
N8 -0.00149 0.00159 0.00268
N9 0.00994 0.01827 -0.01170
K1 -0.00003 -0.00006 0.00034
K2 -0.00016 0.00009 0.00019
K3 0.00006 -0.00005 0.00027
K4 0.00007 -0.00008 0.00040
K5 0.00059 0.00135 0.00211
K6 -0.00063 -0.00064 -0.00053
Rb1 -0.00020 0.00039 0.00048
Rb2 0.00037 -0.00009 -0.00065
Rb3 0.00011 -0.00022 0.00022
Rb4 -0.00001 -0.00015 -0.00015
Rb5 -0.00001 0.00006 -0.00006
Rb6 0.00015 0.00007 0.00009
Rb7 0.00028 -0.00002 0.00031
Cs1 0.01013 0.00997 -0.00238
Cs2 -0.01290 -0.01320 0.01131
Cs3 0.01244 0.00097 0.00809
Cs4 -0.00456 -0.00041 0.00072
Cs5 0.01269 -0.01240 -0.00002
Cs6 -0.01911 0.01172 0.00579
Cs7 -0.00019 0.00010 0.00021
Tl1 0.00005 -0.00020 -0.00069
Tl2 -0.00043 0.00055 -0.00248
Tl3 -0.00059 -0.00014 -0.00063
Tl4 0.00029 0.00035 -0.00014
Tl5 0.00037 -0.00055 -0.00035
Tl6 0.00000 -0.00007 -0.00025
Tl7 0.00101 0.00026 -0.00147

N1 moved by -0.00009 -0.00040 -0.01499; energy -155623.971455
N1 0.54844 0.14119 0.73874
N2 -0.00188 0.00403 0.00354
N3 -0.02782 0.02596 -0.00923
N4 0.02638 -0.02572 0.00536
N5 -0.00045 -0.00128 0.00121
N6 0.01045 0.01795 -0.00781
N7 -0.54698 -0.14370 -0.71815
N8 0.00171 -0.00213 -0.00382
N9 -0.01193 -0.01950 0.01110
K1 -0.00023 -0.00007 -0.00056
K2 -0.00003 0.00007 -0.00006
K3 0.00002 0.00012 -0.00010
K4 0.00019 0.00008 0.00006
K5 -0.00124 -0.00160 -0.00199
K6 0.00078 0.00100 0.00029
Rb1 0.00014 -0.00037 -0.00076
Rb2 -0.00034 -0.00001 0.00053
Rb3 -0.00007 -0.00011 -0.00024
Rb4 -0.00002 -0.00017 0.00005
Rb5 -0.00007 -0.00008 0.00025
Rb6 0.00011 0.00016 -0.00002
Rb7 0.00009 0.00001 0.00043
Cs1 -0.01036 -0.00963 0.00194
Cs2 0.01320 0.01375 -0.01138
Cs3 -0.01249 -0.00079 -0.00822
Cs4 0.00512 0.00115 -0.00107
Cs5 -0.01254 0.01206 0.00025
Cs6 0.01985 -0.01193 -0.00570
Cs7 -0.00005 -0.00015 -0.00011
Tl1 -0.00022 0.00049 0.00110
Tl2 0.00043 -0.00085 0.00240
Tl3 0.00058 0.00011 0.00056
Tl4 -0.00019 -0.00019 0.00005
Tl5 -0.00016 0.00082 -0.00034
Tl6 0.00017 -0.00044 0.00047
Tl7 -0.00059 -0.00023 0.00120

N2 moved by 0.01500 -0.00003 0.00000; energy -155623.974573
N1 0.00240 0.00061 0.00255
N2 -0.33044 0.29034 0.41189
N3 -0.00279 0.00387 -0.00083
N4 0.00180 -0.00245 0.00083
N5 -0.01068 -0.03620 -0.04708
N6 0.00714 0.00655 -0.00416
N7 -0.00163 -0.00115 -0.00334
N8 0.33065 -0.26267 -0.36549
N9 -0.00396 -0.00772 0.00494
K1 -0.00026 0.00088 0.00271
K2 -0.00013 0.00012 0.00011
K3 0.00009 0.00003 0.00017
K4 0.00008 -0.00005 0.00034
K5 0.00064 0.00006 -0.00279
K6 -0.00213 -0.00114 0.00040
Rb1 0.00000 0.00004 -0.00009
Rb2 0.00001 -0.00007 -0.00006
Rb3 0.00003 -0.00015 -0.00007
Rb4 0.00000 -0.00014 -0.00002
Rb5 -0.00004 -0.00001 0.00009
Rb6 0.00013 0.00011 0.00003
Rb7 0.00006 -0.00007 0.00035
Cs1 0.00028 0.00078 -0.00025
Cs2 0.00140 0.00056 0.00044
Cs3 -0.00078 0.00238 -0.00057
Cs4 -0.00004 -0.00001 -0.00016
Cs5 0.00190 -0.00162 -0.00029
Cs6 0.00736 0.00722 0.00081
Cs7 -0.00017 -0.00001 0.00015
Tl1 -0.00042 -0.00021 0.00033
Tl2 -0.00075 -0.00010 0.00015
Tl3 -0.00001 -0.00014 0.00004
Tl4 0.00006 0.00002 -0.00036
Tl5 0.00007 0.00030 -0.00027
Tl6 -0.00014 0.00016 0.00002
Tl7 0.00029 -0.00012 -0.00050

N2 moved by -0.01500 0.00003 0.00000; energy -155623.974576
N1 -0.00259 -0.00096 -0.00201
N2 0.32944 -0.27523 -0.39089
N3 0.00179 -0.00167 0.00080
N4 -0.00151 0.00060 -0.00066
N5 0.00890 0.03463 0.04607
N6 -0.00612 -0.00586 0.00466
N7 0.00154 0.00122 0.00258
N8 -0.32738 0.24859 0.34640
N9 0.00212 0.00690 -0.00576
K1 0.00000 -0.00100 -0.00288
K2 -0.00007 0.00005 0.00002
K3 -0.00001 0.00004 0.00001
K4 0.00017 0.00004 0.00013
K5 -0.00125 -0.00032 0.00297
K6 0.00221 0.00149 -0.00062
Rb1 -0.00005 -0.00003 -0.00016
Rb2 0.00000 -0.00003 -0.00001
Rb3 0.00000 -0.00018 0.00005
Rb4 -0.00003 -0.00017 -0.00009
Rb5 -0.00005 -0.00001 0.00009
Rb6 0.00013 0.00011 0.00004
Rb7 0.00030 0.00005 0.00039
Cs1 -0.00045 -0.00046 -0.00020
Cs2 -0.00140 -0.00043 -0.00038
Cs3 0.00096 -0.00221 0.00055
Cs4 0.00036 0.00065 -0.00051
Cs5 -0.00175 0.00129 0.00041
Cs6 -0.00681 -0.00706 -0.00080
Cs7 -0.00006 -0.00003 -0.00004
Tl1 0.00025 0.00049 0.00005
Tl2 0.00073 -0.00019 -0.00030
Tl3 -0.00003 0.00011 -0.00013
Tl4 0.00006 0.00016 0.00027
Tl5 0.00015 -0.00004 -0.00044
Tl6 0.00031 -0.00067 0.00018
Tl7 0.00015 0.00016 0.00019

N2 moved by 0.00595 0.01377 0.00001; energy -155623.975835
N1 -0.00269 -0.00067 -0.00234
N2 0.12695 -0.23570 -0.24096
N3 0.00189 0.00086 0.00083
N4 -0.00112 0.00159 0.00018
N5 -0.04239 -0.01438 0.03319
N6 -0.00103 -0.00129 0.00083
N7 0.00238 0.00178 0.00218
N8 -0.09501 0.23476 0.20529
N9 0.00083 0.00027 -0.00176
K1 -0.00029 -0.00077 -0.00156
K2 -0.00007 0.00005 0.00004
K3 0.00002 0.00004 0.00003
K4 0.00015 0.00001 0.00016
K5 -0.00005 0.00088 0.00170
K6 0.00142 0.00142 -0.00040
Rb1 -0.00007 -0.00006 -0.00012
Rb2 0.00001 -0.00004 -0.00004
Rb3 0.00001 -0.00017 0.00000
Rb4 -0.00002 -0.00017 -0.00009
Rb5 -0.00004 -0.00001 0.00009
Rb6 0.00013 0.00011 0.00004
Rb7 0.00027 0.00006 0.00033
Cs1 0.00022 0.00048 -0.00036
Cs2 0.00255 0.00423 0.00219
Cs3 -0.00015 -0.00176 -0.00009
Cs4 0.00018 0.00024 -0.00007
Cs5 -0.00093 0.00180 0.00045
Cs6 0.00636 0.00636 -0.00009
Cs7 -0.00010 0.00000 0.00002
Tl1 -0.00019 0.00028 0.00044
Tl2 0.00038 0.00011 -0.00013
Tl3 0.00003 0.00010 -0.00005
Tl4 -0.00004 0.00021 -0.00006
Tl5 0.00011 -0.00001 -0.00031
Tl6 0.00022 -0.00067 0.00035
Tl7 0.00012 0.00004 0.00009

N2 moved by -0.00595 -0.01377 -0.00001; energy -155623.975826
N1 0.00257 0.00033 0.00294
N2 -0.13010 0.23026 0.24302
N3 -0.00291 0.00140 -0.00090
N4 0.00143 -0.00345 -0.00001
N5 0.04265 0.01476 -0.03307
N6 0.00205 0.00205 -0.00039
N7 -0.00254 -0.00170 -0.00299
N8 0.09801 -0.23035 -0.20652
N9 -0.00258 -0.00112 0.00097
K1 0.00004 0.00064 0.00133
K2 -0.00013 0.00011 0.00009
K3 0.00006 0.00003 0.00014
K4 0.00011 -0.00002 0.00031
K5 -0.00057 -0.00113 -0.00147
K6 -0.00127 -0.00103 0.00016
Rb1 0.00002 0.00007 -0.00013
Rb2 0.00001 -0.00006 -0.00003
Rb3 0.00002 -0.00017 -0.00001
Rb4 -0.00001 -0.00014 -0.00001
Rb5 -0.00004 -0.00001 0.00010
Rb6 0.00013 0.00012 0.00004
Rb7 0.00010 -0.00007 0.00041
Cs1 -0.00037 -0.00022 -0.00015
Cs2 -0.00269 -0.00423 -0.00213
Cs3 0.00036 0.00188 0.00010
Cs4 0.00014 0.00040 -0.00060
Cs5 0.00104 -0.00211 -0.00034
Cs6 -0.00548 -0.00605 0.00012
Cs7 -0.00013 -0.00004 0.00009
Tl1 0.00003 -0.00001 -0.00005
Tl2 -0.00038 -0.00039 -0.00002
Tl3 -0.00007 -0.00014 -0.00005
Tl4 0.00016 -0.00002 -0.00003
Tl5 0.00011 0.00026 -0.00039
Tl6 -0.00005 0.00015 -0.00014
Tl7 0.00031 0.00000 -0.00039

N2 moved by 0.00009 0.00040 0.01499; energy -155623.972127
N1 -0.00265 -0.00123 -0.00294
N2 0.38755 -0.42423 -0.64333
N3 0.00559 -0.00460 0.00157
N4 -0.00470 0.00367 -0.00088
N5 -0.05555 0.05401 0.03716
N6 -0.00024 -0.00180 0.00042
N7 0.00187 0.00119 0.00292
N8 -0.33355 0.36916 0.60144
N9 -0.00051 0.00211 -0.00243
K1 -0.00025 -0.00133 -0.00367
K2 -0.00008 0.00003 -0.00003
K3 -0.00001 0.00005 -0.00008
K4 0.00020 0.00007 0.00004
K5 -0.00039 -0.00006 0.00659
K6 0.00325 0.00302 -0.00115
Rb1 -0.00002 -0.00009 -0.00008
Rb2 -0.00001 -0.00006 -0.00001
Rb3 0.00002 -0.00018 0.00006
Rb4 -0.00002 -0.00019 -0.00012
Rb5 -0.00006 0.00000 0.00008
Rb6 0.00012 0.00012 0.00003
Rb7 0.00029 0.00011 0.00031
Cs1 0.00032 -0.00077 0.00017
Cs2 0.00092 0.00325 0.00215
Cs3 0.00067 -0.00381 0.00125
Cs4 0.00054 0.00090 -0.00058
Cs5 -0.00216 0.00277 0.00080
Cs6 -0.00220 -0.00246 -0.00066
Cs7 -0.00005 -0.00002 -0.00010
Tl1 0.00010 0.00056 0.00043
Tl2 0.00088 -0.00003 -0.00016
Tl3 -0.00002 0.00016 -0.00010
Tl4 -0.00004 0.00024 0.00022
Tl5 0.00011 -0.00021 -0.00045
Tl6 0.00017 -0.00055 0.00053
Tl7 -0.00006 0.00018 0.00058

N2 moved by -0.00009 -0.00040 -0.01499; energy -155623.971897
N1 0.00248 0.00087 0.00344
N2 -0.42490 0.46494 0.68278
N3 -0.00662 0.00669 -0.00157
N4 0.00494 -0.00544 0.00102
N5 0.05777 -0.05726 -0.03664
N6 0.00116 0.00235 0.00013
N7 -0.00193 -0.00114 -0.00363
N8 0.36918 -0.40714 -0.64037
N9 -0.00114 -0.00277 0.00154
K1 0.00001 0.00122 0.00355
K2 -0.00012 0.00013 0.00017
K3 0.00009 0.00002 0.00025
K4 0.00006 -0.00008 0.00043
K5 -0.00025 -0.00016 -0.00655
K6 -0.00322 -0.00274 0.00095
Rb1 -0.00004 0.00009 -0.00020
Rb2 0.00003 -0.00004 -0.00005
Rb3 0.00001 -0.00016 -0.00007
Rb4 -0.00001 -0.00012 0.00001
Rb5 -0.00002 -0.00002 0.00010
Rb6 0.00014 0.00011 0.00004
Rb7 0.00007 -0.00012 0.00043
Cs1 -0.00054 0.00109 -0.00064
Cs2 -0.00078 -0.00298 -0.00200
Cs3 -0.00051 0.00408 -0.00130
Cs4 -0.00021 -0.00024 -0.00010
Cs5 0.00232 -0.00309 -0.00071
Cs6 0.00262 0.00234 0.00063
Cs7 -0.00019 -0.00002 0.00021
Tl1 -0.00026 -0.00030 -0.00005
Tl2 -0.00090 -0.00025 0.00001
Tl3 -0.00001 -0.00019 0.00000
Tl4 0.00016 -0.00006 -0.00032
Tl5 0.00011 0.00047 -0.00025
Tl6 0.00000 0.00004 -0.00033
Tl7 0.00051 -0.00014 -0.00090

N3 moved by 0.01500 -0.00003 0.00000; energy -155623.973062
N1 0.02623 0.00637 0.02734
N2 -0.00186 0.00372 0.00645
N3 -0.55014 0.54161 -0.20613
N4 0.53245 -0.54707 0.20960
N5 -0.00088 -0.00124 0.00040
N6 0.00973 0.01916 -0.01016
N7 -0.02490 -0.00476 -0.02742
N8 0.00428 -0.00515 -0.00402
N9 -0.01234 -0.01654 0.01231
K1 -0.00011 -0.00008 -0.00080
K2 -0.00004 0.00004 -0.00007
K3 -0.00002 0.00010 -0.00014
K4 0.00025 0.00008 -0.00002
K5 -0.00075 0.00049 -0.00062
K6 0.00122 0.00055 -0.00055
Rb1 0.00019 -0.00010 -0.00093
Rb2 0.00012 0.00001 0.00039
Rb3 0.00001 -0.00015 -0.00019
Rb4 -0.00005 -0.00019 -0.00010
Rb5 -0.00011 -0.00007 0.00021
Rb6 0.00017 0.00019 -0.00006
Rb7 0.00025 -0.00004 0.00040
Cs1 0.00632 -0.00641 0.00149
Cs2 -0.00258 0.00213 -0.00244
Cs3 0.00903 -0.00313 -0.01006
Cs4 -0.00604 0.00158 0.00363
Cs5 0.02072 0.01321 -0.00040
Cs6 -0.01077 -0.00429 -0.00352
Cs7 -0.00007 -0.00011 -0.00015
Tl1 -0.00053 0.00029 0.00125
Tl2 0.00020 -0.00071 0.00246
Tl3 0.00035 0.00020 0.00040
Tl4 0.00009 0.00039 0.00028
Tl5 -0.00004 0.00045 -0.00046
Tl6 0.00023 -0.00048 0.00074
Tl7 -0.00057 -0.00005 0.00089

N3 moved by -0.01500 0.00003 0.00000; energy -155623.972965
N1 -0.02635 -0.00673 -0.02658
N2 0.00271 -0.00348 -0.00562
N3 0.52494 -0.49467 0.18907
N4 -0.50813 0.50017 -0.19237
N5 0.00018 0.00104 0.00072
N6 -0.00862 -0.01827 0.01055
N7 0.02466 0.00482 0.02641
N8 -0.00409 0.00457 0.00301
N9 0.01051 0.01563 -0.01304
K1 -0.00014 -0.00005 0.00059
K2 -0.00016 0.00013 0.00020
K3 0.00011 -0.00003 0.00031
K4 0.00001 -0.00009 0.00049
K5 0.00011 -0.00071 0.00079
K6 -0.00108 -0.00019 0.00032
Rb1 -0.00023 0.00011 0.00066
Rb2 -0.00011 -0.00011 -0.00047
Rb3 0.00002 -0.00018 0.00017
Rb4 0.00002 -0.00012 -0.00001
Rb5 0.00002 0.00005 -0.00002
Rb6 0.00009 0.00004 0.00014
Rb7 0.00012 0.00003 0.00034
Cs1 -0.00646 0.00661 -0.00195
Cs2 0.00245 -0.00182 0.00244
Cs3 -0.00879 0.00322 0.00993
Cs4 0.00633 -0.00096 -0.00418
Cs5 -0.02013 -0.01310 0.00060
Cs6 0.01124 0.00419 0.00350
Cs7 -0.00017 0.00007 0.00026
Tl1 0.00035 -0.00002 -0.00085
Tl2 -0.00020 0.00042 -0.00257
Tl3 -0.00038 -0.00023 -0.00050
Tl4 0.00002 -0.00021 -0.00038
Tl5 0.00026 -0.00019 -0.00025
Tl6 -0.00006 -0.00004 -0.00053
Tl7 0.00098 0.00008 -0.00118

N3 moved by 0.00595 0.01377 0.00001; energy -155623.975541
N1 -0.00780 -0.00273 -0.01155
N2 0.00206 0.00017 -0.00240
N3 0.25556 -0.32712 0.10694
N4 -0.26867 0.30261 -0.11114
N5 -0.00108 0.00353 0.00073
N6 -0.00397 -0.00677 0.00408
N7 0.00999 0.00054 0.01273
N8 -0.00022 -0.00217 0.00072
N9 0.00430 0.00854 -0.00541
K1 -0.00010 -0.00001 0.00033
K2 -0.00006 0.00003 0.00017
K3 0.00003 0.00005 0.00013
K4 0.00007 -0.00004 0.00035
K5 -0.00007 -0.00045 0.00028
K6 -0.00029 -0.00016 -0.00028
Rb1 0.00002 0.00029 0.00012
Rb2 -0.00005 -0.00017 -0.00003
Rb3 0.00000 -0.00019 0.00011
Rb4 -0.00003 -0.00015 -0.00012
Rb5 0.00000 0.00000 0.00001
Rb6 0.00011 0.00009 0.00008
Rb7 0.00015 -0.00005 0.00037
Cs1 -0.00478 0.00415 -0.00156
Cs2 0.00215 0.00174 -0.00003
Cs3 -0.00453 0.00182 0.00458
Cs4 0.00677 0.00025 -0.00511
Cs5 0.00002 -0.00185 0.00199
Cs6 0.00977 0.01837 0.00642
Cs7 -0.00018 0.00003 0.00016
Tl1 -0.00001 0.00011 0.00000
Tl2 -0.00044 -0.00039 -0.00115
Tl3 -0.00004 -0.00005 -0.00035
Tl4 0.00021 -0.00002 -0.00003
Tl5 0.00004 0.00009 -0.00033
Tl6 0.00006 -0.00012 -0.00008
Tl7 0.00101 -0.00001 -0.00074

N3 moved by -0.00595 -0.01377 -0.00001; energy -155623.975609
N1 0.00742 0.00230 0.01204
N2 -0.00121 0.00005 0.00316
N3 -0.26721 0.32693 -0.10972
N4 0.27984 -0.30154 0.11416
N5 0.00032 -0.00358 0.00045
N6 0.00504 0.00755 -0.00368
N7 -0.01005 -0.00047 -0.01341
N8 0.00046 0.00156 -0.00184
N9 -0.00610 -0.00939 0.00466
K1 -0.00015 -0.00012 -0.00053
K2 -0.00013 0.00014 -0.00003
K3 0.00006 0.00002 0.00004
K4 0.00018 0.00003 0.00012
K5 -0.00057 0.00023 -0.00012
K6 0.00041 0.00051 0.00004
Rb1 -0.00008 -0.00028 -0.00038
Rb2 0.00007 0.00006 -0.00005
Rb3 0.00003 -0.00015 -0.00012
Rb4 0.00000 -0.00017 0.00002
Rb5 -0.00008 -0.00002 0.00018
Rb6 0.00014 0.00013 -0.00001
Rb7 0.00021 0.00004 0.00037
Cs1 0.00457 -0.00383 0.00107
Cs2 -0.00199 -0.00143 0.00016
Cs3 0.00463 -0.00157 -0.00442
Cs4 -0.00627 0.00037 0.00444
Cs5 0.00031 0.00152 -0.00181
Cs6 -0.00965 -0.01915 -0.00671
Cs7 -0.00005 -0.00007 -0.00005
Tl1 -0.00016 0.00016 0.00040
Tl2 0.00041 0.00010 0.00102
Tl3 0.00002 0.00002 0.00026
Tl4 -0.00010 0.00020 -0.00006
Tl5 0.00018 0.00016 -0.00036
Tl6 0.00010 -0.00039 0.00029
Tl7 -0.00058 0.00005 0.00042

N3 moved by 0.00009 0.00040 0.01499; energy -155623.976502
N1 0.00983 0.00295 0.00867
N2 -0.00032 0.00137 0.00181
N3 -0.18565 0.19061 -0.09292
N4 0.18397 -0.19405 0.07755
N5 0.00010 -0.00387 -0.00008
N6 0.00488 0.00947 -0.00405
N7 -0.00825 -0.00162 -0.00971
N8 0.00017 0.00102 0.00038
N9 -0.00644 -0.00896 0.00349
K1 -0.00012 -0.00009 -0.00057
K2 -0.00005 0.00010 0.00001
K3 0.00002 0.00004 -0.00001
K4 0.00020 0.00005 0.00013
K5 -0.00070 0.00020 -0.00035
K6 0.00072 0.00035 -0.00022
Rb1 0.00006 0.00003 -0.00037
Rb2 0.00023 -0.00001 0.00035
Rb3 0.00002 -0.00021 -0.00007
Rb4 -0.00003 -0.00018 -0.00003
Rb5 -0.00009 -0.00003 0.00010
Rb6 0.00016 0.00015 0.00001
Rb7 0.00027 0.00002 0.00044
Cs1 0.00270 -0.00276 -0.00037
Cs2 0.00060 -0.00035 0.00388
Cs3 0.00254 -0.00104 -0.00268
Cs4 -0.00961 0.00268 0.00995
Cs5 0.00606 0.00288 0.00085
Cs6 -0.00113 0.00106 0.00073
Cs7 -0.00007 -0.00010 -0.00002
Tl1 -0.00027 0.00045 0.00066
Tl2 0.00039 -0.00034 0.00100
Tl3 0.00019 0.00012 0.00035
Tl4 0.00014 0.00018 0.00020
Tl5 0.00013 0.00021 -0.00028
Tl6 0.00006 -0.00041 0.00046
Tl7 -0.00067 0.00002 0.00072

N3 moved by -0.00009 -0.00040 -0.01499; energy -155623.976207
N1 -0.01021 -0.00341 -0.00833
N2 0.00118 -0.00118 -0.00105
N3 0.18709 -0.19078 0.10111
N4 -0.18583 0.19440 -0.08578
N5 -0.00085 0.00377 0.00129
N6 -0.00388 -0.00898 0.00450
N7 0.00838 0.00177 0.00920
N8 0.00005 -0.00155 -0.00149
N9 0.00480 0.00834 -0.00436
K1 -0.00014 -0.00003 0.00037
K2 -0.00014 0.00006 0.00013
K3 0.00006 0.00003 0.00018
K4 0.00006 -0.00006 0.00034
K5 0.00005 -0.00042 0.00053
K6 -0.00059 0.00002 -0.00001
Rb1 -0.00011 -0.00003 0.00012
Rb2 -0.00021 -0.00010 -0.00041
Rb3 0.00001 -0.00013 0.00005
Rb4 -0.00001 -0.00013 -0.00008
Rb5 0.00000 0.00001 0.00008
Rb6 0.00010 0.00008 0.00007
Rb7 0.00009 -0.00004 0.00030
Cs1 -0.00294 0.00312 -0.00014
Cs2 -0.00058 0.00064 -0.00385
Cs3 -0.00235 0.00114 0.00277
Cs4 0.00977 -0.00199 -0.01047
Cs5 -0.00613 -0.00341 -0.00073
Cs6 0.00175 -0.00090 -0.00062
Cs7 -0.00017 0.00006 0.00013
Tl1 0.00011 -0.00018 -0.00026
Tl2 -0.00041 0.00005 -0.00116
Tl3 -0.00022 -0.00016 -0.00044
Tl4 -0.00004 -0.00001 -0.00030
Tl5 0.00009 0.00006 -0.00042
Tl6 0.00011 -0.00010 -0.00025
Tl7 0.00112 0.00002 -0.00104

N4 moved by 0.01500 -0.00003 0.00000; energy -155623.972903
N1 -0.02685 -0.00621 -0.02553
N2 0.00207 -0.00197 -0.00437
N3 0.50771 -0.50096 0.18780
N4 -0.52946 0.50152 -0.19322
N5 -0.00124 0.00320 0.00156
N6 -0.00830 -0.01730 0.00986
N7 0.02506 0.00401 0.02537
N8 -0.00143 0.00119 0.00006
N9 0.01028 0.01466 -0.01297
K1 -0.00014 -0.00011 0.00067
K2 -0.00015 0.00005 0.00017
K3 0.00008 0.00003 0.00021
K4 0.00008 -0.00009 0.00044
K5 -0.00006 -0.00042 0.00052
K6 -0.00098 -0.00019 0.00001
Rb1 -0.00031 -0.00006 0.00076
Rb2 -0.00005 -0.00013 -0.00070
Rb3 0.00002 -0.00024 0.00021
Rb4 0.00001 -0.00016 -0.00008
Rb5 0.00001 0.00005 -0.00002
Rb6 0.00008 0.00008 0.00006
Rb7 0.00013 0.00000 0.00033
Cs1 -0.00159 0.00139 0.00011
Cs2 0.00941 -0.00425 0.00641
Cs3 -0.00612 0.00297 0.00662
Cs4 0.01177 -0.00157 -0.01026
Cs5 -0.01073 -0.00659 0.00212
Cs6 0.01999 0.01109 0.00853
Cs7 -0.00019 0.00010 0.00022
Tl1 0.00016 -0.00001 -0.00028
Tl2 -0.00080 0.00028 -0.00217
Tl3 -0.00001 -0.00016 -0.00035
Tl4 0.00002 -0.00020 -0.00024
Tl5 0.00029 -0.00004 -0.00009
Tl6 -0.00003 -0.00009 -0.00034
Tl7 0.00129 0.00011 -0.00142

N4 moved by -0.01500 0.00003 0.00000; energy -155623.973053
N1 0.02676 0.00585 0.02617
N2 -0.00123 0.00224 0.00520
N3 -0.53287 0.54834 -0.20503
N4 0.55436 -0.54826 0.21062
N5 0.00050 -0.00332 -0.00039
N6 0.00939 0.01818 -0.00954
N7 -0.02531 -0.00394 -0.02634
N8 0.00169 -0.00180 -0.00120
N9 -0.01208 -0.01561 0.01234
K1 -0.00012 -0.00003 -0.00088
K2 -0.00004 0.00011 -0.00004
K3 0.00001 0.00004 -0.00004
K4 0.00018 0.00008 0.00003
K5 -0.00058 0.00021 -0.00037
K6 0.00112 0.00055 -0.00025
Rb1 0.00025 0.00006 -0.00103
Rb2 0.00007 0.00003 0.00061
Rb3 0.00001 -0.00009 -0.00022
Rb4 -0.00004 -0.00015 -0.00002
Rb5 -0.00009 -0.00007 0.00021
Rb6 0.00018 0.00015 0.00001
Rb7 0.00024 -0.00001 0.00041
Cs1 0.00151 -0.00125 -0.00053
Cs2 -0.00938 0.00454 -0.00635
Cs3 0.00633 -0.00279 -0.00651
Cs4 -0.01155 0.00231 0.00980
Cs5 0.01091 0.00623 -0.00196
Cs6 -0.01992 -0.01147 -0.00882
Cs7 -0.00005 -0.00014 -0.00011
Tl1 -0.00034 0.00027 0.00069
Tl2 0.00077 -0.00058 0.00207
Tl3 -0.00001 0.00013 0.00026
Tl4 0.00010 0.00039 0.00014
Tl5 -0.00007 0.00030 -0.00062
Tl6 0.00019 -0.00042 0.00055
Tl7 -0.00088 -0.00008 0.00112

N4 moved by 0.00595 0.01377 0.00001; energy -155623.975717
N1 0.00743 0.00226 0.01243
N2 -0.00031 0.00237 0.00261
N3 -0.27925 0.30128 -0.11286
N4 0.27141 -0.31246 0.11492
N5 -0.00069 -0.00228 0.00102
N6 0.00638 0.01020 -0.00721
N7 -0.01111 -0.00151 -0.01427
N8 0.00161 0.00038 -0.00271
N9 -0.00669 -0.01089 0.00752
K1 -0.00015 -0.00010 -0.00043
K2 -0.00009 0.00012 -0.00004
K3 0.00005 0.00004 0.00001
K4 0.00022 0.00004 0.00011
K5 -0.00084 0.00010 -0.00023
K6 0.00060 0.00022 -0.00019
Rb1 -0.00012 -0.00033 -0.00048
Rb2 0.00006 0.00002 -0.00016
Rb3 0.00003 -0.00013 -0.00012
Rb4 -0.00001 -0.00018 -0.00001
Rb5 -0.00009 -0.00004 0.00018
Rb6 0.00015 0.00016 -0.00001
Rb7 0.00022 0.00001 0.00038
Cs1 0.00217 -0.00030 0.00014
Cs2 -0.00421 0.00148 -0.00209
Cs3 0.00604 -0.00063 -0.00611
Cs4 -0.00543 0.00069 0.00390
Cs5 0.01132 0.01249 -0.00030
Cs6 0.00155 -0.00291 0.00136
Cs7 -0.00007 -0.00009 -0.00005
Tl1 -0.00015 0.00022 0.00049
Tl2 -0.00001 -0.00019 0.00126
Tl3 0.00025 0.00000 0.00029
Tl4 -0.00009 0.00012 0.00011
Tl5 0.00021 0.00020 -0.00023
Tl6 0.00016 -0.00046 0.00035
Tl7 -0.00053 0.00007 0.00037

N4 moved by -0.00595 -0.01377 -0.00001; energy -155623.975660
N1 -0.00788 -0.00269 -0.01189
N2 0.00117 -0.00221 -0.00182
N3 0.26736 -0.30206 0.10998
N4 -0.26035 0.31334 -0.11189
N5 -0.00004 0.00218 0.00016
N6 -0.00539 -0.00954 0.00767
N7 0.01115 0.00166 0.01344
N8 -0.00141 -0.00093 0.00160
N9 0.00501 0.01015 -0.00833
K1 -0.00010 -0.00003 0.00022
K2 -0.00011 0.00004 0.00017
K3 0.00003 0.00003 0.00016
K4 0.00004 -0.00005 0.00036
K5 0.00021 -0.00032 0.00040
K6 -0.00047 0.00014 -0.00005
Rb1 0.00007 0.00035 0.00021
Rb2 -0.00005 -0.00013 0.00007
Rb3 0.00000 -0.00020 0.00010
Rb4 -0.00002 -0.00014 -0.00010
Rb5 0.00001 0.00002 0.00000
Rb6 0.00011 0.00007 0.00009
Rb7 0.00014 -0.00002 0.00036
Cs1 -0.00233 0.00052 -0.00057
Cs2 0.00435 -0.00129 0.00226
Cs3 -0.00598 0.00077 0.00631
Cs4 0.00591 -0.00012 -0.00463
Cs5 -0.01088 -0.01234 0.00045
Cs6 -0.00126 0.00281 -0.00152
Cs7 -0.00016 0.00005 0.00016
Tl1 -0.00002 0.00005 -0.00010
Tl2 -0.00002 -0.00010 -0.00141
Tl3 -0.00028 -0.00004 -0.00038
Tl4 0.00021 0.00006 -0.00021
Tl5 0.00001 0.00006 -0.00048
Tl6 0.00001 -0.00005 -0.00015
Tl7 0.00098 -0.00003 -0.00069

N4 moved by 0.00009 0.00040 0.01499; energy -155623.976337
N1 -0.00726 -0.00330 -0.00453
N2 0.00115 -0.00004 -0.00051
N3 0.18996 -0.19750 0.08592
N4 -0.19149 0.19865 -0.10220
N5 -0.00066 0.00182 0.00054
N6 -0.00074 -0.00584 0.00120
N7 0.00566 0.00124 0.00480
N8 0.00007 -0.00140 -0.00074
N9 0.00277 0.00524 -0.00198
K1 -0.00016 0.00007 0.00005
K2 -0.00015 0.00009 0.00004
K3 0.00007 0.00005 0.00009
K4 0.00007 0.00000 0.00021
K5 -0.00001 -0.00031 0.00025
K6 -0.00030 0.00025 0.00002
Rb1 -0.00015 0.00019 -0.00001
Rb2 -0.00027 -0.00017 -0.00087
Rb3 0.00005 -0.00016 0.00008
Rb4 0.00000 -0.00016 -0.00011
Rb5 -0.00001 0.00003 0.00006
Rb6 0.00009 0.00007 0.00016
Rb7 0.00013 -0.00007 0.00038
Cs1 -0.00121 0.00117 0.00159
Cs2 0.00433 -0.00223 0.00175
Cs3 -0.00611 0.00092 0.01355
Cs4 0.00324 -0.00082 -0.00138
Cs5 -0.00450 -0.00212 0.00016
Cs6 0.00545 0.00452 0.00291
Cs7 -0.00016 0.00000 0.00007
Tl1 -0.00003 -0.00002 0.00015
Tl2 -0.00025 -0.00014 -0.00055
Tl3 -0.00034 -0.00011 -0.00005
Tl4 -0.00008 0.00012 -0.00016
Tl5 0.00011 0.00003 -0.00050
Tl6 0.00014 -0.00014 -0.00003
Tl7 0.00059 0.00006 -0.00036

N4 moved by -0.00009 -0.00040 -0.01499; energy -155623.976360
N1 0.00693 0.00283 0.00479
N2 -0.00027 0.00024 0.00121
N3 -0.18901 0.19757 -0.07752
N4 0.18955 -0.19824 0.09416
N5 -0.00009 -0.00200 0.00066
N6 0.00178 0.00633 -0.00092
N7 -0.00555 -0.00105 -0.00524
N8 0.00010 0.00093 -0.00030
N9 -0.00445 -0.00586 0.00119
K1 -0.00011 -0.00019 -0.00026
K2 -0.00005 0.00008 0.00009
K3 0.00001 0.00002 0.00008
K4 0.00019 -0.00001 0.00026
K5 -0.00064 0.00009 -0.00008
K6 0.00042 0.00013 -0.00024
Rb1 0.00009 -0.00019 -0.00025
Rb2 0.00028 0.00007 0.00078
Rb3 -0.00002 -0.00018 -0.00009
Rb4 -0.00004 -0.00015 0.00001
Rb5 -0.00008 -0.00005 0.00013
Rb6 0.00017 0.00015 -0.00008
Rb7 0.00024 0.00006 0.00037
Cs1 0.00101 -0.00082 -0.00202
Cs2 -0.00413 0.00241 -0.00150
Cs3 0.00647 -0.00082 -0.01380
Cs4 -0.00280 0.00145 0.00058
Cs5 0.00441 0.00156 0.00000
Cs6 -0.00492 -0.00445 -0.00281
Cs7 -0.00008 -0.00005 0.00005
Tl1 -0.00013 0.00029 0.00025
Tl2 0.00024 -0.00015 0.00039
Tl3 0.00031 0.00008 -0.00003
Tl4 0.00019 0.00005 0.00006
Tl5 0.00011 0.00024 -0.00020
Tl6 0.00002 -0.00037 0.00025
Tl7 -0.00015 -0.00002 0.00005

N5 moved by 0.01500 -0.00003 0.00000; energy -155623.974791
N1 0.00037 -0.00067 0.00037
N2 -0.00897 -0.04118 -0.05414
N3 -0.00106 0.00058 0.00047
N4 -0.00073 -0.00091 -0.00019
N5 -0.30822 0.26892 0.38597
N6 -0.00100 -0.00529 0.00312
N7 0.00052 -0.00093 0.00007
N8 0.30626 -0.22939 -0.32284
N9 0.00383 0.00501 -0.00172
K1 0.00092 0.00038 0.00046
K2 -0.00009 0.00012 0.00017
K3 0.00005 0.00002 0.00023
K4 0.00010 -0.00005 0.00037
K5 0.00074 -0.00005 -0.00236
K6 0.00748 0.00469 -0.00450
Rb1 -0.00015 0.00003 -0.00042
Rb2 0.00002 -0.00009 0.00002
Rb3 0.00001 -0.00017 0.00001
Rb4 -0.00001 -0.00013 0.00000
Rb5 -0.00003 -0.00001 0.00009
Rb6 0.00014 0.00011 0.00004
Rb7 0.00002 -0.00019 0.00067
Cs1 -0.00152 0.00168 0.00126
Cs2 -0.00257 -0.00261 -0.00106
Cs3 0.00092 0.00049 -0.00039
Cs4 0.00009 0.00015 -0.00020
Cs5 0.00028 0.00001 -0.00278
Cs6 0.00177 -0.00085 -0.00092
Cs7 -0.00013 -0.00002 0.00010
Tl1 0.00037 -0.00016 -0.00013
Tl2 -0.00041 0.00023 -0.00045
Tl3 -0.00012 -0.00016 -0.00024
Tl4 0.00039 -0.00003 0.00000
Tl5 0.00019 0.00030 -0.00030
Tl6 -0.00002 0.00014 -0.00034
Tl7 0.00057 0.00007 -0.00047

N5 moved by -0.01500 0.00003 0.00000; energy -155623.974691
N1 -0.00051 0.00032 0.00019
N2 0.01064 0.04284 0.05706
N3 0.00000 0.00167 -0.00053
N4 0.00102 -0.00097 0.00037
N5 0.30739 -0.28247 -0.40248
N6 0.00205 0.00590 -0.00263
N7 -0.00063 0.00099 -0.00084
N8 -0.30714 0.24050 0.33756
N9 -0.00556 -0.00576 0.00093
K1 -0.00119 -0.00047 -0.00060
K2 -0.00010 0.00005 -0.00004
K3 0.00003 0.00005 -0.00006
K4 0.00016 0.00004 0.00011
K5 -0.00134 -0.00022 0.00257
K6 -0.00693 -0.00398 0.00396
Rb1 0.00009 -0.00002 0.00016
Rb2 0.00000 -0.00002 -0.00009
Rb3 0.00001 -0.00017 -0.00002
Rb4 -0.00002 -0.00019 -0.00010
Rb5 -0.00006 -0.00001 0.00009
Rb6 0.00012 0.00011 0.00003
Rb7 0.00034 0.00017 0.00008
Cs1 0.00138 -0.00140 -0.00177
Cs2 0.00263 0.00290 0.00120
Cs3 -0.00077 -0.00029 0.00038
Cs4 0.00023 0.00049 -0.00047
Cs5 -0.00013 -0.00031 0.00288
Cs6 -0.00132 0.00073 0.00090
Cs7 -0.00011 -0.00002 0.00002
Tl1 -0.00054 0.00042 0.00052
Tl2 0.00038 -0.00050 0.00029
Tl3 0.00008 0.00013 0.00015
Tl4 -0.00028 0.00021 -0.00011
Tl5 0.00003 -0.00003 -0.00040
Tl6 0.00018 -0.00064 0.00055
Tl7 -0.00013 -0.00004 0.00015

N5 moved by 0.00595 0.01377 0.00001; energy -155623.975870
N1 0.00100 -0.00005 0.00144
N2 -0.03669 -0.01745 0.03020
N3 -0.00180 0.00491 -0.00343
N4 0.00279 -0.00445 0.00179
N5 0.13231 -0.22617 -0.24079
N6 -0.00132 0.00034 0.00088
N7 -0.00184 0.00076 -0.00201
N8 -0.10287 0.23303 0.21659
N9 0.00089 0.00032 -0.00078
K1 0.00049 0.00038 -0.00172
K2 -0.00010 0.00009 0.00004
K3 0.00003 0.00007 0.00004
K4 0.00015 0.00004 0.00017
K5 0.00039 0.00055 0.00095
K6 0.00971 0.00574 -0.00625
Rb1 0.00005 0.00002 -0.00002
Rb2 0.00001 -0.00004 -0.00006
Rb3 0.00001 -0.00017 0.00000
Rb4 -0.00002 -0.00016 -0.00006
Rb5 -0.00005 -0.00001 0.00009
Rb6 0.00012 0.00011 0.00004
Rb7 0.00015 -0.00014 0.00047
Cs1 0.00058 -0.00061 -0.00100
Cs2 -0.00354 -0.00021 0.00148
Cs3 -0.00062 0.00449 0.00153
Cs4 0.00032 0.00022 -0.00008
Cs5 -0.00020 0.00029 0.00062
Cs6 -0.00124 -0.00241 -0.00052
Cs7 -0.00009 -0.00008 0.00001
Tl1 0.00049 0.00026 0.00032
Tl2 0.00056 0.00001 -0.00009
Tl3 -0.00018 -0.00008 -0.00001
Tl4 0.00013 0.00014 0.00012
Tl5 0.00014 0.00028 -0.00039
Tl6 0.00026 -0.00013 0.00007
Tl7 -0.00002 0.00012 0.00035

N5 moved by -0.00595 -0.01377 -0.00001; energy -155623.975864
N1 -0.00110 -0.00029 -0.00081
N2 0.03622 0.01692 -0.02848
N3 0.00070 -0.00269 0.00340
N4 -0.00249 0.00258 -0.00165
N5 -0.12935 0.23112 0.24011
N6 0.00238 0.00040 -0.00043
N7 0.00166 -0.00073 0.00116
N8 0.10027 -0.23762 -0.21642
N9 -0.00266 -0.00113 0.00000
K1 -0.00074 -0.00049 0.00152
K2 -0.00010 0.00007 0.00009
K3 0.00005 0.00000 0.00013
K4 0.00011 -0.00005 0.00030
K5 -0.00098 -0.00082 -0.00077
K6 -0.00926 -0.00526 0.00579
Rb1 -0.00010 -0.00001 -0.00024
Rb2 0.00001 -0.00006 -0.00001
Rb3 0.00002 -0.00017 -0.00001
Rb4 -0.00001 -0.00015 -0.00004
Rb5 -0.00004 -0.00001 0.00009
Rb6 0.00014 0.00012 0.00003
Rb7 0.00021 0.00012 0.00028
Cs1 -0.00073 0.00090 0.00052
Cs2 0.00361 0.00043 -0.00134
Cs3 0.00092 -0.00456 -0.00152
Cs4 -0.00001 0.00042 -0.00060
Cs5 0.00037 -0.00066 -0.00053
Cs6 0.00169 0.00225 0.00046
Cs7 -0.00015 0.00004 0.00011
Tl1 -0.00066 0.00001 0.00006
Tl2 -0.00058 -0.00029 -0.00005
Tl3 0.00015 0.00005 -0.00009
Tl4 -0.00001 0.00004 -0.00021
Tl5 0.00008 -0.00001 -0.00032
Tl6 -0.00010 -0.00037 0.00012
Tl7 0.00046 -0.00008 -0.00067

N5 moved by 0.00009 0.00040 0.01499; energy -155623.971821
N1 -0.00033 0.00033 -0.00036
N2 -0.04868 0.05776 0.03764
N3 -0.00066 0.00144 -0.00082
N4 0.00116 -0.00097 0.00008
N5 0.41731 -0.46062 -0.67918
N6 -0.00128 0.00254 -0.00049
N7 -0.00041 0.00128 -0.00042
N8 -0.36048 0.40224 0.63591
N9 -0.00133 -0.00197 -0.00160
K1 -0.00001 -0.00235 -0.00388
K2 -0.00006 0.00001 -0.00015
K3 0.00000 0.00005 -0.00022
K4 0.00027 0.00011 -0.00008
K5 -0.00501 0.00444 0.00238
K6 -0.00040 -0.00197 0.00152
Rb1 0.00008 -0.00003 0.00012
Rb2 0.00002 -0.00003 0.00000
Rb3 0.00002 -0.00019 0.00001
Rb4 -0.00003 -0.00021 -0.00016
Rb5 -0.00009 -0.00002 0.00009
Rb6 0.00012 0.00013 0.00005
Rb7 0.00037 0.00023 0.00018
Cs1 0.00171 -0.00200 -0.00230
Cs2 -0.00103 0.00129 0.00409
Cs3 0.00123 -0.00203 0.00077
Cs4 0.00034 0.00063 -0.00057
Cs5 -0.00150 0.00113 0.00267
Cs6 -0.00275 -0.00056 0.00093
Cs7 -0.00004 -0.00005 -0.00020
Tl1 0.00034 0.00072 0.00096
Tl2 0.00096 -0.00046 0.00083
Tl3 0.00038 -0.00012 0.00009
Tl4 -0.00039 0.00028 0.00028
Tl5 0.00032 -0.00018 -0.00029
Tl6 0.00005 -0.00093 0.00115
Tl7 -0.00020 0.00006 0.00098

N5 moved by -0.00009 -0.00040 -0.01499; energy -155623.972269
N1 0.00008 -0.00071 0.00081
N2 0.04622 -0.05387 -0.03603
N3 -0.00026 0.00077 0.00076
N4 -0.00095 -0.00085 0.00011
N5 -0.38079 0.41878 0.63917
N6 0.00217 -0.00211 0.00112
N7 0.00042 -0.00120 -0.00021
N8 0.32667 -0.36474 -0.59644
N9 -0.00036 0.00141 0.00067
K1 -0.00027 0.00218 0.00352
K2 -0.00013 0.00016 0.00028
K3 0.00008 0.00002 0.00040
K4 -0.00001 -0.00012 0.00055
K5 0.00442 -0.00472 -0.00210
K6 0.00063 0.00240 -0.00172
Rb1 -0.00014 0.00004 -0.00038
Rb2 0.00000 -0.00008 -0.00007
Rb3 0.00001 -0.00014 -0.00002
Rb4 0.00000 -0.00010 0.00005
Rb5 0.00001 -0.00001 0.00010
Rb6 0.00013 0.00009 0.00002
Rb7 0.00000 -0.00025 0.00056
Cs1 -0.00175 0.00220 0.00170
Cs2 0.00122 -0.00095 -0.00398
Cs3 -0.00107 0.00227 -0.00075
Cs4 -0.00001 0.00001 -0.00009
Cs5 0.00154 -0.00140 -0.00259
Cs6 0.00310 0.00034 -0.00097
Cs7 -0.00020 0.00001 0.00032
Tl1 -0.00051 -0.00044 -0.00059
Tl2 -0.00098 0.00019 -0.00100
Tl3 -0.00041 0.00009 -0.00018
Tl4 0.00051 -0.00009 -0.00038
Tl5 -0.00010 0.00044 -0.00042
Tl6 0.00013 0.00039 -0.00097
Tl7 0.00063 -0.00002 -0.00130

N6 moved by 0.01500 -0.00003 0.00000; energy -155623.975176
N1 -0.00891 -0.00316 -0.00942
N2 0.00711 -0.00444 -0.00023
N3 0.00859 -0.00771 0.00450
N4 -0.00861 0.00927 -0.00138
N5 -0.00185 -0.00146 -0.00113
N6 -0.25878 -0.36265 0.22187
N7 0.00858 0.00335 0.01077
N8 -0.00161 0.00311 0.00269
N9 0.23629 0.36347 -0.22732
K1 -0.00018 0.00034 0.00059
K2 -0.00021 0.00009 0.00049
K3 0.00005 -0.00008 0.00048
K4 -0.00001 -0.00018 0.00073
K5 -0.00333 -0.00083 0.00439
K6 0.00961 0.00400 0.01153
Rb1 -0.00009 -0.00015 0.00027
Rb2 0.00000 -0.00007 0.00008
Rb3 0.00003 -0.00021 0.00010
Rb4 -0.00001 -0.00008 0.00006
Rb5 0.00002 0.00001 0.00002
Rb6 0.00013 0.00010 -0.00007
Rb7 0.00023 -0.00045 0.00156
Cs1 -0.00279 -0.00499 -0.00375
Cs2 -0.00233 0.00803 -0.00144
Cs3 0.00267 -0.00452 0.00045
Cs4 0.00017 0.00097 -0.00026
Cs5 0.00307 0.00624 -0.00422
Cs6 0.01044 -0.00767 -0.00415
Cs7 -0.00019 0.00009 0.00040
Tl1 0.00103 -0.00074 -0.00175
Tl2 -0.00093 0.00077 -0.00242
Tl3 -0.00051 -0.00015 -0.00049
Tl4 0.00034 -0.00046 -0.00026
Tl5 0.00053 -0.00007 -0.00043
Tl6 0.00001 0.00004 -0.00107
Tl7 0.00145 0.00020 -0.00123

N6 moved by -0.01500 0.00003 0.00000; energy -155623.975070
N1 0.00879 0.00284 0.00996
N2 -0.00610 0.00460 0.00100
N3 -0.00965 0.00995 -0.00458
N4 0.00896 -0.01110 0.00155
N5 0.00118 0.00125 0.00225
N6 0.25683 0.37921 -0.23132
N7 -0.00870 -0.00329 -0.01147
N8 0.00175 -0.00353 -0.00363
N9 -0.23517 -0.38019 0.23668
K1 -0.00008 -0.00046 -0.00080
K2 0.00002 0.00008 -0.00036
K3 0.00003 0.00015 -0.00031
K4 0.00027 0.00017 -0.00026
K5 0.00291 0.00055 -0.00435
K6 -0.00946 -0.00375 -0.01195
Rb1 0.00004 0.00016 -0.00052
Rb2 0.00002 -0.00004 -0.00016
Rb3 0.00000 -0.00012 -0.00012
Rb4 -0.00002 -0.00023 -0.00017
Rb5 -0.00011 -0.00003 0.00016
Rb6 0.00013 0.00013 0.00014
Rb7 0.00014 0.00044 -0.00083
Cs1 0.00252 0.00523 0.00314
Cs2 0.00239 -0.00769 0.00159
Cs3 -0.00253 0.00469 -0.00050
Cs4 0.00015 -0.00033 -0.00039
Cs5 -0.00288 -0.00661 0.00438
Cs6 -0.01017 0.00773 0.00428
Cs7 -0.00004 -0.00013 -0.00029
Tl1 -0.00119 0.00102 0.00214
Tl2 0.00091 -0.00103 0.00225
Tl3 0.00047 0.00011 0.00041
Tl4 -0.00022 0.00063 0.00015
Tl5 -0.00030 0.00034 -0.00027
Tl6 0.00016 -0.00056 0.00127
Tl7 -0.00102 -0.00017 0.00092

N6 moved by 0.00595 0.01377 0.00001; energy -155623.970976
N1 -0.01732 -0.00479 -0.01930
N2 0.00867 -0.00575 -0.00161
N3 0.02019 -0.01694 0.01046
N4 -0.01951 0.01994 -0.00639
N5 -0.00601 0.00154 0.00195
N6 -0.42337 -0.68124 0.42161
N7 0.01636 0.00549 0.02365
N8 -0.00017 0.00181 0.00090
N9 0.40771 0.66816 -0.42245
K1 0.00001 0.00044 0.00133
K2 -0.00030 0.00011 0.00079
K3 0.00008 -0.00011 0.00090
K4 -0.00011 -0.00029 0.00115
K5 -0.00888 -0.00127 0.00761
K6 0.01400 0.00662 0.01837
Rb1 -0.00015 -0.00021 0.00076
Rb2 0.00003 -0.00009 0.00013
Rb3 0.00002 -0.00021 0.00017
Rb4 0.00002 -0.00007 0.00015
Rb5 0.00008 0.00005 -0.00002
Rb6 0.00011 0.00007 -0.00017
Rb7 0.00010 -0.00061 0.00232
Cs1 -0.00897 -0.00761 -0.01240
Cs2 -0.00541 0.01579 -0.00212
Cs3 -0.00153 -0.00163 -0.00098
Cs4 0.00036 0.00147 -0.00006
Cs5 0.00729 0.00937 -0.00679
Cs6 0.01574 -0.01045 -0.00628
Cs7 -0.00030 0.00020 0.00061
Tl1 0.00122 -0.00133 -0.00322
Tl2 -0.00240 0.00182 -0.00479
Tl3 -0.00120 -0.00042 -0.00077
Tl4 0.00070 -0.00090 -0.00037
Tl5 0.00064 0.00007 -0.00062
Tl6 -0.00031 0.00014 -0.00178
Tl7 0.00263 0.00087 -0.00276

N6 moved by -0.00595 -0.01377 -0.00001; energy -155623.970696
N1 0.01733 0.00450 0.02003
N2 -0.00794 0.00608 0.00254
N3 -0.02137 0.01923 -0.01067
N4 0.01999 -0.02193 0.00666
N5 0.00545 -0.00174 -0.00092
N6 0.46581 0.74269 -0.47437
N7 -0.01663 -0.00538 -0.02467
N8 0.00034 -0.00231 -0.00194
N9 -0.45086 -0.73009 0.47528
K1 -0.00026 -0.00058 -0.00153
K2 0.00012 0.00006 -0.00066
K3 0.00001 0.00019 -0.00073
K4 0.00037 0.00028 -0.00068
K5 0.00838 0.00106 -0.00751
K6 -0.01425 -0.00637 -0.01912
Rb1 0.00010 0.00022 -0.00103
Rb2 -0.00001 -0.00002 -0.00020
Rb3 0.00001 -0.00012 -0.00018
Rb4 -0.00005 -0.00025 -0.00025
Rb5 -0.00016 -0.00007 0.00021
Rb6 0.00015 0.00015 0.00025
Rb7 0.00027 0.00062 -0.00161
Cs1 0.00896 0.00804 0.01197
Cs2 0.00560 -0.01585 0.00229
Cs3 0.00186 0.00236 0.00087
Cs4 -0.00006 -0.00086 -0.00060
Cs5 -0.00729 -0.00986 0.00706
Cs6 -0.01536 0.01048 0.00630
Cs7 0.00007 -0.00024 -0.00050
Tl1 -0.00142 0.00167 0.00369
Tl2 0.00242 -0.00215 0.00472
Tl3 0.00123 0.00040 0.00066
Tl4 -0.00059 0.00109 0.00025
Tl5 -0.00042 0.00022 -0.00008
Tl6 0.00049 -0.00067 0.00201
Tl7 -0.00230 -0.00086 0.00249

N6 moved by 0.00009 0.00040 0.01499; energy -155623.975012
N1 0.00799 0.00109 0.00763
N2 -0.00374 0.00253 0.00045
N3 -0.01033 0.00931 -0.00419
N4 0.00932 -0.01263 0.00126
N5 0.00230 -0.00056 -0.00014
N6 0.22116 0.37878 -0.27055
N7 -0.00669 0.00037 -0.01100
N8 0.00098 -0.00088 -0.00026
N9 -0.22475 -0.37647 0.25197
K1 -0.00029 -0.00054 -0.00099
K2 0.00004 0.00006 -0.00031
K3 0.00002 0.00013 -0.00035
K4 0.00027 0.00014 -0.00022
K5 0.00465 0.00048 -0.00317
K6 -0.00302 0.00009 -0.00555
Rb1 0.00006 0.00014 -0.00051
Rb2 -0.00003 -0.00008 -0.00010
Rb3 0.00001 -0.00015 -0.00006
Rb4 -0.00002 -0.00022 -0.00013
Rb5 -0.00012 -0.00004 0.00016
Rb6 0.00014 0.00014 0.00016
Rb7 0.00027 0.00054 -0.00124
Cs1 0.00591 0.00502 0.01686
Cs2 0.00315 -0.00848 0.00111
Cs3 0.00150 0.00040 0.00561
Cs4 0.00041 0.00032 -0.00061
Cs5 -0.00505 -0.00622 0.00329
Cs6 -0.00380 0.00701 0.00415
Cs7 -0.00006 -0.00010 -0.00019
Tl1 -0.00116 0.00142 0.00252
Tl2 0.00140 -0.00117 0.00188
Tl3 0.00082 0.00031 0.00033
Tl4 -0.00027 0.00051 0.00009
Tl5 -0.00010 0.00002 -0.00013
Tl6 0.00016 -0.00076 0.00104
Tl7 -0.00114 -0.00049 0.00119

N6 moved by -0.00009 -0.00040 -0.01499; energy -155623.975173
N1 -0.00805 -0.00130 -0.00707
N2 0.00465 -0.00230 0.00036
N3 0.00922 -0.00710 0.00413
N4 -0.00897 0.01081 -0.00103
N5 -0.00312 0.00039 0.00137
N6 -0.21029 -0.36156 0.27296
N7 0.00665 -0.00040 0.01036
N8 -0.00073 0.00038 -0.00084
N9 0.21281 0.35905 -0.25482
K1 0.00004 0.00043 0.00078
K2 -0.00024 0.00010 0.00044
K3 0.00006 -0.00006 0.00052
K4 -0.00001 -0.00015 0.00070
K5 -0.00519 -0.00079 0.00321
K6 0.00298 0.00016 0.00518
Rb1 -0.00011 -0.00013 0.00025
Rb2 0.00005 -0.00002 0.00003
Rb3 0.00002 -0.00018 0.00004
Rb4 -0.00002 -0.00009 0.00003
Rb5 0.00003 0.00002 0.00003
Rb6 0.00012 0.00009 -0.00009
Rb7 0.00009 -0.00056 0.00200
Cs1 -0.00586 -0.00458 -0.01709
Cs2 -0.00311 0.00880 -0.00099
Cs3 -0.00135 -0.00019 -0.00559
Cs4 -0.00009 0.00032 -0.00005
Cs5 0.00515 0.00585 -0.00317
Cs6 0.00443 -0.00710 -0.00426
Cs7 -0.00017 0.00006 0.00030
Tl1 0.00101 -0.00113 -0.00215
Tl2 -0.00142 0.00089 -0.00203
Tl3 -0.00085 -0.00035 -0.00043
Tl4 0.00039 -0.00033 -0.00020
Tl5 0.00032 0.00025 -0.00056
Tl6 0.00001 0.00025 -0.00084
Tl7 0.00154 0.00053 -0.00150

N7 moved by 0.01500 -0.00003 0.00000; energy -155623.973639
N1 0.41959 0.10263 0.53230
N2 -0.00115 0.00348 0.00220
N3 -0.02522 0.02277 -0.00879
N4 0.02530 -0.02399 0.00617
N5 0.00019 -0.00221 0.00026
N6 0.00920 0.01462 -0.00693
N7 -0.44537 -0.10642 -0.53435
N8 0.00094 -0.00101 -0.00124
N9 -0.00991 -0.01696 0.00896
K1 -0.00020 0.00009 -0.00077
K2 -0.00008 0.00007 -0.00004
K3 0.00008 0.00008 -0.00009
K4 0.00017 0.00007 0.00005
K5 -0.00047 -0.00161 -0.00185
K6 0.00061 0.00085 0.00015
Rb1 0.00011 -0.00013 -0.00062
Rb2 -0.00009 0.00004 -0.00005
Rb3 -0.00004 -0.00020 -0.00023
Rb4 -0.00004 -0.00015 0.00001
Rb5 -0.00006 -0.00008 0.00021
Rb6 0.00014 0.00017 0.00005
Rb7 0.00015 0.00003 0.00037
Cs1 -0.00681 -0.00552 -0.00041
Cs2 0.01235 0.00933 -0.00637
Cs3 0.00190 -0.00044 0.00051
Cs4 0.00776 0.00256 0.00754
Cs5 -0.00686 0.00631 -0.00109
Cs6 0.01762 -0.00441 -0.00086
Cs7 -0.00009 -0.00012 -0.00007
Tl1 -0.00016 0.00049 0.00085
Tl2 0.00080 -0.00054 0.00248
Tl3 0.00037 0.00009 0.00042
Tl4 -0.00003 0.00014 0.00006
Tl5 -0.00012 0.00046 -0.00033
Tl6 0.00024 -0.00035 0.00059
Tl7 -0.00081 -0.00013 0.00090

N7 moved by -0.01500 0.00003 0.00000; energy -155623.973888
N1 -0.40740 -0.09558 -0.49381
N2 0.00199 -0.00323 -0.00143
N3 0.02423 -0.02042 0.00869
N4 -0.02495 0.02195 -0.00596
N5 -0.00096 0.00209 0.00098
N6 -0.00812 -0.01383 0.00729
N7 0.43265 0.09901 0.49597
N8 -0.00068 0.00046 0.00009
N9 0.00809 0.01609 -0.00967
K1 -0.00006 -0.00022 0.00057
K2 -0.00012 0.00009 0.00017
K3 0.00000 0.00000 0.00026
K4 0.00009 -0.00008 0.00042
K5 -0.00019 0.00137 0.00199
K6 -0.00047 -0.00048 -0.00040
Rb1 -0.00017 0.00014 0.00035
Rb2 0.00010 -0.00014 -0.00003
Rb3 0.00007 -0.00014 0.00022
Rb4 0.00001 -0.00017 -0.00011
Rb5 -0.00002 0.00006 -0.00003
Rb6 0.00012 0.00006 0.00002
Rb7 0.00022 -0.00004 0.00037
Cs1 0.00667 0.00587 -0.00006
Cs2 -0.01216 -0.00884 0.00635
Cs3 -0.00204 0.00059 -0.00080
Cs4 -0.00745 -0.00191 -0.00813
Cs5 0.00707 -0.00670 0.00126
Cs6 -0.01683 0.00417 0.00090
Cs7 -0.00015 0.00008 0.00018
Tl1 -0.00001 -0.00022 -0.00045
Tl2 -0.00081 0.00025 -0.00261
Tl3 -0.00039 -0.00013 -0.00050
Tl4 0.00013 0.00004 -0.00014
Tl5 0.00034 -0.00019 -0.00036
Tl6 -0.00007 -0.00017 -0.00037
Tl7 0.00125 0.00017 -0.00121

N7 moved by 0.00595 0.01377 0.00001; energy -155623.975559
N1 0.25866 0.06906 0.33227
N2 -0.00125 0.00360 0.00209
N3 -0.01466 0.01210 -0.00509
N4 0.01370 -0.01323 0.00360
N5 -0.00101 0.00019 0.00156
N6 0.00701 0.01013 -0.00237
N7 -0.26994 -0.09328 -0.32952
N8 0.00259 -0.00230 -0.00269
N9 -0.00750 -0.01012 0.00526
K1 -0.00011 -0.00010 -0.00032
K2 -0.00010 0.00010 0.00004
K3 0.00009 0.00007 -0.00002
K4 0.00011 0.00002 0.00017
K5 -0.00072 -0.00144 -0.00174
K6 0.00051 0.00018 0.00008
Rb1 0.00020 -0.00026 -0.00055
Rb2 -0.00016 0.00006 0.00009
Rb3 -0.00003 -0.00017 -0.00015
Rb4 -0.00003 -0.00015 0.00000
Rb5 -0.00004 -0.00004 0.00016
Rb6 0.00015 0.00014 0.00003
Rb7 0.00010 0.00001 0.00029
Cs1 -0.00080 0.00211 -0.00506
Cs2 0.00985 0.00776 -0.00474
Cs3 -0.00185 0.00378 -0.00249
Cs4 0.00515 0.00079 0.00500
Cs5 -0.00870 0.01376 0.00275
Cs6 0.00879 -0.00219 -0.00123
Cs7 -0.00004 -0.00013 -0.00003
Tl1 -0.00006 0.00030 0.00037
Tl2 0.00036 -0.00058 0.00160
Tl3 0.00021 -0.00001 0.00034
Tl4 -0.00006 -0.00003 -0.00007
Tl5 -0.00004 0.00047 -0.00051
Tl6 0.00013 -0.00036 0.00030
Tl7 -0.00050 -0.00022 0.00057

N7 moved by -0.00595 -0.01377 -0.00001; energy -155623.975598
N1 -0.25642 -0.07763 -0.32338
N2 0.00217 -0.00347 -0.00139
N3 0.01378 -0.00986 0.00505
N4 -0.01355 0.01135 -0.00345
N5 0.00031 -0.00036 -0.00040
N6 -0.00599 -0.00941 0.00283
N7 0.26763 0.10160 0.32031
N8 -0.00242 0.00185 0.00168
N9 0.00560 0.00915 -0.00608
K1 -0.00015 -0.00003 0.00011
K2 -0.00009 0.00006 0.00009
K3 -0.00001 0.00001 0.00019
K4 0.00015 -0.00003 0.00029
K5 0.00010 0.00122 0.00190
K6 -0.00038 0.00018 -0.00033
Rb1 -0.00025 0.00026 0.00030
Rb2 0.00018 -0.00016 -0.00018
Rb3 0.00006 -0.00016 0.00014
Rb4 0.00000 -0.00016 -0.00010
Rb5 -0.00005 0.00002 0.00002
Rb6 0.00011 0.00008 0.00004
Rb7 0.00026 -0.00002 0.00044
Cs1 0.00057 -0.00185 0.00471
Cs2 -0.00952 -0.00739 0.00477
Cs3 0.00201 -0.00356 0.00253
Cs4 -0.00487 -0.00018 -0.00570
Cs5 0.00879 -0.01411 -0.00255
Cs6 -0.00848 0.00218 0.00130
Cs7 -0.00020 0.00009 0.00014
Tl1 -0.00010 -0.00002 0.00002
Tl2 -0.00037 0.00028 -0.00171
Tl3 -0.00024 -0.00002 -0.00043
Tl4 0.00017 0.00022 -0.00003
Tl5 0.00025 -0.00021 -0.00018
Tl6 0.00004 -0.00015 -0.00009
Tl7 0.00092 0.00025 -0.00088

N7 moved by 0.00009 0.00040 0.01499; energy -155623.971265
N1 0.54691 0.14021 0.71805
N2 -0.00255 0.00428 0.00362
N3 -0.02776 0.02728 -0.01012
N4 0.02629 -0.02754 0.00572
N5 0.00007 -0.00198 0.00057
N6 0.01184 0.02211 -0.01112
N7 -0.54904 -0.14036 -0.73555
N8 0.00192 -0.00235 -0.00367
N9 -0.01437 -0.02421 0.01340
K1 -0.00035 0.00017 -0.00093
K2 -0.00001 0.00004 -0.00013
K3 -0.00005 0.00017 -0.00030
K4 0.00022 0.00015 -0.00008
K5 -0.00112 -0.00257 -0.00299
K6 0.00090 0.00109 0.00003
Rb1 0.00011 -0.00011 -0.00100
Rb2 -0.00012 0.00001 0.00032
Rb3 -0.00007 -0.00016 -0.00019
Rb4 -0.00004 -0.00021 -0.00003
Rb5 -0.00010 -0.00008 0.00024
Rb6 0.00012 0.00016 0.00007
Rb7 0.00013 -0.00007 0.00037
Cs1 -0.01327 -0.01395 0.00660
Cs2 0.00798 0.00764 -0.00470
Cs3 -0.00263 -0.00088 0.00430
Cs4 0.01191 0.00386 0.00894
Cs5 -0.01442 0.01497 0.00276
Cs6 0.01694 -0.00732 -0.00164
Cs7 -0.00001 -0.00022 -0.00020
Tl1 -0.00020 0.00090 0.00141
Tl2 0.00081 -0.00094 0.00254
Tl3 0.00056 0.00011 0.00114
Tl4 -0.00024 -0.00042 0.00040
Tl5 -0.00012 0.00097 -0.00005
Tl6 0.00036 -0.00058 0.00067
Tl7 -0.00060 -0.00016 0.00152

N7 moved by -0.00009 -0.00040 -0.01499; energy -155623.972104
N1 -0.49110 -0.12676 -0.66675
N2 0.00343 -0.00406 -0.00282
N3 0.02651 -0.02479 0.01005
N4 -0.02582 0.02537 -0.00555
N5 -0.00079 0.00182 0.00061
N6 -0.01076 -0.02131 0.01161
N7 0.49348 0.12656 0.68450
N8 -0.00173 0.00187 0.00258
N9 0.01249 0.02317 -0.01413
K1 0.00009 -0.00031 0.00072
K2 -0.00018 0.00012 0.00026
K3 0.00014 -0.00010 0.00047
K4 0.00004 -0.00016 0.00055
K5 0.00049 0.00237 0.00317
K6 -0.00076 -0.00074 -0.00026
Rb1 -0.00016 0.00012 0.00073
Rb2 0.00013 -0.00011 -0.00040
Rb3 0.00010 -0.00017 0.00017
Rb4 0.00001 -0.00010 -0.00007
Rb5 0.00001 0.00006 -0.00005
Rb6 0.00014 0.00007 0.00000
Rb7 0.00024 0.00006 0.00038
Cs1 0.01290 0.01412 -0.00725
Cs2 -0.00788 -0.00739 0.00476
Cs3 0.00244 0.00108 -0.00472
Cs4 -0.01142 -0.00315 -0.00949
Cs5 0.01443 -0.01512 -0.00270
Cs6 -0.01638 0.00727 0.00160
Cs7 -0.00022 0.00018 0.00031
Tl1 0.00004 -0.00062 -0.00101
Tl2 -0.00080 0.00065 -0.00261
Tl3 -0.00058 -0.00014 -0.00123
Tl4 0.00034 0.00059 -0.00052
Tl5 0.00034 -0.00069 -0.00066
Tl6 -0.00019 0.00006 -0.00047
Tl7 0.00100 0.00020 -0.00181

N8 moved by 0.01500 -0.00003 0.00000; energy -155623.972066
N1 -0.00254 -0.00126 -0.00131
N2 0.32772 -0.23926 -0.33577
N3 0.00374 -0.00116 0.00011
N4 -0.00148 0.00147 -0.00001
N5 0.30671 -0.25079 -0.34901
N6 -0.00110 0.00081 0.00109
N7 0.00082 0.00245 0.00141
N8 -0.65536 0.48686 0.67436
N9 -0.00273 -0.00029 -0.00252
K1 0.00056 -0.00172 -0.00402
K2 -0.00006 0.00000 -0.00008
K3 -0.00004 0.00008 -0.00011
K4 0.00024 0.00011 0.00002
K5 0.00094 -0.00266 0.00945
K6 0.00608 0.00273 -0.00282
Rb1 0.00007 -0.00004 0.00009
Rb2 -0.00003 -0.00005 -0.00004
Rb3 0.00001 -0.00016 -0.00001
Rb4 -0.00004 -0.00021 -0.00015
Rb5 -0.00006 -0.00001 0.00008
Rb6 0.00013 0.00011 0.00004
Rb7 0.00035 0.00013 0.00035
Cs1 0.00273 -0.00205 -0.00288
Cs2 0.00929 0.00929 0.00227
Cs3 0.00141 -0.00448 0.00088
Cs4 0.00047 0.00047 -0.00042
Cs5 0.00206 -0.00058 0.00691
Cs6 -0.00195 0.00037 0.00078
Cs7 -0.00002 -0.00006 -0.00014
Tl1 0.00041 0.00080 0.00033
Tl2 0.00114 -0.00038 0.00005
Tl3 0.00009 -0.00005 -0.00006
Tl4 0.00006 0.00038 0.00056
Tl5 0.00019 -0.00001 -0.00053
Tl6 0.00029 -0.00096 0.00049
Tl7 -0.00011 0.00012 0.00060

N8 moved by -0.01500 0.00003 0.00000; energy -155623.972166
N1 0.00224 0.00083 0.00181
N2 -0.33022 0.25583 0.35888
N3 -0.00464 0.00319 -0.00007
N4 0.00164 -0.00317 0.00012
N5 -0.30655 0.23599 0.32993
N6 0.00226 -0.00007 -0.00062
N7 -0.00081 -0.00231 -0.00211
N8 0.65844 -0.48894 -0.67752
N9 0.00083 -0.00059 0.00171
K1 -0.00083 0.00162 0.00393
K2 -0.00013 0.00016 0.00021
K3 0.00012 -0.00001 0.00028
K4 0.00003 -0.00012 0.00046
K5 -0.00154 0.00251 -0.00937
K6 -0.00605 -0.00232 0.00261
Rb1 -0.00013 0.00005 -0.00035
Rb2 0.00004 -0.00005 -0.00004
Rb3 0.00002 -0.00018 -0.00001
Rb4 0.00000 -0.00010 0.00004
Rb5 -0.00002 -0.00001 0.00010
Rb6 0.00013 0.00011 0.00003
Rb7 0.00002 -0.00014 0.00039
Cs1 -0.00282 0.00232 0.00237
Cs2 -0.00954 -0.00931 -0.00215
Cs3 -0.00129 0.00466 -0.00092
Cs4 -0.00015 0.00017 -0.00025
Cs5 -0.00185 0.00026 -0.00666
Cs6 0.00235 -0.00044 -0.00083
Cs7 -0.00021 0.00003 0.00026
Tl1 -0.00058 -0.00052 0.00006
Tl2 -0.00116 0.00009 -0.00021
Tl3 -0.00012 0.00003 -0.00004
Tl4 0.00007 -0.00019 -0.00064
Tl5 0.00002 0.00028 -0.00019
Tl6 -0.00012 0.00045 -0.00030
Tl7 0.00054 -0.00009 -0.00092

N8 moved by 0.00595 0.01377 0.00001; energy -155623.974238
N1 0.00076 -0.00013 0.00132
N2 -0.10669 0.23402 0.21436
N3 -0.00332 0.00024 0.00123
N4 0.00087 0.00014 -0.00106
N5 -0.09126 0.23307 0.20834
N6 0.00278 0.00116 0.00002
N7 -0.00037 -0.00082 -0.00153
N8 0.18729 -0.48262 -0.41839
N9 -0.00200 -0.00081 0.00049
K1 -0.00012 0.00134 0.00211
K2 -0.00015 0.00012 0.00013
K3 0.00005 0.00002 0.00021
K4 0.00008 -0.00005 0.00039
K5 -0.00183 -0.00012 -0.00496
K6 -0.00175 -0.00083 0.00020
Rb1 -0.00011 0.00002 -0.00024
Rb2 0.00001 -0.00006 0.00000
Rb3 0.00003 -0.00017 -0.00003
Rb4 -0.00001 -0.00012 0.00002
Rb5 -0.00003 -0.00002 0.00009
Rb6 0.00014 0.00012 0.00003
Rb7 0.00005 -0.00012 0.00052
Cs1 -0.00106 0.00179 0.00128
Cs2 0.01172 0.00464 -0.00138
Cs3 -0.00043 0.00402 0.00001
Cs4 0.00000 0.00028 -0.00082
Cs5 0.00056 -0.00187 -0.00158
Cs6 0.00497 0.00619 0.00136
Cs7 -0.00014 0.00002 0.00014
Tl1 0.00003 -0.00007 -0.00018
Tl2 -0.00063 -0.00011 -0.00051
Tl3 -0.00025 0.00006 -0.00011
Tl4 0.00036 -0.00014 -0.00005
Tl5 0.00004 0.00035 -0.00047
Tl6 -0.00011 0.00053 -0.00039
Tl7 0.00055 -0.00005 -0.00055

N8 moved by -0.00595 -0.01377 -0.00001; energy -155623.974322
N1 -0.00098 -0.00024 -0.00082
N2 0.10122 -0.23738 -0.20897
N3 0.00230 0.00185 -0.00126
N4 -0.00065 -0.00183 0.00115
N5 0.09639 -0.23078 -0.21259
N6 -0.00199 -0.00068 0.00058
N7 0.00035 0.00086 0.00085
N8 -0.18640 0.48323 0.41814
N9 0.00052 0.00033 -0.00145
K1 -0.00010 -0.00140 -0.00224
K2 -0.00005 0.00004 0.00000
K3 0.00003 0.00005 -0.00003
K4 0.00018 0.00004 0.00008
K5 0.00127 -0.00025 0.00525
K6 0.00180 0.00115 -0.00041
Rb1 0.00006 -0.00001 -0.00001
Rb2 0.00001 -0.00004 -0.00007
Rb3 0.00000 -0.00016 0.00001
Rb4 -0.00002 -0.00019 -0.00012
Rb5 -0.00006 0.00000 0.00009
Rb6 0.00012 0.00011 0.00004
Rb7 0.00032 0.00010 0.00023
Cs1 0.00097 -0.00159 -0.00181
Cs2 -0.01192 -0.00451 0.00150
Cs3 0.00067 -0.00375 0.00005
Cs4 0.00033 0.00038 0.00012
Cs5 -0.00050 0.00161 0.00161
Cs6 -0.00452 -0.00622 -0.00131
Cs7 -0.00009 -0.00006 -0.00004
Tl1 -0.00020 0.00034 0.00054
Tl2 0.00064 -0.00016 0.00035
Tl3 0.00021 -0.00009 0.00001
Tl4 -0.00024 0.00033 -0.00004
Tl5 0.00019 -0.00009 -0.00024
Tl6 0.00028 -0.00104 0.00057
Tl7 -0.00011 0.00009 0.00022

N8 moved by 0.00009 0.00040 0.01499; energy -155623.967683
N1 0.00244 -0.00019 0.00346
N2 -0.37900 0.40611 0.64018
N3 -0.00407 0.00396 0.00091
N4 0.00076 -0.00346 -0.00012
N5 -0.31578 0.36508 0.59621
N6 0.00362 0.00037 0.00059
N7 -0.00065 -0.00206 -0.00338
N8 0.68458 -0.76299 -1.24393
N9 -0.00062 -0.00159 0.00255
K1 -0.00059 0.00252 0.00586
K2 -0.00014 0.00017 0.00022
K3 0.00013 0.00004 0.00036
K4 -0.00001 -0.00010 0.00053
K5 0.00892 -0.00909 -0.00161
K6 -0.00856 -0.00370 0.00400
Rb1 -0.00013 0.00010 -0.00037
Rb2 0.00000 -0.00011 -0.00003
Rb3 0.00001 -0.00014 -0.00004
Rb4 -0.00001 -0.00011 0.00006
Rb5 0.00000 -0.00001 0.00009
Rb6 0.00014 0.00009 0.00002
Rb7 -0.00005 -0.00023 0.00049
Cs1 -0.00286 0.00369 0.00370
Cs2 0.00074 -0.00271 -0.00543
Cs3 -0.00172 0.00645 -0.00147
Cs4 -0.00033 -0.00018 0.00001
Cs5 0.00739 -0.00556 0.00115
Cs6 0.00744 0.00375 -0.00035
Cs7 -0.00021 -0.00004 0.00030
Tl1 -0.00055 -0.00041 -0.00045
Tl2 -0.00132 -0.00009 -0.00026
Tl3 -0.00023 -0.00012 -0.00005
Tl4 0.00041 -0.00010 -0.00054
Tl5 -0.00019 0.00067 -0.00048
Tl6 -0.00002 0.00017 -0.00090
Tl7 0.00045 -0.00017 -0.00127

N8 moved by -0.00009 -0.00040 -0.01499; energy -155623.967514
N1 -0.00277 -0.00023 -0.00309
N2 0.34132 -0.36515 -0.60171
N3 0.00315 -0.00183 -0.00092
N4 -0.00055 0.00174 0.00025
N5 0.35232 -0.40687 -0.63573
N6 -0.00284 -0.00005 0.00010
N7 0.00071 0.00218 0.00284
N8 -0.68310 0.76325 1.24622
N9 -0.00093 0.00111 -0.00353
K1 0.00033 -0.00272 -0.00620
K2 -0.00005 0.00000 -0.00009
K3 -0.00004 0.00003 -0.00018
K4 0.00027 0.00009 -0.00006
K5 -0.00981 0.00914 0.00158
K6 0.00875 0.00409 -0.00418
Rb1 0.00007 -0.00010 0.00009
Rb2 0.00001 0.00000 -0.00004
Rb3 0.00001 -0.00020 0.00002
Rb4 -0.00003 -0.00020 -0.00016
Rb5 -0.00008 -0.00001 0.00009
Rb6 0.00012 0.00013 0.00005
Rb7 0.00042 0.00021 0.00026
Cs1 0.00268 -0.00340 -0.00427
Cs2 -0.00067 0.00299 0.00554
Cs3 0.00195 -0.00627 0.00145
Cs4 0.00065 0.00081 -0.00067
Cs5 -0.00708 0.00513 -0.00091
Cs6 -0.00699 -0.00385 0.00027
Cs7 -0.00003 0.00000 -0.00019
Tl1 0.00039 0.00068 0.00083
Tl2 0.00132 -0.00017 0.00009
Tl3 0.00020 0.00009 -0.00005
Tl4 -0.00029 0.00028 0.00044
Tl5 0.00042 -0.00041 -0.00022
Tl6 0.00019 -0.00071 0.00111
Tl7 -0.00001 0.00021 0.00096

N9 moved by 0.01500 -0.00003 0.00000; energy -155623.975457
N1 0.00918 0.00243 0.01102
N2 -0.00257 0.00327 0.00065
N3 -0.01184 0.01162 -0.00582
N4 0.01124 -0.01205 0.00389
N5 0.00429 -0.00017 0.00010
N6 0.23484 0.37208 -0.23403
N7 -0.00904 -0.00320 -0.01358
N8 -0.00166 -0.00087 -0.00040
N9 -0.24393 -0.36705 0.23344
K1 -0.00022 -0.00054 -0.00083
K2 0.00002 0.00008 -0.00031
K3 0.00003 0.00012 -0.00030
K4 0.00030 0.00015 -0.00024
K5 0.00504 0.00141 -0.00510
K6 -0.00374 -0.00182 -0.00668
Rb1 -0.00001 0.00018 -0.00043
Rb2 0.00004 -0.00001 -0.00021
Rb3 -0.00002 -0.00016 -0.00004
Rb4 -0.00002 -0.00022 -0.00017
Rb5 -0.00011 -0.00003 0.00015
Rb6 0.00012 0.00012 0.00013
Rb7 0.00031 0.00048 -0.00071
Cs1 0.00712 0.00584 0.00856
Cs2 0.00549 -0.01338 0.00086
Cs3 0.00110 0.00557 -0.00133
Cs4 -0.00014 -0.00021 -0.00057
Cs5 0.00041 -0.00656 0.00320
Cs6 -0.00556 0.00329 0.00179
Cs7 -0.00007 -0.00010 -0.00020
Tl1 -0.00121 0.00097 0.00226
Tl2 0.00090 -0.00122 0.00252
Tl3 0.00069 0.00028 0.00036
Tl4 -0.00038 0.00064 0.00012
Tl5 -0.00003 0.00016 -0.00018
Tl6 0.00028 -0.00083 0.00112
Tl7 -0.00086 -0.00025 0.00095

N9 moved by -0.01500 0.00003 0.00000; energy -155623.974986
N1 -0.00935 -0.00275 -0.01052
N2 0.00346 -0.00304 0.00017
N3 0.01091 -0.00950 0.00580
N4 -0.01102 0.01027 -0.00376
N5 -0.00508 0.00001 0.00112
N6 -0.23659 -0.35558 0.22463
N7 0.00892 0.00325 0.01291
N8 0.00189 0.00034 -0.00077
N9 0.24496 0.35037 -0.22438
K1 -0.00003 0.00042 0.00063
K2 -0.00021 0.00009 0.00045
K3 0.00005 -0.00005 0.00047
K4 -0.00004 -0.00016 0.00072
K5 -0.00570 -0.00167 0.00527
K6 0.00390 0.00216 0.00646
Rb1 -0.00004 -0.00018 0.00017
Rb2 -0.00002 -0.00010 0.00014
Rb3 0.00005 -0.00017 0.00003
Rb4 -0.00001 -0.00009 0.00007
Rb5 0.00003 0.00001 0.00004
Rb6 0.00013 0.00011 -0.00006
Rb7 0.00005 -0.00050 0.00145
Cs1 -0.00732 -0.00549 -0.00907
Cs2 -0.00538 0.01357 -0.00074
Cs3 -0.00097 -0.00536 0.00129
Cs4 0.00047 0.00083 -0.00008
Cs5 -0.00033 0.00620 -0.00298
Cs6 0.00612 -0.00323 -0.00181
Cs7 -0.00016 0.00006 0.00031
Tl1 0.00105 -0.00069 -0.00188
Tl2 -0.00094 0.00094 -0.00270
Tl3 -0.00073 -0.00032 -0.00046
Tl4 0.00050 -0.00047 -0.00023
Tl5 0.00026 0.00011 -0.00052
Tl6 -0.00012 0.00033 -0.00093
Tl7 0.00129 0.00029 -0.00126

N9 moved by 0.00595 0.01377 0.00001; energy -155623.970936
N1 0.01718 0.00419 0.02182
N2 -0.00753 0.00503 0.00275
N3 -0.01987 0.02066 -0.01071
N4 0.01855 -0.02199 0.00718
N5 0.00644 -0.00155 -0.00118
N6 0.45797 0.72669 -0.47310
N7 -0.01887 -0.00436 -0.02734
N8 -0.00046 -0.00117 -0.00176
N9 -0.44970 -0.74387 0.47037
K1 -0.00020 -0.00088 -0.00127
K2 0.00009 0.00000 -0.00062
K3 0.00004 0.00019 -0.00071
K4 0.00039 0.00027 -0.00064
K5 0.00920 0.00309 -0.00782
K6 -0.01052 -0.00243 -0.01481
Rb1 0.00006 0.00021 -0.00090
Rb2 -0.00001 0.00004 -0.00025
Rb3 -0.00002 -0.00016 -0.00015
Rb4 -0.00005 -0.00025 -0.00030
Rb5 -0.00015 -0.00006 0.00020
Rb6 0.00014 0.00014 0.00025
Rb7 0.00039 0.00070 -0.00126
Cs1 0.01330 0.00994 0.01562
Cs2 0.00207 -0.01094 0.00372
Cs3 0.00520 0.01218 -0.00285
Cs4 -0.00013 -0.00129 -0.00059
Cs5 -0.00362 -0.00694 0.00431
Cs6 -0.01913 0.01239 0.00639
Cs7 0.00000 -0.00013 -0.00040
Tl1 -0.00192 0.00177 0.00410
Tl2 0.00199 -0.00212 0.00497
Tl3 0.00164 0.00077 0.00064
Tl4 -0.00066 0.00131 0.00028
Tl5 -0.00038 0.00019 -0.00017
Tl6 0.00054 -0.00091 0.00209
Tl7 -0.00199 -0.00073 0.00214

N9 moved by -0.00595 -0.01377 -0.00001; energy -155623.970819
N1 -0.01718 -0.00444 -0.02107
N2 0.00827 -0.00464 -0.00180
N3 0.01863 -0.01839 0.01043
N4 -0.01801 0.01989 -0.00677
N5 -0.00716 0.00133 0.00231
N6 -0.41529 -0.66521 0.41995
N7 0.01861 0.00432 0.02632
N8 0.00069 0.00057 0.00054
N9 0.40647 0.68261 -0.41764
K1 -0.00005 0.00075 0.00106
K2 -0.00028 0.00016 0.00075
K3 0.00005 -0.00012 0.00088
K4 -0.00013 -0.00028 0.00111
K5 -0.00967 -0.00334 0.00786
K6 0.01041 0.00265 0.01435
Rb1 -0.00012 -0.00020 0.00063
Rb2 0.00003 -0.00015 0.00017
Rb3 0.00005 -0.00017 0.00014
Rb4 0.00002 -0.00006 0.00020
Rb5 0.00006 0.00004 -0.00002
Rb6 0.00012 0.00009 -0.00018
Rb7 -0.00002 -0.00071 0.00199
Cs1 -0.01313 -0.00947 -0.01584
Cs2 -0.00194 0.01095 -0.00359
Cs3 -0.00491 -0.01175 0.00279
Cs4 0.00044 0.00190 -0.00008
Cs5 0.00361 0.00643 -0.00400
Cs6 0.01920 -0.01250 -0.00638
Cs7 -0.00023 0.00009 0.00051
Tl1 0.00174 -0.00142 -0.00364
Tl2 -0.00197 0.00179 -0.00503
Tl3 -0.00163 -0.00080 -0.00075
Tl4 0.00077 -0.00113 -0.00040
Tl5 0.00060 0.00010 -0.00055
Tl6 -0.00036 0.00038 -0.00187
Tl7 0.00231 0.00074 -0.00240

N9 moved by 0.00009 0.00040 0.01499; energy -155623.975102
N1 -0.01033 -0.00275 -0.01042
N2 0.00559 -0.00360 -0.00150
N3 0.01169 -0.00939 0.00384
N4 -0.01204 0.01267 -0.00164
N5 -0.00148 -0.00001 -0.00063
N6 -0.21577 -0.36043 0.25466
N7 0.00876 0.00206 0.01257
N8 -0.00202 0.00177 0.00254
N9 0.21252 0.35594 -0.26666
K1 -0.00004 0.00025 0.00058
K2 -0.00020 0.00011 0.00026
K3 0.00009 -0.00001 0.00032
K4 -0.00001 -0.00010 0.00051
K5 -0.00606 -0.00115 0.00545
K6 0.00728 0.00185 0.01453
Rb1 -0.00011 -0.00019 0.00026
Rb2 0.00001 -0.00004 0.00003
Rb3 0.00004 -0.00022 0.00017
Rb4 -0.00001 -0.00012 -0.00002
Rb5 0.00001 0.00003 0.00000
Rb6 0.00012 0.00009 -0.00009
Rb7 0.00016 -0.00021 0.00091
Cs1 -0.00119 -0.00286 -0.00502
Cs2 -0.00371 0.01039 -0.00017
Cs3 -0.00238 -0.00431 -0.00121
Cs4 0.00015 0.00072 0.00007
Cs5 0.00436 0.00526 -0.00025
Cs6 0.00407 -0.00603 -0.00327
Cs7 -0.00012 0.00003 0.00017
Tl1 0.00051 -0.00082 -0.00159
Tl2 -0.00076 0.00076 -0.00162
Tl3 -0.00075 -0.00027 -0.00032
Tl4 0.00015 -0.00008 -0.00026
Tl5 0.00017 0.00016 -0.00055
Tl6 0.00002 0.00019 -0.00052
Tl7 0.00131 0.00030 -0.00114

N9 moved by -0.00009 -0.00040 -0.01499; energy -155623.975178
N1 0.01018 0.00242 0.01097
N2 -0.00466 0.00372 0.00220
N3 -0.01261 0.01148 -0.00389
N4 0.01226 -0.01439 0.00177
N5 0.00081 -0.00022 0.00174
N6 0.22671 0.37800 -0.25224
N7 -0.00888 -0.00200 -0.01330
N8 0.00221 -0.00211 -0.00339
N9 -0.22434 -0.37353 0.26430
K1 -0.00022 -0.00037 -0.00079
K2 0.00000 0.00006 -0.00013
K3 0.00000 0.00008 -0.00015
K4 0.00027 0.00009 -0.00004
K5 0.00543 0.00088 -0.00528
K6 -0.00740 -0.00149 -0.01526
Rb1 0.00006 0.00020 -0.00052
Rb2 0.00001 -0.00007 -0.00010
Rb3 -0.00001 -0.00012 -0.00018
Rb4 -0.00002 -0.00019 -0.00008
Rb5 -0.00009 -0.00005 0.00018
Rb6 0.00014 0.00014 0.00016
Rb7 0.00020 0.00020 -0.00019
Cs1 0.00106 0.00317 0.00454
Cs2 0.00376 -0.01009 0.00034
Cs3 0.00254 0.00441 0.00126
Cs4 0.00016 -0.00008 -0.00073
Cs5 -0.00419 -0.00563 0.00051
Cs6 -0.00334 0.00587 0.00316
Cs7 -0.00011 -0.00007 -0.00006
Tl1 -0.00067 0.00112 0.00199
Tl2 0.00074 -0.00105 0.00146
Tl3 0.00071 0.00024 0.00022
Tl4 -0.00004 0.00025 0.00016
Tl5 0.00006 0.00011 -0.00015
Tl6 0.00016 -0.00071 0.00072
Tl7 -0.00088 -0.00025 0.00083

K1 moved by 0.01500 -0.00003 0.00000; energy -155623.976892
N1 -0.00001 -0.00021 0.00045
N2 0.00029 0.00000 0.00028
N3 -0.00058 0.00122 -0.00005
N4 0.00021 -0.00104 0.00008
N5 0.00068 0.00014 0.00073
N6 0.00052 0.00064 0.00000
N7 -0.00020 0.00008 -0.00069
N8 0.00082 -0.00059 -0.00101
N9 -0.00104 -0.00056 -0.00025
K1 -0.02132 0.00176 -0.00196
K2 0.00114 -0.00114 0.00219
K3 -0.00019 0.00003 0.00001
K4 0.00015 0.00001 0.00015
K5 -0.00010 -0.00124 -0.00079
K6 0.00198 0.00284 0.00216
Rb1 -0.00003 0.00000 -0.00012
Rb2 0.00001 -0.00005 -0.00004
Rb3 0.00002 -0.00017 -0.00001
Rb4 -0.00006 -0.00015 -0.00006
Rb5 -0.00004 -0.00002 0.00009
Rb6 0.00013 0.00012 0.00003
Rb7 0.00004 0.00008 0.00030
Cs1 -0.00008 0.00015 -0.00027
Cs2 0.00029 0.00019 -0.00058
Cs3 -0.00038 -0.00094 0.00139
Cs4 0.00016 0.00031 -0.00032
Cs5 0.00010 -0.00015 0.00008
Cs6 0.00025 -0.00004 0.00000
Cs7 -0.00003 -0.00009 0.00006
Tl1 0.00809 0.00041 0.00055
Tl2 0.00133 0.00169 -0.00062
Tl3 0.00109 0.00146 0.00154
Tl4 -0.00036 -0.00014 -0.00021
Tl5 0.00268 -0.00047 -0.00288
Tl6 0.00056 -0.00039 -0.00037
Tl7 0.00387 -0.00371 0.00013

K1 moved by -0.01500 0.00003 0.00000; energy -155623.976896
N1 -0.00001 -0.00010 0.00024
N2 0.00056 0.00024 0.00053
N3 -0.00061 0.00117 -0.00008
N4 0.00023 -0.00099 0.00013
N5 -0.00142 -0.00029 0.00048
N6 0.00062 0.00031 0.00034
N7 -0.00005 -0.00003 -0.00025
N8 -0.00057 0.00005 -0.00010
N9 -0.00085 -0.00048 -0.00043
K1 0.02132 -0.00173 0.00179
K2 -0.00132 0.00132 -0.00207
K3 0.00027 0.00004 0.00017
K4 0.00011 -0.00002 0.00032
K5 -0.00054 0.00102 0.00096
K6 -0.00184 -0.00245 -0.00237
Rb1 -0.00002 0.00001 -0.00013
Rb2 0.00001 -0.00005 -0.00003
Rb3 0.00001 -0.00017 -0.00001
Rb4 0.00003 -0.00016 -0.00005
Rb5 -0.00005 -0.00001 0.00009
Rb6 0.00013 0.00011 0.00004
Rb7 0.00032 -0.00008 0.00044
Cs1 -0.00009 0.00015 -0.00022
Cs2 -0.00024 0.00003 0.00075
Cs3 0.00056 0.00108 -0.00138
Cs4 0.00016 0.00032 -0.00035
Cs5 0.00006 -0.00023 0.00006
Cs6 0.00025 0.00000 0.00001
Cs7 -0.00020 0.00005 0.00005
Tl1 -0.00865 -0.00012 -0.00012
Tl2 -0.00139 -0.00203 0.00051
Tl3 -0.00116 -0.00154 -0.00167
Tl4 0.00047 0.00033 0.00011
Tl5 -0.00238 0.00072 0.00209
Tl6 -0.00040 -0.00012 0.00060
Tl7 -0.00330 0.00363 -0.00045

K1 moved by 0.00595 0.01377 0.00001; energy -155623.976939
N1 0.00009 -0.00010 0.00039
N2 0.00124 -0.00102 -0.00080
N3 -0.00060 0.00127 -0.00009
N4 0.00018 -0.00104 0.00021
N5 0.00044 0.00028 -0.00144
N6 0.00092 0.00089 -0.00036
N7 -0.00001 -0.00005 -0.00034
N8 -0.00114 0.00165 0.00164
N9 -0.00142 -0.00116 0.00000
K1 -0.00694 -0.01384 -0.00067
K2 -0.00090 -0.00017 -0.00055
K3 0.00004 -0.00004 0.00104
K4 0.00020 0.00002 0.00014
K5 -0.00136 0.00103 0.00098
K6 0.00335 0.00250 0.00278
Rb1 -0.00003 0.00000 -0.00013
Rb2 0.00001 -0.00005 -0.00004
Rb3 0.00001 -0.00017 -0.00001
Rb4 -0.00005 -0.00018 -0.00011
Rb5 -0.00004 0.00000 0.00008
Rb6 0.00013 0.00011 0.00003
Rb7 0.00025 0.00274 0.00094
Cs1 -0.00016 0.00023 -0.00026
Cs2 0.00010 -0.00006 -0.00009
Cs3 -0.00109 0.00046 -0.00193
Cs4 0.00014 0.00030 -0.00033
Cs5 0.00018 -0.00031 0.00012
Cs6 0.00032 0.00007 0.00018
Cs7 -0.00004 0.00013 -0.00014
Tl1 0.00284 -0.00048 0.00023
Tl2 0.00191 0.00210 -0.00045
Tl3 0.00202 0.00115 0.00115
Tl4 -0.00018 0.00035 0.00007
Tl5 0.00077 -0.00088 -0.00099
Tl6 -0.00013 0.00396 -0.00089
Tl7 -0.00104 0.00030 -0.00036

K1 moved by -0.00595 -0.01377 -0.00001; energy -155623.976939
N1 -0.00011 -0.00022 0.00030
N2 -0.00038 0.00124 0.00160
N3 -0.00059 0.00112 -0.00004
N4 0.00025 -0.00098 0.00000
N5 -0.00118 -0.00042 0.00265
N6 0.00023 0.00005 0.00070
N7 -0.00024 0.00010 -0.00060
N8 0.00138 -0.00217 -0.00273
N9 -0.00047 0.00012 -0.00068
K1 0.00682 0.01361 0.00045
K2 0.00071 0.00032 0.00069
K3 0.00005 0.00012 -0.00086
K4 0.00006 -0.00003 0.00033
K5 0.00070 -0.00126 -0.00081
K6 -0.00316 -0.00212 -0.00296
Rb1 -0.00003 0.00001 -0.00012
Rb2 0.00001 -0.00006 -0.00003
Rb3 0.00002 -0.00017 -0.00001
Rb4 0.00002 -0.00013 0.00001
Rb5 -0.00004 -0.00002 0.00011
Rb6 0.00012 0.00012 0.00004
Rb7 0.00012 -0.00278 -0.00021
Cs1 -0.00001 0.00007 -0.00022
Cs2 -0.00004 0.00028 0.00025
Cs3 0.00130 -0.00031 0.00195
Cs4 0.00017 0.00033 -0.00034
Cs5 -0.00002 -0.00007 0.00001
Cs6 0.00018 -0.00012 -0.00017
Cs7 -0.00020 -0.00017 0.00025
Tl1 -0.00300 0.00077 0.00016
Tl2 -0.00204 -0.00248 0.00037
Tl3 -0.00212 -0.00121 -0.00129
Tl4 0.00029 -0.00016 -0.00017
Tl5 -0.00055 0.00113 0.00029
Tl6 0.00029 -0.00428 0.00105
Tl7 0.00147 -0.00026 0.00005

K1 moved by 0.00009 0.00040 0.01499; energy -155623.976989
N1 0.00032 -0.00015 0.00080
N2 0.00326 -0.00271 -0.00322
N3 -0.00129 0.00197 -0.00056
N4 0.00100 -0.00171 0.00028
N5 0.00017 -0.00204 -0.00305
N6 0.00128 0.00174 -0.00077
N7 -0.00080 0.00008 -0.00130
N8 -0.00391 0.00391 0.00552
N9 -0.00169 -0.00150 0.00039
K1 -0.00209 -0.00028 -0.01171
K2 0.00207 -0.00159 0.00214
K3 -0.00012 0.00104 0.00291
K4 0.00006 0.00001 0.00032
K5 -0.00122 0.00139 0.00023
K6 0.00238 0.00227 0.00045
Rb1 -0.00003 0.00001 -0.00015
Rb2 0.00001 -0.00005 -0.00005
Rb3 0.00001 -0.00017 -0.00001
Rb4 -0.00002 -0.00015 -0.00008
Rb5 -0.00004 -0.00001 0.00007
Rb6 0.00013 0.00011 0.00005
Rb7 0.00022 0.00077 0.00026
Cs1 -0.00027 0.00032 -0.00016
Cs2 -0.00088 -0.00013 0.00088
Cs3 0.00138 -0.00284 0.00328
Cs4 0.00017 0.00028 -0.00038
Cs5 0.00047 -0.00037 0.00034
Cs6 0.00051 0.00034 0.00008
Cs7 -0.00024 -0.00022 0.00034
Tl1 -0.00032 0.00025 -0.00006
Tl2 -0.00041 -0.00072 -0.00003
Tl3 0.00137 0.00051 0.00152
Tl4 0.00011 0.00019 0.00032
Tl5 -0.00124 0.00034 0.00062
Tl6 0.00025 -0.00117 0.00074
Tl7 -0.00059 0.00030 -0.00002

K1 moved by -0.00009 -0.00040 -0.01499; energy -155623.976946
N1 -0.00033 -0.00016 -0.00010
N2 -0.00237 0.00291 0.00396
N3 0.00009 0.00044 0.00042
N4 -0.00055 -0.00033 -0.00007
N5 -0.00092 0.00191 0.00436
N6 -0.00013 -0.00079 0.00111
N7 0.00054 -0.00003 0.00034
N8 0.00411 -0.00437 -0.00651
N9 -0.00020 0.00045 -0.00106
K1 0.00183 0.00013 0.01139
K2 -0.00229 0.00178 -0.00201
K3 0.00020 -0.00099 -0.00279
K4 0.00020 -0.00002 0.00015
K5 0.00057 -0.00161 -0.00007
K6 -0.00223 -0.00190 -0.00071
Rb1 -0.00002 0.00001 -0.00011
Rb2 0.00001 -0.00005 -0.00002
Rb3 0.00002 -0.00016 -0.00001
Rb4 -0.00001 -0.00016 -0.00002
Rb5 -0.00005 -0.00001 0.00011
Rb6 0.00013 0.00011 0.00002
Rb7 0.00014 -0.00077 0.00049
Cs1 0.00010 -0.00002 -0.00032
Cs2 0.00092 0.00035 -0.00071
Cs3 -0.00116 0.00293 -0.00323
Cs4 0.00015 0.00035 -0.00029
Cs5 -0.00030 0.00000 -0.00020
Cs6 -0.00001 -0.00038 -0.00007
Cs7 0.00001 0.00019 -0.00023
Tl1 0.00019 0.00002 0.00046
Tl2 0.00038 0.00043 -0.00010
Tl3 -0.00143 -0.00057 -0.00162
Tl4 -0.00001 -0.00001 -0.00042
Tl5 0.00152 -0.00008 -0.00135
Tl6 -0.00008 0.00065 -0.00052
Tl7 0.00100 -0.00025 -0.00028

K2 moved by 0.01500 -0.00003 0.00000; energy -155623.976900
N1 -0.00003 -0.00012 0.00028
N2 0.00041 0.00016 0.00041
N3 -0.00054 0.00121 -0.00002
N4 0.00016 -0.00098 0.00006
N5 -0.00037 -0.00009 0.00063
N6 0.00046 0.00029 0.00032
N7 -0.00011 0.00001 -0.00039
N8 0.00015 -0.00033 -0.00059
N9 -0.00083 -0.00037 -0.00044
K1 0.00110 -0.00148 0.00212
K2 -0.01885 -0.00638 0.00047
K3 0.00116 -0.00210 -0.00077
K4 0.00043 0.00119 0.00145
K5 -0.00032 -0.00004 0.00013
K6 0.00007 0.00028 -0.00012
Rb1 -0.00002 0.00001 -0.00013
Rb2 0.00001 -0.00006 -0.00003
Rb3 0.00002 -0.00016 -0.00004
Rb4 -0.00023 -0.00033 0.00028
Rb5 -0.00011 0.00000 0.00014
Rb6 0.00012 0.00010 0.00004
Rb7 0.00207 -0.00281 -0.00158
Cs1 -0.00009 0.00015 -0.00024
Cs2 0.00005 0.00011 -0.00001
Cs3 0.00008 0.00004 -0.00005
Cs4 0.00015 0.00032 -0.00033
Cs5 0.00007 -0.00018 0.00008
Cs6 0.00026 -0.00003 -0.00002
Cs7 0.00352 0.00112 -0.00091
Tl1 0.00053 0.00130 -0.00178
Tl2 0.00024 -0.00051 -0.00033
Tl3 -0.00010 0.00066 -0.00017
Tl4 0.00055 0.00128 -0.00055
Tl5 0.00561 0.00435 -0.00186
Tl6 0.00377 0.00369 0.00401
Tl7 0.00062 -0.00030 -0.00008

K2 moved by -0.01500 0.00003 0.00000; energy -155623.976925
N1 0.00002 -0.00019 0.00042
N2 0.00046 0.00007 0.00038
N3 -0.00066 0.00119 -0.00011
N4 0.00027 -0.00105 0.00016
N5 -0.00038 -0.00008 0.00055
N6 0.00069 0.00065 0.00003
N7 -0.00014 0.00004 -0.00056
N8 0.00008 -0.00019 -0.00050
N9 -0.00106 -0.00067 -0.00024
K1 -0.00136 0.00134 -0.00231
K2 0.01885 0.00659 -0.00053
K3 -0.00108 0.00215 0.00092
K4 -0.00016 -0.00120 -0.00099
K5 -0.00032 -0.00018 0.00003
K6 0.00007 0.00009 -0.00012
Rb1 -0.00003 0.00000 -0.00012
Rb2 0.00000 -0.00005 -0.00004
Rb3 0.00001 -0.00017 0.00002
Rb4 0.00020 0.00002 -0.00038
Rb5 0.00002 -0.00002 0.00004
Rb6 0.00014 0.00013 0.00003
Rb7 -0.00170 0.00283 0.00235
Cs1 -0.00008 0.00015 -0.00024
Cs2 0.00000 0.00011 0.00017
Cs3 0.00012 0.00010 0.00006
Cs4 0.00017 0.00031 -0.00034
Cs5 0.00009 -0.00019 0.00006
Cs6 0.00024 -0.00002 0.00003
Cs7 -0.00375 -0.00113 0.00099
Tl1 -0.00068 -0.00103 0.00219
Tl2 -0.00027 0.00023 0.00020
Tl3 0.00008 -0.00066 0.00007
Tl4 -0.00046 -0.00113 0.00046
Tl5 -0.00566 -0.00427 0.00124
Tl6 -0.00353 -0.00409 -0.00370
Tl7 -0.00019 0.00033 -0.00022

K2 moved by 0.00595 0.01377 0.00001; energy -155623.976833
N1 0.00004 -0.00014 0.00033
N2 0.00045 0.00009 0.00036
N3 -0.00061 0.00116 -0.00003
N4 0.00017 -0.00095 0.00009
N5 -0.00034 -0.00009 0.00054
N6 0.00053 0.00042 0.00021
N7 -0.00013 0.00004 -0.00048
N8 0.00005 -0.00021 -0.00049
N9 -0.00090 -0.00053 -0.00036
K1 -0.00078 -0.00038 -0.00078
K2 -0.01355 -0.02534 0.00072
K3 -0.00112 0.00081 0.00067
K4 0.00134 0.00164 0.00232
K5 -0.00024 0.00008 0.00037
K6 0.00005 0.00030 -0.00001
Rb1 -0.00003 0.00000 -0.00013
Rb2 0.00001 -0.00005 -0.00004
Rb3 0.00002 -0.00016 -0.00003
Rb4 -0.00025 0.00019 -0.00095
Rb5 -0.00003 0.00001 0.00005
Rb6 0.00011 0.00008 0.00004
Rb7 -0.00180 0.00072 0.00149
Cs1 -0.00009 0.00017 -0.00024
Cs2 0.00009 0.00007 0.00000
Cs3 -0.00004 -0.00001 0.00008
Cs4 0.00015 0.00031 -0.00032
Cs5 0.00008 -0.00019 0.00008
Cs6 0.00025 -0.00001 0.00002
Cs7 0.00232 0.00052 -0.00095
Tl1 0.00118 0.00173 -0.00306
Tl2 0.00025 -0.00076 -0.00039
Tl3 0.00063 0.00488 -0.00162
Tl4 0.00163 0.00863 -0.00031
Tl5 0.00594 0.00303 -0.00203
Tl6 0.00469 0.00430 0.00479
Tl7 -0.00008 -0.00036 0.00003

K2 moved by -0.00595 -0.01377 -0.00001; energy -155623.976846
N1 -0.00006 -0.00017 0.00037
N2 0.00041 0.00014 0.00043
N3 -0.00058 0.00123 -0.00010
N4 0.00027 -0.00108 0.00012
N5 -0.00041 -0.00007 0.00065
N6 0.00061 0.00051 0.00014
N7 -0.00012 0.00001 -0.00047
N8 0.00018 -0.00031 -0.00061
N9 -0.00098 -0.00050 -0.00033
K1 0.00051 0.00026 0.00056
K2 0.01340 0.02540 -0.00084
K3 0.00121 -0.00073 -0.00050
K4 -0.00110 -0.00166 -0.00189
K5 -0.00040 -0.00030 -0.00021
K6 0.00009 0.00006 -0.00023
Rb1 -0.00002 0.00001 -0.00013
Rb2 0.00001 -0.00005 -0.00003
Rb3 0.00001 -0.00017 0.00002
Rb4 0.00021 -0.00051 0.00084
Rb5 -0.00006 -0.00004 0.00013
Rb6 0.00014 0.00015 0.00004
Rb7 0.00216 -0.00075 -0.00075
Cs1 -0.00008 0.00013 -0.00024
Cs2 -0.00004 0.00016 0.00016
Cs3 0.00024 0.00015 -0.00007
Cs4 0.00017 0.00032 -0.00035
Cs5 0.00009 -0.00018 0.00005
Cs6 0.00024 -0.00004 -0.00002
Cs7 -0.00252 -0.00057 0.00105
Tl1 -0.00137 -0.00145 0.00352
Tl2 -0.00026 0.00046 0.00026
Tl3 -0.00070 -0.00516 0.00161
Tl4 -0.00147 -0.00809 0.00019
Tl5 -0.00592 -0.00284 0.00138
Tl6 -0.00437 -0.00470 -0.00442
Tl7 0.00050 0.00038 -0.00034

K2 moved by 0.00009 0.00040 0.01499; energy -155623.976949
N1 0.00009 -0.00020 0.00048
N2 0.00048 0.00007 0.00030
N3 -0.00073 0.00136 -0.00013
N4 0.00032 -0.00117 0.00009
N5 -0.00026 -0.00015 0.00038
N6 0.00100 0.00107 -0.00022
N7 -0.00023 0.00005 -0.00067
N8 -0.00003 -0.00013 -0.00039
N9 -0.00133 -0.00110 -0.00013
K1 0.00199 -0.00167 0.00197
K2 0.00010 0.00005 -0.01413
K3 -0.00079 0.00102 -0.00010
K4 0.00133 0.00189 0.00162
K5 -0.00025 0.00008 0.00088
K6 0.00005 0.00027 0.00003
Rb1 -0.00003 0.00000 -0.00011
Rb2 0.00001 -0.00005 -0.00004
Rb3 -0.00001 -0.00018 -0.00010
Rb4 0.00018 -0.00118 0.00167
Rb5 0.00008 -0.00011 -0.00020
Rb6 0.00014 0.00011 0.00000
Rb7 -0.00197 0.00209 0.00079
Cs1 -0.00011 0.00017 -0.00025
Cs2 0.00009 0.00007 0.00032
Cs3 0.00022 0.00002 0.00019
Cs4 0.00015 0.00032 -0.00035
Cs5 0.00010 -0.00019 0.00008
Cs6 0.00033 -0.00001 0.00007
Cs7 -0.00109 -0.00067 0.00013
Tl1 -0.00229 -0.00360 0.00481
Tl2 0.00009 -0.00021 0.00021
Tl3 -0.00007 -0.00138 0.00014
Tl4 -0.00040 -0.00001 -0.00022
Tl5 -0.00140 -0.00072 -0.00095
Tl6 0.00387 0.00402 0.00339
Tl7 0.00036 0.00008 0.00046

K2 moved by -0.00009 -0.00040 -0.01499; energy -155623.976947
N1 -0.00010 -0.00011 0.00022
N2 0.00039 0.00016 0.00050
N3 -0.00046 0.00103 0.00000
N4 0.00011 -0.00085 0.00013
N5 -0.00048 -0.00001 0.00081
N6 0.00015 -0.00014 0.00057
N7 -0.00002 0.00000 -0.00028
N8 0.00026 -0.00039 -0.00070
N9 -0.00056 0.00007 -0.00055
K1 -0.00221 0.00152 -0.00217
K2 -0.00031 0.00017 0.01408
K3 0.00087 -0.00095 0.00028
K4 -0.00109 -0.00192 -0.00115
K5 -0.00039 -0.00029 -0.00070
K6 0.00009 0.00009 -0.00026
Rb1 -0.00002 0.00001 -0.00015
Rb2 0.00000 -0.00006 -0.00003
Rb3 0.00004 -0.00015 0.00009
Rb4 -0.00022 0.00090 -0.00180
Rb5 -0.00017 0.00008 0.00038
Rb6 0.00012 0.00012 0.00008
Rb7 0.00232 -0.00210 -0.00007
Cs1 -0.00006 0.00014 -0.00023
Cs2 -0.00004 0.00015 -0.00016
Cs3 -0.00002 0.00012 -0.00017
Cs4 0.00017 0.00031 -0.00033
Cs5 0.00007 -0.00019 0.00006
Cs6 0.00017 -0.00003 -0.00006
Cs7 0.00085 0.00062 -0.00001
Tl1 0.00202 0.00376 -0.00424
Tl2 -0.00012 -0.00007 -0.00034
Tl3 0.00004 0.00136 -0.00024
Tl4 0.00051 0.00015 0.00013
Tl5 0.00167 0.00100 0.00023
Tl6 -0.00361 -0.00445 -0.00315
Tl7 0.00007 -0.00005 -0.00076

K3 moved by 0.01500 -0.00003 0.00000; energy -155623.976898
N1 -0.00005 -0.00023 0.00037
N2 0.00048 0.00007 0.00034
N3 -0.00066 0.00121 -0.00008
N4 0.00025 -0.00102 0.00014
N5 -0.00036 -0.00009 0.00056
N6 0.00058 0.00051 0.00015
N7 -0.00009 0.00006 -0.00057
N8 0.00004 -0.00021 -0.00046
N9 -0.00095 -0.00052 -0.00029
K1 -0.00036 0.00003 -0.00028
K2 0.00102 -0.00166 -0.00072
K3 -0.02172 0.00243 -0.00083
K4 0.00484 -0.00014 0.00036
K5 -0.00034 -0.00012 0.00006
K6 0.00000 0.00024 -0.00019
Rb1 -0.00004 0.00001 -0.00013
Rb2 0.00001 -0.00005 -0.00002
Rb3 -0.00002 -0.00015 -0.00005
Rb4 0.00008 -0.00080 -0.00072
Rb5 -0.00019 0.00011 -0.00045
Rb6 0.00007 0.00007 -0.00001
Rb7 -0.00019 -0.00006 0.00030
Cs1 -0.00008 0.00016 -0.00024
Cs2 0.00001 0.00013 0.00000
Cs3 0.00009 0.00009 0.00016
Cs4 0.00016 0.00030 -0.00030
Cs5 0.00010 -0.00018 0.00009
Cs6 0.00029 -0.00006 0.00008
Cs7 0.00035 0.00191 0.00010
Tl1 -0.00033 0.00067 -0.00033
Tl2 -0.00021 -0.00020 0.00024
Tl3 0.00444 0.00053 -0.00335
Tl4 0.00815 -0.00482 0.00325
Tl5 0.00547 0.00209 0.00339
Tl6 -0.00016 -0.00026 -0.00058
Tl7 -0.00068 -0.00003 0.00001

K3 moved by -0.01500 0.00003 0.00000; energy -155623.976885
N1 0.00003 -0.00008 0.00033
N2 0.00039 0.00016 0.00045
N3 -0.00053 0.00118 -0.00005
N4 0.00018 -0.00101 0.00007
N5 -0.00038 -0.00007 0.00064
N6 0.00056 0.00043 0.00020
N7 -0.00016 -0.00001 -0.00038
N8 0.00019 -0.00030 -0.00063
N9 -0.00093 -0.00052 -0.00039
K1 0.00010 -0.00016 0.00005
K2 -0.00122 0.00185 0.00086
K3 0.02157 -0.00224 0.00063
K4 -0.00457 0.00014 0.00006
K5 -0.00030 -0.00010 0.00011
K6 0.00015 0.00012 -0.00004
Rb1 -0.00002 0.00000 -0.00013
Rb2 0.00000 -0.00005 -0.00005
Rb3 0.00005 -0.00018 0.00003
Rb4 -0.00011 0.00048 0.00062
Rb5 0.00010 -0.00013 0.00064
Rb6 0.00018 0.00015 0.00008
Rb7 0.00055 0.00006 0.00044
Cs1 -0.00009 0.00014 -0.00025
Cs2 0.00004 0.00009 0.00016
Cs3 0.00010 0.00005 -0.00014
Cs4 0.00016 0.00034 -0.00037
Cs5 0.00007 -0.00019 0.00005
Cs6 0.00021 0.00002 -0.00008
Cs7 -0.00059 -0.00197 0.00001
Tl1 0.00017 -0.00040 0.00072
Tl2 0.00018 -0.00008 -0.00036
Tl3 -0.00463 -0.00060 0.00342
Tl4 -0.00779 0.00481 -0.00324
Tl5 -0.00508 -0.00174 -0.00396
Tl6 0.00033 -0.00025 0.00079
Tl7 0.00110 0.00007 -0.00032

K3 moved by 0.00595 0.01377 0.00001; energy -155623.976970
N1 -0.00009 -0.00020 0.00028
N2 0.00045 0.00010 0.00039
N3 -0.00056 0.00119 -0.00007
N4 0.00023 -0.00101 0.00013
N5 -0.00039 -0.00004 0.00059
N6 0.00047 0.00038 0.00025
N7 -0.00007 0.00005 -0.00039
N8 0.00013 -0.00027 -0.00051
N9 -0.00087 -0.00039 -0.00036
K1 -0.00022 -0.00011 0.00076
K2 -0.00161 0.00100 0.00063
K3 -0.00645 -0.01049 0.00062
K4 0.00207 -0.00038 0.00017
K5 -0.00038 -0.00010 0.00008
K6 0.00009 0.00018 -0.00020
Rb1 -0.00002 0.00000 -0.00013
Rb2 0.00001 -0.00005 -0.00004
Rb3 0.00001 -0.00016 0.00003
Rb4 -0.00067 0.00042 0.00088
Rb5 -0.00004 0.00016 -0.00108
Rb6 0.00005 0.00008 -0.00007
Rb7 0.00001 0.00139 -0.00150
Cs1 -0.00006 0.00014 -0.00024
Cs2 -0.00003 0.00012 0.00000
Cs3 0.00010 0.00009 0.00002
Cs4 0.00016 0.00031 -0.00031
Cs5 0.00008 -0.00018 0.00008
Cs6 0.00026 -0.00005 0.00004
Cs7 0.00192 0.00449 0.00007
Tl1 -0.00015 0.00041 0.00012
Tl2 -0.00011 0.00014 -0.00005
Tl3 0.00261 0.00089 -0.00194
Tl4 -0.00141 0.00061 -0.00095
Tl5 0.00475 0.00151 0.00308
Tl6 -0.00002 -0.00048 -0.00032
Tl7 -0.00024 0.00027 -0.00007

K3 moved by -0.00595 -0.01377 -0.00001; energy -155623.976955
N1 0.00007 -0.00012 0.00042
N2 0.00042 0.00013 0.00040
N3 -0.00063 0.00120 -0.00007
N4 0.00021 -0.00102 0.00008
N5 -0.00036 -0.00012 0.00060
N6 0.00067 0.00056 0.00009
N7 -0.00017 0.00000 -0.00056
N8 0.00010 -0.00024 -0.00059
N9 -0.00101 -0.00064 -0.00032
K1 -0.00004 -0.00003 -0.00098
K2 0.00141 -0.00085 -0.00050
K3 0.00646 0.01052 -0.00057
K4 -0.00180 0.00037 0.00030
K5 -0.00027 -0.00012 0.00009
K6 0.00005 0.00018 -0.00003
Rb1 -0.00003 0.00001 -0.00013
Rb2 0.00000 -0.00005 -0.00003
Rb3 0.00002 -0.00017 -0.00004
Rb4 0.00064 -0.00074 -0.00099
Rb5 -0.00005 -0.00019 0.00126
Rb6 0.00021 0.00015 0.00014
Rb7 0.00037 -0.00141 0.00226
Cs1 -0.00010 0.00016 -0.00024
Cs2 0.00009 0.00010 0.00016
Cs3 0.00010 0.00005 -0.00001
Cs4 0.00016 0.00033 -0.00036
Cs5 0.00008 -0.00019 0.00005
Cs6 0.00024 0.00001 -0.00003
Cs7 -0.00218 -0.00452 0.00004
Tl1 -0.00002 -0.00015 0.00027
Tl2 0.00009 -0.00042 -0.00007
Tl3 -0.00268 -0.00090 0.00189
Tl4 0.00150 -0.00039 0.00084
Tl5 -0.00440 -0.00122 -0.00370
Tl6 0.00020 -0.00003 0.00053
Tl7 0.00067 -0.00023 -0.00023

K3 moved by 0.00009 0.00040 0.01499; energy -155623.976959
N1 0.00015 -0.00012 0.00053
N2 0.00051 0.00001 0.00023
N3 -0.00082 0.00135 -0.00016
N4 0.00034 -0.00115 0.00011
N5 -0.00023 -0.00019 0.00029
N6 0.00097 0.00118 -0.00028
N7 -0.00030 -0.00001 -0.00086
N8 -0.00008 -0.00004 -0.00028
N9 -0.00133 -0.00121 -0.00008
K1 -0.00021 0.00101 0.00277
K2 -0.00099 0.00112 -0.00013
K3 -0.00075 0.00069 -0.01199
K4 0.00012 -0.00015 0.00030
K5 -0.00040 -0.00010 0.00027
K6 0.00010 0.00018 0.00005
Rb1 -0.00003 0.00000 -0.00011
Rb2 0.00003 -0.00007 -0.00007
Rb3 -0.00001 -0.00011 -0.00010
Rb4 -0.00073 0.00113 0.00064
Rb5 -0.00035 -0.00094 0.00251
Rb6 0.00007 0.00004 -0.00016
Rb7 0.00012 -0.00207 0.00189
Cs1 -0.00010 0.00017 -0.00028
Cs2 0.00004 0.00010 0.00028
Cs3 0.00016 -0.00004 0.00029
Cs4 0.00015 0.00031 -0.00033
Cs5 0.00012 -0.00017 0.00009
Cs6 0.00038 -0.00001 0.00012
Cs7 0.00016 -0.00002 -0.00066
Tl1 -0.00023 0.00034 0.00001
Tl2 0.00015 -0.00026 0.00030
Tl3 -0.00370 -0.00040 0.00217
Tl4 0.00302 -0.00186 0.00084
Tl5 0.00366 0.00171 0.00204
Tl6 -0.00008 -0.00044 -0.00007
Tl7 0.00007 0.00007 -0.00015

K3 moved by -0.00009 -0.00040 -0.01499; energy -155623.976968
N1 -0.00017 -0.00019 0.00017
N2 0.00035 0.00021 0.00056
N3 -0.00037 0.00105 0.00003
N4 0.00009 -0.00088 0.00010
N5 -0.00051 0.00003 0.00090
N6 0.00018 -0.00024 0.00062
N7 0.00005 0.00006 -0.00009
N8 0.00031 -0.00047 -0.00081
N9 -0.00056 0.00017 -0.00060
K1 -0.00006 -0.00112 -0.00293
K2 0.00079 -0.00096 0.00025
K3 0.00085 -0.00063 0.01211
K4 0.00014 0.00014 0.00019
K5 -0.00025 -0.00012 -0.00011
K6 0.00004 0.00018 -0.00029
Rb1 -0.00002 0.00001 -0.00014
Rb2 -0.00002 -0.00004 0.00001
Rb3 0.00004 -0.00022 0.00009
Rb4 0.00071 -0.00146 -0.00075
Rb5 0.00027 0.00094 -0.00236
Rb6 0.00018 0.00018 0.00023
Rb7 0.00025 0.00203 -0.00114
Cs1 -0.00007 0.00014 -0.00021
Cs2 0.00001 0.00012 -0.00012
Cs3 0.00004 0.00018 -0.00027
Cs4 0.00016 0.00032 -0.00034
Cs5 0.00004 -0.00020 0.00004
Cs6 0.00012 -0.00003 -0.00011
Cs7 -0.00039 -0.00002 0.00077
Tl1 0.00006 -0.00007 0.00039
Tl2 -0.00018 -0.00002 -0.00042
Tl3 0.00357 0.00035 -0.00221
Tl4 -0.00291 0.00205 -0.00096
Tl5 -0.00336 -0.00142 -0.00273
Tl6 0.00025 -0.00007 0.00029
Tl7 0.00034 -0.00004 -0.00015

K4 moved by 0.01500 -0.00003 0.00000; energy -155623.976970
N1 -0.00011 -0.00013 0.00029
N2 0.00039 0.00016 0.00047
N3 -0.00047 0.00108 0.00000
N4 0.00017 -0.00090 0.00004
N5 -0.00040 -0.00005 0.00073
N6 0.00043 0.00027 0.00032
N7 -0.00009 -0.00002 -0.00038
N8 0.00022 -0.00036 -0.00068
N9 -0.00077 -0.00031 -0.00048
K1 -0.00011 0.00000 -0.00018
K2 0.00020 0.00128 0.00124
K3 0.00474 0.00011 0.00007
K4 -0.00938 -0.00151 0.00166
K5 -0.00023 -0.00014 0.00002
K6 0.00008 0.00015 -0.00017
Rb1 -0.00002 0.00001 -0.00014
Rb2 -0.00002 -0.00007 -0.00011
Rb3 0.00008 -0.00016 -0.00005
Rb4 0.00047 0.00131 0.00037
Rb5 0.00136 -0.00035 0.00127
Rb6 0.00022 -0.00020 -0.00050
Rb7 0.00025 -0.00002 0.00029
Cs1 -0.00007 0.00013 -0.00024
Cs2 0.00000 0.00015 0.00002
Cs3 0.00009 0.00010 -0.00008
Cs4 0.00016 0.00034 -0.00035
Cs5 0.00007 -0.00017 0.00006
Cs6 0.00020 -0.00004 -0.00003
Cs7 0.00015 -0.00142 0.00002
Tl1 0.00022 0.00003 0.00033
Tl2 0.00013 -0.00019 0.00007
Tl3 0.00019 -0.00018 0.00082
Tl4 0.00032 0.00160 -0.00212
Tl5 0.00056 -0.00026 -0.00254
Tl6 0.00038 -0.00032 0.00037
Tl7 0.00059 0.00008 -0.00043

K4 moved by -0.01500 0.00003 0.00000; energy -155623.976995
N1 0.00009 -0.00018 0.00041
N2 0.00048 0.00007 0.00032
N3 -0.00072 0.00131 -0.00013
N4 0.00026 -0.00113 0.00017
N5 -0.00034 -0.00011 0.00046
N6 0.00071 0.00067 0.00003
N7 -0.00016 0.00007 -0.00057
N8 0.00001 -0.00016 -0.00041
N9 -0.00111 -0.00073 -0.00020
K1 -0.00015 -0.00013 -0.00004
K2 -0.00040 -0.00111 -0.00111
K3 -0.00467 -0.00005 0.00015
K4 0.00966 0.00152 -0.00128
K5 -0.00041 -0.00009 0.00014
K6 0.00006 0.00021 -0.00007
Rb1 -0.00003 0.00000 -0.00012
Rb2 0.00004 -0.00003 0.00004
Rb3 -0.00005 -0.00017 0.00003
Rb4 -0.00050 -0.00164 -0.00048
Rb5 -0.00145 0.00034 -0.00111
Rb6 0.00004 0.00043 0.00057
Rb7 0.00012 0.00001 0.00045
Cs1 -0.00010 0.00017 -0.00024
Cs2 0.00005 0.00007 0.00013
Cs3 0.00011 0.00004 0.00009
Cs4 0.00016 0.00029 -0.00032
Cs5 0.00010 -0.00020 0.00007
Cs6 0.00029 0.00000 0.00004
Cs7 -0.00039 0.00139 0.00009
Tl1 -0.00039 0.00024 0.00007
Tl2 -0.00014 -0.00010 -0.00020
Tl3 -0.00023 0.00015 -0.00090
Tl4 -0.00021 -0.00143 0.00206
Tl5 -0.00034 0.00053 0.00187
Tl6 -0.00022 -0.00019 -0.00015
Tl7 -0.00016 -0.00004 0.00013

K4 moved by 0.00595 0.01377 0.00001; energy -155623.976983
N1 -0.00008 -0.00013 0.00025
N2 0.00037 0.00017 0.00049
N3 -0.00046 0.00109 0.00001
N4 0.00012 -0.00089 0.00009
N5 -0.00042 0.00000 0.00075
N6 0.00036 0.00017 0.00037
N7 -0.00004 0.00000 -0.00030
N8 0.00026 -0.00039 -0.00069
N9 -0.00074 -0.00022 -0.00049
K1 -0.00011 -0.00002 -0.00012
K2 0.00113 0.00174 0.00226
K3 0.00177 -0.00025 -0.00006
K4 -0.00502 -0.00936 0.00096
K5 -0.00027 -0.00010 0.00000
K6 0.00004 0.00017 -0.00017
Rb1 -0.00001 0.00001 -0.00014
Rb2 -0.00003 -0.00008 -0.00012
Rb3 0.00004 -0.00006 -0.00010
Rb4 0.00165 0.00283 0.00033
Rb5 0.00018 -0.00012 0.00023
Rb6 -0.00014 0.00030 0.00062
Rb7 0.00028 0.00000 0.00022
Cs1 -0.00008 0.00013 -0.00025
Cs2 -0.00002 0.00013 -0.00006
Cs3 0.00006 0.00011 -0.00010
Cs4 0.00016 0.00031 -0.00032
Cs5 0.00008 -0.00018 0.00007
Cs6 0.00021 -0.00005 -0.00002
Cs7 -0.00126 0.00129 -0.00021
Tl1 0.00014 0.00009 0.00032
Tl2 -0.00001 0.00011 0.00010
Tl3 -0.00008 0.00010 -0.00028
Tl4 0.00139 0.00292 -0.00401
Tl5 -0.00003 0.00003 0.00021
Tl6 0.00031 -0.00029 0.00014
Tl7 0.00025 0.00045 0.00000

K4 moved by -0.00595 -0.01377 -0.00001; energy -155623.976965
N1 0.00006 -0.00018 0.00045
N2 0.00050 0.00006 0.00030
N3 -0.00073 0.00131 -0.00015
N4 0.00031 -0.00114 0.00013
N5 -0.00032 -0.00016 0.00044
N6 0.00079 0.00076 -0.00002
N7 -0.00021 0.00005 -0.00065
N8 -0.00003 -0.00013 -0.00040
N9 -0.00115 -0.00081 -0.00019
K1 -0.00015 -0.00011 -0.00009
K2 -0.00131 -0.00156 -0.00210
K3 -0.00170 0.00033 0.00023
K4 0.00534 0.00943 -0.00062
K5 -0.00037 -0.00012 0.00016
K6 0.00010 0.00020 -0.00007
Rb1 -0.00005 0.00000 -0.00012
Rb2 0.00005 -0.00003 0.00005
Rb3 -0.00001 -0.00027 0.00008
Rb4 -0.00170 -0.00315 -0.00047
Rb5 -0.00026 0.00010 -0.00005
Rb6 0.00040 -0.00007 -0.00054
Rb7 0.00008 -0.00001 0.00052
Cs1 -0.00009 0.00017 -0.00023
Cs2 0.00007 0.00009 0.00022
Cs3 0.00014 0.00002 0.00012
Cs4 0.00016 0.00032 -0.00035
Cs5 0.00009 -0.00019 0.00007
Cs6 0.00029 0.00000 0.00003
Cs7 0.00103 -0.00134 0.00033
Tl1 -0.00032 0.00018 0.00008
Tl2 0.00000 -0.00040 -0.00023
Tl3 0.00005 -0.00013 0.00018
Tl4 -0.00134 -0.00281 0.00406
Tl5 0.00026 0.00022 -0.00094
Tl6 -0.00015 -0.00022 0.00008
Tl7 0.00018 -0.00042 -0.00030

K4 moved by 0.00009 0.00040 0.01499; energy -155623.976949
N1 0.00011 -0.00016 0.00051
N2 0.00054 -0.00001 0.00021
N3 -0.00085 0.00143 -0.00017
N4 0.00042 -0.00123 0.00008
N5 -0.00024 -0.00021 0.00029
N6 0.00106 0.00124 -0.00031
N7 -0.00031 0.00004 -0.00078
N8 -0.00010 0.00000 -0.00026
N9 -0.00142 -0.00125 -0.00004
K1 -0.00022 -0.00013 -0.00002
K2 0.00117 0.00190 0.00146
K3 0.00021 -0.00011 0.00013
K4 0.00156 -0.00001 -0.01402
K5 -0.00044 -0.00006 0.00031
K6 0.00008 0.00025 -0.00001
Rb1 -0.00004 0.00000 -0.00010
Rb2 -0.00007 -0.00010 -0.00018
Rb3 -0.00002 -0.00027 0.00034
Rb4 0.00045 0.00013 -0.00006
Rb5 0.00084 -0.00036 0.00085
Rb6 -0.00042 0.00100 0.00117
Rb7 0.00004 -0.00005 0.00038
Cs1 -0.00011 0.00016 -0.00025
Cs2 0.00006 0.00008 0.00033
Cs3 0.00022 -0.00006 0.00020
Cs4 0.00015 0.00031 -0.00031
Cs5 0.00012 -0.00018 0.00010
Cs6 0.00036 0.00001 0.00000
Cs7 -0.00012 -0.00028 -0.00001
Tl1 -0.00033 0.00022 0.00018
Tl2 0.00024 -0.00012 -0.00026
Tl3 0.00076 -0.00056 0.00212
Tl4 -0.00190 -0.00329 0.00333
Tl5 -0.00198 0.00159 0.00506
Tl6 -0.00011 -0.00023 0.00005
Tl7 0.00030 0.00031 -0.00033

K4 moved by -0.00009 -0.00040 -0.01499; energy -155623.976947
N1 -0.00013 -0.00015 0.00018
N2 0.00033 0.00023 0.00058
N3 -0.00034 0.00097 0.00004
N4 0.00002 -0.00080 0.00013
N5 -0.00050 0.00005 0.00090
N6 0.00008 -0.00031 0.00065
N7 0.00006 0.00001 -0.00016
N8 0.00033 -0.00052 -0.00083
N9 -0.00047 0.00022 -0.00064
K1 -0.00005 0.00000 -0.00019
K2 -0.00135 -0.00171 -0.00132
K3 -0.00013 0.00018 0.00003
K4 -0.00118 0.00005 0.01411
K5 -0.00020 -0.00015 -0.00015
K6 0.00006 0.00012 -0.00022
Rb1 -0.00001 0.00001 -0.00015
Rb2 0.00009 -0.00001 0.00011
Rb3 0.00005 -0.00006 -0.00037
Rb4 -0.00048 -0.00044 -0.00003
Rb5 -0.00093 0.00034 -0.00067
Rb6 0.00070 -0.00079 -0.00112
Rb7 0.00033 0.00004 0.00036
Cs1 -0.00006 0.00014 -0.00023
Cs2 -0.00001 0.00014 -0.00017
Cs3 -0.00002 0.00019 -0.00019
Cs4 0.00017 0.00032 -0.00036
Cs5 0.00004 -0.00020 0.00004
Cs6 0.00014 -0.00005 0.00001
Cs7 -0.00011 0.00024 0.00012
Tl1 0.00016 0.00004 0.00022
Tl2 -0.00025 -0.00017 0.00012
Tl3 -0.00076 0.00049 -0.00209
Tl4 0.00195 0.00339 -0.00336
Tl5 0.00209 -0.00126 -0.00556
Tl6 0.00027 -0.00027 0.00017
Tl7 0.00013 -0.00027 0.00004

K5 moved by 0.01500 -0.00003 0.00000; energy -155623.976877
N1 0.00081 0.00011 0.00124
N2 0.00139 -0.00004 0.00030
N3 -0.00103 0.00166 -0.00045
N4 0.00048 -0.00170 0.00044
N5 0.00070 0.00020 -0.00415
N6 -0.00268 -0.00754 0.00540
N7 -0.00026 -0.00035 -0.00126
N8 0.00135 -0.00253 0.00899
N9 0.00444 0.00740 -0.00631
K1 0.00009 -0.00129 -0.00098
K2 -0.00010 0.00017 0.00013
K3 0.00002 -0.00001 0.00001
K4 0.00022 0.00001 0.00011
K5 -0.01934 0.00290 0.00049
K6 0.00545 0.00023 -0.00091
Rb1 -0.00003 0.00003 -0.00018
Rb2 0.00001 -0.00004 -0.00004
Rb3 0.00001 -0.00017 -0.00001
Rb4 -0.00002 -0.00016 -0.00012
Rb5 -0.00005 -0.00002 0.00009
Rb6 0.00013 0.00012 0.00006
Rb7 0.00142 -0.00045 0.00219
Cs1 -0.00001 0.00061 -0.00001
Cs2 -0.00026 0.00092 -0.00085
Cs3 0.00059 -0.00287 -0.00127
Cs4 0.00015 0.00024 -0.00034
Cs5 0.00020 -0.00071 0.00041
Cs6 0.00165 0.00117 0.00174
Cs7 -0.00004 -0.00013 -0.00020
Tl1 0.00122 0.00129 0.00095
Tl2 0.00038 0.00079 0.00009
Tl3 0.00032 -0.00037 -0.00014
Tl4 0.00006 0.00001 0.00011
Tl5 0.00034 -0.00039 -0.00014
Tl6 0.00225 0.00083 -0.00525
Tl7 0.00013 0.00008 -0.00017

K5 moved by -0.01500 0.00003 0.00000; energy -155623.976946
N1 -0.00085 -0.00043 -0.00056
N2 -0.00049 0.00022 0.00045
N3 -0.00017 0.00074 0.00032
N4 -0.00004 -0.00033 -0.00022
N5 -0.00138 -0.00039 0.00533
N6 0.00360 0.00855 -0.00491
N7 0.00003 0.00041 0.00033
N8 -0.00112 0.00194 -0.00989
N9 -0.00634 -0.00849 0.00567
K1 -0.00035 0.00116 0.00076
K2 -0.00010 -0.00001 0.00000
K3 0.00006 0.00009 0.00016
K4 0.00004 -0.00002 0.00036
K5 0.01877 -0.00298 -0.00053
K6 -0.00531 0.00010 0.00069
Rb1 -0.00002 -0.00001 -0.00007
Rb2 0.00001 -0.00006 -0.00003
Rb3 0.00002 -0.00016 -0.00001
Rb4 -0.00001 -0.00015 0.00002
Rb5 -0.00003 -0.00001 0.00009
Rb6 0.00012 0.00011 0.00002
Rb7 -0.00106 0.00045 -0.00147
Cs1 -0.00015 -0.00032 -0.00049
Cs2 0.00033 -0.00070 0.00100
Cs3 -0.00038 0.00302 0.00130
Cs4 0.00017 0.00040 -0.00033
Cs5 -0.00003 0.00034 -0.00028
Cs6 -0.00116 -0.00121 -0.00172
Cs7 -0.00020 0.00009 0.00031
Tl1 -0.00139 -0.00105 -0.00057
Tl2 -0.00037 -0.00104 -0.00025
Tl3 -0.00035 0.00034 0.00005
Tl4 0.00005 0.00017 -0.00021
Tl5 -0.00011 0.00064 -0.00055
Tl6 -0.00206 -0.00133 0.00535
Tl7 0.00031 -0.00007 -0.00012

K5 moved by 0.00595 0.01377 0.00001; energy -155623.976950
N1 0.00098 0.00000 0.00207
N2 0.00099 0.00098 0.00038
N3 -0.00022 0.00081 0.00008
N4 0.00003 -0.00095 0.00005
N5 0.00012 0.00067 0.00292
N6 -0.00133 -0.00360 0.00285
N7 -0.00156 -0.00087 -0.00305
N8 -0.00176 -0.00003 -0.00518
N9 0.00262 0.00523 -0.00374
K1 -0.00107 0.00105 0.00089
K2 -0.00004 0.00028 0.00026
K3 0.00002 0.00003 0.00006
K4 0.00014 0.00002 0.00023
K5 -0.00517 -0.01465 0.00674
K6 0.00216 -0.00022 -0.00023
Rb1 -0.00002 0.00001 -0.00011
Rb2 0.00000 -0.00005 -0.00004
Rb3 0.00001 -0.00017 -0.00001
Rb4 -0.00003 -0.00014 -0.00005
Rb5 -0.00004 -0.00002 0.00011
Rb6 0.00013 0.00012 0.00004
Rb7 0.00020 -0.00041 0.00070
Cs1 0.00009 -0.00007 -0.00004
Cs2 0.00093 0.00300 -0.00228
Cs3 -0.00251 0.00297 0.00171
Cs4 0.00009 0.00029 -0.00041
Cs5 0.00005 -0.00020 0.00005
Cs6 0.00072 0.00024 0.00131
Cs7 0.00003 -0.00021 -0.00011
Tl1 0.00171 0.00287 0.00175
Tl2 0.00102 0.00097 -0.00011
Tl3 -0.00023 -0.00032 0.00018
Tl4 0.00006 -0.00012 -0.00010
Tl5 0.00015 0.00007 -0.00046
Tl6 0.00205 -0.00033 -0.00405
Tl7 -0.00035 0.00279 -0.00240

K5 moved by -0.00595 -0.01377 -0.00001; energy -155623.976928
N1 -0.00097 -0.00030 -0.00134
N2 -0.00010 -0.00078 0.00038
N3 -0.00098 0.00160 -0.00021
N4 0.00041 -0.00108 0.00016
N5 -0.00086 -0.00086 -0.00171
N6 0.00242 0.00455 -0.00246
N7 0.00130 0.00091 0.00206
N8 0.00199 -0.00044 0.00412
N9 -0.00448 -0.00627 0.00303
K1 0.00083 -0.00117 -0.00111
K2 -0.00016 -0.00012 -0.00013
K3 0.00006 0.00004 0.00011
K4 0.00012 -0.00003 0.00024
K5 0.00459 0.01443 -0.00642
K6 -0.00205 0.00059 -0.00001
Rb1 -0.00003 0.00000 -0.00014
Rb2 0.00001 -0.00005 -0.00004
Rb3 0.00002 -0.00017 -0.00001
Rb4 -0.00001 -0.00017 -0.00005
Rb5 -0.00004 0.00000 0.00008
Rb6 0.00013 0.00011 0.00003
Rb7 0.00018 0.00039 0.00005
Cs1 -0.00025 0.00038 -0.00045
Cs2 -0.00089 -0.00282 0.00248
Cs3 0.00266 -0.00281 -0.00168
Cs4 0.00023 0.00034 -0.00026
Cs5 0.00011 -0.00017 0.00008
Cs6 -0.00022 -0.00029 -0.00129
Cs7 -0.00026 0.00017 0.00022
Tl1 -0.00196 -0.00272 -0.00144
Tl2 -0.00099 -0.00120 -0.00005
Tl3 0.00020 0.00030 -0.00027
Tl4 0.00005 0.00030 0.00000
Tl5 0.00007 0.00019 -0.00024
Tl6 -0.00190 -0.00021 0.00425
Tl7 0.00078 -0.00266 0.00199

K5 moved by 0.00009 0.00040 0.01499; energy -155623.976976
N1 0.00171 0.00026 0.00243
N2 -0.00236 0.00303 0.00705
N3 -0.00129 0.00171 -0.00051
N4 0.00066 -0.00154 0.00027
N5 -0.00286 0.00197 0.00292
N6 0.00487 0.00674 -0.00311
N7 -0.00209 -0.00116 -0.00359
N8 0.00953 -0.00995 -0.00209
N9 -0.00607 -0.00670 0.00516
K1 -0.00103 0.00132 0.00005
K2 -0.00005 0.00038 0.00085
K3 0.00002 0.00004 0.00028
K4 0.00007 -0.00007 0.00047
K5 0.00000 0.00652 -0.02286
K6 0.00073 0.00075 -0.00060
Rb1 -0.00004 0.00000 -0.00014
Rb2 0.00000 -0.00006 -0.00004
Rb3 0.00002 -0.00016 -0.00002
Rb4 0.00000 -0.00013 0.00002
Rb5 -0.00002 -0.00001 0.00009
Rb6 0.00012 0.00010 0.00001
Rb7 0.00177 -0.00077 0.00197
Cs1 -0.00052 0.00011 0.00062
Cs2 -0.00096 -0.00160 0.00056
Cs3 -0.00078 0.00096 -0.00025
Cs4 0.00005 0.00027 -0.00049
Cs5 0.00076 -0.00034 0.00023
Cs6 0.00154 0.00066 0.00095
Cs7 -0.00025 0.00012 0.00046
Tl1 0.00065 0.00197 0.00165
Tl2 -0.00061 -0.00046 -0.00005
Tl3 0.00027 0.00033 0.00008
Tl4 0.00023 0.00024 0.00002
Tl5 0.00027 0.00069 -0.00052
Tl6 -0.00468 -0.00269 0.00721
Tl7 0.00034 -0.00254 0.00090

K5 moved by -0.00009 -0.00040 -0.01499; energy -155623.976793
N1 -0.00171 -0.00057 -0.00171
N2 0.00336 -0.00294 -0.00597
N3 0.00009 0.00069 0.00038
N4 -0.00022 -0.00049 -0.00006
N5 0.00204 -0.00206 -0.00167
N6 -0.00382 -0.00579 0.00357
N7 0.00183 0.00119 0.00262
N8 -0.00912 0.00925 0.00108
N9 0.00417 0.00565 -0.00584
K1 0.00078 -0.00146 -0.00026
K2 -0.00015 -0.00022 -0.00073
K3 0.00007 0.00003 -0.00011
K4 0.00019 0.00006 0.00000
K5 -0.00096 -0.00653 0.02281
K6 -0.00057 -0.00038 0.00037
Rb1 -0.00001 0.00001 -0.00012
Rb2 0.00001 -0.00004 -0.00003
Rb3 0.00001 -0.00017 0.00000
Rb4 -0.00003 -0.00018 -0.00012
Rb5 -0.00007 -0.00001 0.00010
Rb6 0.00013 0.00012 0.00006
Rb7 -0.00142 0.00077 -0.00124
Cs1 0.00034 0.00019 -0.00108
Cs2 0.00101 0.00180 -0.00042
Cs3 0.00098 -0.00083 0.00024
Cs4 0.00026 0.00036 -0.00018
Cs5 -0.00059 -0.00004 -0.00010
Cs6 -0.00103 -0.00069 -0.00093
Cs7 0.00001 -0.00016 -0.00035
Tl1 -0.00084 -0.00174 -0.00129
Tl2 0.00058 0.00016 -0.00008
Tl3 -0.00030 -0.00035 -0.00018
Tl4 -0.00013 -0.00005 -0.00012
Tl5 -0.00005 -0.00043 -0.00018
Tl6 0.00506 0.00224 -0.00724
Tl7 0.00009 0.00263 -0.00122

K6 moved by 0.01500 -0.00003 0.00000; energy -155623.976849
N1 -0.00061 -0.00026 -0.00035
N2 -0.00173 0.00253 0.00359
N3 0.00055 0.00032 0.00060
N4 -0.00083 0.00002 -0.00028
N5 0.00659 0.00695 0.00001
N6 0.01018 0.01176 -0.00309
N7 0.00041 0.00027 0.00034
N8 0.00615 -0.00483 -0.00911
N9 -0.00478 -0.01026 0.00729
K1 0.00178 0.00264 0.00210
K2 -0.00010 0.00006 0.00005
K3 -0.00003 0.00009 0.00012
K4 0.00014 -0.00004 0.00025
K5 0.00506 -0.00013 0.00070
K6 -0.03112 -0.00474 0.00512
Rb1 -0.00002 -0.00002 -0.00009
Rb2 0.00001 -0.00006 -0.00002
Rb3 0.00002 -0.00017 -0.00001
Rb4 -0.00002 -0.00015 -0.00007
Rb5 -0.00004 -0.00001 0.00008
Rb6 0.00013 0.00011 0.00003
Rb7 0.00009 0.00153 -0.00187
Cs1 -0.00056 -0.00030 -0.00086
Cs2 0.00128 -0.00024 0.00122
Cs3 0.00021 0.00121 -0.00005
Cs4 0.00016 0.00039 -0.00034
Cs5 -0.00006 0.00043 -0.00054
Cs6 -0.00039 -0.00151 -0.00123
Cs7 -0.00018 -0.00003 0.00009
Tl1 0.00478 -0.00458 -0.00397
Tl2 0.00093 -0.00102 -0.00042
Tl3 -0.00013 0.00008 -0.00001
Tl4 0.00029 0.00058 -0.00030
Tl5 0.00016 0.00033 0.00000
Tl6 0.00144 -0.00088 0.00094
Tl7 0.00024 -0.00009 0.00008

K6 moved by -0.01500 0.00003 0.00000; energy -155623.976788
N1 0.00060 -0.00005 0.00105
N2 0.00259 -0.00225 -0.00277
N3 -0.00174 0.00207 -0.00074
N4 0.00126 -0.00205 0.00048
N5 -0.00784 -0.00746 0.00151
N6 -0.00892 -0.01074 0.00363
N7 -0.00067 -0.00023 -0.00129
N8 -0.00596 0.00424 0.00803
N9 0.00290 0.00922 -0.00795
K1 -0.00204 -0.00280 -0.00234
K2 -0.00009 0.00010 0.00008
K3 0.00012 -0.00001 0.00005
K4 0.00012 0.00003 0.00022
K5 -0.00570 -0.00006 -0.00053
K6 0.03156 0.00552 -0.00577
Rb1 -0.00004 0.00003 -0.00016
Rb2 0.00001 -0.00005 -0.00005
Rb3 0.00001 -0.00017 -0.00001
Rb4 -0.00002 -0.00016 -0.00003
Rb5 -0.00004 -0.00001 0.00011
Rb6 0.00013 0.00012 0.00004
Rb7 0.00025 -0.00155 0.00261
Cs1 0.00039 0.00060 0.00038
Cs2 -0.00122 0.00045 -0.00104
Cs3 -0.00002 -0.00106 0.00007
Cs4 0.00016 0.00024 -0.00033
Cs5 0.00023 -0.00080 0.00067
Cs6 0.00091 0.00147 0.00124
Cs7 -0.00006 -0.00002 0.00001
Tl1 -0.00480 0.00470 0.00423
Tl2 -0.00095 0.00075 0.00028
Tl3 0.00009 -0.00013 -0.00008
Tl4 -0.00017 -0.00040 0.00021
Tl5 0.00007 -0.00006 -0.00070
Tl6 -0.00131 0.00039 -0.00076
Tl7 0.00019 0.00013 -0.00038

K6 moved by 0.00595 0.01377 0.00001; energy -155623.976910
N1 -0.00087 -0.00049 -0.00067
N2 -0.00162 0.00281 0.00426
N3 0.00020 0.00037 0.00036
N4 -0.00053 -0.00042 0.00000
N5 0.00623 0.00646 -0.00168
N6 0.00799 0.00991 -0.00125
N7 0.00070 -0.00014 0.00068
N8 0.00481 -0.00407 -0.00748
N9 -0.00430 -0.00612 0.00425
K1 0.00304 0.00227 0.00262
K2 -0.00001 0.00016 0.00014
K3 0.00007 0.00003 0.00010
K4 0.00011 -0.00002 0.00030
K5 0.00189 -0.00056 0.00086
K6 -0.01687 -0.01836 0.00312
Rb1 -0.00002 0.00001 -0.00009
Rb2 0.00001 -0.00006 -0.00003
Rb3 0.00002 -0.00017 0.00000
Rb4 -0.00001 -0.00014 -0.00001
Rb5 -0.00004 -0.00001 0.00007
Rb6 0.00013 0.00012 0.00002
Rb7 0.00152 0.00145 -0.00354
Cs1 -0.00012 -0.00046 -0.00062
Cs2 -0.00053 0.00080 -0.00054
Cs3 0.00158 0.00282 -0.00012
Cs4 0.00016 0.00042 -0.00035
Cs5 0.00004 0.00039 -0.00091
Cs6 -0.00096 -0.00016 0.00143
Cs7 -0.00014 -0.00003 0.00003
Tl1 -0.00241 0.00101 0.00170
Tl2 -0.00110 0.00257 -0.00124
Tl3 0.00005 -0.00025 -0.00026
Tl4 0.00017 -0.00032 0.00005
Tl5 0.00023 0.00052 -0.00026
Tl6 -0.00003 0.00002 -0.00060
Tl7 0.00066 -0.00033 -0.00037

K6 moved by -0.00595 -0.01377 -0.00001; energy -155623.976839
N1 0.00086 0.00018 0.00138
N2 0.00250 -0.00256 -0.00347
N3 -0.00139 0.00203 -0.00050
N4 0.00098 -0.00161 0.00020
N5 -0.00747 -0.00680 0.00319
N6 -0.00675 -0.00894 0.00180
N7 -0.00096 0.00019 -0.00165
N8 -0.00462 0.00350 0.00640
N9 0.00242 0.00512 -0.00500
K1 -0.00334 -0.00241 -0.00288
K2 -0.00018 0.00001 -0.00001
K3 0.00002 0.00004 0.00007
K4 0.00015 0.00001 0.00017
K5 -0.00250 0.00033 -0.00069
K6 0.01746 0.01878 -0.00376
Rb1 -0.00003 0.00000 -0.00017
Rb2 0.00001 -0.00004 -0.00004
Rb3 0.00001 -0.00017 -0.00002
Rb4 -0.00002 -0.00017 -0.00010
Rb5 -0.00005 -0.00001 0.00011
Rb6 0.00013 0.00011 0.00005
Rb7 -0.00115 -0.00147 0.00423
Cs1 -0.00004 0.00076 0.00014
Cs2 0.00058 -0.00057 0.00070
Cs3 -0.00137 -0.00268 0.00017
Cs4 0.00016 0.00021 -0.00032
Cs5 0.00013 -0.00076 0.00105
Cs6 0.00146 0.00011 -0.00141
Cs7 -0.00009 -0.00001 0.00008
Tl1 0.00225 -0.00071 -0.00130
Tl2 0.00103 -0.00277 0.00109
Tl3 -0.00008 0.00021 0.00017
Tl4 -0.00006 0.00050 -0.00014
Tl5 0.00000 -0.00025 -0.00044
Tl6 0.00019 -0.00054 0.00083
Tl7 -0.00024 0.00037 0.00008

K6 moved by 0.00009 0.00040 0.01499; energy -155623.976961
N1 -0.00005 -0.00026 -0.00008
N2 0.00088 -0.00033 -0.00053
N3 -0.00102 0.00120 -0.00016
N4 0.00033 -0.00113 0.00023
N5 -0.00452 -0.00470 0.00231
N6 0.01257 0.01606 -0.00563
N7 0.00017 0.00012 -0.00031
N8 -0.00248 0.00113 0.00335
N9 -0.00750 -0.01366 0.01528
K1 0.00222 0.00213 0.00048
K2 -0.00009 0.00020 0.00021
K3 -0.00003 -0.00002 0.00026
K4 0.00008 -0.00004 0.00034
K5 -0.00109 0.00010 -0.00038
K6 0.00504 0.00106 -0.02409
Rb1 -0.00003 -0.00002 -0.00013
Rb2 0.00000 -0.00005 -0.00005
Rb3 0.00002 -0.00016 -0.00001
Rb4 -0.00001 -0.00012 0.00000
Rb5 -0.00001 -0.00001 0.00010
Rb6 0.00013 0.00011 0.00002
Rb7 -0.00233 -0.00351 0.00426
Cs1 -0.00054 -0.00030 -0.00100
Cs2 0.00044 -0.00011 0.00046
Cs3 0.00000 -0.00099 -0.00009
Cs4 0.00011 0.00040 -0.00040
Cs5 0.00039 -0.00028 0.00073
Cs6 -0.00055 0.00188 0.00207
Cs7 -0.00008 0.00007 0.00023
Tl1 -0.00419 0.00324 0.00203
Tl2 -0.00016 -0.00081 0.00013
Tl3 -0.00010 -0.00002 0.00008
Tl4 -0.00004 0.00016 -0.00038
Tl5 0.00079 0.00012 -0.00032
Tl6 0.00103 -0.00167 0.00152
Tl7 0.00062 0.00023 -0.00057

K6 moved by -0.00009 -0.00040 -0.01499; energy -155623.976793
N1 0.00003 -0.00006 0.00078
N2 -0.00004 0.00059 0.00135
N3 -0.00018 0.00120 0.00002
N4 0.00011 -0.00089 -0.00002
N5 0.00362 0.00444 -0.00110
N6 -0.01128 -0.01503 0.00613
N7 -0.00042 -0.00008 -0.00064
N8 0.00274 -0.00169 -0.00448
N9 0.00584 0.01264 -0.01549
K1 -0.00249 -0.00226 -0.00068
K2 -0.00010 -0.00004 -0.00008
K3 0.00011 0.00010 -0.00009
K4 0.00018 0.00003 0.00013
K5 0.00044 -0.00032 0.00054
K6 -0.00517 -0.00075 0.02328
Rb1 -0.00002 0.00003 -0.00013
Rb2 0.00001 -0.00005 -0.00002
Rb3 0.00001 -0.00017 -0.00001
Rb4 -0.00002 -0.00019 -0.00011
Rb5 -0.00007 -0.00001 0.00009
Rb6 0.00013 0.00012 0.00005
Rb7 0.00274 0.00356 -0.00356
Cs1 0.00037 0.00060 0.00051
Cs2 -0.00038 0.00033 -0.00030
Cs3 0.00019 0.00112 0.00010
Cs4 0.00021 0.00023 -0.00027
Cs5 -0.00022 -0.00010 -0.00058
Cs6 0.00105 -0.00189 -0.00204
Cs7 -0.00016 -0.00012 -0.00012
Tl1 0.00410 -0.00303 -0.00165
Tl2 0.00015 0.00051 -0.00026
Tl3 0.00007 -0.00002 -0.00017
Tl4 0.00015 0.00003 0.00028
Tl5 -0.00058 0.00014 -0.00039
Tl6 -0.00092 0.00121 -0.00136
Tl7 -0.00019 -0.00020 0.00026

Rb1 moved by 0.01500 -0.00003 0.00000; energy -155623.977017
N1 -0.00015 -0.00027 0.00018
N2 0.00045 0.00005 0.00041
N3 -0.00039 0.00116 0.00002
N4 -0.00006 -0.00100 -0.00001
N5 -0.00049 0.00005 0.00070
N6 0.00051 0.00036 0.00026
N7 0.00002 0.00021 -0.00035
N8 0.00022 -0.00040 -0.00064
N9 -0.00093 -0.00043 -0.00042
K1 -0.00014 -0.00006 -0.00012
K2 -0.00009 0.00007 0.00006
K3 0.00003 0.00004 0.00008
K4 0.00013 0.00002 0.00022
K5 -0.00033 -0.00010 0.00007
K6 0.00008 0.00019 -0.00012
Rb1 -0.00423 0.00035 -0.00071
Rb2 0.00075 -0.00052 -0.00007
Rb3 0.00300 -0.00029 0.00027
Rb4 -0.00012 -0.00015 -0.00003
Rb5 -0.00012 0.00000 0.00004
Rb6 -0.00006 0.00017 0.00022
Rb7 0.00018 -0.00001 0.00037
Cs1 0.00084 0.00011 0.00022
Cs2 0.00001 0.00013 0.00006
Cs3 0.00009 0.00007 0.00002
Cs4 0.00033 0.00071 -0.00014
Cs5 -0.00007 -0.00037 -0.00032
Cs6 0.00027 -0.00003 0.00001
Cs7 -0.00011 -0.00004 0.00005
Tl1 -0.00008 0.00013 0.00019
Tl2 -0.00002 -0.00015 -0.00007
Tl3 -0.00003 0.00000 -0.00004
Tl4 0.00007 0.00010 -0.00004
Tl5 0.00013 0.00012 -0.00035
Tl6 0.00007 -0.00024 0.00011
Tl7 0.00024 0.00001 -0.00016

Rb1 moved by -0.01500 0.00003 0.00000; energy -155623.977028
N1 0.00014 -0.00004 0.00052
N2 0.00041 0.00017 0.00039
N3 -0.00081 0.00123 -0.00015
N4 0.00050 -0.00103 0.00023
N5 -0.00025 -0.00021 0.00049
N6 0.00064 0.00058 0.00008
N7 -0.00027 -0.00016 -0.00060
N8 0.00002 -0.00012 -0.00045
N9 -0.00096 -0.00061 -0.00025
K1 -0.00012 -0.00007 -0.00010
K2 -0.00010 0.00009 0.00007
K3 0.00005 0.00003 0.00009
K4 0.00013 -0.00003 0.00025
K5 -0.00032 -0.00012 0.00010
K6 0.00006 0.00018 -0.00011
Rb1 0.00419 -0.00033 0.00043
Rb2 -0.00073 0.00043 0.00000
Rb3 -0.00297 -0.00006 -0.00025
Rb4 0.00009 -0.00016 -0.00008
Rb5 0.00003 -0.00002 0.00014
Rb6 0.00031 0.00005 -0.00016
Rb7 0.00018 0.00000 0.00037
Cs1 -0.00101 0.00020 -0.00072
Cs2 0.00005 0.00009 0.00010
Cs3 0.00011 0.00006 0.00000
Cs4 -0.00002 -0.00009 -0.00053
Cs5 0.00024 0.00000 0.00046
Cs6 0.00023 -0.00001 0.00000
Cs7 -0.00013 -0.00001 0.00006
Tl1 -0.00009 0.00014 0.00021
Tl2 0.00000 -0.00014 -0.00006
Tl3 0.00000 -0.00003 -0.00005
Tl4 0.00004 0.00008 -0.00006
Tl5 0.00009 0.00014 -0.00036
Tl6 0.00009 -0.00026 0.00010
Tl7 0.00019 0.00003 -0.00015

Rb1 moved by 0.00595 0.01377 0.00001; energy -155623.977019
N1 0.00024 -0.00010 0.00063
N2 0.00048 0.00001 0.00032
N3 -0.00061 0.00152 -0.00002
N4 0.00006 -0.00133 0.00025
N5 -0.00040 -0.00002 0.00061
N6 0.00040 0.00027 0.00034
N7 -0.00019 -0.00011 -0.00053
N8 0.00011 -0.00028 -0.00049
N9 -0.00077 -0.00035 -0.00056
K1 -0.00014 -0.00007 -0.00011
K2 -0.00009 0.00008 0.00006
K3 0.00004 0.00004 0.00008
K4 0.00013 0.00000 0.00023
K5 -0.00031 -0.00011 0.00008
K6 0.00005 0.00019 -0.00014
Rb1 -0.00139 -0.00478 -0.00054
Rb2 -0.00015 0.00178 -0.00018
Rb3 0.00111 -0.00036 -0.00037
Rb4 -0.00005 -0.00016 -0.00009
Rb5 -0.00007 0.00011 -0.00050
Rb6 0.00012 0.00079 0.00144
Rb7 0.00018 0.00000 0.00037
Cs1 0.00017 0.00008 -0.00031
Cs2 0.00001 0.00010 0.00007
Cs3 0.00007 0.00007 0.00006
Cs4 0.00060 0.00248 -0.00123
Cs5 -0.00008 0.00019 0.00099
Cs6 0.00024 0.00003 -0.00015
Cs7 -0.00011 -0.00002 0.00004
Tl1 -0.00008 0.00013 0.00019
Tl2 0.00001 -0.00014 -0.00008
Tl3 -0.00005 -0.00002 -0.00004
Tl4 0.00007 0.00010 -0.00004
Tl5 0.00011 0.00010 -0.00035
Tl6 0.00007 -0.00023 0.00011
Tl7 0.00024 0.00002 -0.00015

Rb1 moved by -0.00595 -0.01377 -0.00001; energy -155623.977014
N1 -0.00026 -0.00021 0.00007
N2 0.00039 0.00021 0.00047
N3 -0.00059 0.00089 -0.00012
N4 0.00039 -0.00071 -0.00003
N5 -0.00035 -0.00013 0.00058
N6 0.00074 0.00067 0.00001
N7 -0.00006 0.00016 -0.00043
N8 0.00012 -0.00024 -0.00060
N9 -0.00111 -0.00069 -0.00012
K1 -0.00012 -0.00006 -0.00011
K2 -0.00010 0.00009 0.00007
K3 0.00004 0.00004 0.00009
K4 0.00012 -0.00001 0.00024
K5 -0.00034 -0.00011 0.00009
K6 0.00009 0.00017 -0.00010
Rb1 0.00134 0.00479 0.00028
Rb2 0.00019 -0.00190 0.00012
Rb3 -0.00109 0.00003 0.00035
Rb4 0.00002 -0.00015 -0.00001
Rb5 -0.00002 -0.00013 0.00068
Rb6 0.00014 -0.00056 -0.00135
Rb7 0.00018 -0.00001 0.00037
Cs1 -0.00034 0.00022 -0.00018
Cs2 0.00004 0.00012 0.00009
Cs3 0.00013 0.00006 -0.00005
Cs4 -0.00029 -0.00184 0.00053
Cs5 0.00025 -0.00056 -0.00086
Cs6 0.00026 -0.00007 0.00016
Cs7 -0.00012 -0.00002 0.00007
Tl1 -0.00009 0.00014 0.00020
Tl2 -0.00003 -0.00015 -0.00005
Tl3 0.00002 -0.00002 -0.00005
Tl4 0.00004 0.00008 -0.00006
Tl5 0.00011 0.00016 -0.00035
Tl6 0.00010 -0.00028 0.00011
Tl7 0.00019 0.00002 -0.00015

Rb1 moved by 0.00009 0.00040 0.01499; energy -155623.976990
N1 0.00034 0.00006 0.00098
N2 0.00047 0.00010 0.00046
N3 -0.00140 0.00184 -0.00033
N4 0.00112 -0.00180 0.00024
N5 -0.00066 0.00017 0.00084
N6 0.00097 0.00127 -0.00023
N7 -0.00062 -0.00023 -0.00134
N8 0.00034 -0.00048 -0.00078
N9 -0.00125 -0.00122 0.00007
K1 -0.00012 -0.00007 -0.00013
K2 -0.00010 0.00008 0.00009
K3 0.00004 0.00003 0.00010
K4 0.00012 -0.00001 0.00026
K5 -0.00038 -0.00007 0.00007
K6 0.00010 0.00021 -0.00012
Rb1 -0.00062 -0.00033 -0.00687
Rb2 -0.00003 -0.00014 0.00002
Rb3 0.00029 -0.00067 0.00078
Rb4 0.00001 -0.00023 -0.00027
Rb5 -0.00012 -0.00068 0.00162
Rb6 0.00033 0.00161 0.00151
Rb7 0.00019 -0.00001 0.00037
Cs1 0.00017 -0.00006 0.00038
Cs2 0.00000 0.00003 0.00001
Cs3 0.00017 0.00001 0.00001
Cs4 0.00031 -0.00009 0.00000
Cs5 -0.00017 0.00088 0.00206
Cs6 0.00032 -0.00011 0.00053
Cs7 -0.00013 -0.00003 0.00000
Tl1 -0.00007 0.00014 0.00021
Tl2 -0.00006 -0.00016 0.00000
Tl3 0.00001 -0.00003 -0.00004
Tl4 0.00005 0.00009 -0.00008
Tl5 0.00010 0.00015 -0.00038
Tl6 0.00009 -0.00026 0.00010
Tl7 0.00020 0.00002 -0.00015

Rb1 moved by -0.00009 -0.00040 -0.01499; energy -155623.977017
N1 -0.00035 -0.00037 -0.00026
N2 0.00040 0.00013 0.00034
N3 0.00019 0.00058 0.00019
N4 -0.00067 -0.00025 -0.00003
N5 -0.00008 -0.00033 0.00035
N6 0.00019 -0.00033 0.00057
N7 0.00035 0.00028 0.00037
N8 -0.00010 -0.00004 -0.00032
N9 -0.00065 0.00018 -0.00074
K1 -0.00013 -0.00006 -0.00009
K2 -0.00009 0.00008 0.00005
K3 0.00004 0.00004 0.00007
K4 0.00014 0.00000 0.00021
K5 -0.00027 -0.00015 0.00009
K6 0.00004 0.00015 -0.00011
Rb1 0.00056 0.00034 0.00662
Rb2 0.00004 0.00004 -0.00009
Rb3 -0.00025 0.00034 -0.00080
Rb4 -0.00004 -0.00009 0.00017
Rb5 0.00003 0.00064 -0.00140
Rb6 -0.00006 -0.00136 -0.00142
Rb7 0.00018 -0.00001 0.00037
Cs1 -0.00034 0.00037 -0.00088
Cs2 0.00005 0.00019 0.00014
Cs3 0.00003 0.00012 0.00000
Cs4 0.00000 0.00072 -0.00067
Cs5 0.00034 -0.00128 -0.00195
Cs6 0.00018 0.00008 -0.00054
Cs7 -0.00011 -0.00002 0.00011
Tl1 -0.00010 0.00013 0.00019
Tl2 0.00004 -0.00013 -0.00012
Tl3 -0.00004 -0.00001 -0.00005
Tl4 0.00006 0.00010 -0.00001
Tl5 0.00012 0.00012 -0.00032
Tl6 0.00008 -0.00025 0.00011
Tl7 0.00023 0.00002 -0.00016

Rb2 moved by 0.01500 -0.00003 0.00000; energy -155623.977021
N1 0.00009 0.00002 0.00070
N2 0.00044 0.00011 0.00038
N3 -0.00048 0.00109 0.00016
N4 0.00016 -0.00093 -0.00017
N5 -0.00036 -0.00008 0.00060
N6 0.00056 0.00049 0.00014
N7 -0.00022 -0.00012 -0.00060
N8 0.00008 -0.00024 -0.00055
N9 -0.00091 -0.00055 -0.00034
K1 -0.00013 -0.00007 -0.00011
K2 -0.00009 0.00008 0.00007
K3 0.00005 0.00004 0.00011
K4 0.00010 -0.00003 0.00015
K5 -0.00032 -0.00011 0.00008
K6 0.00007 0.00018 -0.00012
Rb1 0.00071 -0.00052 -0.00016
Rb2 -0.00474 -0.00020 0.00071
Rb3 0.00022 0.00066 0.00019
Rb4 0.00004 -0.00017 -0.00002
Rb5 -0.00016 -0.00027 -0.00023
Rb6 0.00245 0.00020 -0.00031
Rb7 0.00018 0.00000 0.00037
Cs1 -0.00025 0.00009 -0.00025
Cs2 0.00000 0.00009 0.00009
Cs3 0.00012 0.00009 -0.00002
Cs4 0.00197 0.00041 -0.00066
Cs5 0.00004 -0.00020 0.00005
Cs6 0.00020 -0.00001 0.00001
Cs7 -0.00014 -0.00001 0.00008
Tl1 -0.00010 0.00014 0.00022
Tl2 0.00001 -0.00014 -0.00007
Tl3 0.00000 -0.00002 -0.00006
Tl4 0.00004 0.00009 -0.00004
Tl5 0.00010 0.00013 -0.00035
Tl6 0.00008 -0.00026 0.00011
Tl7 0.00022 0.00002 -0.00015

Rb2 moved by -0.01500 0.00003 0.00000; energy -155623.977016
N1 -0.00010 -0.00033 0.00000
N2 0.00043 0.00012 0.00041
N3 -0.00071 0.00132 -0.00029
N4 0.00028 -0.00110 0.00038
N5 -0.00038 -0.00008 0.00059
N6 0.00058 0.00044 0.00021
N7 -0.00003 0.00017 -0.00036
N8 0.00015 -0.00028 -0.00054
N9 -0.00097 -0.00048 -0.00034
K1 -0.00013 -0.00006 -0.00011
K2 -0.00010 0.00008 0.00006
K3 0.00004 0.00003 0.00006
K4 0.00016 0.00002 0.00032
K5 -0.00032 -0.00011 0.00009
K6 0.00007 0.00018 -0.00011
Rb1 -0.00076 0.00050 -0.00010
Rb2 0.00474 0.00010 -0.00078
Rb3 -0.00018 -0.00098 -0.00020
Rb4 -0.00007 -0.00014 -0.00008
Rb5 0.00007 0.00025 0.00041
Rb6 -0.00219 0.00002 0.00042
Rb7 0.00019 -0.00001 0.00037
Cs1 0.00008 0.00021 -0.00022
Cs2 0.00005 0.00013 0.00007
Cs3 0.00008 0.00005 0.00003
Cs4 -0.00166 0.00023 -0.00004
Cs5 0.00013 -0.00018 0.00008
Cs6 0.00030 -0.00004 0.00000
Cs7 -0.00010 -0.00003 0.00003
Tl1 -0.00007 0.00013 0.00017
Tl2 -0.00003 -0.00015 -0.00005
Tl3 -0.00003 -0.00002 -0.00003
Tl4 0.00007 0.00009 -0.00005
Tl5 0.00012 0.00014 -0.00035
Tl6 0.00009 -0.00024 0.00010
Tl7 0.00021 0.00002 -0.00016

Rb2 moved by 0.00595 0.01377 0.00001; energy -155623.977016
N1 -0.00007 -0.00018 0.00045
N2 0.00042 0.00013 0.00038
N3 -0.00049 0.00101 0.00007
N4 0.00012 -0.00087 -0.00012
N5 -0.00040 -0.00006 0.00062
N6 0.00056 0.00045 0.00013
N7 -0.00008 0.00004 -0.00047
N8 0.00010 -0.00026 -0.00060
N9 -0.00089 -0.00045 -0.00033
K1 -0.00013 -0.00006 -0.00011
K2 -0.00010 0.00008 0.00007
K3 0.00004 0.00004 0.00008
K4 0.00010 -0.00003 0.00016
K5 -0.00031 -0.00012 0.00007
K6 0.00007 0.00018 -0.00012
Rb1 -0.00018 0.00184 -0.00028
Rb2 -0.00202 -0.00527 0.00034
Rb3 0.00087 0.00271 -0.00039
Rb4 0.00001 -0.00008 -0.00022
Rb5 -0.00032 0.00043 0.00101
Rb6 0.00109 0.00002 -0.00034
Rb7 0.00018 -0.00001 0.00036
Cs1 -0.00015 0.00026 0.00050
Cs2 0.00002 0.00011 0.00008
Cs3 0.00011 0.00010 -0.00001
Cs4 0.00098 0.00023 -0.00084
Cs5 0.00005 -0.00015 -0.00019
Cs6 0.00022 -0.00004 -0.00004
Cs7 -0.00013 -0.00002 0.00009
Tl1 -0.00010 0.00014 0.00021
Tl2 -0.00002 -0.00014 -0.00006
Tl3 0.00001 -0.00001 -0.00005
Tl4 0.00004 0.00009 -0.00006
Tl5 0.00011 0.00014 -0.00035
Tl6 0.00008 -0.00028 0.00011
Tl7 0.00022 0.00002 -0.00015

Rb2 moved by -0.00595 -0.01377 -0.00001; energy -155623.977008
N1 0.00005 -0.00013 0.00025
N2 0.00045 0.00010 0.00041
N3 -0.00070 0.00138 -0.00020
N4 0.00032 -0.00115 0.00033
N5 -0.00035 -0.00010 0.00057
N6 0.00059 0.00049 0.00022
N7 -0.00017 0.00001 -0.00048
N8 0.00013 -0.00026 -0.00049
N9 -0.00100 -0.00058 -0.00035
K1 -0.00013 -0.00007 -0.00011
K2 -0.00010 0.00008 0.00006
K3 0.00004 0.00003 0.00009
K4 0.00016 0.00002 0.00031
K5 -0.00033 -0.00010 0.00009
K6 0.00008 0.00019 -0.00012
Rb1 0.00010 -0.00181 0.00001
Rb2 0.00204 0.00517 -0.00042
Rb3 -0.00082 -0.00306 0.00040
Rb4 -0.00004 -0.00024 0.00011
Rb5 0.00023 -0.00045 -0.00082
Rb6 -0.00084 0.00021 0.00042
Rb7 0.00019 0.00000 0.00038
Cs1 -0.00002 0.00004 -0.00099
Cs2 0.00003 0.00011 0.00008
Cs3 0.00009 0.00003 0.00003
Cs4 -0.00066 0.00040 0.00016
Cs5 0.00012 -0.00023 0.00032
Cs6 0.00028 -0.00001 0.00005
Cs7 -0.00010 -0.00003 0.00002
Tl1 -0.00007 0.00013 0.00018
Tl2 0.00000 -0.00015 -0.00007
Tl3 -0.00004 -0.00002 -0.00004
Tl4 0.00007 0.00009 -0.00003
Tl5 0.00011 0.00012 -0.00035
Tl6 0.00008 -0.00023 0.00011
Tl7 0.00021 0.00001 -0.00015

Rb2 moved by 0.00009 0.00040 0.01499; energy -155623.977024
N1 0.00022 -0.00013 -0.00023
N2 0.00040 0.00012 0.00041
N3 -0.00018 0.00103 0.00031
N4 -0.00043 -0.00086 -0.00071
N5 -0.00032 -0.00013 0.00063
N6 0.00069 0.00060 0.00010
N7 -0.00014 0.00018 -0.00013
N8 0.00011 -0.00022 -0.00054
N9 -0.00111 -0.00067 -0.00027
K1 -0.00013 -0.00006 -0.00012
K2 -0.00009 0.00008 0.00007
K3 0.00005 0.00003 0.00004
K4 0.00006 -0.00007 0.00009
K5 -0.00032 -0.00011 0.00008
K6 0.00008 0.00019 -0.00013
Rb1 -0.00007 -0.00009 -0.00007
Rb2 0.00072 -0.00011 -0.00438
Rb3 0.00024 -0.00061 0.00012
Rb4 0.00002 -0.00037 0.00057
Rb5 -0.00038 0.00120 0.00117
Rb6 -0.00021 -0.00018 0.00097
Rb7 0.00018 0.00000 0.00038
Cs1 0.00000 0.00076 0.00107
Cs2 0.00004 0.00013 0.00003
Cs3 0.00014 0.00005 -0.00007
Cs4 -0.00015 -0.00019 0.00063
Cs5 0.00012 -0.00047 0.00034
Cs6 0.00022 -0.00004 -0.00007
Cs7 -0.00012 0.00000 0.00004
Tl1 -0.00007 0.00014 0.00021
Tl2 0.00000 -0.00014 -0.00005
Tl3 0.00000 -0.00001 -0.00004
Tl4 0.00006 0.00008 -0.00001
Tl5 0.00009 0.00014 -0.00035
Tl6 0.00007 -0.00025 0.00009
Tl7 0.00024 0.00002 -0.00017

Rb2 moved by -0.00009 -0.00040 -0.01499; energy -155623.977019
N1 -0.00022 -0.00017 0.00096
N2 0.00046 0.00010 0.00038
N3 -0.00104 0.00139 -0.00045
N4 0.00089 -0.00119 0.00095
N5 -0.00042 -0.00003 0.00056
N6 0.00045 0.00034 0.00025
N7 -0.00012 -0.00013 -0.00085
N8 0.00011 -0.00030 -0.00055
N9 -0.00077 -0.00037 -0.00041
K1 -0.00012 -0.00007 -0.00010
K2 -0.00010 0.00009 0.00007
K3 0.00003 0.00004 0.00012
K4 0.00020 0.00006 0.00038
K5 -0.00032 -0.00011 0.00009
K6 0.00006 0.00018 -0.00010
Rb1 0.00002 0.00010 -0.00018
Rb2 -0.00070 0.00000 0.00430
Rb3 -0.00021 0.00028 -0.00014
Rb4 -0.00005 0.00005 -0.00066
Rb5 0.00029 -0.00120 -0.00097
Rb6 0.00047 0.00040 -0.00090
Rb7 0.00019 -0.00001 0.00036
Cs1 -0.00017 -0.00046 -0.00158
Cs2 0.00001 0.00009 0.00013
Cs3 0.00006 0.00009 0.00009
Cs4 0.00047 0.00083 -0.00130
Cs5 0.00005 0.00010 -0.00021
Cs6 0.00028 0.00000 0.00008
Cs7 -0.00011 -0.00004 0.00007
Tl1 -0.00009 0.00013 0.00019
Tl2 -0.00002 -0.00015 -0.00008
Tl3 -0.00003 -0.00002 -0.00004
Tl4 0.00005 0.00010 -0.00008
Tl5 0.00014 0.00012 -0.00035
Tl6 0.00010 -0.00026 0.00012
Tl7 0.00019 0.00002 -0.00013

Rb3 moved by 0.01500 -0.00003 0.00000; energy -155623.977007
N1 0.00001 -0.00012 0.00044
N2 0.00044 0.00010 0.00040
N3 -0.00060 0.00119 -0.00006
N4 0.00022 -0.00100 0.00014
N5 -0.00037 -0.00009 0.00060
N6 0.00058 0.00047 0.00017
N7 -0.00018 0.00000 -0.00056
N8 0.00011 -0.00024 -0.00055
N9 -0.00098 -0.00054 -0.00031
K1 -0.00013 -0.00007 -0.00011
K2 -0.00010 0.00008 0.00004
K3 0.00000 0.00004 0.00006
K4 0.00019 0.00000 0.00020
K5 -0.00033 -0.00011 0.00008
K6 0.00008 0.00019 -0.00012
Rb1 0.00296 -0.00008 0.00011
Rb2 0.00020 0.00077 0.00017
Rb3 -0.00603 -0.00003 -0.00057
Rb4 -0.00012 -0.00004 0.00022
Rb5 0.00304 -0.00005 0.00023
Rb6 0.00019 -0.00073 0.00008
Rb7 0.00018 0.00000 0.00037
Cs1 -0.00004 0.00014 -0.00027
Cs2 0.00003 0.00011 0.00008
Cs3 0.00010 0.00006 0.00000
Cs4 0.00009 0.00018 -0.00057
Cs5 0.00003 -0.00021 0.00002
Cs6 0.00023 -0.00001 0.00000
Cs7 -0.00020 0.00001 0.00008
Tl1 -0.00008 0.00014 0.00020
Tl2 0.00000 -0.00015 -0.00007
Tl3 -0.00002 -0.00002 -0.00005
Tl4 0.00006 0.00010 -0.00005
Tl5 0.00011 0.00013 -0.00037
Tl6 0.00008 -0.00026 0.00011
Tl7 0.00021 0.00002 -0.00015

Rb3 moved by -0.01500 0.00003 0.00000; energy -155623.977010
N1 -0.00003 -0.00020 0.00026
N2 0.00042 0.00012 0.00039
N3 -0.00059 0.00121 -0.00007
N4 0.00022 -0.00103 0.00007
N5 -0.00037 -0.00007 0.00059
N6 0.00056 0.00047 0.00018
N7 -0.00006 0.00005 -0.00039
N8 0.00012 -0.00027 -0.00055
N9 -0.00091 -0.00050 -0.00037
K1 -0.00013 -0.00006 -0.00011
K2 -0.00010 0.00008 0.00009
K3 0.00008 0.00003 0.00011
K4 0.00006 -0.00001 0.00027
K5 -0.00032 -0.00011 0.00008
K6 0.00007 0.00018 -0.00012
Rb1 -0.00301 0.00011 -0.00040
Rb2 -0.00019 -0.00089 -0.00024
Rb3 0.00608 -0.00030 0.00055
Rb4 0.00008 -0.00027 -0.00033
Rb5 -0.00313 0.00001 0.00000
Rb6 0.00006 0.00097 -0.00001
Rb7 0.00018 -0.00001 0.00037
Cs1 -0.00013 0.00016 -0.00022
Cs2 0.00002 0.00011 0.00008
Cs3 0.00009 0.00007 0.00001
Cs4 0.00022 0.00045 -0.00009
Cs5 0.00014 -0.00017 0.00011
Cs6 0.00027 -0.00004 0.00001
Cs7 -0.00004 -0.00005 0.00003
Tl1 -0.00009 0.00013 0.00019
Tl2 -0.00002 -0.00014 -0.00006
Tl3 -0.00001 -0.00001 -0.00004
Tl4 0.00005 0.00009 -0.00005
Tl5 0.00011 0.00013 -0.00033
Tl6 0.00008 -0.00025 0.00011
Tl7 0.00023 0.00002 -0.00015

Rb3 moved by 0.00595 0.01377 0.00001; energy -155623.977002
N1 0.00010 -0.00011 0.00033
N2 0.00045 0.00010 0.00039
N3 -0.00058 0.00117 -0.00010
N4 0.00015 -0.00094 0.00013
N5 -0.00037 -0.00009 0.00058
N6 0.00054 0.00044 0.00019
N7 -0.00017 0.00002 -0.00050
N8 0.00012 -0.00026 -0.00052
N9 -0.00095 -0.00052 -0.00037
K1 -0.00013 -0.00006 -0.00011
K2 -0.00009 0.00008 0.00004
K3 0.00004 0.00004 0.00012
K4 0.00016 0.00009 0.00012
K5 -0.00033 -0.00011 0.00009
K6 0.00007 0.00018 -0.00011
Rb1 0.00106 -0.00018 -0.00049
Rb2 0.00084 0.00284 -0.00045
Rb3 -0.00227 -0.00534 0.00006
Rb4 0.00004 0.00034 0.00109
Rb5 0.00112 -0.00027 -0.00021
Rb6 -0.00057 0.00198 -0.00053
Rb7 0.00019 0.00000 0.00037
Cs1 -0.00006 0.00018 -0.00026
Cs2 0.00002 0.00012 0.00007
Cs3 0.00011 0.00006 0.00001
Cs4 -0.00001 0.00052 0.00041
Cs5 0.00005 -0.00021 0.00003
Cs6 0.00026 -0.00002 0.00000
Cs7 -0.00013 -0.00005 0.00000
Tl1 -0.00007 0.00015 0.00019
Tl2 -0.00001 -0.00016 -0.00005
Tl3 0.00000 -0.00001 -0.00005
Tl4 0.00005 0.00009 -0.00005
Tl5 0.00010 0.00016 -0.00036
Tl6 0.00009 -0.00026 0.00011
Tl7 0.00021 0.00001 -0.00018

Rb3 moved by -0.00595 -0.01377 -0.00001; energy -155623.977021
N1 -0.00012 -0.00021 0.00036
N2 0.00041 0.00012 0.00041
N3 -0.00061 0.00123 -0.00003
N4 0.00028 -0.00108 0.00009
N5 -0.00037 -0.00007 0.00061
N6 0.00061 0.00050 0.00016
N7 -0.00007 0.00003 -0.00045
N8 0.00011 -0.00026 -0.00057
N9 -0.00093 -0.00052 -0.00030
K1 -0.00013 -0.00007 -0.00010
K2 -0.00010 0.00008 0.00009
K3 0.00004 0.00003 0.00005
K4 0.00010 -0.00011 0.00035
K5 -0.00032 -0.00011 0.00007
K6 0.00007 0.00018 -0.00012
Rb1 -0.00110 0.00019 0.00023
Rb2 -0.00084 -0.00293 0.00036
Rb3 0.00230 0.00500 -0.00007
Rb4 -0.00007 -0.00065 -0.00119
Rb5 -0.00122 0.00025 0.00040
Rb6 0.00084 -0.00177 0.00061
Rb7 0.00018 -0.00001 0.00037
Cs1 -0.00011 0.00012 -0.00022
Cs2 0.00004 0.00010 0.00008
Cs3 0.00009 0.00008 0.00001
Cs4 0.00033 0.00011 -0.00108
Cs5 0.00012 -0.00016 0.00010
Cs6 0.00024 -0.00003 0.00001
Cs7 -0.00011 0.00001 0.00011
Tl1 -0.00010 0.00012 0.00021
Tl2 -0.00001 -0.00013 -0.00008
Tl3 -0.00003 -0.00002 -0.00004
Tl4 0.00006 0.00010 -0.00004
Tl5 0.00012 0.00011 -0.00035
Tl6 0.00008 -0.00025 0.00010
Tl7 0.00022 0.00002 -0.00012

Rb3 moved by 0.00009 0.00040 0.01499; energy -155623.977024
N1 0.00020 -0.00012 0.00057
N2 0.00038 0.00014 0.00046
N3 -0.00077 0.00139 -0.00013
N4 0.00043 -0.00122 0.00019
N5 -0.00036 -0.00008 0.00061
N6 0.00068 0.00061 0.00012
N7 -0.00035 -0.00004 -0.00065
N8 0.00011 -0.00028 -0.00058
N9 -0.00098 -0.00066 -0.00016
K1 -0.00013 -0.00007 -0.00011
K2 -0.00012 0.00007 -0.00003
K3 0.00000 0.00009 -0.00001
K4 0.00009 -0.00008 0.00060
K5 -0.00032 -0.00011 0.00007
K6 0.00007 0.00019 -0.00011
Rb1 0.00025 -0.00050 0.00066
Rb2 0.00023 -0.00049 0.00010
Rb3 -0.00058 0.00000 -0.00402
Rb4 0.00024 0.00101 0.00120
Rb5 0.00015 -0.00038 0.00086
Rb6 0.00017 -0.00053 0.00012
Rb7 0.00018 0.00000 0.00038
Cs1 -0.00012 0.00016 -0.00020
Cs2 0.00003 0.00009 0.00002
Cs3 0.00008 0.00007 0.00000
Cs4 -0.00006 0.00119 0.00068
Cs5 0.00005 -0.00029 -0.00018
Cs6 0.00024 -0.00001 -0.00004
Cs7 -0.00007 -0.00011 -0.00016
Tl1 -0.00009 0.00012 0.00020
Tl2 0.00000 -0.00014 -0.00010
Tl3 -0.00005 -0.00001 -0.00003
Tl4 0.00006 0.00012 -0.00001
Tl5 0.00008 0.00010 -0.00031
Tl6 0.00007 -0.00023 0.00012
Tl7 0.00023 0.00000 -0.00013

Rb3 moved by -0.00009 -0.00040 -0.01499; energy -155623.977024
N1 -0.00022 -0.00020 0.00012
N2 0.00049 0.00008 0.00033
N3 -0.00041 0.00100 0.00000
N4 0.00001 -0.00080 0.00002
N5 -0.00039 -0.00008 0.00058
N6 0.00046 0.00032 0.00023
N7 0.00011 0.00009 -0.00030
N8 0.00012 -0.00024 -0.00052
N9 -0.00091 -0.00037 -0.00052
K1 -0.00013 -0.00006 -0.00011
K2 -0.00007 0.00010 0.00016
K3 0.00008 -0.00002 0.00018
K4 0.00017 0.00007 -0.00011
K5 -0.00032 -0.00011 0.00009
K6 0.00007 0.00018 -0.00012
Rb1 -0.00030 0.00052 -0.00091
Rb2 -0.00021 0.00038 -0.00016
Rb3 0.00061 -0.00033 0.00400
Rb4 -0.00027 -0.00130 -0.00129
Rb5 -0.00024 0.00035 -0.00068
Rb6 0.00009 0.00076 -0.00005
Rb7 0.00019 -0.00001 0.00036
Cs1 -0.00004 0.00015 -0.00029
Cs2 0.00003 0.00013 0.00014
Cs3 0.00011 0.00007 0.00002
Cs4 0.00038 -0.00058 -0.00137
Cs5 0.00012 -0.00008 0.00032
Cs6 0.00026 -0.00004 0.00005
Cs7 -0.00016 0.00007 0.00027
Tl1 -0.00008 0.00015 0.00020
Tl2 -0.00002 -0.00015 -0.00003
Tl3 0.00002 -0.00002 -0.00006
Tl4 0.00005 0.00006 -0.00008
Tl5 0.00014 0.00016 -0.00039
Tl6 0.00009 -0.00028 0.00010
Tl7 0.00020 0.00004 -0.00017

Rb4 moved by 0.01500 -0.00003 0.00000; energy -155623.976989
N1 0.00000 -0.00015 0.00036
N2 0.00044 0.00010 0.00039
N3 -0.00063 0.00120 -0.00008
N4 0.00024 -0.00102 0.00013
N5 -0.00037 -0.00008 0.00058
N6 0.00058 0.00050 0.00017
N7 -0.00015 0.00002 -0.00050
N8 0.00009 -0.00025 -0.00054
N9 -0.00095 -0.00056 -0.00034
K1 -0.00017 -0.00008 -0.00011
K2 -0.00032 -0.00008 0.00027
K3 0.00014 -0.00072 -0.00062
K4 0.00062 0.00161 0.00066
K5 -0.00033 -0.00012 0.00010
K6 0.00007 0.00019 -0.00011
Rb1 -0.00013 0.00001 -0.00010
Rb2 0.00006 -0.00005 0.00000
Rb3 -0.00008 -0.00006 0.00025
Rb4 -0.00666 -0.00020 0.00022
Rb5 0.00047 -0.00090 -0.00005
Rb6 0.00247 0.00029 -0.00039
Rb7 0.00017 0.00000 0.00032
Cs1 -0.00007 0.00016 -0.00025
Cs2 0.00004 0.00013 0.00011
Cs3 0.00009 0.00007 0.00003
Cs4 0.00016 0.00031 -0.00033
Cs5 0.00009 -0.00019 0.00007
Cs6 0.00026 -0.00002 0.00002
Cs7 0.00275 -0.00012 -0.00010
Tl1 -0.00010 0.00015 0.00018
Tl2 0.00001 -0.00017 -0.00004
Tl3 -0.00002 0.00001 0.00005
Tl4 0.00083 0.00032 0.00014
Tl5 0.00013 -0.00008 -0.00022
Tl6 0.00005 -0.00016 0.00012
Tl7 0.00021 -0.00007 -0.00040

Rb4 moved by -0.01500 0.00003 0.00000; energy -155623.977019
N1 -0.00002 -0.00016 0.00034
N2 0.00042 0.00012 0.00040
N3 -0.00056 0.00120 -0.00006
N4 0.00019 -0.00101 0.00009
N5 -0.00037 -0.00008 0.00061
N6 0.00057 0.00043 0.00017
N7 -0.00010 0.00003 -0.00045
N8 0.00013 -0.00027 -0.00056
N9 -0.00094 -0.00048 -0.00034
K1 -0.00009 -0.00005 -0.00011
K2 0.00012 0.00024 -0.00014
K3 -0.00005 0.00079 0.00079
K4 -0.00035 -0.00161 -0.00018
K5 -0.00031 -0.00010 0.00007
K6 0.00007 0.00018 -0.00013
Rb1 0.00008 0.00000 -0.00016
Rb2 -0.00004 -0.00006 -0.00007
Rb3 0.00012 -0.00027 -0.00026
Rb4 0.00662 -0.00013 -0.00033
Rb5 -0.00055 0.00086 0.00023
Rb6 -0.00221 -0.00005 0.00043
Rb7 0.00020 -0.00001 0.00042
Cs1 -0.00010 0.00015 -0.00023
Cs2 0.00001 0.00009 0.00005
Cs3 0.00010 0.00007 -0.00002
Cs4 0.00016 0.00032 -0.00034
Cs5 0.00008 -0.00018 0.00007
Cs6 0.00024 -0.00002 -0.00001
Cs7 -0.00298 0.00007 0.00025
Tl1 -0.00007 0.00012 0.00021
Tl2 -0.00003 -0.00012 -0.00009
Tl3 -0.00001 -0.00005 -0.00014
Tl4 -0.00073 -0.00013 -0.00023
Tl5 0.00009 0.00035 -0.00049
Tl6 0.00011 -0.00035 0.00010
Tl7 0.00022 0.00011 0.00010

Rb4 moved by 0.00595 0.01377 0.00001; energy -155623.976996
N1 0.00001 -0.00016 0.00036
N2 0.00045 0.00009 0.00036
N3 -0.00064 0.00122 -0.00009
N4 0.00022 -0.00103 0.00011
N5 -0.00034 -0.00010 0.00054
N6 0.00064 0.00054 0.00011
N7 -0.00013 0.00003 -0.00054
N8 0.00006 -0.00020 -0.00050
N9 -0.00101 -0.00060 -0.00030
K1 -0.00014 -0.00010 -0.00010
K2 -0.00034 0.00044 -0.00082
K3 -0.00051 0.00057 0.00098
K4 0.00169 0.00304 0.00060
K5 -0.00033 -0.00010 0.00011
K6 0.00008 0.00019 -0.00008
Rb1 -0.00006 0.00000 -0.00018
Rb2 0.00002 0.00003 -0.00021
Rb3 0.00008 0.00032 0.00113
Rb4 -0.00270 -0.00603 -0.00053
Rb5 -0.00067 0.00117 -0.00018
Rb6 0.00123 0.00013 -0.00051
Rb7 0.00020 0.00002 0.00037
Cs1 -0.00008 0.00015 -0.00023
Cs2 0.00004 0.00011 0.00013
Cs3 0.00012 0.00006 0.00005
Cs4 0.00015 0.00030 -0.00032
Cs5 0.00008 -0.00019 0.00007
Cs6 0.00026 -0.00002 0.00003
Cs7 0.00108 -0.00034 -0.00036
Tl1 -0.00009 0.00012 0.00020
Tl2 -0.00002 -0.00014 0.00000
Tl3 -0.00007 -0.00006 -0.00007
Tl4 0.00048 0.00076 0.00039
Tl5 0.00005 -0.00006 -0.00018
Tl6 -0.00001 -0.00010 0.00004
Tl7 0.00021 -0.00006 -0.00040

Rb4 moved by -0.00595 -0.01377 -0.00001; energy -155623.977016
N1 -0.00003 -0.00015 0.00034
N2 0.00042 0.00013 0.00043
N3 -0.00055 0.00118 -0.00004
N4 0.00021 -0.00099 0.00010
N5 -0.00040 -0.00006 0.00065
N6 0.00050 0.00039 0.00023
N7 -0.00012 0.00002 -0.00041
N8 0.00017 -0.00032 -0.00059
N9 -0.00088 -0.00044 -0.00038
K1 -0.00012 -0.00003 -0.00011
K2 0.00015 -0.00027 0.00095
K3 0.00059 -0.00050 -0.00081
K4 -0.00141 -0.00305 -0.00010
K5 -0.00031 -0.00012 0.00005
K6 0.00006 0.00017 -0.00015
Rb1 0.00001 0.00001 -0.00007
Rb2 0.00000 -0.00014 0.00014
Rb3 -0.00005 -0.00066 -0.00116
Rb4 0.00265 0.00570 0.00039
Rb5 0.00058 -0.00118 0.00036
Rb6 -0.00096 0.00009 0.00058
Rb7 0.00017 -0.00003 0.00037
Cs1 -0.00009 0.00015 -0.00026
Cs2 0.00001 0.00011 0.00002
Cs3 0.00008 0.00008 -0.00004
Cs4 0.00017 0.00033 -0.00035
Cs5 0.00009 -0.00018 0.00006
Cs6 0.00024 -0.00003 -0.00002
Cs7 -0.00133 0.00030 0.00048
Tl1 -0.00007 0.00015 0.00020
Tl2 0.00000 -0.00014 -0.00013
Tl3 0.00005 0.00002 -0.00002
Tl4 -0.00036 -0.00057 -0.00047
Tl5 0.00018 0.00032 -0.00053
Tl6 0.00017 -0.00041 0.00018
Tl7 0.00022 0.00010 0.00010

Rb4 moved by 0.00009 0.00040 0.01499; energy -155623.976986
N1 -0.00004 -0.00018 0.00025
N2 0.00047 0.00005 0.00033
N3 -0.00064 0.00114 -0.00004
N4 0.00019 -0.00095 0.00004
N5 -0.00032 -0.00011 0.00049
N6 0.00069 0.00064 0.00009
N7 -0.00006 0.00005 -0.00046
N8 0.00002 -0.00014 -0.00044
N9 -0.00107 -0.00073 -0.00030
K1 -0.00013 -0.00013 -0.00014
K2 0.00022 -0.00103 0.00182
K3 -0.00065 0.00137 0.00078
K4 0.00060 0.00033 0.00022
K5 -0.00039 -0.00008 0.00015
K6 0.00005 0.00024 -0.00007
Rb1 0.00000 -0.00005 -0.00035
Rb2 0.00004 -0.00024 0.00057
Rb3 0.00029 0.00095 0.00123
Rb4 0.00021 -0.00096 -0.00727
Rb5 -0.00030 -0.00014 0.00035
Rb6 -0.00022 -0.00033 0.00081
Rb7 0.00023 0.00002 0.00047
Cs1 -0.00009 0.00016 -0.00022
Cs2 0.00003 0.00010 0.00012
Cs3 0.00012 0.00004 0.00007
Cs4 0.00017 0.00033 -0.00028
Cs5 0.00010 -0.00018 0.00010
Cs6 0.00032 -0.00002 0.00003
Cs7 -0.00026 -0.00032 0.00081
Tl1 -0.00015 0.00007 0.00021
Tl2 0.00003 -0.00027 0.00010
Tl3 -0.00010 -0.00022 -0.00023
Tl4 0.00040 0.00070 0.00169
Tl5 0.00007 0.00014 -0.00065
Tl6 0.00002 -0.00018 0.00005
Tl7 0.00016 -0.00007 -0.00034

Rb4 moved by -0.00009 -0.00040 -0.01499; energy -155623.977014
N1 0.00002 -0.00013 0.00045
N2 0.00040 0.00017 0.00046
N3 -0.00055 0.00125 -0.00009
N4 0.00025 -0.00107 0.00017
N5 -0.00042 -0.00004 0.00070
N6 0.00045 0.00030 0.00026
N7 -0.00018 -0.00001 -0.00049
N8 0.00021 -0.00038 -0.00066
N9 -0.00082 -0.00030 -0.00038
K1 -0.00013 0.00000 -0.00008
K2 -0.00041 0.00118 -0.00166
K3 0.00072 -0.00129 -0.00061
K4 -0.00034 -0.00034 0.00025
K5 -0.00025 -0.00014 0.00001
K6 0.00009 0.00013 -0.00017
Rb1 -0.00005 0.00006 0.00009
Rb2 -0.00002 0.00014 -0.00066
Rb3 -0.00027 -0.00131 -0.00126
Rb4 -0.00026 0.00062 0.00705
Rb5 0.00021 0.00011 -0.00016
Rb6 0.00048 0.00056 -0.00074
Rb7 0.00013 -0.00003 0.00028
Cs1 -0.00008 0.00015 -0.00026
Cs2 0.00002 0.00012 0.00003
Cs3 0.00008 0.00010 -0.00005
Cs4 0.00014 0.00030 -0.00039
Cs5 0.00007 -0.00019 0.00004
Cs6 0.00018 -0.00002 -0.00003
Cs7 0.00003 0.00028 -0.00070
Tl1 -0.00002 0.00020 0.00019
Tl2 -0.00004 -0.00002 -0.00022
Tl3 0.00006 0.00018 0.00014
Tl4 -0.00027 -0.00048 -0.00168
Tl5 0.00015 0.00012 -0.00006
Tl6 0.00015 -0.00033 0.00016
Tl7 0.00027 0.00011 0.00003

Rb5 moved by 0.01500 -0.00003 0.00000; energy -155623.977028
N1 0.00003 -0.00016 0.00038
N2 0.00044 0.00011 0.00038
N3 -0.00066 0.00127 -0.00011
N4 0.00027 -0.00109 0.00014
N5 -0.00036 -0.00009 0.00055
N6 0.00064 0.00057 0.00009
N7 -0.00015 0.00004 -0.00053
N8 0.00010 -0.00023 -0.00051
N9 -0.00101 -0.00061 -0.00029
K1 -0.00012 -0.00007 -0.00010
K2 -0.00016 0.00012 0.00019
K3 -0.00010 0.00011 -0.00023
K4 0.00154 -0.00038 0.00113
K5 -0.00033 -0.00011 0.00011
K6 0.00007 0.00019 -0.00009
Rb1 -0.00010 0.00001 -0.00020
Rb2 -0.00011 -0.00031 -0.00037
Rb3 0.00310 -0.00022 0.00015
Rb4 0.00049 -0.00105 -0.00028
Rb5 -0.00506 -0.00015 -0.00034
Rb6 0.00072 0.00153 0.00030
Rb7 0.00018 0.00000 0.00037
Cs1 -0.00009 0.00016 -0.00024
Cs2 0.00002 0.00010 0.00010
Cs3 0.00012 0.00007 0.00003
Cs4 0.00008 0.00029 -0.00039
Cs5 0.00009 -0.00019 0.00008
Cs6 0.00027 -0.00002 0.00000
Cs7 -0.00019 0.00010 0.00034
Tl1 -0.00006 0.00016 0.00022
Tl2 -0.00003 -0.00014 -0.00006
Tl3 0.00006 -0.00002 -0.00013
Tl4 -0.00001 0.00008 -0.00014
Tl5 0.00002 0.00021 -0.00050
Tl6 0.00012 -0.00029 0.00011
Tl7 0.00021 0.00001 -0.00017

Rb5 moved by -0.01500 0.00003 0.00000; energy -155623.977004
N1 -0.00005 -0.00015 0.00032
N2 0.00043 0.00011 0.00041
N3 -0.00053 0.00113 -0.00002
N4 0.00017 -0.00094 0.00007
N5 -0.00039 -0.00007 0.00064
N6 0.00051 0.00037 0.00025
N7 -0.00010 0.00001 -0.00042
N8 0.00013 -0.00028 -0.00059
N9 -0.00087 -0.00043 -0.00039
K1 -0.00013 -0.00006 -0.00012
K2 -0.00003 0.00004 -0.00006
K3 0.00019 -0.00003 0.00039
K4 -0.00128 0.00036 -0.00064
K5 -0.00031 -0.00012 0.00005
K6 0.00007 0.00018 -0.00015
Rb1 0.00005 0.00000 -0.00005
Rb2 0.00012 0.00020 0.00030
Rb3 -0.00307 -0.00010 -0.00021
Rb4 -0.00053 0.00075 0.00018
Rb5 0.00498 0.00013 0.00054
Rb6 -0.00046 -0.00132 -0.00023
Rb7 0.00018 -0.00001 0.00037
Cs1 -0.00008 0.00014 -0.00025
Cs2 0.00003 0.00012 0.00005
Cs3 0.00008 0.00007 -0.00001
Cs4 0.00024 0.00034 -0.00028
Cs5 0.00008 -0.00019 0.00006
Cs6 0.00023 -0.00002 0.00001
Cs7 -0.00005 -0.00015 -0.00023
Tl1 -0.00011 0.00011 0.00017
Tl2 0.00001 -0.00015 -0.00007
Tl3 -0.00009 -0.00002 0.00004
Tl4 0.00012 0.00010 0.00005
Tl5 0.00020 0.00005 -0.00021
Tl6 0.00005 -0.00021 0.00011
Tl7 0.00022 0.00002 -0.00013

Rb5 moved by 0.00595 0.01377 0.00001; energy -155623.977011
N1 0.00007 -0.00016 0.00042
N2 0.00043 0.00012 0.00040
N3 -0.00068 0.00126 -0.00010
N4 0.00030 -0.00110 0.00016
N5 -0.00037 -0.00008 0.00057
N6 0.00062 0.00056 0.00012
N7 -0.00020 0.00002 -0.00056
N8 0.00011 -0.00026 -0.00053
N9 -0.00099 -0.00060 -0.00028
K1 -0.00013 -0.00006 -0.00011
K2 -0.00011 0.00012 0.00003
K3 0.00010 0.00019 -0.00090
K4 0.00037 -0.00013 0.00027
K5 -0.00033 -0.00012 0.00009
K6 0.00007 0.00018 -0.00011
Rb1 -0.00005 0.00012 -0.00077
Rb2 -0.00027 0.00039 0.00092
Rb3 0.00121 -0.00044 -0.00027
Rb4 -0.00062 0.00101 -0.00029
Rb5 -0.00217 -0.00536 0.00048
Rb6 0.00164 0.00355 -0.00007
Rb7 0.00017 -0.00003 0.00036
Cs1 -0.00009 0.00017 -0.00025
Cs2 0.00002 0.00011 0.00009
Cs3 0.00010 0.00006 0.00002
Cs4 0.00012 0.00029 -0.00043
Cs5 0.00009 -0.00019 0.00006
Cs6 0.00027 -0.00001 0.00000
Cs7 -0.00006 0.00041 0.00117
Tl1 -0.00008 0.00016 0.00021
Tl2 -0.00002 -0.00015 -0.00009
Tl3 0.00002 -0.00003 -0.00010
Tl4 0.00006 0.00006 0.00001
Tl5 0.00005 0.00021 -0.00040
Tl6 0.00010 -0.00029 0.00009
Tl7 0.00025 0.00001 -0.00023

Rb5 moved by -0.00595 -0.01377 -0.00001; energy -155623.977010
N1 -0.00009 -0.00015 0.00027
N2 0.00043 0.00011 0.00039
N3 -0.00051 0.00113 -0.00003
N4 0.00014 -0.00093 0.00006
N5 -0.00037 -0.00008 0.00062
N6 0.00053 0.00037 0.00023
N7 -0.00005 0.00003 -0.00039
N8 0.00012 -0.00026 -0.00056
N9 -0.00090 -0.00044 -0.00040
K1 -0.00013 -0.00007 -0.00011
K2 -0.00008 0.00005 0.00011
K3 -0.00001 -0.00012 0.00107
K4 -0.00012 0.00011 0.00020
K5 -0.00031 -0.00010 0.00007
K6 0.00007 0.00018 -0.00013
Rb1 -0.00001 -0.00011 0.00051
Rb2 0.00029 -0.00049 -0.00100
Rb3 -0.00117 0.00011 0.00025
Rb4 0.00059 -0.00133 0.00020
Rb5 0.00209 0.00535 -0.00029
Rb6 -0.00141 -0.00331 0.00012
Rb7 0.00019 0.00001 0.00038
Cs1 -0.00008 0.00013 -0.00023
Cs2 0.00003 0.00011 0.00007
Cs3 0.00010 0.00008 -0.00001
Cs4 0.00020 0.00034 -0.00024
Cs5 0.00008 -0.00019 0.00007
Cs6 0.00023 -0.00003 0.00001
Cs7 -0.00017 -0.00045 -0.00105
Tl1 -0.00009 0.00011 0.00018
Tl2 0.00000 -0.00014 -0.00003
Tl3 -0.00005 -0.00001 0.00001
Tl4 0.00005 0.00013 -0.00010
Tl5 0.00017 0.00006 -0.00030
Tl6 0.00007 -0.00022 0.00012
Tl7 0.00018 0.00003 -0.00008

Rb5 moved by 0.00009 0.00040 0.01499; energy -155623.976997
N1 -0.00010 -0.00020 0.00020
N2 0.00043 0.00011 0.00039
N3 -0.00048 0.00106 -0.00005
N4 0.00011 -0.00087 0.00007
N5 -0.00037 -0.00008 0.00059
N6 0.00050 0.00038 0.00024
N7 -0.00001 0.00005 -0.00033
N8 0.00011 -0.00025 -0.00054
N9 -0.00089 -0.00043 -0.00043
K1 -0.00013 -0.00008 -0.00013
K2 -0.00005 0.00002 -0.00023
K3 -0.00051 -0.00101 0.00254
K4 0.00132 -0.00037 0.00099
K5 -0.00032 -0.00009 0.00008
K6 0.00006 0.00017 -0.00011
Rb1 -0.00007 -0.00061 0.00137
Rb2 -0.00031 0.00108 0.00103
Rb3 0.00015 -0.00056 0.00077
Rb4 -0.00017 -0.00035 0.00020
Rb5 -0.00052 0.00045 -0.00695
Rb6 0.00044 0.00010 -0.00002
Rb7 0.00019 0.00001 0.00035
Cs1 -0.00009 0.00014 -0.00023
Cs2 0.00002 0.00012 0.00007
Cs3 0.00010 0.00009 0.00001
Cs4 0.00011 0.00029 -0.00053
Cs5 0.00009 -0.00019 0.00003
Cs6 0.00025 -0.00005 0.00001
Cs7 0.00005 0.00100 0.00116
Tl1 -0.00003 0.00016 0.00029
Tl2 -0.00013 -0.00014 -0.00018
Tl3 -0.00001 -0.00002 -0.00004
Tl4 0.00001 0.00014 -0.00011
Tl5 0.00004 0.00018 -0.00059
Tl6 0.00015 -0.00023 0.00018
Tl7 0.00010 -0.00004 -0.00007

Rb5 moved by -0.00009 -0.00040 -0.01499; energy -155623.977005
N1 0.00008 -0.00011 0.00050
N2 0.00044 0.00012 0.00040
N3 -0.00071 0.00134 -0.00008
N4 0.00033 -0.00116 0.00014
N5 -0.00037 -0.00008 0.00060
N6 0.00064 0.00056 0.00010
N7 -0.00024 0.00000 -0.00062
N8 0.00012 -0.00026 -0.00055
N9 -0.00100 -0.00061 -0.00025
K1 -0.00013 -0.00005 -0.00009
K2 -0.00015 0.00015 0.00036
K3 0.00058 0.00106 -0.00233
K4 -0.00105 0.00035 -0.00052
K5 -0.00032 -0.00013 0.00009
K6 0.00009 0.00019 -0.00012
Rb1 0.00002 0.00063 -0.00165
Rb2 0.00034 -0.00120 -0.00111
Rb3 -0.00012 0.00022 -0.00078
Rb4 0.00014 0.00004 -0.00031
Rb5 0.00043 -0.00046 0.00713
Rb6 -0.00018 0.00012 0.00010
Rb7 0.00017 -0.00002 0.00039
Cs1 -0.00008 0.00016 -0.00025
Cs2 0.00004 0.00010 0.00009
Cs3 0.00010 0.00004 0.00001
Cs4 0.00020 0.00034 -0.00014
Cs5 0.00008 -0.00019 0.00010
Cs6 0.00026 0.00000 0.00000
Cs7 -0.00028 -0.00102 -0.00103
Tl1 -0.00014 0.00011 0.00010
Tl2 0.00011 -0.00015 0.00005
Tl3 -0.00002 -0.00001 -0.00005
Tl4 0.00010 0.00005 0.00001
Tl5 0.00018 0.00009 -0.00012
Tl6 0.00002 -0.00028 0.00004
Tl7 0.00033 0.00008 -0.00024

Rb6 moved by 0.01500 -0.00003 0.00000; energy -155623.977025
N1 -0.00001 -0.00016 0.00036
N2 0.00043 0.00011 0.00039
N3 -0.00056 0.00117 -0.00004
N4 0.00017 -0.00097 0.00007
N5 -0.00036 -0.00009 0.00059
N6 0.00057 0.00045 0.00018
N7 -0.00011 0.00004 -0.00048
N8 0.00011 -0.00024 -0.00054
N9 -0.00095 -0.00051 -0.00035
K1 -0.00013 -0.00006 -0.00011
K2 -0.00011 0.00007 0.00008
K3 -0.00001 -0.00002 0.00003
K4 0.00022 -0.00034 -0.00032
K5 -0.00032 -0.00011 0.00008
K6 0.00007 0.00018 -0.00012
Rb1 -0.00021 0.00007 0.00007
Rb2 0.00233 0.00000 -0.00041
Rb3 0.00008 -0.00098 0.00005
Rb4 0.00233 0.00002 -0.00041
Rb5 0.00055 0.00140 0.00036
Rb6 -0.00499 -0.00039 0.00072
Rb7 0.00019 0.00000 0.00037
Cs1 -0.00012 0.00015 -0.00023
Cs2 0.00002 0.00011 0.00008
Cs3 0.00010 0.00006 0.00001
Cs4 0.00019 0.00032 -0.00032
Cs5 0.00007 -0.00018 0.00008
Cs6 0.00025 -0.00003 0.00001
Cs7 -0.00019 -0.00005 0.00009
Tl1 -0.00007 0.00012 0.00016
Tl2 -0.00002 -0.00014 -0.00006
Tl3 -0.00006 -0.00001 0.00001
Tl4 0.00011 0.00012 0.00004
Tl5 0.00014 0.00012 -0.00034
Tl6 0.00008 -0.00023 0.00009
Tl7 0.00022 0.00001 -0.00019

Rb6 moved by -0.01500 0.00003 0.00000; energy -155623.977006
N1 0.00000 -0.00015 0.00033
N2 0.00043 0.00011 0.00040
N3 -0.00063 0.00123 -0.00010
N4 0.00027 -0.00106 0.00015
N5 -0.00038 -0.00007 0.00060
N6 0.00057 0.00049 0.00017
N7 -0.00013 0.00001 -0.00047
N8 0.00012 -0.00027 -0.00056
N9 -0.00094 -0.00053 -0.00033
K1 -0.00013 -0.00007 -0.00011
K2 -0.00009 0.00009 0.00005
K3 0.00010 0.00010 0.00014
K4 0.00004 0.00033 0.00079
K5 -0.00033 -0.00011 0.00009
K6 0.00007 0.00019 -0.00011
Rb1 0.00016 -0.00006 -0.00031
Rb2 -0.00231 -0.00010 0.00030
Rb3 -0.00005 0.00063 -0.00007
Rb4 -0.00236 -0.00034 0.00034
Rb5 -0.00063 -0.00140 -0.00017
Rb6 0.00523 0.00061 -0.00065
Rb7 0.00018 -0.00001 0.00037
Cs1 -0.00005 0.00015 -0.00026
Cs2 0.00003 0.00011 0.00007
Cs3 0.00010 0.00008 0.00000
Cs4 0.00012 0.00031 -0.00035
Cs5 0.00010 -0.00019 0.00005
Cs6 0.00025 -0.00002 0.00000
Cs7 -0.00005 0.00001 0.00002
Tl1 -0.00010 0.00014 0.00023
Tl2 0.00000 -0.00015 -0.00007
Tl3 0.00003 -0.00002 -0.00009
Tl4 0.00000 0.00006 -0.00013
Tl5 0.00009 0.00014 -0.00036
Tl6 0.00008 -0.00028 0.00012
Tl7 0.00021 0.00003 -0.00011

Rb6 moved by 0.00595 0.01377 0.00001; energy -155623.977012
N1 -0.00012 -0.00017 0.00031
N2 0.00043 0.00011 0.00040
N3 -0.00051 0.00114 -0.00002
N4 0.00017 -0.00094 0.00005
N5 -0.00037 -0.00009 0.00061
N6 0.00056 0.00042 0.00020
N7 -0.00007 0.00004 -0.00044
N8 0.00011 -0.00025 -0.00056
N9 -0.00094 -0.00049 -0.00037
K1 -0.00013 -0.00007 -0.00011
K2 -0.00012 0.00005 0.00007
K3 -0.00002 -0.00001 0.00000
K4 -0.00013 0.00018 0.00083
K5 -0.00032 -0.00011 0.00007
K6 0.00007 0.00019 -0.00013
Rb1 -0.00004 0.00068 0.00129
Rb2 0.00102 -0.00016 -0.00044
Rb3 -0.00075 0.00174 -0.00063
Rb4 0.00107 -0.00013 -0.00061
Rb5 0.00152 0.00340 0.00011
Rb6 -0.00237 -0.00597 0.00015
Rb7 0.00019 0.00001 0.00038
Cs1 -0.00010 0.00012 -0.00027
Cs2 0.00003 0.00010 0.00008
Cs3 0.00009 0.00006 0.00000
Cs4 0.00019 0.00039 -0.00043
Cs5 0.00009 -0.00018 0.00008
Cs6 0.00024 -0.00002 0.00002
Cs7 -0.00019 0.00004 -0.00037
Tl1 -0.00008 0.00012 0.00018
Tl2 -0.00001 -0.00014 -0.00006
Tl3 -0.00006 -0.00003 -0.00001
Tl4 0.00012 0.00011 -0.00002
Tl5 0.00014 0.00009 -0.00037
Tl6 0.00008 -0.00022 0.00011
Tl7 0.00019 -0.00001 -0.00011

Rb6 moved by -0.00595 -0.01377 -0.00001; energy -155623.976998
N1 0.00010 -0.00015 0.00038
N2 0.00043 0.00012 0.00039
N3 -0.00068 0.00126 -0.00011
N4 0.00027 -0.00109 0.00016
N5 -0.00038 -0.00007 0.00058
N6 0.00058 0.00051 0.00015
N7 -0.00018 0.00001 -0.00051
N8 0.00012 -0.00027 -0.00053
N9 -0.00095 -0.00055 -0.00031
K1 -0.00013 -0.00006 -0.00011
K2 -0.00008 0.00012 0.00006
K3 0.00010 0.00008 0.00017
K4 0.00038 -0.00019 -0.00036
K5 -0.00033 -0.00011 0.00009
K6 0.00008 0.00018 -0.00011
Rb1 -0.00001 -0.00068 -0.00156
Rb2 -0.00099 0.00006 0.00037
Rb3 0.00076 -0.00205 0.00060
Rb4 -0.00111 -0.00018 0.00051
Rb5 -0.00158 -0.00343 0.00009
Rb6 0.00262 0.00619 -0.00007
Rb7 0.00017 -0.00002 0.00036
Cs1 -0.00007 0.00018 -0.00022
Cs2 0.00002 0.00012 0.00008
Cs3 0.00010 0.00007 0.00001
Cs4 0.00013 0.00024 -0.00024
Cs5 0.00008 -0.00020 0.00006
Cs6 0.00026 -0.00002 -0.00001
Cs7 -0.00005 -0.00008 0.00048
Tl1 -0.00009 0.00015 0.00021
Tl2 -0.00001 -0.00015 -0.00007
Tl3 0.00003 0.00000 -0.00008
Tl4 -0.00001 0.00008 -0.00008
Tl5 0.00008 0.00017 -0.00033
Tl6 0.00009 -0.00029 0.00011
Tl7 0.00024 0.00005 -0.00019

Rb6 moved by 0.00009 0.00040 0.01499; energy -155623.977000
N1 0.00009 -0.00012 0.00040
N2 0.00043 0.00011 0.00039
N3 -0.00069 0.00128 -0.00009
N4 0.00024 -0.00108 0.00023
N5 -0.00037 -0.00008 0.00061
N6 0.00047 0.00028 0.00030
N7 -0.00011 0.00001 -0.00044
N8 0.00012 -0.00027 -0.00056
N9 -0.00085 -0.00033 -0.00047
K1 -0.00013 -0.00007 -0.00010
K2 -0.00009 0.00008 0.00003
K3 -0.00001 -0.00006 -0.00010
K4 -0.00042 0.00087 0.00139
K5 -0.00030 -0.00011 0.00006
K6 0.00006 0.00017 -0.00014
Rb1 0.00017 0.00145 0.00133
Rb2 -0.00034 -0.00031 0.00090
Rb3 0.00003 -0.00075 0.00008
Rb4 -0.00040 -0.00058 0.00072
Rb5 0.00026 -0.00013 0.00003
Rb6 0.00077 -0.00022 -0.00573
Rb7 0.00017 0.00000 0.00034
Cs1 -0.00007 0.00014 -0.00033
Cs2 0.00003 0.00012 0.00003
Cs3 0.00008 0.00009 0.00000
Cs4 0.00016 0.00010 0.00008
Cs5 0.00006 -0.00016 0.00006
Cs6 0.00024 -0.00004 -0.00003
Cs7 -0.00006 -0.00037 0.00123
Tl1 -0.00010 0.00013 0.00023
Tl2 0.00002 -0.00011 -0.00003
Tl3 -0.00005 -0.00002 -0.00002
Tl4 0.00010 0.00008 -0.00012
Tl5 0.00019 0.00007 -0.00031
Tl6 0.00011 -0.00023 0.00011
Tl7 0.00020 0.00004 -0.00008

Rb6 moved by -0.00009 -0.00040 -0.01499; energy -155623.977021
N1 -0.00011 -0.00019 0.00030
N2 0.00044 0.00011 0.00040
N3 -0.00049 0.00111 -0.00004
N4 0.00019 -0.00095 -0.00002
N5 -0.00038 -0.00008 0.00058
N6 0.00068 0.00065 0.00004
N7 -0.00014 0.00004 -0.00051
N8 0.00011 -0.00025 -0.00053
N9 -0.00104 -0.00071 -0.00021
K1 -0.00012 -0.00006 -0.00012
K2 -0.00010 0.00009 0.00010
K3 0.00009 0.00013 0.00028
K4 0.00066 -0.00086 -0.00090
K5 -0.00034 -0.00011 0.00011
K6 0.00008 0.00019 -0.00010
Rb1 -0.00022 -0.00146 -0.00160
Rb2 0.00036 0.00021 -0.00097
Rb3 0.00000 0.00041 -0.00009
Rb4 0.00037 0.00026 -0.00083
Rb5 -0.00035 0.00011 0.00015
Rb6 -0.00050 0.00046 0.00580
Rb7 0.00020 -0.00002 0.00040
Cs1 -0.00010 0.00016 -0.00015
Cs2 0.00002 0.00010 0.00012
Cs3 0.00012 0.00004 0.00001
Cs4 0.00015 0.00054 -0.00077
Cs5 0.00010 -0.00022 0.00008
Cs6 0.00026 0.00000 0.00004
Cs7 -0.00018 0.00032 -0.00110
Tl1 -0.00007 0.00014 0.00016
Tl2 -0.00004 -0.00018 -0.00009
Tl3 0.00003 -0.00001 -0.00007
Tl4 0.00001 0.00011 0.00002
Tl5 0.00003 0.00020 -0.00039
Tl6 0.00006 -0.00028 0.00010
Tl7 0.00023 0.00000 -0.00022

Rb7 moved by 0.01500 -0.00003 0.00000; energy -155623.976875
N1 0.00002 -0.00012 0.00044
N2 0.00031 0.00025 0.00051
N3 -0.00053 0.00114 0.00002
N4 0.00016 -0.00095 0.00005
N5 -0.00053 -0.00005 0.00078
N6 0.00061 0.00036 0.00027
N7 -0.00016 -0.00005 -0.00053
N8 0.00028 -0.00048 -0.00077
N9 -0.00081 -0.00035 -0.00037
K1 -0.00027 0.00006 -0.00007
K2 0.00178 -0.00290 -0.00203
K3 -0.00033 -0.00001 0.00003
K4 0.00020 0.00007 0.00008
K5 0.00092 -0.00064 0.00170
K6 0.00001 0.00167 -0.00269
Rb1 -0.00003 0.00000 -0.00012
Rb2 0.00000 -0.00005 -0.00004
Rb3 0.00002 -0.00016 -0.00001
Rb4 -0.00003 -0.00013 0.00000
Rb5 -0.00004 -0.00002 0.00010
Rb6 0.00013 0.00012 0.00002
Rb7 -0.02293 -0.00067 0.00264
Cs1 -0.00009 0.00016 -0.00023
Cs2 0.00007 0.00010 -0.00008
Cs3 -0.00005 0.00027 0.00032
Cs4 0.00015 0.00032 -0.00033
Cs5 0.00007 -0.00020 0.00006
Cs6 0.00023 -0.00006 0.00009
Cs7 0.00080 0.00071 0.00268
Tl1 0.00046 -0.00041 -0.00010
Tl2 0.00231 -0.00155 -0.00213
Tl3 0.00229 -0.00271 0.00095
Tl4 0.00446 0.00216 -0.00328
Tl5 -0.00009 0.00058 -0.00042
Tl6 0.00601 -0.00050 0.00050
Tl7 0.00460 0.00406 0.00194

Rb7 moved by -0.01500 0.00003 0.00000; energy -155623.976886
N1 -0.00004 -0.00019 0.00025
N2 0.00055 -0.00003 0.00029
N3 -0.00066 0.00126 -0.00016
N4 0.00028 -0.00108 0.00016
N5 -0.00021 -0.00011 0.00041
N6 0.00053 0.00058 0.00009
N7 -0.00009 0.00009 -0.00042
N8 -0.00005 -0.00004 -0.00032
N9 -0.00107 -0.00068 -0.00031
K1 0.00001 -0.00020 -0.00014
K2 -0.00198 0.00303 0.00214
K3 0.00041 0.00007 0.00015
K4 0.00006 -0.00008 0.00038
K5 -0.00156 0.00041 -0.00151
K6 0.00016 -0.00130 0.00244
Rb1 -0.00003 0.00001 -0.00013
Rb2 0.00001 -0.00005 -0.00003
Rb3 0.00001 -0.00017 -0.00001
Rb4 0.00000 -0.00018 -0.00010
Rb5 -0.00004 0.00000 0.00008
Rb6 0.00013 0.00010 0.00005
Rb7 0.02338 0.00038 -0.00189
Cs1 -0.00008 0.00015 -0.00025
Cs2 -0.00001 0.00012 0.00024
Cs3 0.00025 -0.00014 -0.00031
Cs4 0.00016 0.00031 -0.00034
Cs5 0.00010 -0.00017 0.00007
Cs6 0.00027 0.00002 -0.00008
Cs7 -0.00102 -0.00076 -0.00259
Tl1 -0.00063 0.00068 0.00049
Tl2 -0.00238 0.00131 0.00207
Tl3 -0.00240 0.00278 -0.00106
Tl4 -0.00423 -0.00190 0.00306
Tl5 0.00032 -0.00032 -0.00028
Tl6 -0.00611 -0.00002 -0.00025
Tl7 -0.00404 -0.00388 -0.00219

Rb7 moved by 0.00595 0.01377 0.00001; energy -155623.976923
N1 -0.00004 -0.00013 0.00037
N2 0.00033 0.00025 0.00054
N3 -0.00060 0.00114 0.00000
N4 0.00020 -0.00097 0.00003
N5 -0.00060 -0.00012 0.00089
N6 0.00018 -0.00001 0.00073
N7 -0.00011 0.00000 -0.00056
N8 0.00030 -0.00050 -0.00083
N9 -0.00044 0.00005 -0.00056
K1 -0.00011 0.00273 0.00055
K2 -0.00194 0.00077 0.00114
K3 -0.00016 0.00145 -0.00187
K4 0.00014 0.00003 0.00013
K5 -0.00025 -0.00054 0.00002
K6 0.00145 0.00162 -0.00439
Rb1 -0.00003 0.00001 -0.00012
Rb2 0.00001 -0.00006 -0.00003
Rb3 0.00002 -0.00017 -0.00001
Rb4 -0.00002 -0.00012 -0.00001
Rb5 -0.00004 -0.00004 0.00011
Rb6 0.00013 0.00013 0.00004
Rb7 -0.00962 -0.01329 0.00210
Cs1 -0.00005 0.00015 -0.00020
Cs2 0.00007 0.00012 -0.00002
Cs3 0.00035 0.00027 0.00083
Cs4 0.00016 0.00031 -0.00033
Cs5 0.00007 -0.00018 0.00007
Cs6 0.00025 -0.00003 -0.00009
Cs7 0.00105 -0.00038 0.00205
Tl1 -0.00016 0.00160 -0.00001
Tl2 -0.00048 -0.00010 -0.00003
Tl3 -0.00202 0.00073 -0.00012
Tl4 0.00375 0.00076 -0.00247
Tl5 -0.00014 0.00161 -0.00009
Tl6 0.00263 -0.00101 0.00014
Tl7 0.00572 0.00389 0.00199

Rb7 moved by -0.00595 -0.01377 -0.00001; energy -155623.976945
N1 0.00003 -0.00018 0.00033
N2 0.00054 -0.00003 0.00025
N3 -0.00059 0.00125 -0.00013
N4 0.00024 -0.00106 0.00019
N5 -0.00014 -0.00004 0.00030
N6 0.00096 0.00095 -0.00038
N7 -0.00014 0.00005 -0.00039
N8 -0.00008 -0.00001 -0.00026
N9 -0.00144 -0.00109 -0.00013
K1 -0.00016 -0.00283 -0.00075
K2 0.00175 -0.00059 -0.00100
K3 0.00024 -0.00137 0.00202
K4 0.00012 -0.00004 0.00033
K5 -0.00040 0.00032 0.00014
K6 -0.00132 -0.00125 0.00420
Rb1 -0.00002 0.00000 -0.00013
Rb2 0.00001 -0.00005 -0.00004
Rb3 0.00001 -0.00017 -0.00001
Rb4 -0.00002 -0.00019 -0.00010
Rb5 -0.00004 0.00001 0.00007
Rb6 0.00013 0.00010 0.00003
Rb7 0.00975 0.01318 -0.00141
Cs1 -0.00012 0.00016 -0.00028
Cs2 -0.00002 0.00010 0.00017
Cs3 -0.00015 -0.00014 -0.00082
Cs4 0.00016 0.00032 -0.00034
Cs5 0.00010 -0.00020 0.00007
Cs6 0.00024 -0.00002 0.00009
Cs7 -0.00128 0.00035 -0.00195
Tl1 0.00002 -0.00138 0.00043
Tl2 0.00048 -0.00019 -0.00010
Tl3 0.00198 -0.00076 0.00003
Tl4 -0.00357 -0.00057 0.00232
Tl5 0.00035 -0.00142 -0.00063
Tl6 -0.00251 0.00051 0.00008
Tl7 -0.00509 -0.00373 -0.00223

Rb7 moved by 0.00009 0.00040 0.01499; energy -155623.976970
N1 -0.00009 -0.00012 0.00029
N2 0.00041 0.00008 0.00034
N3 -0.00056 0.00118 0.00001
N4 0.00018 -0.00098 0.00011
N5 -0.00008 -0.00011 0.00041
N6 0.00177 0.00210 -0.00150
N7 -0.00012 -0.00006 -0.00048
N8 0.00010 -0.00010 -0.00044
N9 -0.00202 -0.00183 0.00025
K1 -0.00019 0.00067 -0.00022
K2 -0.00212 0.00218 0.00050
K3 -0.00004 -0.00192 0.00159
K4 0.00005 -0.00013 0.00025
K5 0.00151 -0.00056 0.00168
K6 -0.00215 -0.00307 0.00380
Rb1 -0.00003 0.00001 -0.00012
Rb2 0.00001 -0.00006 -0.00002
Rb3 0.00001 -0.00017 0.00000
Rb4 -0.00007 -0.00013 0.00004
Rb5 -0.00004 -0.00002 0.00007
Rb6 0.00013 0.00013 0.00001
Rb7 0.00228 0.00055 -0.01506
Cs1 -0.00019 0.00009 -0.00041
Cs2 -0.00004 0.00022 0.00013
Cs3 0.00062 0.00059 0.00150
Cs4 0.00016 0.00031 -0.00036
Cs5 0.00016 -0.00014 0.00003
Cs6 0.00015 -0.00003 -0.00003
Cs7 0.00231 0.00089 0.00281
Tl1 -0.00016 -0.00010 0.00071
Tl2 -0.00212 0.00124 0.00126
Tl3 0.00062 -0.00086 0.00065
Tl4 -0.00265 -0.00111 0.00160
Tl5 0.00013 0.00027 0.00015
Tl6 0.00015 -0.00028 -0.00017
Tl7 0.00193 0.00125 0.00064

Rb7 moved by -0.00009 -0.00040 -0.01499; energy -155623.976907
N1 0.00007 -0.00019 0.00041
N2 0.00046 0.00014 0.00045
N3 -0.00063 0.00121 -0.00014
N4 0.00026 -0.00105 0.00010
N5 -0.00066 -0.00005 0.00078
N6 -0.00060 -0.00112 0.00181
N7 -0.00013 0.00011 -0.00047
N8 0.00013 -0.00041 -0.00065
N9 0.00011 0.00075 -0.00091
K1 -0.00007 -0.00080 0.00000
K2 0.00193 -0.00203 -0.00035
K3 0.00012 0.00202 -0.00143
K4 0.00021 0.00012 0.00022
K5 -0.00213 0.00033 -0.00151
K6 0.00226 0.00339 -0.00400
Rb1 -0.00002 0.00000 -0.00013
Rb2 0.00001 -0.00004 -0.00005
Rb3 0.00002 -0.00017 -0.00002
Rb4 0.00004 -0.00018 -0.00015
Rb5 -0.00004 0.00000 0.00011
Rb6 0.00013 0.00010 0.00006
Rb7 -0.00193 -0.00057 0.01581
Cs1 0.00002 0.00021 -0.00008
Cs2 0.00009 0.00000 0.00003
Cs3 -0.00042 -0.00045 -0.00147
Cs4 0.00016 0.00032 -0.00031
Cs5 0.00001 -0.00024 0.00010
Cs6 0.00034 -0.00002 0.00004
Cs7 -0.00259 -0.00094 -0.00273
Tl1 -0.00001 0.00037 -0.00032
Tl2 0.00203 -0.00150 -0.00136
Tl3 -0.00064 0.00083 -0.00072
Tl4 0.00284 0.00132 -0.00172
Tl5 0.00010 -0.00001 -0.00086
Tl6 0.00005 -0.00023 0.00038
Tl7 -0.00150 -0.00121 -0.00097

Cs1 moved by 0.01500 -0.00003 0.00000; energy -155623.976941
N1 0.00950 0.00266 0.01044
N2 0.00083 0.00024 0.00079
N3 0.00576 -0.00662 0.00292
N4 -0.00137 0.00218 -0.00112
N5 -0.00183 0.00127 0.00232
N6 -0.00213 -0.00813 0.00628
N7 -0.00686 0.00220 -0.01356
N8 0.00291 -0.00258 -0.00331
N9 0.00628 0.01070 -0.00186
K1 -0.00013 -0.00015 -0.00029
K2 -0.00010 0.00008 0.00004
K3 0.00005 0.00005 0.00007
K4 0.00015 0.00000 0.00021
K5 -0.00025 0.00005 -0.00036
K6 -0.00040 0.00035 -0.00058
Rb1 0.00090 -0.00012 0.00013
Rb2 -0.00015 -0.00005 0.00005
Rb3 0.00006 -0.00017 -0.00005
Rb4 -0.00001 -0.00016 -0.00006
Rb5 -0.00005 -0.00001 0.00009
Rb6 0.00010 0.00011 0.00005
Rb7 0.00018 0.00003 0.00026
Cs1 -0.01779 -0.00152 -0.00310
Cs2 -0.00078 -0.00040 0.00044
Cs3 0.00092 -0.00029 0.00052
Cs4 -0.00013 0.00029 -0.00025
Cs5 0.00164 0.00010 0.00033
Cs6 0.00267 -0.00013 -0.00051
Cs7 -0.00011 -0.00003 0.00004
Tl1 -0.00018 0.00017 0.00027
Tl2 0.00000 -0.00021 0.00011
Tl3 0.00007 0.00001 -0.00002
Tl4 -0.00002 0.00014 -0.00005
Tl5 0.00007 0.00018 -0.00040
Tl6 0.00014 -0.00031 0.00019
Tl7 0.00009 0.00005 -0.00004

Cs1 moved by -0.01500 0.00003 0.00000; energy -155623.976901
N1 -0.00945 -0.00286 -0.00975
N2 0.00010 -0.00007 -0.00006
N3 -0.00701 0.00910 -0.00307
N4 0.00171 -0.00405 0.00125
N5 0.00107 -0.00141 -0.00111
N6 0.00320 0.00908 -0.00596
N7 0.00659 -0.00212 0.01259
N8 -0.00264 0.00203 0.00217
N9 -0.00817 -0.01181 0.00107
K1 -0.00013 0.00002 0.00008
K2 -0.00010 0.00009 0.00009
K3 0.00003 0.00002 0.00010
K4 0.00011 -0.00001 0.00026
K5 -0.00039 -0.00027 0.00052
K6 0.00055 0.00002 0.00034
Rb1 -0.00095 0.00013 -0.00037
Rb2 0.00017 -0.00005 -0.00013
Rb3 -0.00003 -0.00017 0.00003
Rb4 -0.00003 -0.00016 -0.00004
Rb5 -0.00003 -0.00001 0.00009
Rb6 0.00016 0.00011 0.00002
Rb7 0.00019 -0.00004 0.00048
Cs1 0.01768 0.00156 0.00300
Cs2 0.00084 0.00062 -0.00028
Cs3 -0.00072 0.00042 -0.00049
Cs4 0.00045 0.00036 -0.00042
Cs5 -0.00146 -0.00051 -0.00020
Cs6 -0.00214 0.00012 0.00050
Cs7 -0.00013 -0.00002 0.00007
Tl1 0.00001 0.00010 0.00012
Tl2 -0.00002 -0.00009 -0.00024
Tl3 -0.00010 -0.00004 -0.00007
Tl4 0.00013 0.00005 -0.00005
Tl5 0.00015 0.00008 -0.00030
Tl6 0.00003 -0.00020 0.00002
Tl7 0.00034 -0.00001 -0.00026

Cs1 moved by 0.00595 0.01377 0.00001; energy -155623.976801
N1 0.01439 0.00476 0.01323
N2 0.00116 0.00027 -0.00030
N3 -0.00405 0.00465 -0.00171
N4 0.00079 -0.00066 0.00054
N5 0.00047 -0.00092 -0.00064
N6 -0.00520 -0.00877 0.00723
N7 -0.00801 0.00529 -0.01882
N8 -0.00079 0.00139 0.00158
N9 0.00709 0.01138 -0.00400
K1 -0.00013 -0.00002 -0.00003
K2 -0.00010 0.00010 0.00007
K3 0.00006 0.00003 0.00009
K4 0.00012 -0.00002 0.00024
K5 0.00014 -0.00046 -0.00012
K6 -0.00053 -0.00018 -0.00070
Rb1 0.00030 -0.00010 -0.00022
Rb2 -0.00011 0.00008 0.00056
Rb3 0.00003 -0.00013 -0.00002
Rb4 -0.00001 -0.00016 -0.00005
Rb5 -0.00003 0.00001 0.00008
Rb6 0.00012 0.00008 0.00003
Rb7 0.00019 0.00000 0.00028
Cs1 -0.00866 -0.02030 0.00289
Cs2 -0.00002 0.00040 0.00146
Cs3 0.00015 0.00097 0.00002
Cs4 0.00035 0.00162 -0.00119
Cs5 0.00035 0.00054 0.00026
Cs6 0.00175 0.00036 0.00004
Cs7 -0.00012 -0.00002 0.00006
Tl1 -0.00006 0.00016 0.00007
Tl2 0.00000 -0.00020 -0.00030
Tl3 -0.00007 -0.00006 -0.00010
Tl4 0.00005 0.00004 -0.00008
Tl5 0.00012 0.00008 -0.00033
Tl6 0.00012 -0.00024 0.00007
Tl7 0.00019 0.00001 -0.00018

Cs1 moved by -0.00595 -0.01377 -0.00001; energy -155623.976977
N1 -0.01404 -0.00480 -0.01246
N2 -0.00027 -0.00006 0.00109
N3 0.00283 -0.00226 0.00159
N4 -0.00041 -0.00126 -0.00038
N5 -0.00121 0.00076 0.00182
N6 0.00633 0.00968 -0.00684
N7 0.00778 -0.00492 0.01750
N8 0.00101 -0.00190 -0.00266
N9 -0.00909 -0.01248 0.00317
K1 -0.00013 -0.00011 -0.00019
K2 -0.00010 0.00007 0.00006
K3 0.00003 0.00004 0.00008
K4 0.00014 0.00001 0.00023
K5 -0.00078 0.00024 0.00029
K6 0.00067 0.00055 0.00046
Rb1 -0.00036 0.00011 -0.00003
Rb2 0.00013 -0.00018 -0.00063
Rb3 0.00000 -0.00020 0.00000
Rb4 -0.00002 -0.00015 -0.00005
Rb5 -0.00005 -0.00003 0.00010
Rb6 0.00014 0.00014 0.00004
Rb7 0.00018 -0.00001 0.00046
Cs1 0.00832 0.02005 -0.00290
Cs2 0.00007 -0.00020 -0.00131
Cs3 0.00006 -0.00084 0.00001
Cs4 -0.00003 -0.00101 0.00052
Cs5 -0.00019 -0.00092 -0.00015
Cs6 -0.00125 -0.00039 -0.00003
Cs7 -0.00012 -0.00002 0.00005
Tl1 -0.00011 0.00011 0.00032
Tl2 -0.00002 -0.00009 0.00018
Tl3 0.00004 0.00003 0.00001
Tl4 0.00006 0.00014 -0.00001
Tl5 0.00011 0.00018 -0.00037
Tl6 0.00005 -0.00027 0.00015
Tl7 0.00024 0.00002 -0.00013

Cs1 moved by 0.00009 0.00040 0.01499; energy -155623.976967
N1 -0.00273 -0.00017 -0.00153
N2 0.00046 -0.00001 0.00074
N3 0.00101 -0.00086 -0.00018
N4 0.00052 -0.00074 0.00190
N5 0.00116 -0.00158 -0.00141
N6 -0.00314 -0.01154 0.01745
N7 -0.00041 -0.00503 0.00622
N8 -0.00252 0.00259 0.00343
N9 0.00797 0.01296 -0.00569
K1 -0.00015 -0.00007 -0.00002
K2 -0.00010 0.00008 0.00006
K3 0.00005 0.00003 0.00005
K4 0.00013 -0.00001 0.00022
K5 -0.00006 -0.00001 0.00090
K6 -0.00057 0.00002 -0.00087
Rb1 0.00045 -0.00027 0.00051
Rb2 -0.00001 0.00078 0.00130
Rb3 -0.00001 -0.00018 0.00004
Rb4 -0.00002 -0.00014 -0.00004
Rb5 -0.00004 -0.00002 0.00011
Rb6 0.00014 0.00008 -0.00006
Rb7 0.00019 0.00004 0.00020
Cs1 -0.00320 0.00411 -0.02516
Cs2 0.00031 0.00049 0.00050
Cs3 0.00059 -0.00012 0.00072
Cs4 0.00019 0.00002 -0.00016
Cs5 -0.00028 0.00004 0.00039
Cs6 -0.00022 -0.00039 0.00050
Cs7 -0.00011 -0.00002 0.00005
Tl1 -0.00016 0.00011 0.00021
Tl2 0.00011 -0.00020 -0.00004
Tl3 0.00005 0.00002 -0.00001
Tl4 -0.00003 0.00011 -0.00008
Tl5 0.00008 0.00018 -0.00036
Tl6 0.00012 -0.00023 0.00016
Tl7 0.00023 -0.00006 -0.00006

Cs1 moved by -0.00009 -0.00040 -0.01499; energy -155623.976753
N1 0.00269 -0.00007 0.00209
N2 0.00048 0.00018 -0.00003
N3 -0.00215 0.00320 0.00009
N4 -0.00017 -0.00122 -0.00173
N5 -0.00193 0.00144 0.00263
N6 0.00410 0.01247 -0.01753
N7 0.00035 0.00518 -0.00699
N8 0.00280 -0.00315 -0.00458
N9 -0.01010 -0.01425 0.00488
K1 -0.00010 -0.00006 -0.00020
K2 -0.00010 0.00008 0.00008
K3 0.00003 0.00004 0.00012
K4 0.00013 0.00000 0.00024
K5 -0.00057 -0.00022 -0.00078
K6 0.00071 0.00034 0.00064
Rb1 -0.00050 0.00028 -0.00075
Rb2 0.00002 -0.00086 -0.00134
Rb3 0.00004 -0.00016 -0.00005
Rb4 -0.00001 -0.00018 -0.00007
Rb5 -0.00005 0.00000 0.00008
Rb6 0.00012 0.00015 0.00013
Rb7 0.00017 -0.00005 0.00054
Cs1 0.00319 -0.00369 0.02535
Cs2 -0.00024 -0.00027 -0.00035
Cs3 -0.00042 0.00029 -0.00073
Cs4 0.00013 0.00062 -0.00051
Cs5 0.00044 -0.00041 -0.00026
Cs6 0.00074 0.00034 -0.00050
Cs7 -0.00012 -0.00002 0.00006
Tl1 -0.00001 0.00016 0.00018
Tl2 -0.00013 -0.00009 -0.00009
Tl3 -0.00008 -0.00006 -0.00008
Tl4 0.00014 0.00007 -0.00001
Tl5 0.00015 0.00008 -0.00034
Tl6 0.00004 -0.00028 0.00006
Tl7 0.00019 0.00010 -0.00024

Cs2 moved by 0.01500 -0.00003 0.00000; energy -155623.976764
N1 -0.00490 0.00151 -0.01267
N2 0.00190 0.00237 0.00115
N3 -0.00299 0.00449 0.00057
N4 0.00964 -0.00979 0.00454
N5 -0.00295 -0.00286 -0.00045
N6 -0.00182 -0.00455 0.00348
N7 0.01207 0.00517 0.00730
N8 0.00971 0.00874 -0.00010
N9 0.00450 -0.00054 -0.00413
K1 0.00013 -0.00010 -0.00102
K2 -0.00008 0.00014 0.00013
K3 0.00002 -0.00002 0.00010
K4 0.00010 -0.00004 0.00027
K5 -0.00062 0.00099 -0.00092
K6 0.00131 -0.00095 0.00031
Rb1 -0.00005 0.00000 -0.00015
Rb2 -0.00002 -0.00005 -0.00002
Rb3 0.00002 -0.00018 -0.00001
Rb4 0.00000 -0.00014 -0.00004
Rb5 -0.00004 -0.00002 0.00008
Rb6 0.00013 0.00012 0.00004
Rb7 0.00022 0.00003 0.00031
Cs1 -0.00089 0.00044 0.00003
Cs2 -0.03180 -0.00201 0.00142
Cs3 0.00245 -0.00015 0.00049
Cs4 0.00058 0.00017 0.00016
Cs5 0.00244 -0.00118 -0.00118
Cs6 0.00066 -0.00049 0.00056
Cs7 -0.00011 -0.00004 0.00009
Tl1 0.00000 0.00023 0.00142
Tl2 -0.00020 -0.00074 -0.00110
Tl3 -0.00006 -0.00027 -0.00015
Tl4 0.00009 -0.00013 -0.00012
Tl5 0.00021 0.00000 -0.00029
Tl6 0.00010 -0.00031 0.00002
Tl7 0.00027 0.00017 -0.00012

Cs2 moved by -0.01500 0.00003 0.00000; energy -155623.976872
N1 0.00483 -0.00192 0.01342
N2 -0.00091 -0.00210 -0.00040
N3 0.00203 -0.00218 -0.00047
N4 -0.00914 0.00765 -0.00428
N5 0.00225 0.00268 0.00162
N6 0.00296 0.00545 -0.00312
N7 -0.01243 -0.00531 -0.00811
N8 -0.00912 -0.00887 -0.00094
N9 -0.00642 -0.00025 0.00345
K1 -0.00039 -0.00003 0.00079
K2 -0.00012 0.00002 0.00000
K3 0.00006 0.00009 0.00007
K4 0.00016 0.00003 0.00020
K5 -0.00004 -0.00123 0.00109
K6 -0.00117 0.00133 -0.00055
Rb1 -0.00001 0.00001 -0.00010
Rb2 0.00003 -0.00006 -0.00005
Rb3 0.00001 -0.00015 -0.00001
Rb4 -0.00003 -0.00017 -0.00006
Rb5 -0.00004 0.00000 0.00010
Rb6 0.00013 0.00010 0.00003
Rb7 0.00014 -0.00004 0.00043
Cs1 0.00072 -0.00015 -0.00051
Cs2 0.03134 0.00206 -0.00179
Cs3 -0.00224 0.00025 -0.00048
Cs4 -0.00026 0.00047 -0.00084
Cs5 -0.00232 0.00082 0.00135
Cs6 -0.00019 0.00048 -0.00055
Cs7 -0.00013 0.00000 0.00002
Tl1 -0.00016 0.00004 -0.00101
Tl2 0.00018 0.00048 0.00099
Tl3 0.00002 0.00024 0.00006
Tl4 0.00002 0.00031 0.00002
Tl5 0.00001 0.00026 -0.00042
Tl6 0.00007 -0.00020 0.00019
Tl7 0.00016 -0.00013 -0.00019

Cs2 moved by 0.00595 0.01377 0.00001; energy -155623.976698
N1 -0.00588 0.00292 -0.01709
N2 0.00161 0.00515 0.00349
N3 0.00024 0.00326 -0.00034
N4 -0.00013 -0.00128 -0.00035
N5 -0.00396 -0.00040 0.00122
N6 0.00688 0.01121 -0.00684
N7 0.01295 0.00595 0.00939
N8 0.01262 0.00425 -0.00308
N9 -0.01126 -0.00612 0.00782
K1 0.00004 -0.00028 -0.00068
K2 -0.00009 0.00006 0.00006
K3 0.00005 0.00002 0.00008
K4 0.00015 -0.00001 0.00022
K5 0.00032 0.00293 -0.00198
K6 0.00025 0.00054 -0.00017
Rb1 -0.00002 -0.00002 -0.00021
Rb2 -0.00002 -0.00004 -0.00001
Rb3 0.00001 -0.00016 -0.00003
Rb4 0.00001 -0.00016 -0.00006
Rb5 -0.00005 -0.00001 0.00010
Rb6 0.00013 0.00011 0.00005
Rb7 0.00019 0.00002 0.00045
Cs1 -0.00087 0.00078 0.00021
Cs2 -0.01450 -0.03447 0.00626
Cs3 0.00008 -0.00072 0.00015
Cs4 0.00056 0.00030 -0.00004
Cs5 0.00096 -0.00045 -0.00023
Cs6 0.00041 0.00386 -0.00172
Cs7 -0.00017 0.00003 0.00003
Tl1 -0.00015 -0.00024 0.00009
Tl2 -0.00040 0.00274 0.00387
Tl3 0.00009 0.00015 -0.00003
Tl4 -0.00003 0.00025 -0.00026
Tl5 -0.00007 -0.00006 -0.00029
Tl6 0.00000 -0.00020 0.00031
Tl7 0.00006 0.00009 -0.00040

Cs2 moved by -0.00595 -0.01377 -0.00001; energy -155623.976850
N1 0.00573 -0.00337 0.01810
N2 -0.00044 -0.00468 -0.00263
N3 -0.00140 -0.00099 0.00021
N4 0.00048 -0.00062 0.00054
N5 0.00316 0.00025 -0.00002
N6 -0.00573 -0.01025 0.00719
N7 -0.01347 -0.00614 -0.01021
N8 -0.01194 -0.00451 0.00198
N9 0.00919 0.00522 -0.00846
K1 -0.00030 0.00015 0.00046
K2 -0.00010 0.00010 0.00008
K3 0.00003 0.00006 0.00009
K4 0.00011 0.00000 0.00025
K5 -0.00094 -0.00312 0.00210
K6 -0.00010 -0.00019 -0.00006
Rb1 -0.00004 0.00003 -0.00004
Rb2 0.00003 -0.00006 -0.00006
Rb3 0.00002 -0.00017 0.00001
Rb4 -0.00004 -0.00015 -0.00005
Rb5 -0.00003 -0.00002 0.00008
Rb6 0.00013 0.00012 0.00003
Rb7 0.00018 -0.00003 0.00029
Cs1 0.00070 -0.00046 -0.00068
Cs2 0.01440 0.03455 -0.00656
Cs3 0.00011 0.00088 -0.00014
Cs4 -0.00025 0.00033 -0.00064
Cs5 -0.00076 0.00008 0.00036
Cs6 0.00013 -0.00402 0.00177
Cs7 -0.00007 -0.00007 0.00008
Tl1 -0.00001 0.00052 0.00034
Tl2 0.00041 -0.00307 -0.00408
Tl3 -0.00012 -0.00019 -0.00006
Tl4 0.00014 -0.00008 0.00017
Tl5 0.00029 0.00031 -0.00041
Tl6 0.00016 -0.00032 -0.00010
Tl7 0.00038 -0.00005 0.00009

Cs2 moved by 0.00009 0.00040 0.01499; energy -155623.976873
N1 0.00175 -0.00396 0.01142
N2 0.00090 0.00241 0.00247
N3 -0.00291 0.00210 0.00388
N4 0.00657 -0.00611 0.00178
N5 -0.00157 0.00194 0.00460
N6 -0.00077 -0.00098 0.00108
N7 -0.00615 -0.00227 -0.00485
N8 0.00258 -0.00270 -0.00603
N9 -0.00043 0.00300 -0.00047
K1 -0.00078 0.00003 0.00067
K2 -0.00018 0.00003 0.00030
K3 -0.00004 -0.00002 0.00028
K4 0.00007 -0.00013 0.00049
K5 -0.00123 -0.00221 0.00059
K6 0.00119 -0.00096 0.00029
Rb1 -0.00004 0.00000 -0.00020
Rb2 0.00002 -0.00006 -0.00008
Rb3 0.00001 -0.00017 -0.00007
Rb4 0.00002 -0.00011 -0.00001
Rb5 -0.00002 -0.00001 0.00008
Rb6 0.00013 0.00011 -0.00001
Rb7 0.00002 -0.00004 0.00043
Cs1 0.00026 0.00151 0.00016
Cs2 0.00137 0.00567 -0.02847
Cs3 0.00028 0.00070 0.00007
Cs4 0.00020 -0.00056 0.00073
Cs5 -0.00191 -0.00053 0.00021
Cs6 0.00026 -0.00007 -0.00047
Cs7 -0.00023 0.00013 0.00024
Tl1 0.00105 -0.00009 0.00796
Tl2 -0.00080 0.00443 0.00503
Tl3 0.00007 -0.00011 -0.00008
Tl4 0.00039 -0.00013 -0.00033
Tl5 -0.00013 -0.00016 -0.00026
Tl6 -0.00053 -0.00053 -0.00037
Tl7 0.00058 -0.00014 -0.00107

Cs2 moved by -0.00009 -0.00040 -0.01499; energy -155623.976807
N1 -0.00198 0.00344 -0.01057
N2 0.00002 -0.00220 -0.00173
N3 0.00189 0.00013 -0.00380
N4 -0.00605 0.00406 -0.00159
N5 0.00085 -0.00210 -0.00343
N6 0.00188 0.00183 -0.00069
N7 0.00594 0.00229 0.00391
N8 -0.00245 0.00218 0.00499
N9 -0.00140 -0.00393 -0.00027
K1 0.00054 -0.00016 -0.00090
K2 -0.00001 0.00013 -0.00017
K3 0.00012 0.00009 -0.00011
K4 0.00019 0.00012 -0.00002
K5 0.00059 0.00200 -0.00041
K6 -0.00106 0.00134 -0.00052
Rb1 -0.00001 0.00001 -0.00006
Rb2 0.00000 -0.00005 0.00001
Rb3 0.00002 -0.00016 0.00005
Rb4 -0.00005 -0.00020 -0.00010
Rb5 -0.00007 -0.00001 0.00011
Rb6 0.00012 0.00012 0.00008
Rb7 0.00035 0.00003 0.00031
Cs1 -0.00043 -0.00121 -0.00064
Cs2 -0.00136 -0.00494 0.02882
Cs3 -0.00009 -0.00057 -0.00006
Cs4 0.00012 0.00118 -0.00140
Cs5 0.00206 0.00016 -0.00007
Cs6 0.00023 0.00005 0.00047
Cs7 -0.00001 -0.00017 -0.00013
Tl1 -0.00126 0.00040 -0.00790
Tl2 0.00081 -0.00487 -0.00531
Tl3 -0.00011 0.00008 -0.00002
Tl4 -0.00029 0.00031 0.00023
Tl5 0.00035 0.00043 -0.00046
Tl6 0.00071 0.00002 0.00058
Tl7 -0.00016 0.00018 0.00077

Cs3 moved by 0.01500 -0.00003 0.00000; energy -155623.976932
N1 0.00872 0.00246 0.01278
N2 -0.00044 0.00022 0.00101
N3 0.00829 -0.00763 0.00259
N4 -0.00600 0.00822 -0.00638
N5 0.00048 -0.00128 0.00178
N6 0.00317 -0.00253 0.00169
N7 0.00204 -0.00297 -0.00277
N8 0.00148 -0.00146 -0.00239
N9 0.00011 0.00454 -0.00296
K1 -0.00059 -0.00117 0.00120
K2 -0.00012 -0.00006 0.00019
K3 0.00004 0.00003 0.00015
K4 0.00012 -0.00005 0.00036
K5 0.00016 -0.00315 -0.00073
K6 0.00018 0.00173 -0.00026
Rb1 -0.00003 -0.00003 -0.00005
Rb2 0.00003 -0.00005 0.00000
Rb3 0.00002 -0.00016 -0.00002
Rb4 -0.00002 -0.00013 -0.00003
Rb5 -0.00003 -0.00002 0.00009
Rb6 0.00013 0.00011 0.00002
Rb7 0.00003 0.00033 0.00089
Cs1 0.00073 -0.00015 0.00027
Cs2 0.00236 -0.00091 0.00029
Cs3 -0.02511 0.00244 -0.00367
Cs4 -0.00082 0.00021 -0.00073
Cs5 0.00040 -0.00037 0.00061
Cs6 0.00029 0.00137 -0.00096
Cs7 -0.00009 0.00008 0.00024
Tl1 -0.00053 0.00009 0.00026
Tl2 0.00242 0.00010 0.00178
Tl3 0.00040 0.00012 -0.00074
Tl4 0.00009 0.00004 -0.00018
Tl5 0.00005 0.00034 -0.00037
Tl6 0.00013 -0.00048 0.00023
Tl7 0.00192 0.00013 -0.00418

Cs3 moved by -0.01500 0.00003 0.00000; energy -155623.976799
N1 -0.00866 -0.00271 -0.01191
N2 0.00130 0.00002 -0.00019
N3 -0.00950 0.01004 -0.00267
N4 0.00643 -0.01026 0.00662
N5 -0.00121 0.00115 -0.00059
N6 -0.00205 0.00342 -0.00129
N7 -0.00189 0.00294 0.00216
N8 -0.00124 0.00093 0.00126
N9 -0.00196 -0.00554 0.00223
K1 0.00035 0.00103 -0.00141
K2 -0.00008 0.00022 -0.00006
K3 0.00005 0.00004 0.00002
K4 0.00014 0.00003 0.00011
K5 -0.00081 0.00291 0.00088
K6 -0.00004 -0.00137 0.00001
Rb1 -0.00002 0.00004 -0.00020
Rb2 -0.00001 -0.00005 -0.00008
Rb3 0.00001 -0.00018 0.00001
Rb4 -0.00001 -0.00018 -0.00007
Rb5 -0.00006 -0.00001 0.00009
Rb6 0.00013 0.00012 0.00006
Rb7 0.00034 -0.00034 -0.00014
Cs1 -0.00091 0.00046 -0.00075
Cs2 -0.00232 0.00114 -0.00010
Cs3 0.02496 -0.00224 0.00319
Cs4 0.00114 0.00042 0.00006
Cs5 -0.00025 -0.00002 -0.00048
Cs6 0.00019 -0.00144 0.00101
Cs7 -0.00015 -0.00012 -0.00012
Tl1 0.00036 0.00018 0.00014
Tl2 -0.00257 -0.00041 -0.00198
Tl3 -0.00042 -0.00015 0.00065
Tl4 0.00002 0.00014 0.00008
Tl5 0.00017 -0.00008 -0.00032
Tl6 0.00004 -0.00003 -0.00002
Tl7 -0.00146 -0.00010 0.00378

Cs3 moved by 0.00595 0.01377 0.00001; energy -155623.976829
N1 0.00404 -0.00026 0.00604
N2 0.00220 -0.00259 -0.00293
N3 0.00005 0.00062 -0.00009
N4 0.00038 0.00084 -0.00166
N5 0.00027 0.00398 -0.00103
N6 -0.00261 -0.00118 0.00110
N7 0.00024 0.00270 -0.00239
N8 -0.00355 0.00500 0.00445
N9 0.00444 0.01116 -0.00558
K1 -0.00125 0.00027 -0.00225
K2 -0.00013 -0.00004 0.00007
K3 0.00006 0.00005 0.00001
K4 0.00015 0.00001 0.00017
K5 -0.00281 0.00274 0.00048
K6 0.00117 0.00310 -0.00121
Rb1 -0.00002 -0.00001 -0.00015
Rb2 0.00004 -0.00003 -0.00004
Rb3 0.00001 -0.00017 -0.00001
Rb4 -0.00002 -0.00016 -0.00007
Rb5 -0.00004 -0.00002 0.00011
Rb6 0.00012 0.00011 0.00005
Rb7 0.00031 0.00026 0.00105
Cs1 -0.00009 0.00107 -0.00026
Cs2 0.00077 -0.00102 0.00076
Cs3 -0.00763 -0.02871 0.00078
Cs4 -0.00008 0.00012 -0.00032
Cs5 0.00084 0.00067 0.00343
Cs6 0.00102 0.00136 -0.00041
Cs7 -0.00010 0.00000 0.00005
Tl1 -0.00009 0.00042 0.00056
Tl2 0.00129 -0.00004 0.00126
Tl3 0.00018 0.00010 -0.00008
Tl4 -0.00013 0.00013 -0.00006
Tl5 -0.00005 0.00022 -0.00037
Tl6 0.00036 -0.00052 0.00020
Tl7 0.00068 -0.00020 -0.00168

Cs3 moved by -0.00595 -0.01377 -0.00001; energy -155623.976833
N1 -0.00412 -0.00006 -0.00543
N2 -0.00132 0.00279 0.00372
N3 -0.00116 0.00170 -0.00004
N4 0.00000 -0.00279 0.00181
N5 -0.00113 -0.00380 0.00222
N6 0.00378 0.00152 -0.00069
N7 -0.00039 -0.00270 0.00156
N8 0.00375 -0.00544 -0.00555
N9 -0.00647 -0.01244 0.00508
K1 0.00098 -0.00042 0.00204
K2 -0.00006 0.00020 0.00006
K3 0.00003 0.00002 0.00016
K4 0.00011 -0.00002 0.00030
K5 0.00220 -0.00297 -0.00033
K6 -0.00102 -0.00273 0.00097
Rb1 -0.00003 0.00002 -0.00011
Rb2 -0.00002 -0.00008 -0.00003
Rb3 0.00002 -0.00017 0.00000
Rb4 -0.00001 -0.00015 -0.00004
Rb5 -0.00005 0.00000 0.00007
Rb6 0.00014 0.00011 0.00002
Rb7 0.00006 -0.00026 -0.00031
Cs1 -0.00009 -0.00078 -0.00023
Cs2 -0.00071 0.00124 -0.00061
Cs3 0.00803 0.02934 -0.00106
Cs4 0.00040 0.00052 -0.00034
Cs5 -0.00067 -0.00101 -0.00324
Cs6 -0.00054 -0.00141 0.00045
Cs7 -0.00014 -0.00005 0.00006
Tl1 -0.00008 -0.00015 -0.00017
Tl2 -0.00132 -0.00024 -0.00139
Tl3 -0.00020 -0.00013 -0.00001
Tl4 0.00024 0.00006 -0.00004
Tl5 0.00027 0.00004 -0.00033
Tl6 -0.00019 0.00001 0.00001
Tl7 -0.00027 0.00023 0.00139

Cs3 moved by 0.00009 0.00040 0.01499; energy -155623.976753
N1 0.00854 0.00184 0.00851
N2 -0.00008 0.00018 0.00159
N3 -0.01067 0.01047 -0.00292
N4 0.00672 -0.01064 0.01425
N5 -0.00074 0.00186 0.00125
N6 0.00091 -0.00083 0.00584
N7 0.00070 -0.00290 0.00429
N8 0.00092 -0.00052 -0.00188
N9 -0.00209 -0.00268 -0.00167
K1 0.00121 -0.00273 0.00312
K2 -0.00015 0.00018 0.00024
K3 0.00019 -0.00001 0.00036
K4 0.00004 -0.00009 0.00043
K5 -0.00167 0.00238 -0.00019
K6 0.00004 0.00013 -0.00024
Rb1 -0.00001 0.00006 -0.00012
Rb2 -0.00002 -0.00006 -0.00011
Rb3 0.00001 -0.00016 -0.00002
Rb4 0.00001 -0.00012 0.00001
Rb5 -0.00002 0.00000 0.00009
Rb6 0.00013 0.00010 0.00003
Rb7 0.00050 0.00075 0.00184
Cs1 0.00043 -0.00004 0.00049
Cs2 0.00053 0.00003 0.00016
Cs3 -0.00360 0.00173 -0.04078
Cs4 0.00033 -0.00001 -0.00086
Cs5 0.00119 0.00112 0.00173
Cs6 -0.00070 -0.00024 -0.00015
Cs7 -0.00019 0.00006 0.00018
Tl1 -0.00016 0.00005 -0.00017
Tl2 0.00073 0.00025 0.00041
Tl3 0.00007 -0.00003 -0.00005
Tl4 0.00015 0.00013 0.00018
Tl5 0.00026 -0.00009 -0.00024
Tl6 -0.00003 -0.00034 -0.00041
Tl7 -0.00346 0.00016 0.00478

Cs3 moved by -0.00009 -0.00040 -0.01499; energy -155623.976746
N1 -0.00841 -0.00215 -0.00779
N2 0.00093 0.00006 -0.00076
N3 0.00934 -0.00801 0.00293
N4 -0.00644 0.00856 -0.01351
N5 -0.00001 -0.00203 -0.00007
N6 0.00019 0.00164 -0.00546
N7 -0.00059 0.00294 -0.00480
N8 -0.00066 -0.00003 0.00072
N9 0.00023 0.00170 0.00094
K1 -0.00149 0.00266 -0.00337
K2 -0.00004 -0.00002 -0.00011
K3 -0.00011 0.00008 -0.00019
K4 0.00022 0.00008 0.00004
K5 0.00104 -0.00261 0.00037
K6 0.00009 0.00023 0.00001
Rb1 -0.00004 -0.00005 -0.00013
Rb2 0.00003 -0.00004 0.00004
Rb3 0.00002 -0.00017 0.00000
Rb4 -0.00004 -0.00019 -0.00011
Rb5 -0.00006 -0.00002 0.00009
Rb6 0.00013 0.00012 0.00004
Rb7 -0.00014 -0.00078 -0.00113
Cs1 -0.00058 0.00033 -0.00096
Cs2 -0.00045 0.00018 -0.00001
Cs3 0.00343 -0.00157 0.03997
Cs4 -0.00001 0.00063 0.00018
Cs5 -0.00101 -0.00146 -0.00157
Cs6 0.00120 0.00020 0.00016
Cs7 -0.00005 -0.00010 -0.00007
Tl1 -0.00001 0.00022 0.00056
Tl2 -0.00079 -0.00054 -0.00055
Tl3 -0.00007 0.00000 -0.00007
Tl4 -0.00004 0.00005 -0.00028
Tl5 -0.00004 0.00036 -0.00046
Tl6 0.00019 -0.00017 0.00062
Tl7 0.00406 -0.00012 -0.00531

Cs4 moved by 0.01500 -0.00003 0.00000; energy -155623.976913
N1 -0.00087 -0.00064 -0.00458
N2 0.00024 0.00022 0.00077
N3 -0.00676 0.01099 -0.01009
N4 0.01192 -0.01226 0.00334
N5 -0.00045 0.00013 0.00076
N6 0.00058 0.00069 0.00042
N7 0.00746 0.00218 0.01103
N8 0.00042 -0.00057 -0.00103
N9 -0.00124 -0.00069 -0.00034
K1 -0.00013 -0.00008 -0.00010
K2 -0.00011 0.00008 0.00006
K3 0.00004 0.00004 0.00008
K4 0.00013 -0.00001 0.00023
K5 -0.00033 -0.00019 -0.00002
K6 0.00007 0.00018 -0.00017
Rb1 0.00015 0.00042 0.00002
Rb2 0.00182 0.00005 -0.00035
Rb3 -0.00005 -0.00033 -0.00023
Rb4 -0.00002 -0.00016 -0.00004
Rb5 -0.00012 -0.00002 0.00005
Rb6 0.00016 0.00013 0.00004
Rb7 0.00018 0.00000 0.00037
Cs1 -0.00038 0.00048 -0.00022
Cs2 0.00045 0.00037 0.00011
Cs3 -0.00088 0.00023 0.00019
Cs4 -0.01448 -0.00124 -0.00011
Cs5 0.00104 0.00027 0.00028
Cs6 0.00085 -0.00017 -0.00019
Cs7 -0.00013 -0.00002 0.00005
Tl1 -0.00008 0.00015 0.00020
Tl2 0.00003 -0.00016 -0.00007
Tl3 -0.00002 -0.00002 -0.00002
Tl4 0.00005 0.00008 -0.00005
Tl5 0.00013 0.00012 -0.00033
Tl6 0.00007 -0.00025 0.00010
Tl7 0.00023 0.00002 -0.00016

Cs4 moved by -0.01500 0.00003 0.00000; energy -155623.976974
N1 0.00067 0.00024 0.00507
N2 0.00063 0.00001 0.00003
N3 0.00558 -0.00856 0.00975
N4 -0.01136 0.01015 -0.00316
N5 -0.00030 -0.00029 0.00043
N6 0.00056 0.00024 -0.00007
N7 -0.00775 -0.00214 -0.01209
N8 -0.00019 0.00005 -0.00006
N9 -0.00064 -0.00034 -0.00034
K1 -0.00013 -0.00005 -0.00012
K2 -0.00009 0.00009 0.00007
K3 0.00004 0.00003 0.00009
K4 0.00013 0.00000 0.00024
K5 -0.00031 -0.00003 0.00019
K6 0.00007 0.00019 -0.00007
Rb1 -0.00020 -0.00039 -0.00027
Rb2 -0.00181 -0.00017 0.00030
Rb3 0.00008 -0.00001 0.00021
Rb4 -0.00002 -0.00015 -0.00007
Rb5 0.00003 0.00000 0.00014
Rb6 0.00009 0.00009 0.00003
Rb7 0.00019 -0.00001 0.00037
Cs1 0.00020 -0.00018 -0.00027
Cs2 -0.00039 -0.00015 0.00005
Cs3 0.00108 -0.00009 -0.00016
Cs4 0.01487 0.00202 -0.00002
Cs5 -0.00087 -0.00064 -0.00017
Cs6 -0.00035 0.00013 0.00021
Cs7 -0.00011 -0.00002 0.00006
Tl1 -0.00008 0.00012 0.00019
Tl2 -0.00005 -0.00013 -0.00006
Tl3 -0.00001 -0.00002 -0.00007
Tl4 0.00006 0.00010 -0.00005
Tl5 0.00009 0.00015 -0.00037
Tl6 0.00009 -0.00026 0.00012
Tl7 0.00021 0.00002 -0.00014

Cs4 moved by 0.00595 0.01377 0.00001; energy -155623.976970
N1 -0.00039 0.00183 -0.00239
N2 0.00005 0.00021 0.00107
N3 -0.00186 0.00447 -0.00182
N4 0.00302 -0.00425 0.00034
N5 -0.00056 -0.00002 0.00095
N6 0.00118 0.00147 0.00024
N7 0.00494 0.00049 0.00731
N8 0.00038 -0.00050 -0.00120
N9 -0.00155 -0.00198 0.00007
K1 -0.00013 -0.00008 -0.00014
K2 -0.00010 0.00007 0.00007
K3 0.00002 0.00003 0.00008
K4 0.00015 -0.00002 0.00023
K5 -0.00040 -0.00013 0.00000
K6 0.00014 0.00025 -0.00006
Rb1 0.00042 0.00216 -0.00049
Rb2 0.00080 -0.00013 -0.00063
Rb3 -0.00014 0.00003 0.00071
Rb4 -0.00002 -0.00018 -0.00003
Rb5 -0.00010 -0.00003 0.00006
Rb6 0.00015 0.00020 -0.00016
Rb7 0.00018 -0.00001 0.00037
Cs1 -0.00023 0.00161 -0.00056
Cs2 0.00006 0.00025 -0.00071
Cs3 -0.00038 -0.00003 -0.00021
Cs4 -0.00710 -0.00611 -0.00373
Cs5 0.00019 -0.00009 -0.00040
Cs6 0.00109 0.00045 0.00118
Cs7 -0.00013 0.00000 0.00004
Tl1 -0.00010 0.00014 0.00024
Tl2 -0.00002 -0.00011 -0.00007
Tl3 0.00002 0.00001 -0.00001
Tl4 0.00006 0.00008 -0.00004
Tl5 0.00012 0.00018 -0.00036
Tl6 0.00008 -0.00026 0.00014
Tl7 0.00016 0.00001 -0.00010

Cs4 moved by -0.00595 -0.01377 -0.00001; energy -155623.977005
N1 0.00027 -0.00218 0.00298
N2 0.00081 0.00002 -0.00027
N3 0.00070 -0.00213 0.00172
N4 -0.00264 0.00227 -0.00011
N5 -0.00019 -0.00013 0.00024
N6 -0.00003 -0.00052 0.00010
N7 -0.00520 -0.00041 -0.00830
N8 -0.00014 -0.00003 0.00010
N9 -0.00034 0.00094 -0.00074
K1 -0.00012 -0.00005 -0.00008
K2 -0.00010 0.00009 0.00007
K3 0.00006 0.00004 0.00009
K4 0.00010 0.00001 0.00024
K5 -0.00025 -0.00009 0.00016
K6 0.00000 0.00011 -0.00018
Rb1 -0.00046 -0.00217 0.00025
Rb2 -0.00079 0.00003 0.00056
Rb3 0.00016 -0.00037 -0.00073
Rb4 -0.00002 -0.00013 -0.00008
Rb5 0.00001 0.00001 0.00013
Rb6 0.00011 0.00003 0.00024
Rb7 0.00018 0.00000 0.00037
Cs1 0.00005 -0.00130 0.00006
Cs2 0.00000 -0.00004 0.00087
Cs3 0.00058 0.00016 0.00023
Cs4 0.00756 0.00676 0.00316
Cs5 -0.00001 -0.00029 0.00053
Cs6 -0.00059 -0.00049 -0.00118
Cs7 -0.00011 -0.00004 0.00007
Tl1 -0.00007 0.00013 0.00015
Tl2 0.00000 -0.00018 -0.00006
Tl3 -0.00005 -0.00004 -0.00008
Tl4 0.00005 0.00010 -0.00006
Tl5 0.00011 0.00009 -0.00034
Tl6 0.00008 -0.00025 0.00007
Tl7 0.00027 0.00003 -0.00020

Cs4 moved by 0.00009 0.00040 0.01499; energy -155623.976814
N1 -0.00167 -0.00027 0.00103
N2 0.00060 0.00032 0.00016
N3 0.00343 -0.00567 0.01012
N4 -0.00973 0.00790 -0.00110
N5 -0.00025 0.00014 0.00036
N6 0.00066 0.00076 -0.00011
N7 0.00776 0.00246 0.00875
N8 0.00004 -0.00073 -0.00021
N9 -0.00121 -0.00074 0.00007
K1 -0.00012 -0.00007 -0.00015
K2 -0.00009 0.00009 0.00006
K3 0.00007 0.00005 0.00009
K4 0.00011 0.00001 0.00026
K5 -0.00033 -0.00019 -0.00007
K6 0.00007 0.00017 -0.00018
Rb1 0.00018 -0.00098 0.00022
Rb2 -0.00029 -0.00047 0.00093
Rb3 -0.00023 0.00076 0.00102
Rb4 -0.00001 -0.00014 0.00000
Rb5 -0.00009 -0.00009 -0.00010
Rb6 0.00014 0.00000 0.00047
Rb7 0.00019 -0.00001 0.00034
Cs1 0.00000 -0.00078 -0.00005
Cs2 0.00052 0.00023 0.00110
Cs3 -0.00030 0.00024 -0.00053
Cs4 -0.00002 -0.00344 -0.02324
Cs5 0.00023 0.00065 0.00035
Cs6 0.00020 -0.00003 0.00061
Cs7 -0.00011 -0.00006 0.00005
Tl1 -0.00010 0.00012 0.00007
Tl2 -0.00001 -0.00024 0.00003
Tl3 0.00003 -0.00001 -0.00001
Tl4 0.00005 0.00006 -0.00008
Tl5 0.00009 0.00021 -0.00037
Tl6 0.00012 -0.00026 0.00012
Tl7 0.00008 -0.00003 -0.00003

Cs4 moved by -0.00009 -0.00040 -0.01499; energy -155623.976944
N1 0.00140 -0.00021 -0.00069
N2 0.00027 -0.00011 0.00063
N3 -0.00433 0.00801 -0.01063
N4 0.01025 -0.00997 0.00123
N5 -0.00050 -0.00031 0.00083
N6 0.00049 0.00018 0.00046
N7 -0.00813 -0.00242 -0.00978
N8 0.00019 0.00023 -0.00088
N9 -0.00068 -0.00030 -0.00076
K1 -0.00014 -0.00006 -0.00006
K2 -0.00010 0.00007 0.00008
K3 0.00001 0.00002 0.00008
K4 0.00014 -0.00002 0.00021
K5 -0.00032 -0.00003 0.00024
K6 0.00007 0.00019 -0.00006
Rb1 -0.00023 0.00099 -0.00048
Rb2 0.00030 0.00036 -0.00100
Rb3 0.00025 -0.00108 -0.00102
Rb4 -0.00002 -0.00017 -0.00010
Rb5 0.00001 0.00007 0.00028
Rb6 0.00012 0.00022 -0.00038
Rb7 0.00018 0.00000 0.00040
Cs1 -0.00017 0.00108 -0.00043
Cs2 -0.00048 0.00000 -0.00097
Cs3 0.00051 -0.00012 0.00053
Cs4 0.00036 0.00435 0.02343
Cs5 -0.00007 -0.00104 -0.00020
Cs6 0.00031 -0.00002 -0.00060
Cs7 -0.00013 0.00001 0.00006
Tl1 -0.00007 0.00015 0.00032
Tl2 -0.00001 -0.00005 -0.00016
Tl3 -0.00006 -0.00002 -0.00008
Tl4 0.00006 0.00012 -0.00001
Tl5 0.00013 0.00005 -0.00033
Tl6 0.00005 -0.00025 0.00009
Tl7 0.00035 0.00007 -0.00027

Cs5 moved by 0.01500 -0.00003 0.00000; energy -155623.976863
N1 0.01238 -0.00039 0.01294
N2 0.00221 -0.00172 -0.00183
N3 0.01958 -0.00786 0.00608
N4 -0.01055 0.01561 -0.00471
N5 -0.00017 -0.00047 -0.00091
N6 0.00355 0.00712 -0.00513
N7 -0.00710 -0.00655 -0.01475
N8 0.00203 -0.00050 0.00661
N9 -0.00050 -0.00454 0.00397
K1 -0.00011 0.00003 0.00028
K2 -0.00011 0.00008 0.00008
K3 0.00006 0.00003 0.00012
K4 0.00012 -0.00001 0.00028
K5 -0.00021 -0.00019 0.00076
K6 -0.00008 0.00019 0.00019
Rb1 -0.00018 -0.00011 -0.00039
Rb2 -0.00004 -0.00007 0.00000
Rb3 -0.00004 -0.00018 -0.00004
Rb4 -0.00001 -0.00016 -0.00004
Rb5 -0.00004 -0.00001 0.00010
Rb6 0.00011 0.00013 0.00001
Rb7 0.00016 -0.00002 0.00044
Cs1 0.00146 -0.00022 -0.00061
Cs2 0.00242 0.00001 -0.00195
Cs3 0.00043 0.00075 0.00110
Cs4 0.00111 0.00000 -0.00018
Cs5 -0.02465 0.00078 -0.00122
Cs6 -0.00194 -0.00184 -0.00051
Cs7 -0.00012 -0.00001 0.00008
Tl1 -0.00015 0.00002 0.00017
Tl2 -0.00019 -0.00002 -0.00011
Tl3 -0.00002 0.00003 -0.00009
Tl4 0.00009 0.00013 -0.00009
Tl5 0.00011 0.00009 -0.00038
Tl6 0.00003 -0.00017 0.00001
Tl7 0.00035 0.00004 -0.00031

Cs5 moved by -0.01500 0.00003 0.00000; energy -155623.976872
N1 -0.01230 -0.00010 -0.01221
N2 -0.00144 0.00200 0.00258
N3 -0.02118 0.01006 -0.00632
N4 0.01100 -0.01782 0.00496
N5 -0.00059 0.00033 0.00212
N6 -0.00241 -0.00615 0.00545
N7 0.00688 0.00650 0.01373
N8 -0.00188 0.00004 -0.00789
N9 -0.00124 0.00364 -0.00478
K1 -0.00015 -0.00016 -0.00049
K2 -0.00009 0.00008 0.00005
K3 0.00003 0.00004 0.00005
K4 0.00014 0.00000 0.00019
K5 -0.00044 -0.00002 -0.00060
K6 0.00022 0.00017 -0.00042
Rb1 0.00013 0.00012 0.00012
Rb2 0.00006 -0.00003 -0.00007
Rb3 0.00007 -0.00015 0.00003
Rb4 -0.00002 -0.00015 -0.00006
Rb5 -0.00005 -0.00001 0.00009
Rb6 0.00015 0.00010 0.00006
Rb7 0.00020 0.00001 0.00030
Cs1 -0.00164 0.00054 0.00012
Cs2 -0.00234 0.00019 0.00205
Cs3 -0.00022 -0.00061 -0.00106
Cs4 -0.00080 0.00061 -0.00048
Cs5 0.02510 -0.00076 0.00180
Cs6 0.00245 0.00177 0.00054
Cs7 -0.00012 -0.00003 0.00004
Tl1 -0.00002 0.00025 0.00022
Tl2 0.00016 -0.00026 -0.00002
Tl3 -0.00001 -0.00006 0.00000
Tl4 0.00002 0.00005 0.00000
Tl5 0.00011 0.00018 -0.00032
Tl6 0.00014 -0.00034 0.00021
Tl7 0.00008 -0.00001 0.00001

Cs5 moved by 0.00595 0.01377 0.00001; energy -155623.976870
N1 -0.00689 -0.00178 -0.00584
N2 -0.00017 0.00190 0.00214
N3 0.01936 -0.00929 0.00533
N4 -0.01002 0.02024 -0.00382
N5 -0.00016 0.00019 0.00115
N6 0.00770 0.01022 -0.00774
N7 0.00322 0.00869 0.00735
N8 0.00052 -0.00196 -0.00253
N9 -0.00658 -0.00623 0.00650
K1 -0.00008 -0.00016 -0.00012
K2 -0.00010 0.00007 0.00007
K3 0.00005 0.00003 0.00011
K4 0.00014 0.00000 0.00026
K5 -0.00076 0.00005 0.00021
K6 0.00058 0.00052 -0.00009
Rb1 -0.00026 0.00040 0.00075
Rb2 -0.00002 -0.00002 -0.00029
Rb3 -0.00003 -0.00019 -0.00012
Rb4 -0.00002 -0.00016 -0.00004
Rb5 -0.00004 -0.00001 0.00009
Rb6 0.00012 0.00013 0.00005
Rb7 0.00016 0.00000 0.00044
Cs1 0.00081 0.00061 -0.00021
Cs2 0.00005 0.00021 -0.00102
Cs3 0.00007 0.00124 0.00158
Cs4 0.00096 0.00011 0.00050
Cs5 -0.00898 -0.02618 -0.00268
Cs6 0.00024 0.00148 -0.00190
Cs7 -0.00010 -0.00001 0.00006
Tl1 -0.00011 0.00003 0.00017
Tl2 -0.00010 -0.00022 0.00033
Tl3 0.00011 0.00002 -0.00013
Tl4 0.00008 0.00015 -0.00010
Tl5 0.00008 0.00015 -0.00044
Tl6 0.00006 -0.00024 0.00013
Tl7 0.00013 0.00001 -0.00020

Cs5 moved by -0.00595 -0.01377 -0.00001; energy -155623.976819
N1 0.00677 0.00141 0.00646
N2 0.00104 -0.00168 -0.00137
N3 -0.02095 0.01160 -0.00559
N4 0.01024 -0.02293 0.00412
N5 -0.00061 -0.00032 0.00004
N6 -0.00649 -0.00917 0.00799
N7 -0.00325 -0.00883 -0.00835
N8 -0.00026 0.00140 0.00146
N9 0.00485 0.00533 -0.00727
K1 -0.00017 0.00003 -0.00009
K2 -0.00010 0.00009 0.00006
K3 0.00003 0.00004 0.00006
K4 0.00012 -0.00001 0.00021
K5 0.00011 -0.00027 -0.00004
K6 -0.00044 -0.00015 -0.00014
Rb1 0.00020 -0.00040 -0.00100
Rb2 0.00004 -0.00009 0.00021
Rb3 0.00006 -0.00014 0.00010
Rb4 -0.00001 -0.00015 -0.00006
Rb5 -0.00005 -0.00001 0.00009
Rb6 0.00013 0.00010 0.00002
Rb7 0.00020 -0.00002 0.00030
Cs1 -0.00098 -0.00030 -0.00029
Cs2 0.00000 0.00001 0.00119
Cs3 0.00013 -0.00112 -0.00161
Cs4 -0.00064 0.00052 -0.00118
Cs5 0.00945 0.02655 0.00321
Cs6 0.00026 -0.00147 0.00189
Cs7 -0.00013 -0.00003 0.00005
Tl1 -0.00006 0.00023 0.00022
Tl2 0.00008 -0.00007 -0.00045
Tl3 -0.00014 -0.00006 0.00004
Tl4 0.00003 0.00003 0.00001
Tl5 0.00014 0.00011 -0.00026
Tl6 0.00011 -0.00027 0.00008
Tl7 0.00030 0.00003 -0.00010

Cs5 moved by 0.00009 0.00040 0.01499; energy -155623.976934
N1 -0.00068 -0.00003 -0.00008
N2 0.00008 0.00073 0.00119
N3 -0.00056 0.00318 0.00082
N4 0.00198 -0.00170 0.00009
N5 -0.00321 0.00178 0.00314
N6 -0.00353 -0.00494 0.00340
N7 -0.00112 0.00368 0.00252
N8 0.00678 -0.00491 0.00041
N9 0.00200 0.00254 -0.00070
K1 -0.00012 -0.00001 0.00015
K2 -0.00009 0.00009 0.00008
K3 0.00006 0.00004 0.00011
K4 0.00013 -0.00001 0.00027
K5 0.00001 -0.00027 0.00025
K6 -0.00051 -0.00061 0.00055
Rb1 -0.00042 0.00120 0.00189
Rb2 -0.00001 -0.00033 0.00025
Rb3 -0.00003 -0.00019 -0.00026
Rb4 -0.00002 -0.00015 -0.00002
Rb5 -0.00003 -0.00002 0.00006
Rb6 0.00014 0.00012 0.00002
Rb7 0.00017 0.00000 0.00033
Cs1 0.00019 0.00027 0.00008
Cs2 -0.00124 0.00034 0.00020
Cs3 0.00063 0.00345 0.00158
Cs4 0.00040 -0.00029 -0.00002
Cs5 -0.00150 -0.00357 -0.01517
Cs6 0.00017 -0.00026 -0.00037
Cs7 -0.00013 -0.00003 0.00006
Tl1 -0.00003 0.00008 0.00003
Tl2 -0.00012 -0.00014 -0.00014
Tl3 0.00002 -0.00003 -0.00011
Tl4 0.00012 0.00009 -0.00008
Tl5 0.00012 0.00016 -0.00030
Tl6 0.00007 -0.00019 0.00006
Tl7 0.00027 -0.00008 -0.00028

Cs5 moved by -0.00009 -0.00040 -0.01499; energy -155623.976940
N1 0.00057 -0.00028 0.00069
N2 0.00083 -0.00055 -0.00042
N3 -0.00053 -0.00086 -0.00089
N4 -0.00161 -0.00021 0.00007
N5 0.00242 -0.00192 -0.00209
N6 0.00470 0.00593 -0.00303
N7 0.00095 -0.00367 -0.00338
N8 -0.00677 0.00452 -0.00162
N9 -0.00385 -0.00355 -0.00008
K1 -0.00014 -0.00011 -0.00037
K2 -0.00011 0.00007 0.00006
K3 0.00002 0.00003 0.00006
K4 0.00013 -0.00001 0.00020
K5 -0.00065 0.00005 -0.00009
K6 0.00066 0.00099 -0.00081
Rb1 0.00036 -0.00117 -0.00211
Rb2 0.00003 0.00021 -0.00030
Rb3 0.00006 -0.00015 0.00024
Rb4 -0.00002 -0.00016 -0.00008
Rb5 -0.00005 0.00000 0.00013
Rb6 0.00012 0.00011 0.00005
Rb7 0.00019 -0.00001 0.00040
Cs1 -0.00037 0.00003 -0.00056
Cs2 0.00131 -0.00011 -0.00004
Cs3 -0.00046 -0.00339 -0.00161
Cs4 -0.00008 0.00092 -0.00065
Cs5 0.00180 0.00305 0.01568
Cs6 0.00034 0.00021 0.00038
Cs7 -0.00011 -0.00001 0.00005
Tl1 -0.00014 0.00019 0.00037
Tl2 0.00011 -0.00015 0.00001
Tl3 -0.00005 -0.00001 0.00002
Tl4 -0.00001 0.00010 -0.00001
Tl5 0.00011 0.00010 -0.00040
Tl6 0.00009 -0.00032 0.00016
Tl7 0.00016 0.00012 -0.00001

Cs6 moved by 0.01500 -0.00003 0.00000; energy -155623.976714
N1 -0.00880 -0.00988 -0.01875
N2 0.00743 0.00334 -0.00216
N3 -0.01151 0.01644 -0.00187
N4 0.02028 -0.00792 0.00548
N5 0.00118 -0.00233 -0.00227
N6 0.01108 0.01296 -0.00443
N7 0.01697 0.00205 0.01603
N8 -0.00205 0.00581 0.00651
N9 -0.00678 -0.01899 0.00392
K1 -0.00013 0.00001 0.00015
K2 -0.00009 0.00009 0.00015
K3 0.00008 0.00003 0.00021
K4 0.00008 -0.00003 0.00034
K5 0.00108 -0.00021 0.00135
K6 -0.00058 -0.00085 -0.00089
Rb1 0.00000 -0.00002 -0.00006
Rb2 -0.00004 -0.00006 -0.00007
Rb3 0.00000 -0.00015 -0.00002
Rb4 -0.00001 -0.00015 0.00002
Rb5 -0.00003 0.00000 0.00009
Rb6 0.00013 0.00010 0.00003
Rb7 0.00017 0.00001 0.00027
Cs1 0.00230 0.00075 -0.00074
Cs2 0.00047 0.00006 0.00008
Cs3 0.00014 0.00091 -0.00097
Cs4 0.00076 0.00096 -0.00041
Cs5 -0.00209 0.00076 -0.00003
Cs6 -0.03062 -0.00342 -0.00022
Cs7 -0.00010 -0.00001 0.00015
Tl1 -0.00003 0.00003 -0.00020
Tl2 0.00055 -0.00028 -0.00042
Tl3 -0.00017 0.00006 -0.00027
Tl4 0.00016 0.00005 -0.00030
Tl5 0.00000 0.00006 -0.00044
Tl6 0.00012 -0.00013 -0.00005
Tl7 0.00005 -0.00003 -0.00020

Cs6 moved by -0.01500 0.00003 0.00000; energy -155623.976939
N1 0.00864 0.00977 0.01964
N2 -0.00673 -0.00341 0.00291
N3 0.01042 -0.01409 0.00169
N4 -0.01956 0.00622 -0.00501
N5 -0.00190 0.00218 0.00347
N6 -0.00961 -0.01204 0.00463
N7 -0.01751 -0.00187 -0.01702
N8 0.00223 -0.00635 -0.00761
N9 0.00499 0.01775 -0.00458
K1 -0.00013 -0.00014 -0.00037
K2 -0.00010 0.00008 -0.00001
K3 0.00000 0.00004 -0.00004
K4 0.00017 0.00002 0.00013
K5 -0.00173 -0.00002 -0.00120
K6 0.00071 0.00122 0.00065
Rb1 -0.00005 0.00003 -0.00020
Rb2 0.00006 -0.00005 0.00000
Rb3 0.00003 -0.00018 0.00000
Rb4 -0.00002 -0.00017 -0.00012
Rb5 -0.00006 -0.00002 0.00010
Rb6 0.00013 0.00012 0.00005
Rb7 0.00020 -0.00002 0.00047
Cs1 -0.00250 -0.00045 0.00028
Cs2 -0.00039 0.00014 0.00006
Cs3 0.00005 -0.00075 0.00098
Cs4 -0.00044 -0.00034 -0.00026
Cs5 0.00229 -0.00110 0.00016
Cs6 0.03090 0.00330 0.00009
Cs7 -0.00014 -0.00003 -0.00004
Tl1 -0.00014 0.00024 0.00059
Tl2 -0.00057 0.00000 0.00028
Tl3 0.00014 -0.00010 0.00018
Tl4 -0.00005 0.00013 0.00020
Tl5 0.00023 0.00020 -0.00025
Tl6 0.00004 -0.00038 0.00026
Tl7 0.00039 0.00007 -0.00011

Cs6 moved by 0.00595 0.01377 0.00001; energy -155623.976649
N1 -0.00374 0.00336 0.00341
N2 0.00958 0.00461 -0.00298
N3 -0.00865 0.02809 -0.00033
N4 0.01866 -0.01110 0.00659
N5 -0.00046 -0.00297 -0.00090
N6 -0.00246 -0.00208 0.00512
N7 0.00283 0.00035 -0.00055
N8 -0.00044 0.00809 0.00555
N9 -0.00020 0.00345 -0.00445
K1 -0.00015 0.00007 0.00032
K2 -0.00010 0.00010 0.00011
K3 0.00002 0.00002 0.00014
K4 0.00009 -0.00004 0.00030
K5 0.00133 -0.00035 0.00120
K6 -0.00155 0.00024 0.00130
Rb1 -0.00002 0.00005 -0.00019
Rb2 0.00000 -0.00007 -0.00007
Rb3 0.00002 -0.00016 0.00000
Rb4 -0.00001 -0.00015 -0.00002
Rb5 -0.00004 0.00000 0.00007
Rb6 0.00012 0.00011 0.00001
Rb7 0.00014 0.00001 0.00033
Cs1 0.00074 0.00082 -0.00079
Cs2 -0.00025 0.00428 -0.00009
Cs3 0.00142 0.00124 -0.00062
Cs4 0.00027 0.00110 -0.00037
Cs5 -0.00244 0.00234 -0.00023
Cs6 -0.01516 -0.04221 -0.01024
Cs7 -0.00009 0.00001 0.00009
Tl1 0.00000 0.00000 -0.00007
Tl2 0.00015 0.00059 -0.00167
Tl3 -0.00029 -0.00001 -0.00018
Tl4 0.00010 0.00018 -0.00018
Tl5 0.00010 0.00004 -0.00046
Tl6 0.00012 -0.00002 0.00002
Tl7 0.00034 0.00000 -0.00016

Cs6 moved by -0.00595 -0.01377 -0.00001; energy -155623.976789
N1 0.00352 -0.00375 -0.00273
N2 -0.00917 -0.00482 0.00370
N3 0.00776 -0.02491 0.00033
N4 -0.01784 0.00917 -0.00608
N5 -0.00022 0.00286 0.00209
N6 0.00353 0.00287 -0.00475
N7 -0.00294 -0.00024 -0.00031
N8 0.00047 -0.00881 -0.00670
N9 -0.00158 -0.00431 0.00375
K1 -0.00011 -0.00020 -0.00054
K2 -0.00010 0.00006 0.00002
K3 0.00006 0.00005 0.00003
K4 0.00016 0.00002 0.00016
K5 -0.00197 0.00014 -0.00105
K6 0.00171 0.00014 -0.00154
Rb1 -0.00003 -0.00003 -0.00007
Rb2 0.00001 -0.00003 0.00000
Rb3 0.00001 -0.00017 -0.00002
Rb4 -0.00002 -0.00016 -0.00008
Rb5 -0.00005 -0.00002 0.00012
Rb6 0.00013 0.00012 0.00006
Rb7 0.00023 -0.00002 0.00041
Cs1 -0.00094 -0.00050 0.00031
Cs2 0.00028 -0.00395 0.00022
Cs3 -0.00120 -0.00109 0.00062
Cs4 0.00006 -0.00047 -0.00028
Cs5 0.00262 -0.00277 0.00038
Cs6 0.01558 0.04175 0.00990
Cs7 -0.00015 -0.00005 0.00002
Tl1 -0.00017 0.00027 0.00047
Tl2 -0.00018 -0.00088 0.00154
Tl3 0.00025 -0.00003 0.00009
Tl4 0.00001 0.00001 0.00009
Tl5 0.00012 0.00022 -0.00024
Tl6 0.00005 -0.00049 0.00019
Tl7 0.00009 0.00004 -0.00014

Cs6 moved by 0.00009 0.00040 0.01499; energy -155623.976968
N1 -0.00176 0.00508 0.00612
N2 0.00150 -0.00022 -0.00033
N3 -0.00425 0.01053 0.00038
N4 0.00934 -0.00339 0.00313
N5 -0.00129 -0.00029 0.00152
N6 -0.00381 -0.00469 0.00469
N7 -0.00100 -0.00096 -0.00213
N8 0.00091 0.00106 -0.00074
N9 0.00093 0.00588 -0.00384
K1 -0.00014 0.00013 -0.00003
K2 -0.00012 0.00011 0.00013
K3 0.00012 0.00004 0.00020
K4 0.00009 -0.00002 0.00023
K5 0.00144 0.00054 0.00101
K6 -0.00119 0.00224 0.00192
Rb1 -0.00002 -0.00016 0.00042
Rb2 0.00001 -0.00011 -0.00011
Rb3 0.00001 -0.00017 -0.00006
Rb4 0.00000 -0.00014 -0.00002
Rb5 -0.00005 -0.00002 0.00009
Rb6 0.00013 0.00012 0.00000
Rb7 0.00027 -0.00014 0.00034
Cs1 -0.00057 0.00042 0.00024
Cs2 0.00056 -0.00190 -0.00033
Cs3 -0.00085 0.00006 -0.00015
Cs4 -0.00004 0.00172 0.00024
Cs5 -0.00051 -0.00195 -0.00027
Cs6 -0.00024 -0.01223 -0.01529
Cs7 -0.00017 -0.00003 0.00010
Tl1 0.00009 0.00026 0.00029
Tl2 0.00018 -0.00140 0.00347
Tl3 -0.00011 -0.00009 -0.00019
Tl4 0.00013 -0.00015 -0.00009
Tl5 0.00016 0.00012 -0.00016
Tl6 0.00002 -0.00027 -0.00029
Tl7 0.00023 0.00001 -0.00053

Cs6 moved by -0.00009 -0.00040 -0.01499; energy -155623.976905
N1 0.00164 -0.00539 -0.00550
N2 -0.00057 0.00047 0.00111
N3 0.00310 -0.00816 -0.00055
N4 -0.00884 0.00148 -0.00292
N5 0.00056 0.00013 -0.00035
N6 0.00492 0.00565 -0.00438
N7 0.00078 0.00103 0.00123
N8 -0.00070 -0.00157 -0.00032
N9 -0.00280 -0.00689 0.00323
K1 -0.00012 -0.00027 -0.00019
K2 -0.00007 0.00005 0.00000
K3 -0.00004 0.00004 -0.00003
K4 0.00016 0.00001 0.00024
K5 -0.00211 -0.00077 -0.00086
K6 0.00136 -0.00192 -0.00219
Rb1 -0.00003 0.00017 -0.00066
Rb2 0.00001 0.00000 0.00004
Rb3 0.00002 -0.00017 0.00004
Rb4 -0.00003 -0.00017 -0.00008
Rb5 -0.00004 -0.00001 0.00009
Rb6 0.00013 0.00010 0.00007
Rb7 0.00010 0.00013 0.00040
Cs1 0.00041 -0.00013 -0.00072
Cs2 -0.00051 0.00212 0.00051
Cs3 0.00105 0.00009 0.00017
Cs4 0.00036 -0.00106 -0.00089
Cs5 0.00067 0.00159 0.00040
Cs6 0.00069 0.01192 0.01551
Cs7 -0.00006 -0.00001 0.00001
Tl1 -0.00026 0.00001 0.00010
Tl2 -0.00019 0.00120 -0.00380
Tl3 0.00008 0.00006 0.00010
Tl4 -0.00002 0.00034 -0.00001
Tl5 0.00005 0.00015 -0.00055
Tl6 0.00015 -0.00024 0.00051
Tl7 0.00020 0.00003 0.00023

Cs7 moved by 0.01500 -0.00003 0.00000; energy -155623.976980
N1 0.00000 -0.00020 0.00028
N2 0.00038 0.00015 0.00047
N3 -0.00055 0.00111 -0.00001
N4 0.00015 -0.00093 0.00007
N5 -0.00038 -0.00005 0.00067
N6 0.00050 0.00030 0.00023
N7 -0.00009 0.00010 -0.00037
N8 0.00021 -0.00033 -0.00064
N9 -0.00090 -0.00041 -0.00035
K1 -0.00004 -0.00002 -0.00023
K2 0.00353 0.00113 -0.00094
K3 0.00051 0.00206 0.00030
K4 0.00040 -0.00138 0.00026
K5 -0.00024 0.00001 -0.00006
K6 0.00001 0.00018 -0.00008
Rb1 -0.00001 0.00000 -0.00014
Rb2 -0.00001 -0.00006 -0.00004
Rb3 -0.00007 -0.00015 0.00004
Rb4 0.00285 -0.00007 -0.00023
Rb5 -0.00012 0.00008 0.00026
Rb6 0.00006 0.00007 0.00010
Rb7 0.00109 0.00087 0.00280
Cs1 -0.00008 0.00015 -0.00024
Cs2 0.00003 0.00006 -0.00003
Cs3 0.00013 0.00008 -0.00006
Cs4 0.00015 0.00031 -0.00032
Cs5 0.00009 -0.00017 0.00006
Cs6 0.00027 0.00000 -0.00005
Cs7 -0.01113 0.00132 0.00197
Tl1 -0.00031 0.00018 0.00033
Tl2 0.00021 -0.00003 -0.00007
Tl3 -0.00020 -0.00038 -0.00033
Tl4 0.00106 -0.00222 -0.00117
Tl5 0.00126 -0.00071 0.00017
Tl6 0.00099 -0.00092 -0.00255
Tl7 0.00026 -0.00015 -0.00010

Cs7 moved by -0.01500 0.00003 0.00000; energy -155623.976962
N1 -0.00002 -0.00011 0.00042
N2 0.00049 0.00007 0.00033
N3 -0.00064 0.00129 -0.00012
N4 0.00029 -0.00109 0.00015
N5 -0.00036 -0.00011 0.00052
N6 0.00065 0.00064 0.00011
N7 -0.00016 -0.00005 -0.00058
N8 0.00002 -0.00019 -0.00046
N9 -0.00099 -0.00063 -0.00033
K1 -0.00021 -0.00011 0.00002
K2 -0.00374 -0.00100 0.00110
K3 -0.00043 -0.00198 -0.00014
K4 -0.00014 0.00136 0.00020
K5 -0.00041 -0.00023 0.00022
K6 0.00013 0.00018 -0.00016
Rb1 -0.00004 0.00001 -0.00012
Rb2 0.00003 -0.00005 -0.00003
Rb3 0.00010 -0.00019 -0.00005
Rb4 -0.00288 -0.00023 0.00010
Rb5 0.00003 -0.00010 -0.00007
Rb6 0.00020 0.00016 -0.00002
Rb7 -0.00073 -0.00088 -0.00204
Cs1 -0.00009 0.00016 -0.00025
Cs2 0.00002 0.00016 0.00019
Cs3 0.00007 0.00006 0.00008
Cs4 0.00017 0.00032 -0.00035
Cs5 0.00008 -0.00020 0.00008
Cs6 0.00023 -0.00004 0.00006
Cs7 0.01100 -0.00141 -0.00197
Tl1 0.00015 0.00009 0.00006
Tl2 -0.00024 -0.00026 -0.00005
Tl3 0.00018 0.00033 0.00023
Tl4 -0.00105 0.00247 0.00113
Tl5 -0.00105 0.00096 -0.00086
Tl6 -0.00082 0.00041 0.00279
Tl7 0.00017 0.00019 -0.00020

Cs7 moved by 0.00595 0.01377 0.00001; energy -155623.976977
N1 0.00003 -0.00015 0.00044
N2 0.00042 0.00014 0.00042
N3 -0.00066 0.00124 -0.00012
N4 0.00030 -0.00110 0.00011
N5 -0.00038 -0.00012 0.00060
N6 0.00064 0.00057 0.00012
N7 -0.00021 -0.00001 -0.00061
N8 0.00011 -0.00023 -0.00060
N9 -0.00100 -0.00055 -0.00029
K1 -0.00016 0.00013 -0.00034
K2 0.00236 0.00061 -0.00093
K3 0.00203 0.00456 0.00007
K4 -0.00105 0.00133 -0.00004
K5 -0.00039 -0.00021 0.00016
K6 0.00004 0.00017 -0.00001
Rb1 -0.00004 0.00001 -0.00014
Rb2 0.00001 -0.00005 -0.00002
Rb3 0.00001 -0.00020 -0.00007
Rb4 0.00103 -0.00041 -0.00038
Rb5 0.00005 0.00040 0.00107
Rb6 0.00007 0.00016 -0.00026
Rb7 0.00122 -0.00032 0.00219
Cs1 -0.00008 0.00015 -0.00024
Cs2 0.00001 0.00014 0.00017
Cs3 0.00020 0.00006 0.00005
Cs4 0.00016 0.00033 -0.00036
Cs5 0.00010 -0.00017 0.00005
Cs6 0.00026 0.00001 -0.00003
Cs7 -0.00328 -0.00992 -0.00020
Tl1 -0.00008 0.00029 0.00019
Tl2 0.00006 0.00009 -0.00003
Tl3 -0.00026 0.00111 0.00099
Tl4 -0.00144 0.00019 0.00003
Tl5 -0.00052 0.00264 -0.00155
Tl6 0.00006 -0.00093 -0.00010
Tl7 0.00037 0.00002 -0.00033

Cs7 moved by -0.00595 -0.01377 -0.00001; energy -155623.976976
N1 -0.00005 -0.00016 0.00026
N2 0.00044 0.00009 0.00037
N3 -0.00053 0.00115 -0.00001
N4 0.00014 -0.00093 0.00010
N5 -0.00037 -0.00003 0.00060
N6 0.00050 0.00035 0.00023
N7 -0.00004 0.00006 -0.00033
N8 0.00012 -0.00029 -0.00050
N9 -0.00088 -0.00047 -0.00039
K1 -0.00010 -0.00026 0.00013
K2 -0.00258 -0.00044 0.00108
K3 -0.00193 -0.00450 0.00011
K4 0.00130 -0.00133 0.00050
K5 -0.00025 -0.00001 0.00000
K6 0.00010 0.00019 -0.00022
Rb1 -0.00002 0.00000 -0.00012
Rb2 0.00001 -0.00005 -0.00005
Rb3 0.00002 -0.00014 0.00006
Rb4 -0.00106 0.00009 0.00028
Rb5 -0.00013 -0.00043 -0.00090
Rb6 0.00018 0.00006 0.00033
Rb7 -0.00086 0.00030 -0.00144
Cs1 -0.00008 0.00015 -0.00024
Cs2 0.00004 0.00008 -0.00001
Cs3 0.00000 0.00008 -0.00004
Cs4 0.00016 0.00030 -0.00031
Cs5 0.00007 -0.00020 0.00008
Cs6 0.00024 -0.00005 0.00004
Cs7 0.00302 0.00989 0.00024
Tl1 -0.00010 -0.00002 0.00021
Tl2 -0.00007 -0.00038 -0.00009
Tl3 0.00021 -0.00110 -0.00104
Tl4 0.00155 -0.00002 -0.00013
Tl5 0.00077 -0.00241 0.00089
Tl6 0.00012 0.00041 0.00028
Tl7 0.00007 0.00003 0.00002

Cs7 moved by 0.00009 0.00040 0.01499; energy -155623.976955
N1 0.00009 -0.00014 0.00051
N2 0.00053 0.00003 0.00025
N3 -0.00080 0.00140 -0.00015
N4 0.00038 -0.00120 0.00012
N5 -0.00034 -0.00015 0.00033
N6 0.00092 0.00093 -0.00009
N7 -0.00025 -0.00001 -0.00073
N8 -0.00009 -0.00007 -0.00031
N9 -0.00120 -0.00090 -0.00021
K1 -0.00013 -0.00027 0.00018
K2 -0.00100 -0.00059 0.00013
K3 0.00014 0.00015 -0.00064
K4 0.00006 -0.00024 0.00017
K5 -0.00058 -0.00018 0.00049
K6 0.00011 0.00014 0.00006
Rb1 -0.00003 -0.00001 -0.00018
Rb2 0.00003 -0.00003 -0.00005
Rb3 0.00004 -0.00023 -0.00022
Rb4 -0.00017 -0.00055 0.00071
Rb5 0.00025 0.00107 0.00117
Rb6 0.00016 -0.00036 0.00119
Rb7 0.00287 0.00103 0.00315
Cs1 -0.00010 0.00017 -0.00025
Cs2 0.00006 0.00007 0.00026
Cs3 0.00028 -0.00001 0.00013
Cs4 0.00016 0.00030 -0.00034
Cs5 0.00010 -0.00019 0.00008
Cs6 0.00034 -0.00002 0.00005
Cs7 0.00187 -0.00142 -0.01472
Tl1 -0.00008 -0.00016 -0.00005
Tl2 0.00003 -0.00064 0.00032
Tl3 -0.00041 0.00134 0.00053
Tl4 -0.00156 0.00119 0.00062
Tl5 0.00064 -0.00220 0.00118
Tl6 -0.00288 0.00157 0.00624
Tl7 0.00058 0.00019 0.00004

Cs7 moved by -0.00009 -0.00040 -0.01499; energy -155623.976932
N1 -0.00011 -0.00017 0.00019
N2 0.00034 0.00020 0.00054
N3 -0.00039 0.00099 0.00002
N4 0.00005 -0.00082 0.00009
N5 -0.00041 -0.00001 0.00086
N6 0.00022 0.00000 0.00044
N7 0.00001 0.00006 -0.00022
N8 0.00032 -0.00044 -0.00078
N9 -0.00068 -0.00013 -0.00047
K1 -0.00013 0.00014 -0.00039
K2 0.00080 0.00075 -0.00001
K3 -0.00006 -0.00008 0.00080
K4 0.00020 0.00022 0.00030
K5 -0.00006 -0.00004 -0.00033
K6 0.00003 0.00022 -0.00030
Rb1 -0.00002 0.00002 -0.00008
Rb2 -0.00001 -0.00008 -0.00002
Rb3 -0.00001 -0.00010 0.00020
Rb4 0.00014 0.00024 -0.00081
Rb5 -0.00033 -0.00112 -0.00101
Rb6 0.00010 0.00060 -0.00114
Rb7 -0.00245 -0.00102 -0.00238
Cs1 -0.00007 0.00014 -0.00024
Cs2 0.00000 0.00015 -0.00011
Cs3 -0.00008 0.00015 -0.00012
Cs4 0.00016 0.00033 -0.00033
Cs5 0.00006 -0.00019 0.00006
Cs6 0.00016 -0.00002 -0.00004
Cs7 -0.00200 0.00133 0.01455
Tl1 -0.00009 0.00044 0.00043
Tl2 -0.00005 0.00035 -0.00045
Tl3 0.00037 -0.00134 -0.00060
Tl4 0.00167 -0.00101 -0.00072
Tl5 -0.00040 0.00243 -0.00185
Tl6 0.00290 -0.00204 -0.00579
Tl7 -0.00015 -0.00015 -0.00033

Tl1 moved by 0.01500 -0.00003 0.00000; energy -155623.976796
N1 0.00026 -0.00023 0.00048
N2 0.00010 0.00014 0.00058
N3 -0.00103 0.00147 -0.00026
N4 0.00046 -0.00119 0.00016
N5 0.00008 0.00035 0.00101
N6 0.00168 0.00143 -0.00095
N7 -0.00020 0.00008 -0.00060
N8 0.00061 -0.00035 -0.00102
N9 -0.00207 -0.00202 0.00030
K1 0.00844 -0.00051 -0.00042
K2 0.00050 0.00121 -0.00213
K3 -0.00021 0.00007 -0.00006
K4 0.00044 0.00011 -0.00001
K5 0.00099 0.00134 0.00078
K6 0.00479 -0.00435 -0.00411
Rb1 -0.00002 0.00001 -0.00012
Rb2 0.00000 -0.00006 -0.00003
Rb3 0.00002 -0.00016 -0.00001
Rb4 -0.00003 -0.00016 -0.00012
Rb5 -0.00002 -0.00002 0.00015
Rb6 0.00014 0.00011 0.00002
Rb7 0.00073 -0.00034 0.00030
Cs1 -0.00018 0.00023 -0.00032
Cs2 0.00010 0.00000 0.00123
Cs3 -0.00035 0.00025 -0.00007
Cs4 0.00016 0.00029 -0.00035
Cs5 0.00002 -0.00018 0.00012
Cs6 0.00030 0.00005 0.00018
Cs7 -0.00035 0.00009 0.00006
Tl1 -0.03385 -0.00644 -0.00519
Tl2 0.00204 -0.00380 0.00184
Tl3 0.00065 -0.00137 -0.00276
Tl4 0.00027 0.00058 0.00051
Tl5 0.00781 -0.00017 0.01028
Tl6 0.00042 0.00014 -0.00033
Tl7 0.00732 0.01339 0.00086

Tl1 moved by -0.01500 0.00003 0.00000; energy -155623.976804
N1 -0.00027 -0.00007 0.00022
N2 0.00076 0.00009 0.00022
N3 -0.00015 0.00092 0.00013
N4 -0.00003 -0.00084 0.00005
N5 -0.00083 -0.00051 0.00018
N6 -0.00054 -0.00050 0.00129
N7 -0.00005 -0.00003 -0.00035
N8 -0.00037 -0.00018 -0.00008
N9 0.00019 0.00099 -0.00097
K1 -0.00831 0.00035 0.00017
K2 -0.00071 -0.00104 0.00224
K3 0.00029 0.00000 0.00023
K4 -0.00018 -0.00013 0.00048
K5 -0.00162 -0.00152 -0.00060
K6 -0.00479 0.00487 0.00401
Rb1 -0.00003 0.00000 -0.00014
Rb2 0.00002 -0.00004 -0.00005
Rb3 0.00001 -0.00018 -0.00001
Rb4 0.00000 -0.00015 0.00001
Rb5 -0.00007 -0.00001 0.00004
Rb6 0.00012 0.00012 0.00005
Rb7 -0.00037 0.00033 0.00044
Cs1 0.00001 0.00008 -0.00017
Cs2 -0.00006 0.00022 -0.00109
Cs3 0.00054 -0.00011 0.00009
Cs4 0.00016 0.00034 -0.00032
Cs5 0.00015 -0.00019 0.00001
Cs6 0.00020 -0.00010 -0.00017
Cs7 0.00011 -0.00013 0.00005
Tl1 0.03377 0.00703 0.00587
Tl2 -0.00207 0.00346 -0.00196
Tl3 -0.00070 0.00135 0.00268
Tl4 -0.00015 -0.00040 -0.00062
Tl5 -0.00771 0.00040 -0.01131
Tl6 -0.00027 -0.00066 0.00055
Tl7 -0.00703 -0.01376 -0.00120

Tl1 moved by 0.00595 0.01377 0.00001; energy -155623.976618
N1 -0.00012 -0.00030 0.00009
N2 -0.00002 0.00041 0.00086
N3 -0.00062 0.00122 0.00015
N4 0.00018 -0.00094 -0.00002
N5 -0.00046 0.00033 0.00129
N6 0.00019 -0.00031 0.00094
N7 0.00018 0.00006 0.00017
N8 0.00092 -0.00077 -0.00123
N9 -0.00062 0.00016 -0.00101
K1 0.00343 -0.00098 -0.00010
K2 0.00123 0.00166 -0.00426
K3 0.00043 0.00012 0.00021
K4 0.00015 0.00004 0.00022
K5 0.00131 0.00284 0.00204
K6 -0.00229 0.00105 0.00111
Rb1 -0.00003 0.00000 -0.00012
Rb2 0.00001 -0.00005 -0.00003
Rb3 0.00002 -0.00015 -0.00002
Rb4 -0.00001 -0.00018 -0.00014
Rb5 -0.00001 0.00001 0.00014
Rb6 0.00012 0.00010 0.00002
Rb7 -0.00012 0.00160 0.00007
Cs1 -0.00009 0.00019 -0.00029
Cs2 0.00014 -0.00035 0.00032
Cs3 -0.00012 0.00044 -0.00011
Cs4 0.00017 0.00030 -0.00036
Cs5 -0.00005 -0.00024 0.00004
Cs6 0.00017 -0.00008 0.00019
Cs7 -0.00016 0.00016 -0.00022
Tl1 -0.01952 -0.04959 -0.01425
Tl2 -0.00461 0.01162 -0.00456
Tl3 -0.00130 0.00722 0.00655
Tl4 0.00083 0.00082 0.00092
Tl5 0.00469 0.00094 0.00675
Tl6 -0.00004 0.00062 0.00077
Tl7 0.01601 0.02203 0.00386

Tl1 moved by -0.00595 -0.01377 -0.00001; energy -155623.976677
N1 0.00011 -0.00001 0.00061
N2 0.00089 -0.00018 -0.00007
N3 -0.00056 0.00118 -0.00028
N4 0.00025 -0.00108 0.00023
N5 -0.00028 -0.00049 -0.00010
N6 0.00094 0.00123 -0.00059
N7 -0.00042 -0.00001 -0.00112
N8 -0.00068 0.00024 0.00013
N9 -0.00126 -0.00118 0.00034
K1 -0.00368 0.00082 -0.00011
K2 -0.00140 -0.00148 0.00431
K3 -0.00035 -0.00004 -0.00004
K4 0.00011 -0.00005 0.00025
K5 -0.00188 -0.00295 -0.00178
K6 0.00243 -0.00071 -0.00135
Rb1 -0.00002 0.00001 -0.00013
Rb2 0.00001 -0.00005 -0.00004
Rb3 0.00001 -0.00018 0.00001
Rb4 -0.00002 -0.00013 0.00003
Rb5 -0.00007 -0.00003 0.00005
Rb6 0.00013 0.00013 0.00005
Rb7 0.00045 -0.00156 0.00064
Cs1 -0.00008 0.00011 -0.00019
Cs2 -0.00010 0.00057 -0.00018
Cs3 0.00031 -0.00031 0.00013
Cs4 0.00015 0.00033 -0.00031
Cs5 0.00021 -0.00013 0.00010
Cs6 0.00032 0.00004 -0.00018
Cs7 -0.00007 -0.00020 0.00033
Tl1 0.01986 0.05131 0.01497
Tl2 0.00483 -0.01232 0.00461
Tl3 0.00137 -0.00734 -0.00683
Tl4 -0.00073 -0.00067 -0.00103
Tl5 -0.00447 -0.00057 -0.00751
Tl6 0.00020 -0.00117 -0.00055
Tl7 -0.01647 -0.02310 -0.00438

Tl1 moved by 0.00009 0.00040 0.01499; energy -155623.976726
N1 -0.00096 -0.00022 -0.00056
N2 0.00056 0.00033 0.00064
N3 0.00046 0.00052 0.00041
N4 -0.00027 -0.00047 0.00004
N5 -0.00070 0.00021 0.00138
N6 -0.00140 -0.00248 0.00263
N7 0.00054 -0.00007 0.00076
N8 0.00027 -0.00072 -0.00119
N9 0.00115 0.00283 -0.00226
K1 0.00025 -0.00019 -0.00036
K2 -0.00200 -0.00255 0.00447
K3 -0.00047 0.00018 -0.00010
K4 0.00026 0.00007 0.00021
K5 0.00049 0.00140 0.00156
K6 -0.00415 0.00366 0.00172
Rb1 -0.00004 0.00001 -0.00012
Rb2 0.00003 -0.00005 -0.00002
Rb3 0.00002 -0.00018 -0.00001
Rb4 -0.00003 -0.00015 -0.00005
Rb5 -0.00002 -0.00001 0.00019
Rb6 0.00009 0.00011 0.00007
Rb7 -0.00013 -0.00007 0.00088
Cs1 -0.00001 -0.00001 -0.00023
Cs2 0.00127 -0.00059 0.00819
Cs3 0.00015 0.00045 -0.00038
Cs4 0.00016 0.00036 -0.00046
Cs5 0.00006 -0.00020 -0.00011
Cs6 -0.00015 -0.00015 0.00011
Cs7 0.00002 -0.00009 -0.00020
Tl1 -0.00591 -0.01469 -0.03887
Tl2 0.00108 -0.00235 0.00141
Tl3 -0.00330 0.00803 0.00701
Tl4 0.00033 -0.00012 0.00010
Tl5 0.00964 0.00002 0.01414
Tl6 0.00003 0.00095 0.00015
Tl7 0.00267 0.00624 -0.00118

Tl1 moved by -0.00009 -0.00040 -0.01499; energy -155623.976783
N1 0.00094 -0.00009 0.00124
N2 0.00031 -0.00010 0.00015
N3 -0.00164 0.00187 -0.00054
N4 0.00070 -0.00155 0.00017
N5 -0.00005 -0.00037 -0.00020
N6 0.00254 0.00341 -0.00228
N7 -0.00078 0.00012 -0.00170
N8 -0.00004 0.00020 0.00010
N9 -0.00303 -0.00387 0.00157
K1 -0.00053 0.00006 0.00015
K2 0.00191 0.00282 -0.00451
K3 0.00055 -0.00011 0.00027
K4 0.00000 -0.00008 0.00025
K5 -0.00111 -0.00157 -0.00139
K6 0.00422 -0.00324 -0.00195
Rb1 -0.00002 0.00000 -0.00014
Rb2 -0.00001 -0.00006 -0.00005
Rb3 0.00001 -0.00016 -0.00001
Rb4 0.00000 -0.00016 -0.00006
Rb5 -0.00007 -0.00002 0.00000
Rb6 0.00017 0.00012 0.00000
Rb7 0.00049 0.00007 -0.00014
Cs1 -0.00016 0.00032 -0.00026
Cs2 -0.00116 0.00077 -0.00769
Cs3 0.00004 -0.00031 0.00039
Cs4 0.00015 0.00027 -0.00021
Cs5 0.00011 -0.00017 0.00024
Cs6 0.00065 0.00011 -0.00010
Cs7 -0.00025 0.00004 0.00030
Tl1 0.00600 0.01513 0.03988
Tl2 -0.00112 0.00207 -0.00156
Tl3 0.00341 -0.00839 -0.00732
Tl4 -0.00023 0.00030 -0.00022
Tl5 -0.00993 0.00019 -0.01542
Tl6 0.00015 -0.00147 0.00005
Tl7 -0.00221 -0.00615 0.00097

Tl2 moved by 0.01500 -0.00003 0.00000; energy -155623.976773
N1 0.00033 -0.00013 -0.00009
N2 -0.00031 0.00084 0.00127
N3 -0.00040 0.00065 0.00034
N4 -0.00056 -0.00067 -0.00014
N5 -0.00077 0.00071 0.00155
N6 -0.00035 -0.00176 0.00165
N7 0.00069 0.00007 0.00034
N8 0.00126 -0.00144 -0.00185
N9 -0.00002 0.00124 -0.00115
K1 0.00125 0.00153 -0.00057
K2 0.00015 0.00025 0.00016
K3 -0.00015 0.00001 0.00026
K4 0.00027 -0.00007 0.00048
K5 0.00004 0.00080 -0.00053
K6 0.00101 -0.00140 -0.00023
Rb1 -0.00004 0.00003 -0.00018
Rb2 0.00002 -0.00007 -0.00002
Rb3 0.00002 -0.00017 0.00000
Rb4 0.00001 -0.00018 -0.00002
Rb5 -0.00006 -0.00002 -0.00003
Rb6 0.00012 0.00012 0.00007
Rb7 0.00256 -0.00157 -0.00172
Cs1 -0.00008 0.00016 -0.00012
Cs2 -0.00017 -0.00025 -0.00073
Cs3 0.00264 0.00042 0.00079
Cs4 0.00020 0.00029 -0.00034
Cs5 -0.00009 -0.00021 -0.00004
Cs6 0.00081 -0.00009 0.00019
Cs7 0.00011 -0.00005 0.00009
Tl1 0.00199 -0.00588 0.00144
Tl2 -0.03323 0.00349 -0.01769
Tl3 0.00095 -0.00052 0.00214
Tl4 0.00052 0.00069 0.00076
Tl5 0.00055 -0.00014 -0.00061
Tl6 0.00364 0.00630 0.00629
Tl7 0.01706 -0.00300 0.00823

Tl2 moved by -0.01500 0.00003 0.00000; energy -155623.976832
N1 -0.00036 -0.00018 0.00078
N2 0.00117 -0.00062 -0.00048
N3 -0.00080 0.00175 -0.00048
N4 0.00101 -0.00136 0.00035
N5 0.00002 -0.00087 -0.00036
N6 0.00150 0.00271 -0.00130
N7 -0.00093 -0.00003 -0.00127
N8 -0.00103 0.00093 0.00075
N9 -0.00187 -0.00229 0.00047
K1 -0.00146 -0.00159 0.00032
K2 -0.00035 -0.00009 -0.00004
K3 0.00024 0.00006 -0.00008
K4 -0.00001 0.00006 -0.00002
K5 -0.00072 -0.00106 0.00072
K6 -0.00088 0.00174 0.00000
Rb1 -0.00002 -0.00002 -0.00008
Rb2 -0.00001 -0.00004 -0.00005
Rb3 0.00000 -0.00016 -0.00002
Rb4 -0.00004 -0.00013 -0.00009
Rb5 -0.00002 -0.00001 0.00021
Rb6 0.00014 0.00010 0.00001
Rb7 -0.00214 0.00150 0.00238
Cs1 -0.00009 0.00015 -0.00036
Cs2 0.00022 0.00047 0.00088
Cs3 -0.00234 -0.00027 -0.00068
Cs4 0.00012 0.00034 -0.00033
Cs5 0.00026 -0.00016 0.00018
Cs6 -0.00031 0.00004 -0.00019
Cs7 -0.00035 0.00001 0.00001
Tl1 -0.00211 0.00622 -0.00107
Tl2 0.03371 -0.00387 0.01809
Tl3 -0.00095 0.00048 -0.00217
Tl4 -0.00042 -0.00051 -0.00088
Tl5 -0.00034 0.00040 -0.00009
Tl6 -0.00342 -0.00689 -0.00615
Tl7 -0.01743 0.00320 -0.00898

Tl2 moved by 0.00595 0.01377 0.00001; energy -155623.976799
N1 0.00068 0.00005 0.00080
N2 0.00018 0.00064 0.00084
N3 -0.00104 0.00096 -0.00008
N4 0.00030 -0.00109 0.00001
N5 -0.00019 0.00024 0.00067
N6 0.00103 0.00120 -0.00023
N7 -0.00016 -0.00022 -0.00086
N8 0.00036 -0.00061 -0.00103
N9 -0.00156 -0.00134 0.00021
K1 0.00218 0.00215 -0.00089
K2 -0.00034 -0.00032 0.00006
K3 -0.00009 0.00033 0.00003
K4 0.00015 0.00024 0.00035
K5 0.00064 0.00095 -0.00046
K6 -0.00034 0.00254 -0.00084
Rb1 -0.00003 0.00002 -0.00016
Rb2 0.00002 -0.00006 -0.00003
Rb3 0.00001 -0.00018 0.00000
Rb4 -0.00003 -0.00016 -0.00016
Rb5 -0.00005 -0.00002 0.00005
Rb6 0.00013 0.00012 0.00008
Rb7 -0.00020 0.00001 0.00081
Cs1 -0.00014 0.00012 -0.00024
Cs2 -0.00062 0.00313 0.00399
Cs3 0.00134 0.00020 0.00067
Cs4 0.00016 0.00034 -0.00043
Cs5 0.00013 -0.00032 0.00003
Cs6 0.00035 0.00074 -0.00112
Cs7 0.00008 0.00016 -0.00039
Tl1 -0.00267 0.01133 -0.00175
Tl2 -0.00983 -0.02985 -0.00944
Tl3 -0.00061 -0.00077 -0.00252
Tl4 0.00043 0.00030 0.00046
Tl5 0.00022 -0.00054 -0.00066
Tl6 0.00572 0.01286 0.01079
Tl7 0.00380 -0.00317 0.00141

Tl2 moved by -0.00595 -0.01377 -0.00001; energy -155623.976840
N1 -0.00071 -0.00037 -0.00012
N2 0.00068 -0.00041 -0.00004
N3 -0.00015 0.00144 -0.00006
N4 0.00014 -0.00093 0.00020
N5 -0.00055 -0.00040 0.00052
N6 0.00010 -0.00028 0.00059
N7 -0.00008 0.00028 -0.00006
N8 -0.00012 0.00009 -0.00007
N9 -0.00031 0.00031 -0.00090
K1 -0.00232 -0.00219 0.00062
K2 0.00014 0.00047 0.00007
K3 0.00017 -0.00026 0.00014
K4 0.00011 -0.00025 0.00012
K5 -0.00135 -0.00123 0.00065
K6 0.00052 -0.00225 0.00062
Rb1 -0.00002 -0.00001 -0.00009
Rb2 0.00000 -0.00005 -0.00004
Rb3 0.00002 -0.00015 -0.00001
Rb4 -0.00001 -0.00016 0.00005
Rb5 -0.00004 0.00000 0.00014
Rb6 0.00013 0.00011 -0.00001
Rb7 0.00057 0.00000 -0.00007
Cs1 -0.00003 0.00018 -0.00024
Cs2 0.00064 -0.00288 -0.00376
Cs3 -0.00111 -0.00007 -0.00064
Cs4 0.00016 0.00029 -0.00024
Cs5 0.00004 -0.00005 0.00011
Cs6 0.00016 -0.00079 0.00115
Cs7 -0.00032 -0.00020 0.00050
Tl1 0.00231 -0.01069 0.00200
Tl2 0.01009 0.02955 0.00981
Tl3 0.00060 0.00071 0.00245
Tl4 -0.00031 -0.00011 -0.00056
Tl5 -0.00002 0.00082 -0.00005
Tl6 -0.00578 -0.01377 -0.01108
Tl7 -0.00334 0.00326 -0.00169

Tl2 moved by 0.00009 0.00040 0.01499; energy -155623.976752
N1 -0.00268 -0.00101 -0.00204
N2 0.00065 -0.00003 0.00032
N3 0.00191 -0.00108 0.00105
N4 -0.00190 0.00136 -0.00041
N5 -0.00073 0.00006 0.00150
N6 -0.00177 -0.00367 0.00223
N7 0.00243 0.00072 0.00205
N8 0.00024 -0.00078 -0.00071
N9 0.00166 0.00377 -0.00199
K1 -0.00063 -0.00021 -0.00008
K2 -0.00037 -0.00017 0.00034
K3 0.00034 -0.00007 0.00044
K4 0.00026 0.00012 0.00004
K5 -0.00013 -0.00019 0.00009
K6 -0.00030 -0.00086 0.00009
Rb1 -0.00003 -0.00001 -0.00007
Rb2 0.00000 -0.00004 -0.00002
Rb3 0.00001 -0.00015 -0.00005
Rb4 0.00001 -0.00010 0.00010
Rb5 -0.00004 -0.00004 -0.00002
Rb6 0.00014 0.00011 0.00007
Rb7 -0.00191 0.00093 0.00167
Cs1 0.00009 -0.00019 -0.00021
Cs2 -0.00105 0.00506 0.00532
Cs3 0.00202 0.00071 0.00048
Cs4 0.00015 0.00031 -0.00024
Cs5 0.00004 0.00025 -0.00002
Cs6 -0.00010 -0.00164 0.00374
Cs7 -0.00012 0.00002 0.00042
Tl1 0.00171 -0.00531 0.00179
Tl2 -0.01780 -0.00371 -0.04272
Tl3 0.00204 -0.00366 0.01285
Tl4 0.00010 0.00120 -0.00025
Tl5 0.00020 -0.00030 -0.00024
Tl6 0.00548 0.01092 0.01064
Tl7 0.01007 -0.00230 0.00381

Tl2 moved by -0.00009 -0.00040 -0.01499; energy -155623.976708
N1 0.00265 0.00070 0.00273
N2 0.00022 0.00025 0.00047
N3 -0.00309 0.00346 -0.00119
N4 0.00232 -0.00337 0.00063
N5 -0.00001 -0.00022 -0.00032
N6 0.00289 0.00460 -0.00189
N7 -0.00265 -0.00067 -0.00300
N8 -0.00002 0.00028 -0.00037
N9 -0.00353 -0.00480 0.00131
K1 0.00038 0.00008 -0.00013
K2 0.00018 0.00033 -0.00022
K3 -0.00025 0.00015 -0.00028
K4 0.00000 -0.00013 0.00042
K5 -0.00052 -0.00003 0.00008
K6 0.00044 0.00122 -0.00032
Rb1 -0.00002 0.00002 -0.00019
Rb2 0.00002 -0.00006 -0.00005
Rb3 0.00002 -0.00018 0.00003
Rb4 -0.00004 -0.00022 -0.00021
Rb5 -0.00004 0.00002 0.00020
Rb6 0.00012 0.00011 0.00000
Rb7 0.00233 -0.00097 -0.00097
Cs1 -0.00026 0.00049 -0.00027
Cs2 0.00106 -0.00467 -0.00500
Cs3 -0.00178 -0.00056 -0.00046
Cs4 0.00017 0.00032 -0.00043
Cs5 0.00013 -0.00062 0.00016
Cs6 0.00061 0.00152 -0.00356
Cs7 -0.00011 -0.00006 -0.00032
Tl1 -0.00189 0.00559 -0.00134
Tl2 0.01820 0.00350 0.04322
Tl3 -0.00212 0.00385 -0.01365
Tl4 0.00001 -0.00102 0.00013
Tl5 0.00002 0.00058 -0.00050
Tl6 -0.00555 -0.01187 -0.01067
Tl7 -0.00983 0.00238 -0.00407

Tl3 moved by 0.01500 -0.00003 0.00000; energy -155623.976638
N1 -0.00089 -0.00040 -0.00023
N2 0.00044 0.00016 0.00039
N3 -0.00023 0.00100 0.00015
N4 0.00022 -0.00072 -0.00023
N5 -0.00047 -0.00021 0.00100
N6 0.00008 -0.00064 0.00104
N7 0.00026 0.00010 0.00009
N8 0.00022 -0.00055 -0.00076
N9 -0.00023 0.00095 -0.00111
K1 0.00103 0.00173 0.00127
K2 -0.00019 0.00083 -0.00001
K3 0.00465 0.00098 -0.00369
K4 0.00034 -0.00016 0.00099
K5 0.00001 -0.00048 0.00037
K6 -0.00004 0.00030 -0.00021
Rb1 -0.00004 -0.00002 -0.00011
Rb2 0.00003 -0.00004 -0.00002
Rb3 0.00001 -0.00015 -0.00004
Rb4 -0.00002 -0.00022 -0.00013
Rb5 0.00003 0.00000 0.00010
Rb6 0.00009 0.00008 0.00000
Rb7 0.00258 -0.00325 0.00109
Cs1 0.00000 0.00006 -0.00018
Cs2 -0.00001 0.00024 0.00016
Cs3 0.00051 0.00010 0.00007
Cs4 0.00016 0.00036 -0.00029
Cs5 0.00008 -0.00005 0.00010
Cs6 0.00010 -0.00025 -0.00008
Cs7 -0.00031 -0.00021 -0.00033
Tl1 0.00063 -0.00163 -0.00312
Tl2 0.00094 -0.00121 0.00202
Tl3 -0.04962 -0.00390 0.00876
Tl4 0.01375 0.00737 0.00678
Tl5 0.00784 -0.00591 0.00081
Tl6 0.00133 0.00323 -0.00237
Tl7 0.01673 0.00251 -0.01228

Tl3 moved by -0.01500 0.00003 0.00000; energy -155623.976717
N1 0.00087 0.00009 0.00092
N2 0.00043 0.00006 0.00041
N3 -0.00096 0.00139 -0.00027
N4 0.00021 -0.00130 0.00044
N5 -0.00027 0.00006 0.00020
N6 0.00107 0.00158 -0.00070
N7 -0.00050 -0.00006 -0.00103
N8 0.00001 0.00004 -0.00034
N9 -0.00166 -0.00199 0.00043
K1 -0.00122 -0.00181 -0.00142
K2 -0.00001 -0.00067 0.00014
K3 -0.00441 -0.00087 0.00370
K4 -0.00008 0.00016 -0.00054
K5 -0.00066 0.00028 -0.00021
K6 0.00018 0.00007 -0.00003
Rb1 -0.00001 0.00003 -0.00015
Rb2 -0.00001 -0.00007 -0.00005
Rb3 0.00002 -0.00019 0.00002
Rb4 -0.00001 -0.00009 0.00003
Rb5 -0.00012 -0.00002 0.00009
Rb6 0.00017 0.00015 0.00007
Rb7 -0.00211 0.00314 -0.00031
Cs1 -0.00017 0.00025 -0.00031
Cs2 0.00007 -0.00002 -0.00001
Cs3 -0.00031 0.00004 -0.00007
Cs4 0.00016 0.00027 -0.00038
Cs5 0.00009 -0.00032 0.00004
Cs6 0.00040 0.00021 0.00009
Cs7 0.00007 0.00015 0.00044
Tl1 -0.00072 0.00190 0.00353
Tl2 -0.00096 0.00093 -0.00220
Tl3 0.05057 0.00404 -0.00873
Tl4 -0.01426 -0.00762 -0.00724
Tl5 -0.00794 0.00652 -0.00157
Tl6 -0.00109 -0.00375 0.00259
Tl7 -0.01683 -0.00255 0.01243

Tl3 moved by 0.00595 0.01377 0.00001; energy -155623.976694
N1 -0.00052 -0.00036 0.00001
N2 0.00032 0.00030 0.00055
N3 -0.00026 0.00100 0.00015
N4 0.00008 -0.00082 -0.00012
N5 -0.00055 -0.00014 0.00066
N6 0.00026 -0.00034 0.00084
N7 0.00013 0.00002 -0.00014
N8 0.00012 -0.00029 -0.00073
N9 -0.00038 0.00074 -0.00090
K1 0.00174 0.00124 0.00093
K2 0.00049 0.00527 -0.00139
K3 0.00238 0.00106 -0.00176
K4 0.00006 0.00011 0.00005
K5 -0.00052 -0.00043 0.00052
K6 0.00012 -0.00005 -0.00015
Rb1 -0.00002 -0.00001 -0.00013
Rb2 0.00001 -0.00004 -0.00002
Rb3 0.00001 -0.00015 -0.00002
Rb4 0.00001 -0.00023 -0.00026
Rb5 -0.00002 -0.00002 0.00009
Rb6 0.00012 0.00009 0.00002
Rb7 -0.00139 0.00056 -0.00016
Cs1 -0.00003 0.00006 -0.00018
Cs2 -0.00023 0.00044 0.00002
Cs3 0.00039 0.00014 0.00002
Cs4 0.00016 0.00036 -0.00031
Cs5 0.00013 -0.00011 0.00007
Cs6 0.00026 -0.00013 -0.00010
Cs7 -0.00051 0.00113 0.00108
Tl1 -0.00108 0.00730 0.00631
Tl2 -0.00008 -0.00108 -0.00266
Tl3 -0.02326 -0.03745 0.00440
Tl4 0.01296 0.00536 0.00705
Tl5 -0.00300 0.00203 -0.00195
Tl6 0.00305 0.01430 -0.00515
Tl7 0.00903 0.00014 -0.00663

Tl3 moved by -0.00595 -0.01377 -0.00001; energy -155623.976754
N1 0.00050 0.00005 0.00069
N2 0.00055 -0.00008 0.00024
N3 -0.00094 0.00140 -0.00028
N4 0.00035 -0.00121 0.00033
N5 -0.00020 -0.00002 0.00054
N6 0.00088 0.00126 -0.00048
N7 -0.00038 0.00003 -0.00082
N8 0.00011 -0.00023 -0.00037
N9 -0.00150 -0.00176 0.00022
K1 -0.00192 -0.00133 -0.00108
K2 -0.00067 -0.00485 0.00146
K3 -0.00225 -0.00101 0.00189
K4 0.00020 -0.00013 0.00042
K5 -0.00013 0.00021 -0.00036
K6 0.00002 0.00041 -0.00009
Rb1 -0.00003 0.00002 -0.00013
Rb2 0.00000 -0.00006 -0.00005
Rb3 0.00002 -0.00018 0.00000
Rb4 -0.00004 -0.00008 0.00016
Rb5 -0.00007 0.00000 0.00009
Rb6 0.00014 0.00014 0.00006
Rb7 0.00178 -0.00057 0.00091
Cs1 -0.00014 0.00024 -0.00030
Cs2 0.00028 -0.00022 0.00013
Cs3 -0.00019 0.00000 0.00000
Cs4 0.00016 0.00027 -0.00036
Cs5 0.00004 -0.00026 0.00007
Cs6 0.00024 0.00009 0.00011
Cs7 0.00029 -0.00122 -0.00101
Tl1 0.00085 -0.00694 -0.00575
Tl2 0.00009 0.00084 0.00252
Tl3 0.02388 0.03787 -0.00469
Tl4 -0.01337 -0.00527 -0.00742
Tl5 0.00323 -0.00180 0.00123
Tl6 -0.00306 -0.01554 0.00571
Tl7 -0.00871 -0.00006 0.00642

Tl3 moved by 0.00009 0.00040 0.01499; energy -155623.976752
N1 -0.00055 -0.00037 -0.00025
N2 0.00052 0.00008 0.00035
N3 -0.00013 0.00067 0.00035
N4 -0.00010 -0.00051 0.00008
N5 -0.00057 0.00005 0.00072
N6 0.00012 -0.00013 0.00058
N7 0.00035 0.00024 0.00071
N8 0.00010 -0.00031 -0.00055
N9 -0.00052 0.00009 -0.00064
K1 0.00155 0.00061 0.00146
K2 -0.00020 -0.00148 0.00026
K3 -0.00325 -0.00055 0.00226
K4 0.00096 -0.00061 0.00227
K5 -0.00042 0.00017 0.00022
K6 0.00011 -0.00007 0.00002
Rb1 -0.00002 0.00001 -0.00012
Rb2 -0.00001 -0.00005 -0.00003
Rb3 0.00001 -0.00017 0.00001
Rb4 0.00008 -0.00022 -0.00024
Rb5 -0.00013 -0.00003 0.00010
Rb6 0.00018 0.00013 0.00006
Rb7 0.00113 -0.00049 0.00103
Cs1 -0.00006 0.00008 -0.00020
Cs2 -0.00009 0.00018 0.00004
Cs3 -0.00059 0.00033 0.00002
Cs4 0.00019 0.00035 -0.00030
Cs5 0.00004 -0.00025 0.00001
Cs6 0.00003 -0.00008 -0.00014
Cs7 -0.00040 0.00121 0.00060
Tl1 -0.00289 0.00899 0.00745
Tl2 0.00217 -0.00393 0.01355
Tl3 0.00845 0.00011 -0.03966
Tl4 0.00713 0.00420 0.00376
Tl5 0.00164 -0.00182 -0.00039
Tl6 -0.00227 -0.00445 0.00007
Tl7 -0.01255 -0.00195 0.00653

Tl3 moved by -0.00009 -0.00040 -0.01499; energy -155623.976768
N1 0.00053 0.00006 0.00094
N2 0.00035 0.00014 0.00044
N3 -0.00105 0.00172 -0.00047
N4 0.00053 -0.00151 0.00013
N5 -0.00018 -0.00021 0.00046
N6 0.00103 0.00107 -0.00024
N7 -0.00059 -0.00019 -0.00166
N8 0.00012 -0.00020 -0.00054
N9 -0.00137 -0.00113 -0.00004
K1 -0.00176 -0.00071 -0.00167
K2 0.00001 0.00165 -0.00013
K3 0.00343 0.00064 -0.00213
K4 -0.00075 0.00064 -0.00194
K5 -0.00023 -0.00038 -0.00005
K6 0.00004 0.00044 -0.00025
Rb1 -0.00003 0.00000 -0.00013
Rb2 0.00002 -0.00005 -0.00004
Rb3 0.00002 -0.00016 -0.00002
Rb4 -0.00011 -0.00009 0.00014
Rb5 0.00004 0.00001 0.00009
Rb6 0.00008 0.00010 0.00002
Rb7 -0.00076 0.00048 -0.00031
Cs1 -0.00011 0.00023 -0.00028
Cs2 0.00014 0.00003 0.00012
Cs3 0.00078 -0.00020 0.00001
Cs4 0.00013 0.00029 -0.00037
Cs5 0.00013 -0.00012 0.00013
Cs6 0.00047 0.00003 0.00015
Cs7 0.00018 -0.00131 -0.00053
Tl1 0.00258 -0.00835 -0.00685
Tl2 -0.00212 0.00341 -0.01294
Tl3 -0.00820 -0.00015 0.03876
Tl4 -0.00708 -0.00407 -0.00384
Tl5 -0.00137 0.00206 -0.00031
Tl6 0.00241 0.00389 0.00007
Tl7 0.01268 0.00195 -0.00674

Tl4 moved by 0.01500 -0.00003 0.00000; energy -155623.976771
N1 0.00010 -0.00006 0.00058
N2 0.00044 0.00000 0.00030
N3 -0.00056 0.00135 0.00002
N4 0.00017 -0.00116 -0.00003
N5 -0.00003 -0.00015 0.00014
N6 0.00086 0.00105 -0.00018
N7 -0.00020 -0.00007 -0.00076
N8 0.00010 0.00008 -0.00021
N9 -0.00138 -0.00112 -0.00023
K1 -0.00054 -0.00014 -0.00004
K2 0.00042 0.00155 -0.00043
K3 0.00789 -0.00489 0.00308
K4 0.00039 0.00138 -0.00173
K5 -0.00032 -0.00011 0.00026
K6 0.00030 0.00021 -0.00021
Rb1 -0.00001 0.00001 -0.00013
Rb2 -0.00001 -0.00006 -0.00003
Rb3 0.00002 -0.00018 0.00000
Rb4 0.00077 -0.00004 0.00028
Rb5 -0.00011 0.00002 0.00005
Rb6 0.00018 0.00016 0.00008
Rb7 0.00446 0.00208 -0.00240
Cs1 -0.00016 0.00018 -0.00033
Cs2 0.00006 0.00001 0.00042
Cs3 0.00014 -0.00015 0.00010
Cs4 0.00016 0.00032 -0.00034
Cs5 0.00012 -0.00018 0.00013
Cs6 0.00035 -0.00002 0.00008
Cs7 0.00098 -0.00214 -0.00154
Tl1 0.00014 0.00089 0.00046
Tl2 0.00046 0.00006 -0.00002
Tl3 0.01430 0.00846 0.00691
Tl4 -0.03563 -0.00431 -0.01293
Tl5 0.00100 0.00137 0.00009
Tl6 0.00577 -0.00575 0.00705
Tl7 -0.00062 0.00134 0.00150

Tl4 moved by -0.01500 0.00003 0.00000; energy -155623.976804
N1 -0.00012 -0.00025 0.00011
N2 0.00043 0.00022 0.00049
N3 -0.00063 0.00105 -0.00015
N4 0.00026 -0.00087 0.00024
N5 -0.00071 -0.00001 0.00105
N6 0.00029 -0.00011 0.00052
N7 -0.00004 0.00011 -0.00019
N8 0.00012 -0.00059 -0.00088
N9 -0.00050 0.00007 -0.00045
K1 0.00029 0.00001 -0.00017
K2 -0.00059 -0.00136 0.00056
K3 -0.00805 0.00517 -0.00302
K4 -0.00014 -0.00137 0.00217
K5 -0.00033 -0.00011 -0.00010
K6 -0.00016 0.00016 -0.00002
Rb1 -0.00004 0.00000 -0.00013
Rb2 0.00003 -0.00005 -0.00004
Rb3 0.00001 -0.00016 -0.00002
Rb4 -0.00079 -0.00028 -0.00038
Rb5 0.00002 -0.00004 0.00014
Rb6 0.00008 0.00007 -0.00001
Rb7 -0.00423 -0.00215 0.00326
Cs1 -0.00001 0.00012 -0.00015
Cs2 -0.00001 0.00022 -0.00026
Cs3 0.00006 0.00028 -0.00010
Cs4 0.00016 0.00031 -0.00033
Cs5 0.00005 -0.00020 0.00000
Cs6 0.00015 -0.00002 -0.00007
Cs7 -0.00112 0.00203 0.00159
Tl1 -0.00028 -0.00062 -0.00006
Tl2 -0.00048 -0.00034 -0.00010
Tl3 -0.01372 -0.00810 -0.00667
Tl4 0.03538 0.00422 0.01247
Tl5 -0.00081 -0.00115 -0.00080
Tl6 -0.00554 0.00509 -0.00664
Tl7 0.00099 -0.00136 -0.00189

Tl4 moved by 0.00595 0.01377 0.00001; energy -155623.976798
N1 0.00002 -0.00012 0.00069
N2 0.00037 0.00021 0.00049
N3 -0.00030 0.00103 0.00006
N4 -0.00007 -0.00092 0.00008
N5 -0.00035 -0.00001 0.00058
N6 0.00018 -0.00009 0.00045
N7 -0.00011 -0.00016 -0.00105
N8 0.00037 -0.00047 -0.00058
N9 -0.00061 0.00025 -0.00048
K1 -0.00050 0.00026 0.00000
K2 0.00121 0.00836 -0.00040
K3 -0.00121 0.00044 -0.00054
K4 0.00166 0.00284 -0.00374
K5 -0.00040 -0.00029 0.00029
K6 0.00062 -0.00042 -0.00008
Rb1 -0.00001 0.00001 -0.00013
Rb2 0.00000 -0.00006 -0.00004
Rb3 0.00002 -0.00018 0.00002
Rb4 0.00050 0.00046 0.00060
Rb5 -0.00008 -0.00003 0.00012
Rb6 0.00018 0.00013 0.00004
Rb7 0.00373 0.00069 -0.00184
Cs1 -0.00007 0.00009 -0.00025
Cs2 -0.00016 0.00032 0.00001
Cs3 0.00007 0.00004 0.00008
Cs4 0.00015 0.00031 -0.00037
Cs5 0.00014 -0.00014 0.00009
Cs6 0.00025 0.00008 -0.00019
Cs7 -0.00185 0.00019 0.00044
Tl1 0.00045 0.00099 0.00009
Tl2 0.00074 -0.00009 0.00097
Tl3 0.01269 0.00567 0.00646
Tl4 -0.01821 -0.03457 -0.00958
Tl5 0.00070 0.01252 0.00071
Tl6 -0.00074 0.00193 -0.00115
Tl7 0.00063 0.00069 0.00816

Tl4 moved by -0.00595 -0.01377 -0.00001; energy -155623.976726
N1 -0.00004 -0.00019 0.00001
N2 0.00050 0.00001 0.00030
N3 -0.00088 0.00136 -0.00019
N4 0.00051 -0.00111 0.00013
N5 -0.00040 -0.00015 0.00061
N6 0.00096 0.00102 -0.00010
N7 -0.00014 0.00021 0.00010
N8 -0.00014 -0.00005 -0.00051
N9 -0.00128 -0.00128 -0.00020
K1 0.00025 -0.00038 -0.00021
K2 -0.00144 -0.00855 0.00057
K3 0.00131 -0.00040 0.00072
K4 -0.00134 -0.00278 0.00408
K5 -0.00025 0.00007 -0.00013
K6 -0.00047 0.00078 -0.00015
Rb1 -0.00004 0.00000 -0.00012
Rb2 0.00002 -0.00005 -0.00003
Rb3 0.00001 -0.00016 -0.00004
Rb4 -0.00054 -0.00078 -0.00072
Rb5 -0.00001 0.00001 0.00007
Rb6 0.00008 0.00009 0.00003
Rb7 -0.00344 -0.00071 0.00265
Cs1 -0.00009 0.00021 -0.00023
Cs2 0.00021 -0.00010 0.00015
Cs3 0.00013 0.00010 -0.00007
Cs4 0.00017 0.00032 -0.00030
Cs5 0.00003 -0.00023 0.00005
Cs6 0.00025 -0.00012 0.00020
Cs7 0.00163 -0.00022 -0.00032
Tl1 -0.00062 -0.00072 0.00031
Tl2 -0.00074 -0.00019 -0.00109
Tl3 -0.01221 -0.00558 -0.00632
Tl4 0.01793 0.03440 0.00908
Tl5 -0.00052 -0.01168 -0.00127
Tl6 0.00088 -0.00241 0.00134
Tl7 -0.00025 -0.00073 -0.00840

Tl4 moved by 0.00009 0.00040 0.01499; energy -155623.976756
N1 -0.00011 -0.00005 0.00025
N2 0.00011 0.00024 0.00067
N3 -0.00025 0.00106 0.00020
N4 0.00002 -0.00075 -0.00001
N5 -0.00032 0.00008 0.00092
N6 0.00035 0.00019 0.00034
N7 -0.00002 -0.00004 -0.00001
N8 0.00073 -0.00053 -0.00104
N9 -0.00075 -0.00019 -0.00057
K1 -0.00029 0.00015 0.00026
K2 -0.00056 0.00028 -0.00012
K3 0.00319 -0.00230 0.00101
K4 -0.00189 -0.00337 0.00355
K5 -0.00017 -0.00023 0.00016
K6 -0.00017 0.00038 -0.00045
Rb1 -0.00002 0.00001 -0.00016
Rb2 0.00001 -0.00007 0.00000
Rb3 0.00001 -0.00017 0.00002
Rb4 0.00017 0.00023 0.00159
Rb5 -0.00014 0.00009 0.00003
Rb6 0.00021 0.00011 -0.00003
Rb7 -0.00294 -0.00125 0.00205
Cs1 -0.00009 0.00011 -0.00028
Cs2 -0.00005 -0.00008 -0.00020
Cs3 -0.00003 0.00012 0.00024
Cs4 0.00016 0.00033 -0.00037
Cs5 0.00004 -0.00022 0.00004
Cs6 0.00000 -0.00006 -0.00004
Cs7 -0.00131 0.00058 0.00074
Tl1 0.00050 0.00098 0.00034
Tl2 0.00083 0.00006 -0.00022
Tl3 0.00735 0.00498 0.00371
Tl4 -0.01319 -0.00569 -0.04329
Tl5 0.00009 0.00483 0.00124
Tl6 0.00713 -0.00781 0.00940
Tl7 0.00139 0.00802 0.02002

Tl4 moved by -0.00009 -0.00040 -0.01499; energy -155623.976705
N1 0.00007 -0.00027 0.00042
N2 0.00075 -0.00001 0.00013
N3 -0.00093 0.00133 -0.00032
N4 0.00041 -0.00127 0.00022
N5 -0.00043 -0.00024 0.00027
N6 0.00078 0.00072 0.00002
N7 -0.00022 0.00009 -0.00091
N8 -0.00049 0.00001 -0.00006
N9 -0.00112 -0.00083 -0.00013
K1 0.00004 -0.00027 -0.00047
K2 0.00037 -0.00009 0.00025
K3 -0.00312 0.00237 -0.00081
K4 0.00222 0.00346 -0.00315
K5 -0.00048 0.00001 0.00001
K6 0.00031 -0.00001 0.00021
Rb1 -0.00003 0.00000 -0.00009
Rb2 0.00000 -0.00004 -0.00007
Rb3 0.00002 -0.00017 -0.00004
Rb4 -0.00023 -0.00058 -0.00179
Rb5 0.00005 -0.00011 0.00016
Rb6 0.00004 0.00011 0.00011
Rb7 0.00323 0.00122 -0.00127
Cs1 -0.00008 0.00019 -0.00021
Cs2 0.00011 0.00030 0.00035
Cs3 0.00023 0.00003 -0.00023
Cs4 0.00016 0.00031 -0.00030
Cs5 0.00013 -0.00015 0.00010
Cs6 0.00050 0.00001 0.00005
Cs7 0.00110 -0.00062 -0.00063
Tl1 -0.00066 -0.00071 0.00008
Tl2 -0.00085 -0.00035 0.00011
Tl3 -0.00726 -0.00495 -0.00384
Tl4 0.01290 0.00555 0.04205
Tl5 0.00014 -0.00452 -0.00198
Tl6 -0.00667 0.00703 -0.00895
Tl7 -0.00099 -0.00756 -0.01930

Tl5 moved by 0.01500 -0.00003 0.00000; energy -155623.976804
N1 0.00024 -0.00005 0.00061
N2 0.00039 0.00013 0.00039
N3 -0.00075 0.00119 -0.00005
N4 0.00040 -0.00098 0.00010
N5 -0.00029 -0.00008 0.00081
N6 0.00099 0.00087 -0.00005
N7 -0.00035 -0.00003 -0.00070
N8 0.00020 -0.00037 -0.00085
N9 -0.00109 -0.00099 -0.00027
K1 0.00236 -0.00044 -0.00145
K2 0.00567 0.00418 -0.00164
K3 0.00524 0.00268 0.00342
K4 0.00058 -0.00036 -0.00182
K5 -0.00010 -0.00016 0.00024
K6 0.00011 0.00029 0.00057
Rb1 -0.00001 0.00000 -0.00014
Rb2 0.00000 -0.00005 -0.00006
Rb3 0.00001 -0.00018 -0.00004
Rb4 0.00000 -0.00023 -0.00009
Rb5 -0.00013 -0.00004 0.00003
Rb6 0.00015 0.00014 0.00011
Rb7 -0.00002 -0.00019 0.00039
Cs1 -0.00013 0.00017 -0.00028
Cs2 0.00013 -0.00013 -0.00015
Cs3 0.00004 -0.00008 0.00016
Cs4 0.00018 0.00031 -0.00035
Cs5 0.00008 -0.00022 0.00007
Cs6 0.00013 0.00001 0.00006
Cs7 0.00104 -0.00122 0.00060
Tl1 0.00773 0.00179 0.01006
Tl2 0.00043 -0.00020 0.00003
Tl3 0.00802 -0.00696 0.00162
Tl4 0.00095 0.00036 -0.00009
Tl5 -0.03155 0.00245 -0.01158
Tl6 0.00034 0.00012 -0.00013
Tl7 -0.00101 -0.00170 0.00045

Tl5 moved by -0.01500 0.00003 0.00000; energy -155623.976832
N1 -0.00026 -0.00026 0.00008
N2 0.00047 0.00009 0.00040
N3 -0.00044 0.00121 -0.00009
N4 0.00003 -0.00105 0.00011
N5 -0.00045 -0.00008 0.00038
N6 0.00015 0.00008 0.00039
N7 0.00011 0.00008 -0.00024
N8 0.00003 -0.00014 -0.00024
N9 -0.00080 -0.00005 -0.00041
K1 -0.00270 0.00031 0.00132
K2 -0.00560 -0.00386 0.00171
K3 -0.00532 -0.00272 -0.00339
K4 -0.00032 0.00034 0.00225
K5 -0.00055 -0.00006 -0.00007
K6 0.00003 0.00008 -0.00080
Rb1 -0.00005 0.00001 -0.00012
Rb2 0.00002 -0.00006 -0.00001
Rb3 0.00002 -0.00016 0.00002
Rb4 -0.00003 -0.00008 -0.00002
Rb5 0.00005 0.00001 0.00016
Rb6 0.00010 0.00009 -0.00004
Rb7 0.00039 0.00018 0.00034
Cs1 -0.00004 0.00013 -0.00021
Cs2 -0.00007 0.00035 0.00031
Cs3 0.00016 0.00021 -0.00015
Cs4 0.00014 0.00032 -0.00032
Cs5 0.00009 -0.00016 0.00006
Cs6 0.00036 -0.00006 -0.00005
Cs7 -0.00127 0.00119 -0.00050
Tl1 -0.00779 -0.00148 -0.00933
Tl2 -0.00046 -0.00009 -0.00015
Tl3 -0.00776 0.00664 -0.00167
Tl4 -0.00086 -0.00014 0.00001
Tl5 0.03138 -0.00209 0.01072
Tl6 -0.00015 -0.00062 0.00034
Tl7 0.00140 0.00181 -0.00082

Tl5 moved by 0.00595 0.01377 0.00001; energy -155623.976778
N1 -0.00030 -0.00030 -0.00017
N2 0.00058 -0.00008 0.00009
N3 -0.00036 0.00103 0.00001
N4 0.00014 -0.00086 0.00000
N5 -0.00019 0.00000 0.00039
N6 0.00055 0.00062 -0.00002
N7 0.00009 0.00021 0.00019
N8 0.00002 -0.00003 -0.00018
N9 -0.00098 -0.00066 -0.00029
K1 0.00033 -0.00097 -0.00044
K2 0.00621 0.00294 -0.00147
K3 0.00384 0.00170 0.00281
K4 -0.00006 -0.00008 0.00075
K5 -0.00071 0.00001 0.00066
K6 0.00027 0.00053 0.00013
Rb1 -0.00003 -0.00002 -0.00012
Rb2 0.00000 -0.00004 -0.00004
Rb3 0.00002 -0.00015 -0.00005
Rb4 -0.00021 -0.00029 -0.00005
Rb5 0.00000 0.00002 0.00011
Rb6 0.00013 0.00009 0.00001
Rb7 0.00053 0.00128 0.00048
Cs1 -0.00006 0.00009 -0.00021
Cs2 -0.00006 -0.00012 -0.00028
Cs3 0.00027 0.00002 -0.00014
Cs4 0.00015 0.00036 -0.00027
Cs5 0.00004 -0.00016 0.00010
Cs6 0.00014 -0.00007 0.00002
Cs7 -0.00045 0.00238 -0.00194
Tl1 0.00274 0.00164 0.00395
Tl2 -0.00009 -0.00075 -0.00041
Tl3 -0.00257 0.00169 -0.00125
Tl4 0.00160 0.01151 0.00382
Tl5 -0.01045 -0.03155 0.00490
Tl6 0.00086 0.00045 0.00002
Tl7 -0.00200 0.00955 -0.01113

Tl5 moved by -0.00595 -0.01377 -0.00001; energy -155623.976826
N1 0.00028 -0.00001 0.00086
N2 0.00029 0.00031 0.00070
N3 -0.00082 0.00136 -0.00014
N4 0.00030 -0.00116 0.00020
N5 -0.00056 -0.00016 0.00080
N6 0.00059 0.00030 0.00037
N7 -0.00033 -0.00016 -0.00113
N8 0.00022 -0.00049 -0.00091
N9 -0.00090 -0.00036 -0.00039
K1 -0.00058 0.00086 0.00022
K2 -0.00618 -0.00270 0.00156
K3 -0.00388 -0.00165 -0.00272
K4 0.00031 0.00008 -0.00026
K5 0.00006 -0.00024 -0.00049
K6 -0.00013 -0.00017 -0.00037
Rb1 -0.00002 0.00003 -0.00014
Rb2 0.00002 -0.00006 -0.00003
Rb3 0.00001 -0.00019 0.00003
Rb4 0.00017 -0.00002 -0.00005
Rb5 -0.00008 -0.00005 0.00008
Rb6 0.00013 0.00014 0.00006
Rb7 -0.00014 -0.00123 0.00028
Cs1 -0.00011 0.00021 -0.00028
Cs2 0.00011 0.00034 0.00044
Cs3 -0.00007 0.00012 0.00015
Cs4 0.00017 0.00027 -0.00040
Cs5 0.00013 -0.00021 0.00004
Cs6 0.00036 0.00002 -0.00001
Cs7 0.00017 -0.00238 0.00202
Tl1 -0.00291 -0.00140 -0.00355
Tl2 0.00006 0.00044 0.00030
Tl3 0.00257 -0.00168 0.00118
Tl4 -0.00147 -0.01189 -0.00411
Tl5 0.01047 0.03244 -0.00577
Tl6 -0.00068 -0.00096 0.00020
Tl7 0.00249 -0.00976 0.01125

Tl5 moved by 0.00009 0.00040 0.01499; energy -155623.976772
N1 -0.00014 -0.00001 0.00032
N2 0.00053 0.00011 0.00029
N3 -0.00069 0.00126 0.00000
N4 0.00048 -0.00099 -0.00005
N5 -0.00032 -0.00014 0.00065
N6 0.00049 0.00021 0.00039
N7 -0.00010 -0.00016 -0.00014
N8 -0.00005 -0.00031 -0.00066
N9 -0.00078 -0.00039 -0.00054
K1 -0.00264 0.00029 0.00089
K2 -0.00151 -0.00105 -0.00052
K3 0.00377 0.00215 0.00245
K4 -0.00202 0.00153 0.00544
K5 -0.00013 -0.00031 -0.00006
K6 0.00042 0.00014 -0.00007
Rb1 -0.00002 0.00000 -0.00016
Rb2 0.00001 -0.00005 -0.00003
Rb3 -0.00001 -0.00016 0.00003
Rb4 0.00011 -0.00003 -0.00035
Rb5 -0.00018 0.00000 -0.00014
Rb6 0.00014 0.00009 0.00007
Rb7 0.00012 0.00036 0.00086
Cs1 -0.00013 0.00019 -0.00025
Cs2 0.00009 0.00014 0.00017
Cs3 0.00008 0.00006 0.00011
Cs4 0.00018 0.00029 -0.00035
Cs5 0.00005 -0.00027 0.00012
Cs6 0.00015 -0.00010 0.00020
Cs7 0.00037 -0.00147 0.00154
Tl1 0.01103 0.00330 0.01517
Tl2 -0.00027 -0.00038 0.00006
Tl3 0.00104 -0.00216 -0.00010
Tl4 0.00054 0.00132 0.00164
Tl5 -0.01137 0.01005 -0.03601
Tl6 -0.00020 -0.00042 0.00054
Tl7 0.00097 -0.01310 0.00849

Tl5 moved by -0.00009 -0.00040 -0.01499; energy -155623.976808
N1 0.00012 -0.00031 0.00037
N2 0.00034 0.00011 0.00051
N3 -0.00050 0.00114 -0.00014
N4 -0.00004 -0.00104 0.00026
N5 -0.00042 -0.00002 0.00054
N6 0.00065 0.00072 -0.00004
N7 -0.00015 0.00021 -0.00080
N8 0.00029 -0.00021 -0.00043
N9 -0.00111 -0.00065 -0.00014
K1 0.00233 -0.00041 -0.00109
K2 0.00129 0.00120 0.00066
K3 -0.00376 -0.00211 -0.00229
K4 0.00240 -0.00162 -0.00518
K5 -0.00052 0.00009 0.00023
K6 -0.00029 0.00023 -0.00015
Rb1 -0.00003 0.00001 -0.00010
Rb2 0.00001 -0.00005 -0.00004
Rb3 0.00004 -0.00017 -0.00005
Rb4 -0.00015 -0.00029 0.00025
Rb5 0.00010 -0.00002 0.00033
Rb6 0.00012 0.00014 0.00000
Rb7 0.00025 -0.00037 -0.00013
Cs1 -0.00004 0.00011 -0.00024
Cs2 -0.00004 0.00008 -0.00001
Cs3 0.00012 0.00009 -0.00010
Cs4 0.00014 0.00034 -0.00032
Cs5 0.00011 -0.00010 0.00002
Cs6 0.00035 0.00006 -0.00019
Cs7 -0.00062 0.00147 -0.00144
Tl1 -0.01066 -0.00296 -0.01420
Tl2 0.00026 0.00009 -0.00019
Tl3 -0.00109 0.00215 -0.00003
Tl4 -0.00043 -0.00112 -0.00175
Tl5 0.01116 -0.00935 0.03467
Tl6 0.00035 -0.00010 -0.00028
Tl7 -0.00056 0.01267 -0.00852

Tl6 moved by 0.01500 -0.00003 0.00000; energy -155623.976815
N1 -0.00015 -0.00023 0.00027
N2 0.00021 0.00036 0.00048
N3 -0.00045 0.00111 -0.00009
N4 0.00011 -0.00088 0.00016
N5 -0.00047 0.00015 0.00055
N6 0.00049 0.00007 0.00026
N7 0.00003 0.00000 -0.00020
N8 0.00032 -0.00056 -0.00064
N9 -0.00074 -0.00011 -0.00042
K1 0.00035 -0.00050 0.00007
K2 0.00352 0.00337 0.00363
K3 -0.00021 0.00002 -0.00008
K4 0.00043 0.00011 0.00004
K5 0.00182 0.00111 -0.00478
K6 0.00146 -0.00055 0.00090
Rb1 -0.00004 0.00000 -0.00012
Rb2 0.00000 -0.00005 -0.00005
Rb3 0.00002 -0.00016 -0.00002
Rb4 -0.00005 -0.00024 -0.00012
Rb5 -0.00001 -0.00001 0.00016
Rb6 0.00013 0.00011 0.00006
Rb7 0.00637 0.00019 0.00036
Cs1 -0.00003 0.00016 -0.00020
Cs2 0.00004 0.00002 -0.00053
Cs3 0.00014 0.00035 -0.00011
Cs4 0.00015 0.00032 -0.00030
Cs5 0.00003 -0.00019 0.00006
Cs6 0.00029 0.00000 -0.00006
Cs7 0.00079 -0.00044 -0.00286
Tl1 0.00026 -0.00014 0.00015
Tl2 0.00350 0.00459 0.00531
Tl3 0.00118 0.00276 -0.00247
Tl4 0.00568 -0.00318 0.00683
Tl5 0.00036 0.00088 -0.00065
Tl6 -0.02919 -0.00012 -0.00264
Tl7 0.00365 -0.00831 -0.00295

Tl6 moved by -0.01500 0.00003 0.00000; energy -155623.976853
N1 0.00013 -0.00008 0.00043
N2 0.00066 -0.00014 0.00031
N3 -0.00074 0.00128 -0.00004
N4 0.00033 -0.00114 0.00005
N5 -0.00027 -0.00032 0.00063
N6 0.00065 0.00087 0.00009
N7 -0.00028 0.00004 -0.00075
N8 -0.00010 0.00005 -0.00044
N9 -0.00114 -0.00092 -0.00026
K1 -0.00061 0.00038 -0.00028
K2 -0.00378 -0.00331 -0.00361
K3 0.00029 0.00005 0.00024
K4 -0.00017 -0.00012 0.00043
K5 -0.00249 -0.00134 0.00505
K6 -0.00129 0.00088 -0.00108
Rb1 -0.00002 0.00002 -0.00013
Rb2 0.00002 -0.00006 -0.00002
Rb3 0.00001 -0.00017 0.00000
Rb4 0.00002 -0.00007 0.00001
Rb5 -0.00008 -0.00001 0.00003
Rb6 0.00013 0.00012 0.00001
Rb7 -0.00575 -0.00018 0.00035
Cs1 -0.00014 0.00014 -0.00028
Cs2 0.00001 0.00021 0.00070
Cs3 0.00005 -0.00021 0.00013
Cs4 0.00017 0.00031 -0.00037
Cs5 0.00014 -0.00018 0.00008
Cs6 0.00021 -0.00005 0.00007
Cs7 -0.00102 0.00040 0.00292
Tl1 -0.00043 0.00041 0.00026
Tl2 -0.00355 -0.00481 -0.00538
Tl3 -0.00124 -0.00279 0.00236
Tl4 -0.00563 0.00349 -0.00711
Tl5 -0.00013 -0.00060 -0.00006
Tl6 0.02932 -0.00070 0.00292
Tl7 -0.00326 0.00855 0.00273

Tl6 moved by 0.00595 0.01377 0.00001; energy -155623.976698
N1 0.00001 -0.00015 0.00048
N2 0.00072 -0.00035 0.00017
N3 -0.00074 0.00138 -0.00022
N4 0.00032 -0.00123 0.00024
N5 -0.00005 -0.00002 -0.00003
N6 0.00081 0.00058 -0.00026
N7 -0.00014 -0.00005 -0.00066
N8 -0.00044 0.00067 -0.00021
N9 -0.00139 -0.00076 0.00005
K1 -0.00005 0.00385 -0.00096
K2 0.00485 0.00431 0.00521
K3 -0.00007 -0.00018 -0.00015
K4 0.00019 0.00004 0.00018
K5 0.00152 -0.00010 -0.00411
K6 0.00003 0.00043 -0.00106
Rb1 -0.00002 0.00003 -0.00013
Rb2 0.00000 -0.00007 -0.00004
Rb3 0.00001 -0.00017 0.00001
Rb4 0.00006 -0.00008 -0.00001
Rb5 -0.00007 -0.00003 0.00014
Rb6 0.00015 0.00014 0.00007
Rb7 0.00238 -0.00061 0.00036
Cs1 -0.00011 0.00019 -0.00020
Cs2 -0.00002 0.00016 -0.00042
Cs3 -0.00009 0.00000 -0.00011
Cs4 0.00016 0.00031 -0.00033
Cs5 0.00014 -0.00021 0.00013
Cs6 0.00038 0.00017 -0.00004
Cs7 -0.00037 -0.00059 0.00060
Tl1 0.00043 0.00078 0.00126
Tl2 0.00760 0.01262 0.01250
Tl3 0.00379 0.01498 -0.00538
Tl4 -0.00268 0.00306 -0.00419
Tl5 0.00055 0.00102 -0.00064
Tl6 -0.01138 -0.05076 -0.00418
Tl7 -0.00648 0.01062 0.00191

Tl6 moved by -0.00595 -0.01377 -0.00001; energy -155623.976653
N1 -0.00003 -0.00016 0.00021
N2 0.00014 0.00059 0.00063
N3 -0.00045 0.00101 0.00009
N4 0.00011 -0.00079 -0.00003
N5 -0.00069 -0.00014 0.00123
N6 0.00032 0.00033 0.00062
N7 -0.00010 0.00010 -0.00029
N8 0.00068 -0.00121 -0.00089
N9 -0.00048 -0.00025 -0.00074
K1 -0.00019 -0.00415 0.00079
K2 -0.00521 -0.00425 -0.00525
K3 0.00015 0.00026 0.00032
K4 0.00007 -0.00004 0.00029
K5 -0.00216 -0.00009 0.00429
K6 0.00010 -0.00007 0.00082
Rb1 -0.00003 -0.00002 -0.00012
Rb2 0.00002 -0.00004 -0.00003
Rb3 0.00002 -0.00016 -0.00003
Rb4 -0.00010 -0.00023 -0.00009
Rb5 -0.00002 0.00001 0.00004
Rb6 0.00011 0.00009 0.00000
Rb7 -0.00197 0.00057 0.00037
Cs1 -0.00005 0.00011 -0.00028
Cs2 0.00007 0.00006 0.00057
Cs3 0.00029 0.00013 0.00012
Cs4 0.00016 0.00032 -0.00034
Cs5 0.00003 -0.00017 0.00001
Cs6 0.00012 -0.00022 0.00005
Cs7 0.00013 0.00056 -0.00047
Tl1 -0.00057 -0.00047 -0.00087
Tl2 -0.00737 -0.01250 -0.01205
Tl3 -0.00363 -0.01430 0.00496
Tl4 0.00276 -0.00293 0.00408
Tl5 -0.00032 -0.00069 -0.00008
Tl6 0.01149 0.04916 0.00419
Tl7 0.00665 -0.01043 -0.00214

Tl6 moved by 0.00009 0.00040 0.01499; energy -155623.976778
N1 -0.00048 -0.00025 -0.00001
N2 0.00036 0.00040 0.00081
N3 0.00004 0.00072 0.00029
N4 -0.00023 -0.00055 -0.00004
N5 -0.00081 0.00008 0.00164
N6 -0.00059 -0.00108 0.00115
N7 0.00036 0.00002 0.00009
N8 0.00049 -0.00092 -0.00153
N9 0.00007 0.00118 -0.00100
K1 -0.00062 -0.00080 0.00052
K2 0.00385 0.00350 0.00335
K3 -0.00065 -0.00013 -0.00009
K4 0.00039 -0.00008 0.00017
K5 -0.00569 -0.00239 0.00743
K6 0.00093 -0.00097 0.00134
Rb1 -0.00002 0.00000 -0.00013
Rb2 0.00002 -0.00005 -0.00005
Rb3 0.00001 -0.00016 0.00000
Rb4 0.00000 -0.00024 -0.00010
Rb5 -0.00004 -0.00003 0.00016
Rb6 0.00012 0.00012 0.00004
Rb7 0.00058 -0.00015 0.00009
Cs1 0.00000 0.00007 -0.00019
Cs2 -0.00006 0.00038 -0.00041
Cs3 0.00022 0.00012 -0.00051
Cs4 0.00015 0.00036 -0.00032
Cs5 -0.00001 -0.00011 0.00002
Cs6 0.00010 -0.00004 -0.00040
Cs7 -0.00273 0.00088 0.00597
Tl1 -0.00051 0.00106 0.00025
Tl2 0.00653 0.00959 0.01075
Tl3 -0.00238 -0.00442 -0.00002
Tl4 0.00665 -0.00400 0.00893
Tl5 -0.00011 0.00016 0.00006
Tl6 -0.00280 -0.00524 -0.03716
Tl7 -0.00314 0.00298 -0.00111

Tl6 moved by -0.00009 -0.00040 -0.01499; energy -155623.976768
N1 0.00046 -0.00007 0.00070
N2 0.00050 -0.00018 -0.00001
N3 -0.00123 0.00167 -0.00042
N4 0.00066 -0.00147 0.00025
N5 0.00006 -0.00024 -0.00044
N6 0.00174 0.00202 -0.00081
N7 -0.00060 0.00003 -0.00103
N8 -0.00025 0.00040 0.00043
N9 -0.00196 -0.00223 0.00032
K1 0.00036 0.00066 -0.00074
K2 -0.00412 -0.00340 -0.00323
K3 0.00073 0.00021 0.00026
K4 -0.00013 0.00007 0.00030
K5 0.00483 0.00210 -0.00701
K6 -0.00075 0.00130 -0.00153
Rb1 -0.00003 0.00001 -0.00012
Rb2 0.00000 -0.00005 -0.00002
Rb3 0.00002 -0.00017 -0.00002
Rb4 -0.00003 -0.00008 0.00000
Rb5 -0.00004 0.00001 0.00002
Rb6 0.00014 0.00011 0.00003
Rb7 -0.00023 0.00014 0.00065
Cs1 -0.00017 0.00023 -0.00030
Cs2 0.00012 -0.00015 0.00057
Cs3 -0.00002 0.00002 0.00052
Cs4 0.00017 0.00028 -0.00035
Cs5 0.00018 -0.00026 0.00012
Cs6 0.00040 0.00000 0.00040
Cs7 0.00263 -0.00097 -0.00609
Tl1 0.00034 -0.00080 0.00014
Tl2 -0.00634 -0.00949 -0.01064
Tl3 0.00239 0.00443 -0.00004
Tl4 -0.00680 0.00441 -0.00926
Tl5 0.00033 0.00011 -0.00075
Tl6 0.00313 0.00430 0.03735
Tl7 0.00354 -0.00297 0.00077

Tl7 moved by 0.01500 -0.00003 0.00000; energy -155623.976763
N1 0.00080 0.00039 0.00112
N2 0.00050 -0.00001 0.00012
N3 -0.00136 0.00239 -0.00098
N4 0.00129 -0.00229 0.00050
N5 -0.00003 -0.00049 0.00020
N6 0.00180 0.00258 -0.00121
N7 -0.00114 -0.00030 -0.00124
N8 -0.00020 0.00023 -0.00034
N9 -0.00200 -0.00237 0.00079
K1 0.00339 -0.00292 -0.00085
K2 0.00031 -0.00041 0.00022
K3 -0.00084 -0.00008 -0.00003
K4 0.00051 -0.00013 0.00033
K5 -0.00041 -0.00069 0.00022
K6 0.00010 0.00066 0.00026
Rb1 0.00000 0.00002 -0.00015
Rb2 0.00001 -0.00005 -0.00001
Rb3 0.00000 -0.00017 0.00000
Rb4 -0.00002 -0.00016 -0.00010
Rb5 -0.00005 0.00003 -0.00002
Rb6 0.00013 0.00008 0.00002
Rb7 0.00443 0.00394 0.00192
Cs1 -0.00021 0.00018 -0.00022
Cs2 0.00008 -0.00009 0.00045
Cs3 0.00177 -0.00013 -0.00372
Cs4 0.00017 0.00025 -0.00047
Cs5 0.00021 -0.00034 0.00013
Cs6 0.00008 0.00018 0.00001
Cs7 -0.00007 0.00013 0.00042
Tl1 0.00715 0.01491 0.00223
Tl2 0.01765 -0.00379 0.01014
Tl3 0.01701 0.00245 -0.01305
Tl4 -0.00075 0.00093 0.00114
Tl5 -0.00110 -0.00184 0.00054
Tl6 0.00356 -0.00906 -0.00308
Tl7 -0.05277 -0.00405 0.00469

Tl7 moved by -0.01500 0.00003 0.00000; energy -155623.976554
N1 -0.00084 -0.00071 -0.00044
N2 0.00036 0.00025 0.00068
N3 0.00019 -0.00002 0.00087
N4 -0.00087 0.00029 -0.00030
N5 -0.00073 0.00034 0.00101
N6 -0.00068 -0.00171 0.00160
N7 0.00092 0.00035 0.00032
N8 0.00045 -0.00077 -0.00078
N9 0.00015 0.00139 -0.00151
K1 -0.00378 0.00292 0.00063
K2 -0.00050 0.00057 -0.00009
K3 0.00094 0.00015 0.00022
K4 -0.00024 0.00012 0.00016
K5 -0.00024 0.00048 -0.00008
K6 0.00004 -0.00029 -0.00052
Rb1 -0.00005 -0.00001 -0.00011
Rb2 0.00001 -0.00006 -0.00006
Rb3 0.00003 -0.00016 -0.00002
Rb4 -0.00001 -0.00015 0.00001
Rb5 -0.00003 -0.00005 0.00021
Rb6 0.00013 0.00015 0.00005
Rb7 -0.00421 -0.00409 -0.00125
Cs1 0.00005 0.00012 -0.00026
Cs2 -0.00003 0.00031 -0.00031
Cs3 -0.00160 0.00028 0.00382
Cs4 0.00015 0.00038 -0.00020
Cs5 -0.00005 -0.00004 0.00001
Cs6 0.00042 -0.00023 -0.00001
Cs7 -0.00016 -0.00016 -0.00030
Tl1 -0.00720 -0.01415 -0.00177
Tl2 -0.01684 0.00331 -0.00976
Tl3 -0.01656 -0.00241 0.01252
Tl4 0.00086 -0.00072 -0.00117
Tl5 0.00131 0.00204 -0.00117
Tl6 -0.00335 0.00826 0.00319
Tl7 0.05200 0.00403 -0.00521

Tl7 moved by 0.00595 0.01377 0.00001; energy -155623.976713
N1 0.00040 0.00019 0.00087
N2 0.00033 0.00013 0.00043
N3 -0.00096 0.00167 -0.00042
N4 0.00073 -0.00150 0.00030
N5 -0.00018 -0.00016 0.00047
N6 0.00123 0.00210 -0.00087
N7 -0.00066 -0.00028 -0.00094
N8 0.00009 -0.00017 -0.00064
N9 -0.00162 -0.00188 0.00038
K1 -0.00208 0.00051 -0.00018
K2 -0.00023 -0.00035 0.00020
K3 -0.00035 0.00026 0.00008
K4 0.00034 0.00036 0.00052
K5 -0.00028 0.00230 -0.00226
K6 -0.00002 0.00007 0.00024
Rb1 -0.00002 0.00002 -0.00014
Rb2 0.00001 -0.00005 -0.00002
Rb3 0.00001 -0.00017 -0.00002
Rb4 -0.00010 -0.00020 -0.00016
Rb5 -0.00005 0.00000 -0.00001
Rb6 0.00012 0.00008 0.00005
Rb7 0.00546 0.00376 0.00201
Cs1 -0.00011 0.00014 -0.00031
Cs2 0.00019 0.00004 0.00008
Cs3 0.00087 -0.00027 -0.00134
Cs4 0.00016 0.00028 -0.00044
Cs5 0.00016 -0.00027 0.00000
Cs6 0.00014 0.00006 0.00000
Cs7 -0.00026 0.00011 0.00035
Tl1 0.01573 0.02364 0.00628
Tl2 0.00395 -0.00358 0.00180
Tl3 0.00900 0.00001 -0.00693
Tl4 0.00098 0.00063 0.00756
Tl5 -0.00201 0.00984 -0.01234
Tl6 -0.00616 0.01010 0.00125
Tl7 -0.02479 -0.04739 0.00410

Tl7 moved by -0.00595 -0.01377 -0.00001; energy -155623.976600
N1 -0.00042 -0.00050 -0.00019
N2 0.00053 0.00009 0.00036
N3 -0.00023 0.00072 0.00030
N4 -0.00030 -0.00051 -0.00009
N5 -0.00056 0.00001 0.00073
N6 -0.00010 -0.00118 0.00123
N7 0.00042 0.00033 0.00000
N8 0.00015 -0.00035 -0.00046
N9 -0.00026 0.00086 -0.00108
K1 0.00181 -0.00065 -0.00004
K2 0.00003 0.00052 -0.00006
K3 0.00044 -0.00019 0.00009
K4 -0.00008 -0.00037 -0.00005
K5 -0.00036 -0.00262 0.00251
K6 0.00016 0.00031 -0.00048
Rb1 -0.00003 -0.00001 -0.00012
Rb2 0.00001 -0.00006 -0.00005
Rb3 0.00002 -0.00016 0.00000
Rb4 0.00006 -0.00011 0.00005
Rb5 -0.00003 -0.00002 0.00019
Rb6 0.00014 0.00015 0.00002
Rb7 -0.00528 -0.00389 -0.00135
Cs1 -0.00006 0.00016 -0.00018
Cs2 -0.00013 0.00018 0.00008
Cs3 -0.00067 0.00042 0.00136
Cs4 0.00015 0.00035 -0.00023
Cs5 0.00001 -0.00011 0.00013
Cs6 0.00036 -0.00010 0.00001
Cs7 0.00002 -0.00014 -0.00024
Tl1 -0.01500 -0.02225 -0.00562
Tl2 -0.00402 0.00321 -0.00193
Tl3 -0.00893 -0.00011 0.00676
Tl4 -0.00087 -0.00038 -0.00768
Tl5 0.00213 -0.00933 0.01119
Tl6 0.00655 -0.01077 -0.00109
Tl7 0.02434 0.04649 -0.00411

Tl7 moved by 0.00009 0.00040 0.01499; energy -155623.976643
N1 -0.00088 -0.00047 -0.00097
N2 0.00009 0.00053 0.00113
N3 0.00044 0.00012 0.00083
N4 -0.00105 0.00011 -0.00012
N5 -0.00068 0.00061 0.00171
N6 -0.00050 -0.00190 0.00157
N7 0.00093 0.00035 0.00118
N8 0.00087 -0.00100 -0.00165
N9 0.00016 0.00146 -0.00138
K1 0.00009 -0.00039 0.00003
K2 -0.00004 0.00024 0.00067
K3 0.00020 0.00006 0.00008
K4 -0.00015 0.00029 0.00005
K5 -0.00035 -0.00244 0.00115
K6 0.00030 -0.00016 -0.00052
Rb1 -0.00003 0.00001 -0.00012
Rb2 0.00001 -0.00006 -0.00006
Rb3 0.00001 -0.00020 0.00001
Rb4 -0.00027 -0.00032 -0.00024
Rb5 -0.00006 -0.00008 0.00018
Rb6 0.00009 0.00018 0.00010
Rb7 0.00238 0.00149 0.00117
Cs1 0.00003 0.00007 -0.00015
Cs2 0.00007 -0.00017 -0.00084
Cs3 -0.00394 0.00011 0.00516
Cs4 0.00015 0.00037 -0.00022
Cs5 -0.00008 -0.00017 -0.00007
Cs6 0.00020 -0.00001 -0.00038
Cs7 -0.00008 -0.00023 0.00025
Tl1 0.00132 0.00473 -0.00085
Tl2 0.00867 -0.00227 0.00387
Tl3 -0.01205 -0.00178 0.00654
Tl4 0.00179 0.00814 0.01907
Tl5 0.00067 -0.01178 0.00801
Tl6 -0.00294 0.00351 -0.00082
Tl7 0.00464 0.00109 -0.04443

Tl7 moved by -0.00009 -0.00040 -0.01499; energy -155623.976792
N1 0.00084 0.00015 0.00164
N2 0.00078 -0.00030 -0.00034
N3 -0.00161 0.00226 -0.00096
N4 0.00147 -0.00212 0.00033
N5 -0.00007 -0.00076 -0.00053
N6 0.00163 0.00281 -0.00121
N7 -0.00117 -0.00029 -0.00210
N8 -0.00065 0.00049 0.00056
N9 -0.00203 -0.00247 0.00069
K1 -0.00034 0.00024 -0.00025
K2 -0.00016 -0.00008 -0.00055
K3 -0.00012 0.00002 0.00008
K4 0.00041 -0.00030 0.00042
K5 -0.00030 0.00216 -0.00096
K6 -0.00016 0.00053 0.00028
Rb1 -0.00002 0.00000 -0.00013
Rb2 0.00000 -0.00005 -0.00001
Rb3 0.00002 -0.00014 -0.00003
Rb4 0.00024 0.00001 0.00013
Rb5 -0.00002 0.00006 0.00001
Rb6 0.00017 0.00005 -0.00003
Rb7 -0.00203 -0.00150 -0.00041
Cs1 -0.00020 0.00023 -0.00033
Cs2 -0.00001 0.00039 0.00099
Cs3 0.00399 0.00003 -0.00494
Cs4 0.00017 0.00026 -0.00045
Cs5 0.00024 -0.00020 0.00020
Cs6 0.00030 -0.00004 0.00038
Cs7 -0.00016 0.00019 -0.00014
Tl1 -0.00156 -0.00453 0.00119
Tl2 -0.00856 0.00194 -0.00401
Tl3 0.01232 0.00179 -0.00671
Tl4 -0.00170 -0.00840 -0.02021
Tl5 -0.00045 0.01255 -0.00896
Tl6 0.00313 -0.00403 0.00111
Tl7 -0.00439 -0.00095 0.04525
```

The force constants are Φ(iα, jβ) = −ΔF(jβ)/Δu(iα), with the forces at rest taken off. In the first cell the force on N1 changes by -0.42476 eV/Å along its shift, so its spring that way is 0.42476/0.015 = 28.317 eV/Å² from this one sense. The two senses are averaged, and symmetry supplies the other atoms.

An exact Φ is symmetric, and each row sums to zero over the atoms, since moving the whole crystal costs nothing. The raw one is asymmetric by 0.0032 eV/Å² in root mean square and 0.072 at most, and its sums miss zero by up to 0.00066. Both faults were taken out. That repair, weighted by the masses and applied to a mode's eigenvector, measures the mode's noise, which is taken as no less than the root-mean-square asymmetry divided by the mode's mean mass, weighted by the squared displacements. For the lowest mode its size is 5.99e-05 eV/Å²/amu, which is worth 521.47 × √5.99e-05 = 4.0 cm⁻¹. A mode whose frequency is under its own noise can't be told from zero.

Each site's own block of Φ gives the springs that hold it when all other atoms stand still, and the frequencies at which it would rattle alone:

| Site | Atoms | Principal springs (eV/Å²) | Lone frequencies (cm⁻¹) |
| --- | --- | --- | --- |
| N1 | 1 | 1.59 2.49 75.15 | 176 220 1208 |
| N2 | 1 | 3.48 4.63 82.47 | 260 300 1265 |
| N3 | 1 | 1.66 2.73 76.76 | 179 230 1221 |
| N4 | 1 | 1.42 2.08 77.20 | 166 201 1224 |
| N5 | 1 | 3.13 4.11 81.09 | 247 282 1255 |
| N6 | 1 | 0.98 2.90 73.27 | 138 237 1193 |
| N7 | 1 | 2.36 2.62 75.32 | 214 225 1209 |
| N8 | 1 | 13.10 14.11 147.53 | 504 523 1692 |
| N9 | 1 | 1.71 2.08 72.49 | 182 201 1186 |
| K1 | 1 | 0.75 1.02 1.48 | 72 84 101 |
| K2 | 1 | 0.94 0.98 1.94 | 81 82 116 |
| K3 | 1 | 0.74 0.85 1.48 | 72 77 102 |
| K4 | 1 | 0.53 0.71 0.97 | 60 70 82 |
| K5 | 1 | 0.77 1.32 1.85 | 73 96 114 |
| K6 | 1 | 1.08 1.41 2.38 | 87 99 129 |
| Rb1 | 1 | 0.27 0.36 0.46 | 29 34 38 |
| Rb2 | 1 | 0.25 0.35 0.38 | 28 33 35 |
| Rb3 | 1 | 0.26 0.38 0.42 | 29 35 36 |
| Rb4 | 1 | 0.40 0.44 0.50 | 36 38 40 |
| Rb5 | 1 | 0.32 0.38 0.49 | 32 35 40 |
| Rb6 | 1 | 0.30 0.41 0.44 | 31 36 37 |
| Rb7 | 1 | 0.91 1.02 1.59 | 54 57 71 |
| Cs1 | 1 | 1.00 1.39 1.90 | 45 53 62 |
| Cs2 | 1 | 1.69 2.06 2.73 | 59 65 75 |
| Cs3 | 1 | 1.60 2.14 2.81 | 57 66 76 |
| Cs4 | 1 | 0.35 1.00 1.60 | 27 45 57 |
| Cs5 | 1 | 0.98 1.67 1.97 | 45 58 63 |
| Cs6 | 1 | 0.76 2.01 3.23 | 40 64 81 |
| Cs7 | 1 | 0.65 0.76 1.07 | 36 39 47 |
| Tl1 | 1 | 1.99 2.13 4.20 | 51 53 75 |
| Tl2 | 1 | 1.22 2.35 3.78 | 40 56 71 |
| Tl3 | 1 | 2.28 2.56 3.73 | 55 58 70 |
| Tl4 | 1 | 1.72 2.24 3.62 | 48 55 69 |
| Tl5 | 1 | 1.33 2.11 3.41 | 42 53 67 |
| Tl6 | 1 | 1.89 2.50 3.67 | 50 58 70 |
| Tl7 | 1 | 2.83 3.11 3.84 | 61 64 71 |

### The modes

Dividing Φ by the square roots of the two masses gives the dynamical matrix, whose eigenvalues are the squared frequencies. Three are the crystal's rigid translations, which leaves 105 optical modes. The matrix was first split by the point group's representations, so that each mode has a label however close two frequencies lie. By symmetry the optical modes are 105A, allowed in both Raman and infrared spectra.

For the highest mode the eigenvalue is 15.8246 eV/Å²/amu, and 521.47 × √15.8246 = 2074.4 cm⁻¹. The number of atoms that take part is the inverse of the sum of the squares of their shares of the kinetic energy.

| Mode | cm⁻¹ | THz | Symmetry | Allowed in | Atoms taking part | Kinetic energy and motion |
| --- | --- | --- | --- | --- | --- | --- |
| 1 | 9.6 | 0.29 | A | Raman and infrared | 8.0 | Rb 73% |
| 2 | 12.6 | 0.38 | A | Raman and infrared | 7.3 | Rb 80% |
| 3 | 14.6 | 0.44 | A | Raman and infrared | 14.7 | Cs 55%, Rb 24% |
| 4 | 16.7 | 0.50 | A | Raman and infrared | 15.2 | Cs 47%, Rb 23%, Tl 22% |
| 5 | 17.2 | 0.52 | A | Raman and infrared | 9.4 | Rb 67%, Cs 19% |
| 6 | 20.2 | 0.61 | A | Raman and infrared | 8.5 | Cs 42%, Rb 41% |
| 7 | 21.1 | 0.63 | A | Raman and infrared | 13.6 | Tl 41%, Rb 41% |
| 8 | 22.3 | 0.67 | A | Raman and infrared | 7.8 | Rb 82% |
| 9 | 24.1 | 0.72 | A | Raman and infrared | 11.1 | Rb 57%, Tl 24%, Cs 16% |
| 10 | 25.4 | 0.76 | A | Raman and infrared | 9.1 | Rb 70%, Tl 16% |
| 11 | 25.7 | 0.77 | A | Raman and infrared | 9.6 | Rb 75% |
| 12 | 27.0 | 0.81 | A | Raman and infrared | 12.7 | Cs 47%, Rb 28%, Tl 19% |
| 13 | 27.5 | 0.82 | A | Raman and infrared | 13.8 | Tl 41%, Cs 30%, Rb 22% |
| 14 | 28.0 | 0.84 | A | Raman and infrared | 8.7 | Cs 38%, Tl 28%, Rb 25% |
| 15 | 30.3 | 0.91 | A | Raman and infrared | 12.3 | Rb 49%, Cs 23%, Tl 23% |
| 16 | 30.4 | 0.91 | A | Raman and infrared | 9.0 | Rb 61%, Cs 22% |
| 17 | 31.6 | 0.95 | A | Raman and infrared | 10.1 | Rb 54%, Cs 33% |
| 18 | 32.2 | 0.96 | A | Raman and infrared | 11.9 | Rb 48%, Tl 33%, Cs 15% |
| 19 | 33.6 | 1.01 | A | Raman and infrared | 8.9 | Rb 54%, Cs 33% |
| 20 | 35.0 | 1.05 | A | Raman and infrared | 7.4 | Cs 59%, Rb 21%, Tl 15% |
| 21 | 35.9 | 1.07 | A | Raman and infrared | 11.5 | Cs 52%, Rb 32% |
| 22 | 36.2 | 1.09 | A | Raman and infrared | 13.9 | Cs 56%, Rb 22% |
| 23 | 37.4 | 1.12 | A | Raman and infrared | 8.0 | Rb 67%, Cs 17% |
| 24 | 37.7 | 1.13 | A | Raman and infrared | 16.4 | Rb 36%, Cs 28%, Tl 28% |
| 25 | 38.0 | 1.14 | A | Raman and infrared | 6.4 | Rb 70%, Cs 20% |
| 26 | 39.4 | 1.18 | A | Raman and infrared | 16.4 | Tl 38%, Cs 33%, Rb 20% |
| 27 | 39.9 | 1.20 | A | Raman and infrared | 11.8 | Rb 38%, Cs 27%, Tl 26% |
| 28 | 41.0 | 1.23 | A | Raman and infrared | 13.4 | Cs 40%, Tl 39% |
| 29 | 41.5 | 1.25 | A | Raman and infrared | 12.6 | Tl 56%, Cs 27% |
| 30 | 41.6 | 1.25 | A | Raman and infrared | 9.4 | Tl 60%, Cs 20% |
| 31 | 42.2 | 1.26 | A | Raman and infrared | 13.1 | Rb 38%, Cs 33%, Tl 25% |
| 32 | 43.3 | 1.30 | A | Raman and infrared | 6.6 | Rb 73% |
| 33 | 44.7 | 1.34 | A | Raman and infrared | 12.8 | Cs 54%, Rb 26% |
| 34 | 45.3 | 1.36 | A | Raman and infrared | 10.4 | Cs 35%, Rb 28%, Tl 24% |
| 35 | 45.4 | 1.36 | A | Raman and infrared | 14.6 | Cs 46%, Rb 25%, Tl 16% |
| 36 | 46.0 | 1.38 | A | Raman and infrared | 11.3 | Rb 67%, Cs 19% |
| 37 | 47.2 | 1.42 | A | Raman and infrared | 12.2 | Rb 49%, Cs 28% |
| 38 | 48.1 | 1.44 | A | Raman and infrared | 8.9 | Cs 51%, Rb 41% |
| 39 | 48.5 | 1.45 | A | Raman and infrared | 11.8 | Tl 48%, Cs 38% |
| 40 | 49.4 | 1.48 | A | Raman and infrared | 14.1 | Tl 44%, Cs 27%, Rb 20% |
| 41 | 49.9 | 1.50 | A | Raman and infrared | 14.1 | Cs 40%, Rb 28%, Tl 19% |
| 42 | 50.4 | 1.51 | A | Raman and infrared | 9.3 | Rb 74% |
| 43 | 51.1 | 1.53 | A | Raman and infrared | 15.3 | Tl 51%, Cs 23% |
| 44 | 51.9 | 1.56 | A | Raman and infrared | 16.4 | Rb 40%, Cs 34%, Tl 19% |
| 45 | 52.6 | 1.58 | A | Raman and infrared | 15.9 | Cs 40%, Tl 25%, K 21% |
| 46 | 54.1 | 1.62 | A | Raman and infrared | 11.7 | Cs 37%, Tl 28%, Rb 24% |
| 47 | 55.2 | 1.66 | A | Raman and infrared | 8.3 | Cs 59%, Tl 30% |
| 48 | 56.5 | 1.70 | A | Raman and infrared | 9.9 | Cs 53%, Tl 26% |
| 49 | 56.9 | 1.71 | A | Raman and infrared | 9.9 | Tl 42%, K 37% |
| 50 | 59.1 | 1.77 | A | Raman and infrared | 11.7 | Tl 39%, Cs 35%, K 20% |
| 51 | 60.4 | 1.81 | A | Raman and infrared | 9.5 | Tl 36%, K 33%, Cs 19% |
| 52 | 61.1 | 1.83 | A | Raman and infrared | 8.8 | Cs 62%, Tl 16% |
| 53 | 61.4 | 1.84 | A | Raman and infrared | 12.0 | Cs 42%, Tl 33%, K 17% |
| 54 | 63.9 | 1.92 | A | Raman and infrared | 7.1 | Tl 74% |
| 55 | 65.6 | 1.97 | A | Raman and infrared | 13.1 | Tl 52%, Cs 22%, K 20% |
| 56 | 65.8 | 1.97 | A | Raman and infrared | 15.6 | Tl 38%, Cs 28%, K 23% |
| 57 | 67.6 | 2.03 | A | Raman and infrared | 14.9 | Tl 36%, K 33% |
| 58 | 68.2 | 2.04 | A | Raman and infrared | 9.7 | K 58%, Tl 26% |
| 59 | 69.5 | 2.08 | A | Raman and infrared | 13.1 | Cs 36%, N 30%, K 23% |
| 60 | 72.0 | 2.16 | A | Raman and infrared | 7.7 | Cs 55%, K 17% |
| 61 | 73.5 | 2.20 | A | Raman and infrared | 11.9 | Tl 31%, K 25%, Cs 22% |
| 62 | 74.6 | 2.24 | A | Raman and infrared | 12.1 | K 48%, Tl 31% |
| 63 | 75.8 | 2.27 | A | Raman and infrared | 8.2 | K 56%, Tl 25% |
| 64 | 77.6 | 2.33 | A | Raman and infrared | 10.7 | K 62% |
| 65 | 80.3 | 2.41 | A | Raman and infrared | 9.1 | K 67%, Tl 18% |
| 66 | 82.1 | 2.46 | A | Raman and infrared | 4.7 | K 71%, Tl 20% |
| 67 | 84.7 | 2.54 | A | Raman and infrared | 7.5 | K 59%, N 17%, Tl 16% |
| 68 | 86.8 | 2.60 | A | Raman and infrared | 6.6 | K 63%, Tl 20% |
| 69 | 88.6 | 2.66 | A | Raman and infrared | 10.1 | K 47%, N 24%, Tl 24% |
| 70 | 90.2 | 2.70 | A | Raman and infrared | 7.3 | K 52%, Tl 24% |
| 71 | 92.1 | 2.76 | A | Raman and infrared | 8.8 | Tl 65%, K 24% |
| 72 | 94.7 | 2.84 | A | Raman and infrared | 5.4 | K 64%, Tl 23% |
| 73 | 96.8 | 2.90 | A | Raman and infrared | 8.8 | Tl 55%, K 40% |
| 74 | 97.8 | 2.93 | A | Raman and infrared | 9.4 | Tl 47%, K 38% |
| 75 | 99.4 | 2.98 | A | Raman and infrared | 7.8 | Tl 49%, K 41% |
| 76 | 103.8 | 3.11 | A | Raman and infrared | 3.8 | K 58%, N 28% |
| 77 | 110.3 | 3.31 | A | Raman and infrared | 3.0 | K 86% |
| 78 | 111.0 | 3.33 | A | Raman and infrared | 3.3 | K 89% |
| 79 | 118.9 | 3.57 | A | Raman and infrared | 5.2 | N 55%, K 37% |
| 80 | 121.3 | 3.64 | A | Raman and infrared | 5.2 | N 54%, K 39% |
| 81 | 121.8 | 3.65 | A | Raman and infrared | 2.7 | K 67%, N 25% |
| 82 | 136.7 | 4.10 | A | Raman and infrared | 4.8 | N 93%; shifts N₂ groups |
| 83 | 139.4 | 4.18 | A | Raman and infrared | 4.2 | N 59%, K 37% |
| 84 | 146.6 | 4.39 | A | Raman and infrared | 4.8 | N 89%; shifts N₂ groups |
| 85 | 148.2 | 4.44 | A | Raman and infrared | 5.3 | N 91%; shifts N₂ groups |
| 86 | 155.8 | 4.67 | A | Raman and infrared | 4.4 | N 89%; shifts N₂ groups |
| 87 | 158.3 | 4.74 | A | Raman and infrared | 3.3 | N 89%; shifts N₂ groups |
| 88 | 160.8 | 4.82 | A | Raman and infrared | 4.2 | N 81%; shifts N₂ groups |
| 89 | 169.9 | 5.09 | A | Raman and infrared | 4.7 | N 92%; shifts N₂ groups |
| 90 | 171.3 | 5.14 | A | Raman and infrared | 6.4 | N 82% |
| 91 | 179.6 | 5.38 | A | Raman and infrared | 3.8 | N 91%; shifts N₂ groups |
| 92 | 182.4 | 5.47 | A | Raman and infrared | 3.9 | N 80%, K 18%; turns N₃ groups |
| 93 | 191.8 | 5.75 | A | Raman and infrared | 1.9 | N 95% |
| 94 | 208.7 | 6.26 | A | Raman and infrared | 2.5 | N 98%; turns N₂ groups |
| 95 | 235.0 | 7.04 | A | Raman and infrared | 2.0 | N 99%; turns N₂ groups |
| 96 | 254.6 | 7.63 | A | Raman and infrared | 2.9 | N 100%; turns N₂ groups |
| 97 | 275.2 | 8.25 | A | Raman and infrared | 3.6 | N 99%; turns N₂ groups |
| 98 | 277.8 | 8.33 | A | Raman and infrared | 4.8 | N 99%; turns N₂ groups |
| 99 | 601.0 | 18.02 | A | Raman and infrared | 1.9 | N 100%; bends N₃ groups |
| 100 | 624.8 | 18.73 | A | Raman and infrared | 1.9 | N 100%; bends N₃ groups |
| 101 | 1315.2 | 39.43 | A | Raman and infrared | 2.0 | N 100%; stretches N–N symmetrically |
| 102 | 1661.5 | 49.81 | A | Raman and infrared | 3.2 | N 100%; stretches N–N |
| 103 | 1673.4 | 50.17 | A | Raman and infrared | 4.9 | N 100%; stretches N–N |
| 104 | 1765.1 | 52.92 | A | Raman and infrared | 4.9 | N 100%; stretches N–N |
| 105 | 2074.4 | 62.19 | A | Raman and infrared | 2.0 | N 100%; stretches N–N out of phase |

The eigenvectors of the lowest and highest modes follow, weighted by mass and of unit length, with one partner of any degenerate set:

| Atom | 10 cm⁻¹ (A) | 13 cm⁻¹ (A) | 15 cm⁻¹ (A) | 1765 cm⁻¹ (A) | 2074 cm⁻¹ (A) |
| --- | --- | --- | --- | --- | --- |
| N1 | -0.007 -0.021 -0.006 | -0.022 0.004 -0.001 | -0.045 -0.098 -0.007 | -0.245 -0.062 -0.315 | 0.005 0.001 0.006 |
| N2 | 0.012 0.001 -0.013 | -0.013 0.011 -0.009 | -0.036 -0.087 -0.011 | 0.003 -0.004 -0.003 | -0.201 0.214 0.297 |
| N3 | 0.007 0.000 0.000 | -0.010 0.008 -0.010 | -0.030 -0.089 -0.018 | 0.346 -0.357 0.135 | -0.006 0.005 -0.001 |
| N4 | 0.010 0.006 0.005 | -0.012 0.008 -0.005 | -0.035 -0.091 -0.011 | -0.348 0.357 -0.135 | 0.004 -0.005 0.001 |
| N5 | 0.016 0.013 -0.018 | -0.022 0.017 -0.019 | -0.006 -0.040 -0.026 | -0.009 0.011 0.012 | -0.184 0.208 0.289 |
| N6 | 0.018 0.011 -0.015 | -0.012 0.021 -0.007 | -0.017 -0.055 -0.009 | -0.120 -0.196 0.125 | 0.004 0.003 -0.002 |
| N7 | -0.001 -0.005 -0.013 | -0.020 0.014 -0.005 | -0.044 -0.090 -0.011 | 0.246 0.062 0.317 | -0.004 -0.002 -0.006 |
| N8 | 0.014 0.006 -0.016 | -0.018 0.014 -0.014 | -0.023 -0.065 -0.019 | 0.006 -0.007 -0.010 | 0.384 -0.421 -0.583 |
| N9 | 0.014 0.018 -0.008 | -0.016 0.027 -0.002 | -0.020 -0.050 -0.006 | 0.120 0.196 -0.128 | -0.001 -0.003 0.003 |
| K1 | 0.029 0.050 0.012 | -0.040 0.041 0.005 | 0.006 0.011 0.014 | 0.000 0.000 0.001 | 0.000 0.001 0.002 |
| K2 | 0.032 0.048 -0.009 | -0.035 0.030 0.021 | 0.013 0.060 -0.010 | 0.000 0.000 0.000 | 0.000 0.000 0.000 |
| K3 | 0.028 0.052 0.035 | -0.027 0.016 -0.022 | 0.020 0.089 0.011 | 0.000 0.000 0.000 | 0.000 0.000 0.000 |
| K4 | 0.000 0.042 -0.024 | 0.024 -0.016 0.010 | 0.018 0.078 0.015 | 0.000 0.000 0.000 | 0.000 0.000 0.000 |
| K5 | 0.024 0.041 -0.002 | -0.042 0.035 -0.004 | -0.009 -0.030 0.010 | -0.001 0.000 0.002 | 0.001 -0.001 -0.002 |
| K6 | 0.030 0.032 -0.015 | -0.036 0.051 -0.004 | -0.007 -0.056 -0.034 | 0.001 0.000 0.003 | -0.002 -0.001 0.001 |
| Rb1 | -0.282 -0.332 0.026 | 0.388 -0.203 0.003 | 0.024 -0.104 -0.024 | 0.000 0.000 0.000 | 0.000 0.000 0.000 |
| Rb2 | -0.102 -0.313 0.026 | 0.189 -0.259 0.047 | 0.065 0.105 0.039 | 0.000 0.000 0.000 | 0.000 0.000 0.000 |
| Rb3 | -0.339 -0.267 0.130 | 0.406 -0.266 0.063 | 0.092 0.142 -0.094 | 0.000 0.000 0.000 | 0.000 0.000 0.000 |
| Rb4 | -0.011 0.046 0.007 | 0.091 -0.111 0.027 | 0.042 0.165 -0.023 | 0.000 0.000 0.000 | 0.000 0.000 0.000 |
| Rb5 | -0.320 -0.185 0.029 | 0.321 -0.179 -0.021 | 0.104 0.257 0.034 | 0.000 0.000 0.000 | 0.000 0.000 0.000 |
| Rb6 | -0.084 -0.278 -0.044 | 0.197 -0.235 0.076 | 0.090 0.212 -0.062 | 0.000 0.000 0.000 | 0.000 0.000 0.000 |
| Rb7 | 0.045 0.066 -0.007 | -0.063 0.072 -0.002 | 0.027 0.058 0.016 | 0.000 0.000 0.000 | 0.000 0.000 0.000 |
| Cs1 | 0.027 -0.040 -0.032 | -0.003 0.011 -0.015 | -0.090 -0.288 0.011 | 0.000 0.002 -0.002 | 0.000 0.001 0.001 |
| Cs2 | 0.011 0.022 0.027 | -0.064 0.060 0.020 | -0.139 -0.207 0.025 | -0.001 -0.001 0.001 | 0.000 -0.001 -0.001 |
| Cs3 | 0.011 0.038 -0.023 | -0.051 0.062 -0.018 | -0.113 -0.174 -0.027 | -0.001 0.000 0.002 | 0.000 0.001 0.000 |
| Cs4 | -0.021 -0.284 0.054 | 0.003 -0.151 0.017 | -0.082 -0.377 -0.041 | 0.001 0.000 -0.002 | 0.000 0.000 0.000 |
| Cs5 | 0.046 0.019 -0.043 | -0.046 0.051 -0.049 | -0.098 -0.255 -0.054 | -0.001 -0.003 0.000 | 0.001 -0.001 -0.001 |
| Cs6 | 0.020 0.008 -0.046 | -0.067 0.047 -0.042 | -0.139 -0.251 -0.070 | 0.001 0.002 0.001 | 0.001 0.001 0.000 |
| Cs7 | 0.044 0.092 -0.031 | -0.030 0.013 0.028 | 0.048 0.180 0.028 | 0.000 0.000 0.000 | 0.000 0.000 0.000 |
| Tl1 | 0.091 0.107 0.005 | -0.124 0.089 0.001 | 0.124 0.057 0.023 | 0.000 0.000 0.000 | 0.000 0.000 0.000 |
| Tl2 | 0.059 0.096 -0.004 | -0.111 0.109 0.005 | 0.033 -0.020 -0.009 | 0.000 0.000 -0.001 | 0.000 0.000 0.000 |
| Tl3 | 0.069 0.116 0.004 | -0.086 0.090 0.000 | 0.033 0.097 0.017 | 0.000 0.000 0.000 | 0.000 0.000 0.000 |
| Tl4 | 0.077 0.124 -0.003 | -0.072 0.052 -0.012 | -0.002 0.180 0.034 | 0.000 0.000 0.000 | 0.000 0.000 0.000 |
| Tl5 | 0.088 0.132 0.005 | -0.094 0.065 -0.037 | 0.050 0.163 0.084 | 0.000 0.000 0.000 | 0.000 0.000 0.000 |
| Tl6 | 0.063 0.113 -0.013 | -0.084 0.096 0.011 | -0.026 0.080 -0.004 | 0.000 0.000 0.000 | 0.000 0.000 0.000 |
| Tl7 | 0.064 0.123 -0.001 | -0.103 0.087 -0.029 | 0.044 0.115 0.062 | 0.000 0.000 -0.001 | 0.000 0.000 0.000 |

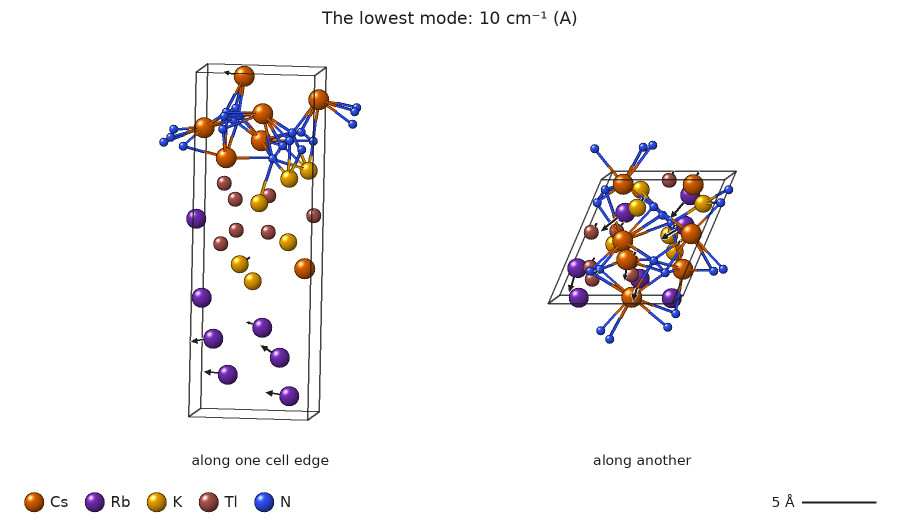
The lowest mode of polymorph S354 of Cs7K6Rb7Tl7N9, at 10 cm⁻¹ (A). Its kinetic energy and motion: Rb 73%. The arrows give the atoms' displacements, much enlarged and seen along two edges of the cell. Those under 15% of the largest are left out.

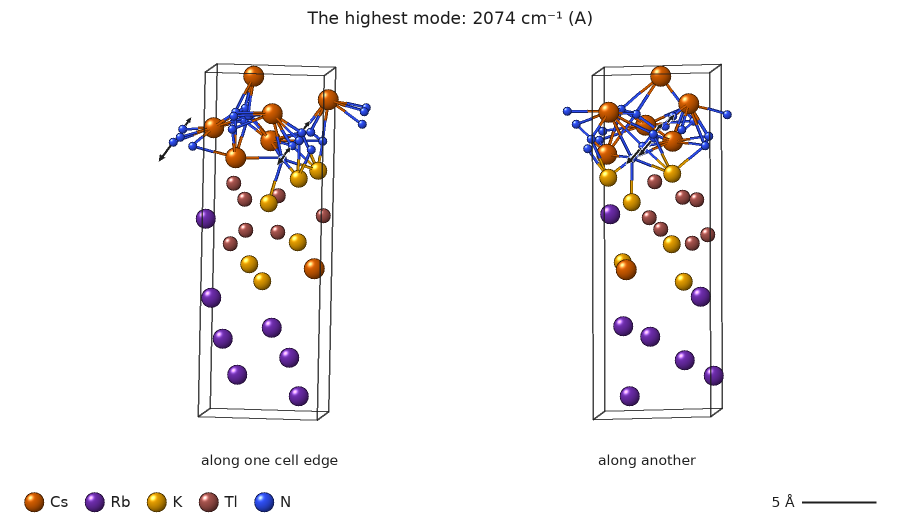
The highest mode of polymorph S354 of Cs7K6Rb7Tl7N9, at 2074 cm⁻¹ (A). Its kinetic energy and motion: N 100%; stretches N–N out of phase. The arrows give the atoms' displacements, much enlarged and seen along two edges of the cell. Those under 15% of the largest are left out.

### Convergence and error bars

To test the settings, a mode was frozen in, by 0.03 Å for the atom that moves most, in both senses. The table has its normal coordinate Q in Å √amu, and the returned forces projected on it, in eV/(Å √amu). The frequency is 521.47 times the root of (F₋ − F₊)/2Q.

| Mode | k-mesh | Cutoff (eV) | Q | F₊ | F₋ | cm⁻¹ |
| --- | --- | --- | --- | --- | --- | --- |
| 10 cm⁻¹ (A) | 5×4×2 | 500 | 0.61532 | -0.000221 | 0.000199 | 9.63 |
| 10 cm⁻¹ (A) | 7×6×3 | 500 | 0.61532 | -0.000261 | 0.000158 | 9.63 |
| 10 cm⁻¹ (A) | 5×4×2 | 650 | 0.61532 | -0.000227 | 0.000194 | 9.64 |
| 2074 cm⁻¹ (A) | 5×4×2 | 500 | 0.13769 | -2.221237 | 2.197354 | 2088.84 |
| 2074 cm⁻¹ (A) | 7×6×3 | 500 | 0.13769 | -2.222462 | 2.195954 | 2088.80 |
| 2074 cm⁻¹ (A) | 5×4×2 | 650 | 0.13769 | -2.215458 | 2.192630 | 2086.35 |

So the mode at 10 cm⁻¹ (A) moves by 0.01 for the finer mesh, 0.01 for the higher cutoff, 0.01 for freezing the mode in place of single atoms and 0.81 for the noise in the force constants, which add in quadrature to ±0.9 cm⁻¹.

So the mode at 2074 cm⁻¹ (A) moves by 0.04 for the finer mesh, 2.48 for the higher cutoff, 14.42 for freezing the mode in place of single atoms and 0.32 for the noise in the force constants, which add in quadrature to ±14.7 cm⁻¹.

A frozen mode moves its atoms further than the force constants' step does, so in a stiff bond the change from freezing it is largely that longer step's anharmonicity, and overstates the error.

The error bars are numerical, and rounded up. They leave out the functional's own error, which is usually the larger, and all effects of temperature.

### Against the learned potential

The search kept no frequencies for this cell, so they can't be compared.

```
Our DFT code, r²SCAN+rVV10, a relaxation of the cell and the atoms: 36 atoms (P1 at rest), 5×4×2 k-points, 500 eV, 27 s on one NVIDIA H100 GPU
Our DFT code, r²SCAN+rVV10, the forces and stress at rest: 36 atoms (P1 at rest), 5×4×2 k-points, 500 eV, 7 s on one NVIDIA H100 GPU
Our DFT code, r²SCAN+rVV10, the forces of a displaced cell: 36 atoms (P1 at rest), 5×4×2 k-points, 500 eV, 7 s (median of 216 runs) on one NVIDIA H100 GPU
Our DFT code, r²SCAN+rVV10, the forces of a frozen mode: 36 atoms (P1 at rest), 5×4×2 k-points, 500 eV, 7 s (median of 4 runs) on one NVIDIA H100 GPU
Our DFT code, r²SCAN+rVV10, the forces of a frozen mode: 36 atoms (P1 at rest), 7×6×3 k-points, 500 eV, 14 s (median of 4 runs) on one NVIDIA H100 GPU
Our DFT code, r²SCAN+rVV10, the forces of a frozen mode: 36 atoms (P1 at rest), 5×4×2 k-points, 650 eV, 8 s (median of 4 runs) on one NVIDIA H100 GPU
```

### Limits

Only Γ was calculated, so these modes say nothing of distortions that enlarge the cell. They are harmonic, at 0 K.

## The vibrations under pressure: polymorph S354 of Cs7K6Rb7Tl7N9

The modes are from r²SCAN+rVV10, in our DFT code. The log of the vibrations tells of the occupations.

Pressure shortens bonds and usually raises their frequencies, and a mode that falls instead may point to a coming distortion. The elastic constants and the atoms' shifts under strain, from strained cells, gave the cell and the atoms for a small pressure of each sign. Each of those cells then had its force constants calculated as the relaxed one had, by displacements of 0.015 Å in r²SCAN+rVV10, in our DFT code.

The relaxed cell was strained in each of the six ways, in both senses, with the atoms held at their fractional places. The stress in GPa, positive in tension, and the forces in eV/Å are from r²SCAN+rVV10 on a mesh of 5×5×2 k-points. Shears are engineering strains, and tensors are listed as xx, yy, zz, yz, xz and xy. Our DFT code returned:

```
strain xx +1%
stress 0.2348 0.1193 0.1295 0.0097 0.0121 -0.0366
N1 -0.22574 -0.06007 -0.29644
N2 0.12102 -0.11460 -0.16998
N3 0.31705 -0.30432 0.12037
N4 -0.32234 0.30064 -0.12841
N5 -0.08846 0.12410 0.15862
N6 -0.11555 -0.17412 0.11291
N7 0.23072 0.06600 0.28568
N8 -0.02262 -0.00414 0.00527
N9 0.10142 0.17327 -0.11021
K1 -0.01424 0.00116 0.00099
K2 -0.00807 0.00165 0.00919
K3 0.01303 -0.00250 0.00849
K4 -0.00277 -0.00476 0.00651
K5 0.00193 -0.00292 -0.00227
K6 -0.00528 -0.01273 0.00667
Rb1 0.00022 -0.00041 0.00252
Rb2 0.00183 -0.00097 -0.00019
Rb3 -0.00186 -0.00038 -0.00051
Rb4 0.00608 0.00229 0.00181
Rb5 -0.00234 -0.00027 -0.00129
Rb6 0.00031 0.00166 0.00165
Rb7 -0.00099 0.00537 0.00014
Cs1 -0.00346 0.01266 -0.01426
Cs2 0.00949 0.00879 0.01434
Cs3 0.00402 0.00018 0.01658
Cs4 0.00057 -0.00350 -0.01688
Cs5 -0.00820 -0.01820 -0.01133
Cs6 0.00460 -0.00273 0.00278
Cs7 -0.01110 0.00357 0.00633
Tl1 -0.00084 -0.01314 -0.00626
Tl2 -0.01855 0.00386 -0.02633
Tl3 -0.05397 -0.00696 0.00408
Tl4 0.01057 0.00702 0.01183
Tl5 0.02709 0.00197 0.00423
Tl6 0.00231 0.00952 0.00262
Tl7 0.05421 0.00298 0.00075

strain xx -1%
stress -0.2477 -0.1301 -0.1338 -0.0092 -0.0084 0.0038
N1 0.22537 0.05977 0.30298
N2 -0.12035 0.11756 0.17564
N3 -0.32182 0.32448 -0.12183
N4 0.33110 -0.32236 0.13473
N5 0.08652 -0.12501 -0.15857
N6 0.11610 0.17797 -0.10961
N7 -0.23422 -0.06639 -0.28945
N8 0.02527 0.00192 -0.01022
N9 -0.09767 -0.17555 0.10539
K1 0.01495 -0.00279 -0.00103
K2 0.01009 -0.00117 -0.00932
K3 -0.01575 0.00193 -0.00945
K4 0.00646 -0.00104 -0.00781
K5 -0.00368 0.00386 0.00008
K6 0.00684 0.01319 -0.00877
Rb1 0.00241 0.00220 -0.00373
Rb2 -0.00142 -0.00165 -0.00316
Rb3 0.00233 0.00020 -0.00019
Rb4 -0.00088 -0.00129 -0.00190
Rb5 -0.00023 0.00117 0.00284
Rb6 -0.00408 -0.00022 0.00060
Rb7 0.00439 -0.00569 0.00160
Cs1 0.00250 -0.01184 0.01362
Cs2 -0.01061 -0.00974 -0.01425
Cs3 -0.00724 0.00034 -0.01751
Cs4 0.00006 0.00616 0.01837
Cs5 0.00978 0.01591 0.01193
Cs6 -0.00690 0.00176 -0.00417
Cs7 0.00903 0.00241 -0.00701
Tl1 -0.00005 0.01105 0.00845
Tl2 0.02047 0.00061 0.02079
Tl3 0.05737 0.00953 -0.00426
Tl4 -0.01601 -0.01092 -0.01407
Tl5 -0.01883 -0.00178 -0.00419
Tl6 -0.00930 -0.01021 0.00382
Tl7 -0.06184 -0.00444 -0.00036

strain yy +1%
stress 0.1197 0.2593 0.1135 -0.0095 -0.0153 -0.0314
N1 -0.05914 -0.01893 -0.09042
N2 0.13562 -0.13900 -0.19221
N3 0.30370 -0.34484 0.11819
N4 -0.29713 0.32946 -0.12601
N5 -0.12283 0.13321 0.20038
N6 -0.22716 -0.35468 0.23425
N7 0.05615 0.02130 0.09719
N8 0.00111 -0.00231 -0.01488
N9 0.22814 0.37122 -0.24485
K1 0.00197 -0.00542 0.00194
K2 0.00115 0.00121 0.00255
K3 0.00437 -0.00557 0.00590
K4 0.00017 -0.00804 0.00610
K5 -0.00760 -0.00145 0.00814
K6 0.00137 0.00194 0.00761
Rb1 0.00134 0.00203 0.00036
Rb2 0.00057 -0.00051 0.00073
Rb3 0.00062 0.00022 -0.00084
Rb4 0.00302 0.00399 0.00148
Rb5 -0.00242 0.00174 0.00123
Rb6 -0.00208 0.00079 -0.00045
Rb7 0.00474 0.01888 0.00195
Cs1 -0.01014 0.01867 -0.01916
Cs2 0.00598 0.00621 0.00762
Cs3 -0.01657 -0.01399 0.00655
Cs4 0.00588 -0.00142 0.00052
Cs5 -0.00434 -0.02394 -0.01550
Cs6 0.01004 0.01640 0.00649
Cs7 -0.00205 0.00253 0.00212
Tl1 -0.01768 -0.05921 -0.01422
Tl2 -0.01432 0.00979 -0.02012
Tl3 -0.01084 -0.00309 0.00667
Tl4 0.00600 0.00555 0.01273
Tl5 0.01115 -0.04107 0.01643
Tl6 -0.01061 0.06517 0.00971
Tl7 0.02189 0.01313 -0.01814

strain yy -1%
stress -0.1297 -0.2794 -0.1159 0.0127 0.0209 -0.0019
N1 0.05677 0.01633 0.08876
N2 -0.13797 0.14064 0.19963
N3 -0.31476 0.36300 -0.12003
N4 0.31091 -0.34770 0.13289
N5 0.12415 -0.12967 -0.20280
N6 0.23978 0.36617 -0.24246
N7 -0.05572 -0.01964 -0.09432
N8 -0.00001 -0.00033 0.01085
N9 -0.23871 -0.38284 0.25271
K1 -0.00267 0.00210 -0.00192
K2 -0.00046 -0.00141 -0.00248
K3 -0.00636 0.00463 -0.00543
K4 0.00350 0.00235 -0.00728
K5 0.00565 0.00169 -0.00977
K6 -0.00040 -0.00337 -0.00886
Rb1 0.00131 -0.00014 -0.00135
Rb2 -0.00010 -0.00225 -0.00401
Rb3 -0.00014 -0.00038 0.00019
Rb4 0.00215 -0.00321 -0.00168
Rb5 -0.00015 -0.00081 0.00015
Rb6 -0.00167 0.00060 0.00273
Rb7 -0.00230 -0.01772 -0.00014
Cs1 0.00942 -0.01955 0.01913
Cs2 -0.00479 -0.00740 -0.00745
Cs3 0.01516 0.01576 -0.00818
Cs4 -0.00532 0.00377 -0.00024
Cs5 0.00463 0.02326 0.01612
Cs6 -0.01218 -0.01913 -0.00841
Cs7 -0.00074 0.00367 -0.00313
Tl1 0.01870 0.06168 0.01633
Tl2 0.01521 -0.00612 0.01445
Tl3 0.01098 0.00542 -0.00797
Tl4 -0.01000 -0.00879 -0.01500
Tl5 -0.00143 0.04510 -0.01677
Tl6 0.00548 -0.07004 -0.00395
Tl7 -0.02781 -0.01568 0.01970

strain zz +1%
stress 0.1266 0.1096 0.2774 0.0372 -0.0078 -0.0381
N1 -0.31581 -0.07533 -0.43887
N2 0.24226 -0.26507 -0.37691
N3 0.07880 -0.08080 0.03737
N4 -0.08857 0.08525 -0.05187
N5 -0.24253 0.27560 0.38241
N6 -0.12118 -0.20204 0.14650
N7 0.31701 0.08548 0.43097
N8 0.00525 -0.00180 -0.00665
N9 0.12328 0.19748 -0.14170
K1 -0.00123 -0.00297 -0.01229
K2 0.00065 -0.00196 0.01690
K3 0.00070 -0.00043 0.01175
K4 -0.00272 -0.00383 0.01680
K5 0.01494 -0.00533 -0.00975
K6 0.00223 0.00362 0.01111
Rb1 0.00217 -0.00009 -0.00062
Rb2 -0.00061 -0.00050 -0.00013
Rb3 0.00078 0.00034 0.00039
Rb4 0.00224 -0.00076 0.00418
Rb5 0.00000 -0.00095 0.00383
Rb6 -0.00344 -0.00106 0.00270
Rb7 0.00009 -0.00161 0.00078
Cs1 0.00091 0.00893 -0.03318
Cs2 -0.00292 -0.01505 -0.01060
Cs3 0.01196 0.00684 0.02312
Cs4 -0.00677 -0.00820 -0.03158
Cs5 0.00238 -0.00295 -0.01327
Cs6 -0.00698 0.00381 -0.00702
Cs7 -0.00515 0.00579 0.01964
Tl1 -0.00904 -0.01078 -0.01791
Tl2 -0.01932 0.00645 -0.03280
Tl3 -0.01445 -0.00140 0.04226
Tl4 0.01474 0.01599 0.04690
Tl5 0.02105 -0.02099 0.02770
Tl6 -0.01138 0.01132 0.00236
Tl7 0.01075 -0.00308 -0.04253

strain zz -1%
stress -0.1368 -0.1199 -0.2903 -0.0390 0.0123 0.0059
N1 0.33271 0.07754 0.45405
N2 -0.25358 0.27949 0.39187
N3 -0.07602 0.08878 -0.03287
N4 0.08942 -0.09467 0.05307
N5 0.25406 -0.28825 -0.39310
N6 0.12336 0.20804 -0.14351
N7 -0.33690 -0.08914 -0.44431
N8 -0.00422 -0.00004 0.00374
N9 -0.12285 -0.20173 0.13691
K1 0.00039 0.00065 0.01154
K2 0.00053 0.00240 -0.01763
K3 -0.00258 -0.00071 -0.01188
K4 0.00674 -0.00181 -0.01992
K5 -0.01832 0.00605 0.00773
K6 -0.00223 -0.00428 -0.01400
Rb1 0.00045 0.00187 -0.00034
Rb2 0.00103 -0.00221 -0.00317
Rb3 -0.00027 -0.00040 -0.00118
Rb4 0.00279 0.00149 -0.00507
Rb5 -0.00247 0.00193 -0.00234
Rb6 -0.00036 0.00244 -0.00050
Rb7 0.00262 0.00240 0.00138
Cs1 -0.00127 -0.00739 0.03432
Cs2 0.00384 0.01600 0.01430
Cs3 -0.01580 -0.00705 -0.02553
Cs4 0.00759 0.01137 0.03434
Cs5 -0.00155 -0.00043 0.01392
Cs6 0.00571 -0.00551 0.00722
Cs7 0.00320 0.00006 -0.02149
Tl1 0.00977 0.00901 0.02060
Tl2 0.02009 -0.00164 0.02813
Tl3 0.01444 0.00347 -0.04692
Tl4 -0.01977 -0.01976 -0.05212
Tl5 -0.01313 0.02233 -0.02935
Tl6 0.00597 -0.01261 0.00447
Tl7 -0.01328 0.00227 0.04765

strain yz +2%
stress 0.0138 -0.0283 0.0720 0.2101 -0.0327 -0.0631
N1 -0.08423 -0.04655 -0.12935
N2 0.34012 -0.37837 -0.52447
N3 -0.21236 0.19961 -0.07260
N4 0.20201 -0.22593 0.08064
N5 -0.35856 0.38074 0.54938
N6 0.28934 0.45764 -0.29819
N7 0.09989 0.05212 0.14582
N8 0.01118 -0.01056 -0.00367
N9 -0.28538 -0.48034 0.30008
K1 0.00603 0.00345 -0.00723
K2 0.00225 0.00925 -0.00799
K3 -0.00025 0.01540 -0.00121
K4 0.00612 0.01415 -0.00263
K5 0.00293 0.00567 -0.01791
K6 -0.00180 0.00630 -0.00252
Rb1 0.00082 -0.00019 -0.00306
Rb2 0.00117 0.00260 -0.00013
Rb3 -0.00071 -0.00001 0.00029
Rb4 0.00201 0.00598 -0.00431
Rb5 -0.00323 0.00009 -0.00065
Rb6 -0.00074 -0.00178 -0.00276
Rb7 0.00624 0.00434 0.00132
Cs1 0.00031 -0.02321 0.01674
Cs2 0.00582 0.00868 -0.02531
Cs3 0.01346 0.02387 -0.00750
Cs4 -0.00984 -0.00282 -0.01425
Cs5 0.00338 -0.03592 0.00508
Cs6 -0.01021 0.01640 0.01878
Cs7 -0.00228 0.01239 0.00250
Tl1 -0.02276 -0.02188 -0.00858
Tl2 -0.00259 -0.02662 0.00015
Tl3 -0.00775 0.03516 -0.00323
Tl4 0.01329 0.01859 0.03255
Tl5 -0.00568 0.01739 -0.04314
Tl6 0.00289 0.00784 0.02959
Tl7 -0.00077 -0.04355 -0.00224

strain yz -2%
stress -0.0242 0.0160 -0.0804 -0.2128 0.0416 0.0308
N1 0.08078 0.04186 0.12824
N2 -0.37006 0.40252 0.56570
N3 0.21077 -0.18830 0.07981
N4 -0.19591 0.21460 -0.08310
N5 0.38716 -0.40068 -0.58540
N6 -0.26941 -0.43121 0.29185
N7 -0.09982 -0.04774 -0.14216
N8 -0.00846 0.00608 0.00126
N9 0.26866 0.45510 -0.29522
K1 -0.00598 -0.00633 0.00684
K2 -0.00152 -0.00862 0.00696
K3 -0.00245 -0.01528 0.00119
K4 -0.00198 -0.01894 -0.00015
K5 -0.00520 -0.00525 0.01641
K6 0.00178 -0.00716 0.00156
Rb1 0.00171 0.00147 0.00194
Rb2 -0.00067 -0.00542 -0.00310
Rb3 0.00110 -0.00010 -0.00118
Rb4 0.00309 -0.00528 0.00389
Rb5 0.00057 0.00098 0.00213
Rb6 -0.00290 0.00311 0.00510
Rb7 -0.00363 -0.00325 0.00003
Cs1 -0.00112 0.02409 -0.01766
Cs2 -0.00572 -0.00500 0.02658
Cs3 -0.01570 -0.02210 0.00667
Cs4 0.01086 0.00523 0.01515
Cs5 -0.00382 0.03229 -0.00402
Cs6 0.00776 -0.01980 -0.02006
Cs7 -0.00036 -0.00641 -0.00454
Tl1 0.02263 0.02074 0.01341
Tl2 0.00526 0.03199 -0.00631
Tl3 0.00800 -0.03300 -0.00017
Tl4 -0.01928 -0.02235 -0.03528
Tl5 0.01556 -0.01479 0.04052
Tl6 -0.00824 -0.01364 -0.02437
Tl7 -0.00336 0.04060 0.00748

strain xz +2%
stress 0.0131 -0.0421 -0.0270 -0.0391 0.2556 0.0015
N1 -0.49715 -0.11241 -0.59706
N2 -0.33310 0.36673 0.50608
N3 0.21740 -0.20419 0.05785
N4 -0.23544 0.19493 -0.07772
N5 0.30885 -0.38051 -0.50817
N6 0.15961 0.26573 -0.16518
N7 0.46782 0.12360 0.59627
N8 0.00276 0.00181 0.00854
N9 -0.15985 -0.26500 0.16913
K1 0.00203 0.00133 -0.00227
K2 0.01758 0.00037 0.00283
K3 0.01779 -0.00150 0.00368
K4 0.01902 0.00165 -0.00943
K5 0.00213 -0.00596 0.01420
K6 0.01093 0.00602 -0.00272
Rb1 0.00607 0.00142 0.00102
Rb2 0.00190 -0.00072 -0.00383
Rb3 0.00074 -0.00098 0.00137
Rb4 0.00713 -0.00018 -0.00135
Rb5 -0.00527 -0.00158 0.00132
Rb6 -0.00099 0.00171 -0.00155
Rb7 -0.00124 0.00795 -0.00097
Cs1 -0.01950 0.01038 -0.00746
Cs2 0.03076 -0.00666 0.00851
Cs3 0.03630 0.01711 0.03442
Cs4 -0.03674 -0.00499 -0.01059
Cs5 -0.02156 -0.01646 0.00070
Cs6 -0.00365 0.01447 0.00602
Cs7 0.01274 0.00249 -0.00559
Tl1 -0.02291 -0.03277 -0.01039
Tl2 -0.04994 0.00554 -0.03958
Tl3 0.02499 -0.00641 -0.04350
Tl4 0.03331 0.02095 0.03375
Tl5 0.02325 -0.01551 0.03256
Tl6 -0.00875 0.01171 -0.01496
Tl7 -0.00693 -0.00006 0.02407

strain xz -2%
stress -0.0281 0.0303 0.0130 0.0351 -0.2527 -0.0343
N1 0.53199 0.12235 0.65141
N2 0.31722 -0.33676 -0.47040
N3 -0.21776 0.21935 -0.05150
N4 0.24296 -0.21180 0.07754
N5 -0.29812 0.35572 0.48062
N6 -0.15527 -0.25199 0.16683
N7 -0.50403 -0.13635 -0.64683
N8 0.00178 -0.00775 -0.01593
N9 0.15890 0.25389 -0.17083
K1 -0.00267 -0.00345 0.00319
K2 -0.01755 -0.00040 -0.00417
K3 -0.01898 0.00044 -0.00509
K4 -0.01496 -0.00728 0.00677
K5 -0.00395 0.00669 -0.01634
K6 -0.01035 -0.00587 0.00005
Rb1 -0.00346 0.00053 -0.00180
Rb2 -0.00145 -0.00211 0.00040
Rb3 -0.00015 0.00082 -0.00207
Rb4 -0.00227 0.00080 0.00091
Rb5 0.00291 0.00247 0.00011
Rb6 -0.00300 -0.00039 0.00375
Rb7 0.00282 -0.00768 0.00296
Cs1 0.01873 -0.00819 0.00864
Cs2 -0.03070 0.00826 -0.00966
Cs3 -0.04349 -0.01597 -0.04000
Cs4 0.03859 0.00928 0.01727
Cs5 0.02150 0.01179 0.00131
Cs6 0.00075 -0.01640 -0.00741
Cs7 -0.01496 0.00340 0.00331
Tl1 0.02695 0.03045 0.01660
Tl2 0.05045 -0.00008 0.03494
Tl3 -0.02288 0.00827 0.04177
Tl4 -0.03858 -0.02309 -0.03717
Tl5 -0.01364 0.01604 -0.03583
Tl6 0.00543 -0.01368 0.02097
Tl7 -0.00266 -0.00138 -0.02434

strain xy +2%
stress -0.0482 -0.0401 -0.0474 -0.0463 0.0198 0.2235
N1 -0.05893 0.00017 -0.08883
N2 -0.23151 0.28548 0.38232
N3 -0.54342 0.56724 -0.21754
N4 0.54438 -0.56151 0.21027
N5 0.25249 -0.25868 -0.39211
N6 -0.25435 -0.40907 0.26914
N7 0.07654 0.01018 0.10413
N8 -0.00943 -0.01707 0.00498
N9 0.25601 0.40394 -0.26795
K1 0.00449 0.00414 0.00392
K2 -0.00009 -0.00299 0.00325
K3 -0.00927 0.01031 0.00005
K4 -0.00238 -0.00428 0.00660
K5 -0.01091 -0.00547 -0.00897
K6 -0.01607 -0.00340 0.01493
Rb1 0.00029 0.00105 -0.00194
Rb2 0.00046 -0.00044 -0.00081
Rb3 0.00018 0.00034 -0.00167
Rb4 0.00664 0.00154 0.00006
Rb5 -0.00215 -0.00218 0.00009
Rb6 -0.00051 0.00074 0.00193
Rb7 0.01447 0.00586 0.01005
Cs1 0.02063 -0.01097 -0.01374
Cs2 -0.01057 0.01677 -0.00010
Cs3 -0.00429 -0.01328 0.00287
Cs4 -0.02091 -0.00015 0.00711
Cs5 -0.01055 0.01055 -0.00237
Cs6 -0.00413 -0.01250 0.00004
Cs7 -0.00069 0.00016 -0.00571
Tl1 -0.01704 -0.03628 -0.02531
Tl2 0.00642 -0.01727 -0.00451
Tl3 -0.01428 -0.04651 -0.00694
Tl4 0.02625 0.01243 0.00835
Tl5 -0.01350 0.03099 -0.01050
Tl6 0.02047 -0.02416 0.01805
Tl7 0.00526 0.06427 0.00095

strain xy -2%
stress 0.0332 0.0197 0.0411 0.0475 -0.0159 -0.2551
N1 0.05748 -0.00270 0.09101
N2 0.22411 -0.27703 -0.36141
N3 0.50002 -0.50941 0.20091
N4 -0.49847 0.50621 -0.18858
N5 -0.24937 0.25240 0.37829
N6 0.26684 0.43644 -0.28460
N7 -0.08096 -0.00942 -0.10345
N8 0.01406 0.01403 -0.01041
N9 -0.26166 -0.42813 0.28037
K1 -0.00593 -0.00428 -0.00446
K2 0.00163 0.00318 -0.00430
K3 0.00525 -0.01048 -0.00145
K4 0.00644 -0.00103 -0.00841
K5 0.00788 0.00618 0.00671
K6 0.01723 0.00392 -0.01656
Rb1 0.00260 0.00047 0.00109
Rb2 -0.00029 -0.00221 -0.00224
Rb3 0.00061 -0.00031 0.00108
Rb4 -0.00182 -0.00075 -0.00039
Rb5 -0.00004 0.00330 0.00117
Rb6 -0.00361 0.00044 0.00016
Rb7 -0.01257 -0.00709 -0.00836
Cs1 -0.01994 0.00759 0.01478
Cs2 0.00901 -0.01942 -0.00235
Cs3 0.00217 0.01458 -0.00251
Cs4 0.02109 0.00217 -0.00605
Cs5 0.01100 -0.01057 0.00519
Cs6 0.00292 0.01133 -0.00189
Cs7 -0.00166 0.00576 0.00389
Tl1 0.02152 0.03820 0.02793
Tl2 -0.00632 0.02274 -0.00097
Tl3 0.01671 0.04918 0.00579
Tl4 -0.03214 -0.01534 -0.01057
Tl5 0.01989 -0.03061 0.01092
Tl6 -0.02330 0.01779 -0.01078
Tl7 -0.01030 -0.06716 0.00057
```

### The squeezed cell

Its vectors, as rows in Å, are:

```
 8.3866  -0.0207  -0.0042
 3.6342   8.4241   0.0162
 0.1349   0.6568  23.2888
```

It returned this stress in GPa, positive in tension:

```
-0.0578  -0.0017  -0.0002
-0.0017  -0.0568   0.0007
-0.0002   0.0007  -0.0578
```

So its pressure is +0.0572 GPa from the relaxed cell's 0.0003, at a volume -1.20% from it. The largest force left on an atom is 6.4 meV/Å. Its displaced cells returned these forces in eV/Å, with the shifts in Å:

```
at rest
N1 -0.00051 -0.00013 0.00007
N2 0.00269 -0.00254 -0.00341
N3 0.00105 -0.00110 0.00099
N4 -0.00142 0.00129 -0.00070
N5 -0.00288 0.00272 0.00497
N6 -0.00083 -0.00131 0.00190
N7 0.00045 -0.00010 0.00055
N8 0.00038 -0.00053 -0.00099
N9 0.00035 0.00122 -0.00197
K1 -0.00018 -0.00015 -0.00018
K2 -0.00015 0.00002 0.00004
K3 0.00015 0.00003 0.00032
K4 0.00004 0.00003 0.00068
K5 -0.00013 -0.00009 -0.00012
K6 0.00003 0.00016 -0.00010
Rb1 -0.00001 0.00007 -0.00051
Rb2 -0.00005 -0.00005 -0.00037
Rb3 -0.00009 -0.00008 0.00008
Rb4 0.00010 -0.00031 0.00007
Rb5 -0.00008 -0.00001 0.00034
Rb6 0.00018 0.00003 0.00044
Rb7 0.00029 0.00009 0.00033
Cs1 -0.00043 0.00046 -0.00103
Cs2 0.00005 0.00015 0.00001
Cs3 0.00026 0.00001 0.00020
Cs4 0.00013 0.00034 -0.00128
Cs5 0.00012 -0.00029 -0.00017
Cs6 0.00030 0.00019 -0.00019
Cs7 -0.00011 -0.00004 0.00034
Tl1 0.00014 -0.00010 0.00009
Tl2 -0.00007 -0.00010 -0.00024
Tl3 -0.00003 0.00011 0.00011
Tl4 0.00003 0.00008 0.00013
Tl5 0.00019 0.00013 -0.00035
Tl6 -0.00024 -0.00004 0.00038
Tl7 0.00027 -0.00015 -0.00042

N1 moved by 0.01500 -0.00004 -0.00001
N1 -0.42019 -0.08855 -0.49393
N2 0.00519 -0.00651 -0.00594
N3 0.02709 -0.02053 0.01168
N4 -0.02797 0.02104 -0.00845
N5 -0.00243 0.00366 0.00476
N6 -0.00980 -0.01633 0.01046
N7 0.40238 0.09418 0.49262
N8 -0.00202 0.00147 0.00165
N9 0.00977 0.01590 -0.01284
K1 -0.00018 -0.00005 0.00013
K2 -0.00018 0.00008 0.00013
K3 0.00011 -0.00003 0.00048
K4 -0.00006 0.00000 0.00080
K5 0.00072 0.00064 0.00159
K6 -0.00059 -0.00050 -0.00013
Rb1 -0.00020 0.00046 -0.00029
Rb2 0.00007 -0.00015 -0.00021
Rb3 -0.00007 0.00003 0.00030
Rb4 0.00012 -0.00029 0.00004
Rb5 -0.00003 0.00006 0.00025
Rb6 0.00018 -0.00010 0.00056
Rb7 0.00032 0.00004 0.00025
Cs1 0.00912 0.01184 -0.00397
Cs2 -0.00478 -0.00405 0.00199
Cs3 0.00892 0.00065 0.00861
Cs4 -0.00046 0.00042 -0.00257
Cs5 0.01222 -0.01311 -0.00050
Cs6 -0.00818 -0.00016 -0.00191
Cs7 -0.00011 -0.00001 0.00044
Tl1 0.00040 -0.00032 -0.00085
Tl2 0.00028 0.00053 -0.00291
Tl3 -0.00091 -0.00006 -0.00042
Tl4 0.00014 0.00006 0.00005
Tl5 0.00042 -0.00029 -0.00047
Tl6 -0.00038 0.00004 -0.00009
Tl7 0.00111 -0.00006 -0.00127

N1 moved by -0.01500 0.00004 0.00001
N1 0.43063 0.09524 0.53135
N2 0.00021 0.00138 -0.00091
N3 -0.02477 0.01824 -0.00970
N4 0.02499 -0.01838 0.00704
N5 -0.00332 0.00176 0.00518
N6 0.00807 0.01352 -0.00652
N7 -0.41305 -0.10144 -0.52878
N8 0.00274 -0.00250 -0.00358
N9 -0.00899 -0.01331 0.00879
K1 -0.00018 -0.00026 -0.00050
K2 -0.00013 -0.00004 -0.00004
K3 0.00020 0.00009 0.00016
K4 0.00014 0.00006 0.00057
K5 -0.00097 -0.00083 -0.00183
K6 0.00065 0.00082 -0.00006
Rb1 0.00019 -0.00031 -0.00073
Rb2 -0.00019 0.00004 -0.00052
Rb3 -0.00011 -0.00019 -0.00014
Rb4 0.00009 -0.00032 0.00011
Rb5 -0.00012 -0.00009 0.00043
Rb6 0.00018 0.00015 0.00032
Rb7 0.00026 0.00015 0.00042
Cs1 -0.01000 -0.01101 0.00188
Cs2 0.00488 0.00433 -0.00199
Cs3 -0.00845 -0.00060 -0.00830
Cs4 0.00086 0.00033 0.00020
Cs5 -0.01205 0.01289 0.00016
Cs6 0.00884 0.00038 0.00146
Cs7 -0.00012 -0.00008 0.00024
Tl1 -0.00012 0.00013 0.00102
Tl2 -0.00040 -0.00072 0.00244
Tl3 0.00086 0.00027 0.00063
Tl4 -0.00007 0.00009 0.00019
Tl5 -0.00006 0.00055 -0.00024
Tl6 -0.00010 -0.00011 0.00084
Tl7 -0.00058 -0.00024 0.00045

N1 moved by 0.00594 0.01377 0.00003
N1 -0.25361 -0.08680 -0.31875
N2 0.00441 -0.00492 -0.00542
N3 0.01740 -0.01392 0.00832
N4 -0.01747 0.01397 -0.00682
N5 -0.00314 0.00339 0.00535
N6 -0.00722 -0.01074 0.00644
N7 0.24962 0.07607 0.31766
N8 -0.00155 0.00078 0.00013
N9 0.00651 0.01039 -0.00879
K1 -0.00023 -0.00003 -0.00005
K2 -0.00013 0.00005 0.00004
K3 0.00006 0.00000 0.00043
K4 0.00002 0.00004 0.00073
K5 0.00046 0.00025 0.00095
K6 -0.00031 -0.00040 -0.00020
Rb1 -0.00018 0.00032 -0.00022
Rb2 0.00018 -0.00018 -0.00033
Rb3 -0.00004 0.00000 0.00020
Rb4 0.00011 -0.00031 0.00004
Rb5 -0.00007 0.00003 0.00027
Rb6 0.00017 -0.00004 0.00052
Rb7 0.00033 0.00009 0.00033
Cs1 0.00595 0.00876 -0.00220
Cs2 -0.00027 0.00099 -0.00272
Cs3 0.00611 -0.00088 0.00546
Cs4 -0.00045 0.00260 -0.00177
Cs5 0.00470 -0.00692 -0.00015
Cs6 -0.01214 0.00756 0.00393
Cs7 -0.00015 -0.00001 0.00040
Tl1 0.00018 -0.00030 -0.00035
Tl2 0.00008 0.00035 -0.00209
Tl3 -0.00061 -0.00006 -0.00029
Tl4 0.00016 0.00006 0.00019
Tl5 0.00036 -0.00022 -0.00025
Tl6 -0.00036 0.00002 0.00011
Tl7 0.00111 0.00001 -0.00106

N1 moved by -0.00594 -0.01377 -0.00003
N1 0.25450 0.07837 0.32641
N2 0.00099 -0.00019 -0.00145
N3 -0.01491 0.01141 -0.00622
N4 0.01428 -0.01116 0.00538
N5 -0.00266 0.00211 0.00466
N6 0.00547 0.00791 -0.00242
N7 -0.25062 -0.06809 -0.32407
N8 0.00233 -0.00186 -0.00214
N9 -0.00581 -0.00779 0.00467
K1 -0.00013 -0.00028 -0.00031
K2 -0.00018 0.00000 0.00005
K3 0.00025 0.00006 0.00021
K4 0.00006 0.00002 0.00064
K5 -0.00071 -0.00043 -0.00121
K6 0.00038 0.00070 -0.00002
Rb1 0.00018 -0.00021 -0.00078
Rb2 -0.00030 0.00008 -0.00041
Rb3 -0.00014 -0.00016 -0.00004
Rb4 0.00009 -0.00030 0.00011
Rb5 -0.00009 -0.00004 0.00041
Rb6 0.00019 0.00009 0.00035
Rb7 0.00025 0.00010 0.00033
Cs1 -0.00694 -0.00792 0.00004
Cs2 0.00041 -0.00063 0.00262
Cs3 -0.00559 0.00100 -0.00506
Cs4 0.00079 -0.00189 -0.00070
Cs5 -0.00431 0.00624 -0.00022
Cs6 0.01265 -0.00704 -0.00422
Cs7 -0.00007 -0.00008 0.00028
Tl1 0.00010 0.00011 0.00053
Tl2 -0.00022 -0.00055 0.00162
Tl3 0.00055 0.00027 0.00051
Tl4 -0.00010 0.00008 0.00005
Tl5 0.00000 0.00047 -0.00045
Tl6 -0.00012 -0.00010 0.00064
Tl7 -0.00057 -0.00031 0.00023

N1 moved by 0.00009 0.00042 0.01499
N1 -0.49145 -0.12438 -0.69145
N2 0.00503 -0.00654 -0.00663
N3 0.02846 -0.02608 0.01047
N4 -0.02758 0.02615 -0.00645
N5 -0.00278 0.00392 0.00440
N6 -0.01089 -0.01894 0.01008
N7 0.48924 0.12634 0.67130
N8 -0.00127 0.00135 0.00233
N9 0.01147 0.02033 -0.01366
K1 -0.00009 -0.00015 0.00026
K2 -0.00022 0.00003 0.00016
K3 0.00016 -0.00005 0.00050
K4 -0.00001 -0.00004 0.00085
K5 0.00082 0.00144 0.00195
K6 -0.00070 -0.00066 -0.00055
Rb1 -0.00024 0.00052 -0.00004
Rb2 0.00038 -0.00007 -0.00120
Rb3 0.00001 -0.00014 0.00034
Rb4 0.00011 -0.00030 -0.00003
Rb5 -0.00005 0.00007 0.00018
Rb6 0.00021 -0.00002 0.00050
Rb7 0.00039 0.00008 0.00027
Cs1 0.00977 0.01029 -0.00311
Cs2 -0.01283 -0.01316 0.01118
Cs3 0.01269 0.00084 0.00837
Cs4 -0.00458 -0.00033 -0.00003
Cs5 0.01270 -0.01267 -0.00019
Cs6 -0.01924 0.01190 0.00561
Cs7 -0.00019 0.00008 0.00051
Tl1 0.00026 -0.00042 -0.00078
Tl2 -0.00049 0.00061 -0.00266
Tl3 -0.00060 -0.00001 -0.00047
Tl4 0.00027 0.00033 0.00005
Tl5 0.00043 -0.00056 -0.00032
Tl6 -0.00034 0.00014 0.00003
Tl7 0.00112 0.00010 -0.00176

N1 moved by -0.00009 -0.00042 -0.01499
N1 0.54597 0.13723 0.74311
N2 0.00032 0.00148 -0.00017
N3 -0.02635 0.02395 -0.00853
N4 0.02485 -0.02371 0.00498
N5 -0.00298 0.00152 0.00556
N6 0.00926 0.01644 -0.00633
N7 -0.54434 -0.13989 -0.72176
N8 0.00204 -0.00245 -0.00436
N9 -0.01086 -0.01809 0.00980
K1 -0.00028 -0.00016 -0.00063
K2 -0.00009 0.00002 -0.00007
K3 0.00015 0.00012 0.00013
K4 0.00010 0.00011 0.00051
K5 -0.00109 -0.00164 -0.00224
K6 0.00077 0.00097 0.00033
Rb1 0.00021 -0.00036 -0.00100
Rb2 -0.00047 -0.00002 0.00040
Rb3 -0.00019 -0.00002 -0.00016
Rb4 0.00009 -0.00031 0.00018
Rb5 -0.00011 -0.00009 0.00049
Rb6 0.00016 0.00008 0.00038
Rb7 0.00020 0.00011 0.00040
Cs1 -0.01070 -0.00934 0.00110
Cs2 0.01319 0.01379 -0.01138
Cs3 -0.01243 -0.00078 -0.00811
Cs4 0.00508 0.00112 -0.00222
Cs5 -0.01248 0.01213 -0.00006
Cs6 0.02008 -0.01168 -0.00591
Cs7 -0.00004 -0.00017 0.00017
Tl1 0.00002 0.00024 0.00099
Tl2 0.00037 -0.00082 0.00222
Tl3 0.00056 0.00022 0.00070
Tl4 -0.00020 -0.00019 0.00020
Tl5 -0.00007 0.00083 -0.00037
Tl6 -0.00015 -0.00022 0.00074
Tl7 -0.00059 -0.00040 0.00095

N2 moved by 0.01500 -0.00004 -0.00001
N1 0.00191 0.00063 0.00232
N2 -0.32485 0.28209 0.40952
N3 -0.00120 0.00166 0.00020
N4 0.00021 -0.00022 0.00005
N5 -0.01371 -0.03249 -0.04244
N6 0.00582 0.00472 -0.00253
N7 -0.00106 -0.00128 -0.00237
N8 0.32775 -0.25822 -0.36752
N9 -0.00271 -0.00596 0.00340
K1 -0.00033 0.00079 0.00263
K2 -0.00018 0.00006 0.00009
K3 0.00020 0.00003 0.00040
K4 -0.00001 -0.00002 0.00079
K5 0.00080 0.00012 -0.00306
K6 -0.00213 -0.00113 0.00038
Rb1 0.00002 0.00011 -0.00046
Rb2 -0.00005 -0.00007 -0.00040
Rb3 -0.00007 -0.00006 0.00002
Rb4 0.00011 -0.00029 0.00011
Rb5 -0.00007 -0.00001 0.00034
Rb6 0.00018 0.00003 0.00043
Rb7 0.00017 0.00003 0.00032
Cs1 0.00003 0.00101 -0.00117
Cs2 0.00145 0.00064 0.00041
Cs3 -0.00060 0.00227 -0.00038
Cs4 -0.00008 -0.00001 -0.00110
Cs5 0.00205 -0.00179 -0.00045
Cs6 0.00748 0.00752 0.00060
Cs7 -0.00017 -0.00003 0.00044
Tl1 -0.00020 -0.00045 0.00022
Tl2 -0.00081 -0.00005 -0.00003
Tl3 -0.00003 -0.00002 0.00019
Tl4 0.00004 0.00000 -0.00019
Tl5 0.00014 0.00030 -0.00026
Tl6 -0.00046 0.00038 0.00029
Tl7 0.00034 -0.00028 -0.00077

N2 moved by -0.01500 0.00004 0.00001
N1 -0.00310 -0.00093 -0.00234
N2 0.32859 -0.27270 -0.39631
N3 0.00347 -0.00406 0.00188
N4 -0.00319 0.00297 -0.00150
N5 0.00689 0.03654 0.05018
N6 -0.00760 -0.00760 0.00649
N7 0.00211 0.00110 0.00367
N8 -0.32419 0.24397 0.34770
N9 0.00346 0.00862 -0.00750
K1 -0.00003 -0.00108 -0.00295
K2 -0.00013 -0.00001 0.00000
K3 0.00011 0.00003 0.00024
K4 0.00009 0.00008 0.00058
K5 -0.00103 -0.00033 0.00284
K6 0.00213 0.00143 -0.00057
Rb1 -0.00004 0.00003 -0.00055
Rb2 -0.00006 -0.00003 -0.00034
Rb3 -0.00010 -0.00010 0.00015
Rb4 0.00009 -0.00032 0.00004
Rb5 -0.00009 -0.00001 0.00034
Rb6 0.00018 0.00003 0.00044
Rb7 0.00041 0.00015 0.00035
Cs1 -0.00089 -0.00007 -0.00086
Cs2 -0.00140 -0.00045 -0.00047
Cs3 0.00110 -0.00222 0.00076
Cs4 0.00034 0.00069 -0.00147
Cs5 -0.00181 0.00126 0.00009
Cs6 -0.00683 -0.00694 -0.00097
Cs7 -0.00006 -0.00005 0.00025
Tl1 0.00047 0.00026 -0.00005
Tl2 0.00067 -0.00014 -0.00047
Tl3 -0.00004 0.00023 0.00002
Tl4 0.00003 0.00015 0.00045
Tl5 0.00022 -0.00005 -0.00044
Tl6 -0.00002 -0.00046 0.00045
Tl7 0.00021 -0.00001 -0.00008

N2 moved by 0.00594 0.01377 0.00003
N1 -0.00320 -0.00063 -0.00271
N2 0.12593 -0.23421 -0.24420
N3 0.00353 -0.00140 0.00192
N4 -0.00277 0.00388 -0.00064
N5 -0.04432 -0.01212 0.03728
N6 -0.00248 -0.00309 0.00261
N7 0.00298 0.00160 0.00330
N8 -0.09217 0.23070 0.20445
N9 0.00216 0.00204 -0.00345
K1 -0.00034 -0.00086 -0.00163
K2 -0.00012 -0.00001 0.00002
K3 0.00013 0.00003 0.00026
K4 0.00006 0.00005 0.00061
K5 0.00015 0.00089 0.00152
K6 0.00135 0.00136 -0.00037
Rb1 -0.00006 0.00001 -0.00053
Rb2 -0.00005 -0.00004 -0.00037
Rb3 -0.00009 -0.00008 0.00009
Rb4 0.00010 -0.00032 0.00003
Rb5 -0.00008 -0.00001 0.00033
Rb6 0.00018 0.00002 0.00044
Rb7 0.00038 0.00016 0.00029
Cs1 -0.00017 0.00082 -0.00110
Cs2 0.00266 0.00430 0.00218
Cs3 -0.00003 -0.00178 0.00012
Cs4 0.00015 0.00025 -0.00100
Cs5 -0.00092 0.00169 0.00017
Cs6 0.00658 0.00673 -0.00031
Cs7 -0.00010 -0.00003 0.00030
Tl1 0.00003 0.00005 0.00034
Tl2 0.00032 0.00016 -0.00029
Tl3 0.00002 0.00022 0.00011
Tl4 -0.00007 0.00020 0.00011
Tl5 0.00018 -0.00001 -0.00031
Tl6 -0.00010 -0.00045 0.00063
Tl7 0.00018 -0.00013 -0.00017

N2 moved by -0.00594 -0.01377 -0.00003
N1 0.00208 0.00034 0.00275
N2 -0.12437 0.22338 0.23841
N3 -0.00127 -0.00094 0.00013
N4 -0.00019 -0.00112 -0.00081
N5 0.03953 0.01811 -0.02840
N6 0.00070 0.00029 0.00129
N7 -0.00199 -0.00178 -0.00205
N8 0.09551 -0.22673 -0.20631
N9 -0.00132 0.00059 -0.00060
K1 -0.00002 0.00055 0.00124
K2 -0.00018 0.00005 0.00007
K3 0.00018 0.00003 0.00038
K4 0.00002 0.00001 0.00076
K5 -0.00038 -0.00109 -0.00170
K6 -0.00128 -0.00102 0.00016
Rb1 0.00005 0.00013 -0.00049
Rb2 -0.00005 -0.00006 -0.00037
Rb3 -0.00009 -0.00008 0.00008
Rb4 0.00011 -0.00029 0.00011
Rb5 -0.00008 -0.00001 0.00034
Rb6 0.00018 0.00003 0.00044
Rb7 0.00021 0.00003 0.00038
Cs1 -0.00067 0.00006 -0.00098
Cs2 -0.00275 -0.00423 -0.00225
Cs3 0.00055 0.00178 0.00029
Cs4 0.00011 0.00042 -0.00157
Cs5 0.00111 -0.00221 -0.00055
Cs6 -0.00560 -0.00601 -0.00004
Cs7 -0.00013 -0.00006 0.00038
Tl1 0.00025 -0.00024 -0.00016
Tl2 -0.00045 -0.00034 -0.00020
Tl3 -0.00008 -0.00001 0.00011
Tl4 0.00014 -0.00005 0.00014
Tl5 0.00019 0.00026 -0.00039
Tl6 -0.00038 0.00037 0.00012
Tl7 0.00037 -0.00016 -0.00066

N2 moved by 0.00009 0.00042 0.01499
N1 -0.00320 -0.00124 -0.00331
N2 0.39090 -0.42594 -0.65865
N3 0.00734 -0.00715 0.00273
N4 -0.00645 0.00615 -0.00182
N5 -0.05817 0.05649 0.04309
N6 -0.00171 -0.00358 0.00219
N7 0.00248 0.00107 0.00406
N8 -0.33421 0.36814 0.61092
N9 0.00081 0.00390 -0.00418
K1 -0.00029 -0.00144 -0.00383
K2 -0.00013 -0.00003 -0.00006
K3 0.00010 0.00005 0.00015
K4 0.00012 0.00011 0.00048
K5 -0.00029 0.00003 0.00636
K6 0.00325 0.00302 -0.00111
Rb1 -0.00003 -0.00003 -0.00053
Rb2 -0.00007 -0.00006 -0.00034
Rb3 -0.00009 -0.00009 0.00016
Rb4 0.00010 -0.00034 0.00001
Rb5 -0.00010 0.00000 0.00032
Rb6 0.00017 0.00004 0.00043
Rb7 0.00041 0.00021 0.00027
Cs1 -0.00013 -0.00039 -0.00049
Cs2 0.00100 0.00333 0.00213
Cs3 0.00082 -0.00387 0.00151
Cs4 0.00053 0.00096 -0.00155
Cs5 -0.00205 0.00265 0.00060
Cs6 -0.00216 -0.00225 -0.00087
Cs7 -0.00004 -0.00004 0.00019
Tl1 0.00033 0.00034 0.00033
Tl2 0.00083 0.00002 -0.00033
Tl3 -0.00003 0.00028 0.00005
Tl4 -0.00007 0.00023 0.00041
Tl5 0.00019 -0.00023 -0.00045
Tl6 -0.00016 -0.00034 0.00081
Tl7 -0.00001 0.00002 0.00033

N2 moved by -0.00009 -0.00042 -0.01499
N1 0.00203 0.00093 0.00326
N2 -0.42442 0.46183 0.69224
N3 -0.00509 0.00464 -0.00061
N4 0.00342 -0.00331 0.00033
N5 0.05541 -0.05415 -0.03392
N6 -0.00017 0.00057 0.00182
N7 -0.00139 -0.00127 -0.00270
N8 0.37101 -0.40712 -0.65241
N9 0.00014 -0.00108 0.00002
K1 -0.00005 0.00117 0.00356
K2 -0.00017 0.00008 0.00015
K3 0.00021 0.00002 0.00049
K4 -0.00003 -0.00005 0.00088
K5 0.00004 -0.00021 -0.00672
K6 -0.00330 -0.00279 0.00094
Rb1 0.00000 0.00016 -0.00051
Rb2 -0.00003 -0.00004 -0.00040
Rb3 -0.00009 -0.00007 0.00001
Rb4 0.00011 -0.00027 0.00014
Rb5 -0.00006 -0.00002 0.00035
Rb6 0.00019 0.00002 0.00044
Rb7 0.00018 -0.00003 0.00040
Cs1 -0.00078 0.00133 -0.00155
Cs2 -0.00080 -0.00299 -0.00211
Cs3 -0.00036 0.00404 -0.00116
Cs4 -0.00026 -0.00026 -0.00104
Cs5 0.00228 -0.00317 -0.00100
Cs6 0.00268 0.00254 0.00046
Cs7 -0.00019 -0.00004 0.00049
Tl1 -0.00005 -0.00054 -0.00016
Tl2 -0.00099 -0.00020 -0.00018
Tl3 -0.00003 -0.00007 0.00015
Tl4 0.00014 -0.00008 -0.00016
Tl5 0.00019 0.00048 -0.00025
Tl6 -0.00033 0.00027 -0.00007
Tl7 0.00057 -0.00031 -0.00118

N3 moved by 0.01500 -0.00004 -0.00001
N1 0.02543 0.00620 0.02726
N2 0.00035 0.00107 0.00275
N3 -0.54647 0.53610 -0.21078
N4 0.52859 -0.54170 0.21455
N5 -0.00341 0.00161 0.00473
N6 0.00835 0.01726 -0.00842
N7 -0.02401 -0.00469 -0.02658
N8 0.00461 -0.00556 -0.00452
N9 -0.01119 -0.01466 0.01079
K1 -0.00016 -0.00016 -0.00088
K2 -0.00009 -0.00002 -0.00008
K3 0.00010 0.00009 0.00009
K4 0.00016 0.00012 0.00042
K5 -0.00055 0.00052 -0.00084
K6 0.00119 0.00053 -0.00055
Rb1 0.00022 -0.00004 -0.00120
Rb2 0.00011 0.00000 0.00021
Rb3 -0.00010 -0.00005 -0.00012
Rb4 0.00007 -0.00034 0.00002
Rb5 -0.00015 -0.00008 0.00044
Rb6 0.00022 0.00011 0.00032
Rb7 0.00036 0.00006 0.00036
Cs1 0.00591 -0.00604 0.00067
Cs2 -0.00253 0.00210 -0.00248
Cs3 0.00925 -0.00325 -0.00999
Cs4 -0.00601 0.00157 0.00245
Cs5 0.02086 0.01333 -0.00069
Cs6 -0.01067 -0.00399 -0.00366
Cs7 -0.00006 -0.00013 0.00013
Tl1 -0.00031 0.00005 0.00114
Tl2 0.00013 -0.00069 0.00230
Tl3 0.00033 0.00031 0.00056
Tl4 0.00008 0.00039 0.00043
Tl5 0.00004 0.00045 -0.00047
Tl6 -0.00009 -0.00026 0.00102
Tl7 -0.00056 -0.00022 0.00065

N3 moved by -0.01500 0.00004 0.00001
N1 -0.02657 -0.00651 -0.02705
N2 0.00501 -0.00614 -0.00953
N3 0.52474 -0.49410 0.19538
N4 -0.50774 0.49975 -0.19847
N5 -0.00231 0.00379 0.00514
N6 -0.01005 -0.01993 0.01228
N7 0.02492 0.00450 0.02763
N8 -0.00389 0.00443 0.00262
N9 0.01195 0.01722 -0.01478
K1 -0.00020 -0.00014 0.00052
K2 -0.00022 0.00006 0.00017
K3 0.00021 -0.00003 0.00055
K4 -0.00008 -0.00006 0.00094
K5 0.00030 -0.00069 0.00060
K6 -0.00112 -0.00022 0.00035
Rb1 -0.00023 0.00018 0.00016
Rb2 -0.00022 -0.00010 -0.00096
Rb3 -0.00007 -0.00010 0.00029
Rb4 0.00014 -0.00028 0.00012
Rb5 -0.00001 0.00006 0.00024
Rb6 0.00014 -0.00005 0.00056
Rb7 0.00023 0.00013 0.00031
Cs1 -0.00674 0.00686 -0.00271
Cs2 0.00245 -0.00172 0.00236
Cs3 -0.00870 0.00322 0.01024
Cs4 0.00623 -0.00091 -0.00490
Cs5 -0.02020 -0.01341 0.00040
Cs6 0.01124 0.00431 0.00326
Cs7 -0.00016 0.00005 0.00055
Tl1 0.00057 -0.00024 -0.00096
Tl2 -0.00026 0.00049 -0.00275
Tl3 -0.00038 -0.00010 -0.00035
Tl4 -0.00001 -0.00024 -0.00019
Tl5 0.00033 -0.00020 -0.00023
Tl6 -0.00040 0.00018 -0.00026
Tl7 0.00107 -0.00007 -0.00147

N3 moved by 0.00594 0.01377 0.00003
N1 -0.00821 -0.00261 -0.01202
N2 0.00438 -0.00246 -0.00638
N3 0.25513 -0.32691 0.11111
N4 -0.26858 0.30227 -0.11506
N5 -0.00356 0.00626 0.00509
N6 -0.00548 -0.00841 0.00605
N7 0.01061 0.00031 0.01391
N8 -0.00008 -0.00235 0.00049
N9 0.00567 0.01015 -0.00728
K1 -0.00015 -0.00009 0.00026
K2 -0.00012 -0.00003 0.00014
K3 0.00014 0.00005 0.00037
K4 -0.00001 0.00000 0.00080
K5 0.00014 -0.00044 0.00007
K6 -0.00034 -0.00020 -0.00026
Rb1 0.00005 0.00036 -0.00031
Rb2 -0.00014 -0.00015 -0.00045
Rb3 -0.00010 -0.00010 0.00021
Rb4 0.00009 -0.00030 0.00000
Rb5 -0.00004 0.00001 0.00025
Rb6 0.00016 0.00001 0.00049
Rb7 0.00026 0.00005 0.00033
Cs1 -0.00514 0.00439 -0.00231
Cs2 0.00213 0.00182 -0.00011
Cs3 -0.00436 0.00177 0.00473
Cs4 0.00676 0.00026 -0.00608
Cs5 0.00014 -0.00187 0.00185
Cs6 0.01005 0.01863 0.00629
Cs7 -0.00018 0.00000 0.00045
Tl1 0.00021 -0.00012 -0.00009
Tl2 -0.00051 -0.00034 -0.00133
Tl3 -0.00006 0.00007 -0.00019
Tl4 0.00018 -0.00004 0.00015
Tl5 0.00011 0.00009 -0.00032
Tl6 -0.00027 0.00010 0.00019
Tl7 0.00109 -0.00017 -0.00101

N3 moved by -0.00594 -0.01377 -0.00003
N1 0.00683 0.00222 0.01196
N2 0.00098 -0.00262 -0.00046
N3 -0.26333 0.32200 -0.11179
N4 0.27630 -0.29644 0.11651
N5 -0.00224 -0.00070 0.00485
N6 0.00375 0.00563 -0.00219
N7 -0.00952 -0.00049 -0.01253
N8 0.00086 0.00117 -0.00249
N9 -0.00487 -0.00751 0.00327
K1 -0.00021 -0.00022 -0.00061
K2 -0.00019 0.00008 -0.00005
K3 0.00017 0.00002 0.00027
K4 0.00009 0.00006 0.00056
K5 -0.00039 0.00026 -0.00031
K6 0.00039 0.00050 0.00005
Rb1 -0.00006 -0.00022 -0.00071
Rb2 0.00003 0.00005 -0.00031
Rb3 -0.00008 -0.00005 -0.00004
Rb4 0.00012 -0.00031 0.00014
Rb5 -0.00012 -0.00003 0.00042
Rb6 0.00020 0.00005 0.00039
Rb7 0.00033 0.00014 0.00034
Cs1 0.00423 -0.00344 0.00024
Cs2 -0.00192 -0.00144 0.00011
Cs3 0.00478 -0.00164 -0.00416
Cs4 -0.00633 0.00040 0.00350
Cs5 0.00027 0.00134 -0.00215
Cs6 -0.00984 -0.01898 -0.00697
Cs7 -0.00005 -0.00009 0.00023
Tl1 0.00006 -0.00007 0.00029
Tl2 0.00035 0.00015 0.00085
Tl3 0.00001 0.00014 0.00041
Tl4 -0.00011 0.00019 0.00010
Tl5 0.00026 0.00016 -0.00037
Tl6 -0.00022 -0.00017 0.00056
Tl7 -0.00054 -0.00012 0.00016

N3 moved by 0.00009 0.00042 0.01499
N1 0.00961 0.00296 0.00869
N2 0.00192 -0.00125 -0.00192
N3 -0.18873 0.19337 -0.09686
N4 0.18729 -0.19693 0.08150
N5 -0.00241 -0.00107 0.00426
N6 0.00361 0.00794 -0.00238
N7 -0.00786 -0.00170 -0.00905
N8 0.00048 0.00074 -0.00011
N9 -0.00539 -0.00746 0.00202
K1 -0.00017 -0.00018 -0.00066
K2 -0.00011 0.00004 -0.00001
K3 0.00014 0.00004 0.00023
K4 0.00010 0.00009 0.00058
K5 -0.00051 0.00022 -0.00055
K6 0.00070 0.00032 -0.00020
Rb1 0.00007 0.00009 -0.00073
Rb2 0.00021 0.00000 0.00007
Rb3 -0.00009 -0.00012 0.00001
Rb4 0.00009 -0.00033 0.00010
Rb5 -0.00013 -0.00003 0.00035
Rb6 0.00022 0.00007 0.00040
Rb7 0.00038 0.00012 0.00041
Cs1 0.00239 -0.00252 -0.00118
Cs2 0.00052 -0.00028 0.00372
Cs3 0.00263 -0.00104 -0.00255
Cs4 -0.01001 0.00275 0.00937
Cs5 0.00628 0.00287 0.00059
Cs6 -0.00105 0.00122 0.00052
Cs7 -0.00006 -0.00012 0.00027
Tl1 -0.00005 0.00022 0.00053
Tl2 0.00032 -0.00030 0.00085
Tl3 0.00018 0.00024 0.00050
Tl4 0.00013 0.00017 0.00037
Tl5 0.00020 0.00020 -0.00028
Tl6 -0.00027 -0.00019 0.00073
Tl7 -0.00065 -0.00014 0.00047

N3 moved by -0.00009 -0.00042 -0.01499
N1 -0.01098 -0.00336 -0.00891
N2 0.00345 -0.00387 -0.00493
N3 0.19300 -0.19763 0.10724
N4 -0.19200 0.20141 -0.09139
N5 -0.00337 0.00657 0.00571
N6 -0.00541 -0.01101 0.00629
N7 0.00914 0.00159 0.01060
N8 0.00027 -0.00181 -0.00189
N9 0.00635 0.01031 -0.00616
K1 -0.00020 -0.00012 0.00030
K2 -0.00020 0.00000 0.00011
K3 0.00017 0.00003 0.00041
K4 -0.00002 -0.00003 0.00079
K5 0.00025 -0.00039 0.00032
K6 -0.00065 0.00001 0.00000
Rb1 -0.00009 0.00004 -0.00028
Rb2 -0.00031 -0.00009 -0.00081
Rb3 -0.00008 -0.00004 0.00016
Rb4 0.00011 -0.00029 0.00005
Rb5 -0.00003 0.00001 0.00032
Rb6 0.00015 -0.00001 0.00048
Rb7 0.00020 0.00007 0.00027
Cs1 -0.00333 0.00350 -0.00091
Cs2 -0.00044 0.00064 -0.00382
Cs3 -0.00212 0.00102 0.00301
Cs4 0.01009 -0.00202 -0.01177
Cs5 -0.00627 -0.00360 -0.00095
Cs6 0.00177 -0.00064 -0.00081
Cs7 -0.00017 0.00004 0.00042
Tl1 0.00033 -0.00040 -0.00034
Tl2 -0.00048 0.00011 -0.00135
Tl3 -0.00024 -0.00003 -0.00028
Tl4 -0.00007 -0.00003 -0.00013
Tl5 0.00017 0.00006 -0.00041
Tl6 -0.00021 0.00011 0.00002
Tl7 0.00121 -0.00015 -0.00133

N4 moved by 0.01500 -0.00004 -0.00001
N1 -0.02710 -0.00597 -0.02593
N2 0.00437 -0.00465 -0.00828
N3 0.50732 -0.50067 0.19437
N4 -0.52922 0.50136 -0.19931
N5 -0.00371 0.00592 0.00596
N6 -0.00971 -0.01905 0.01155
N7 0.02542 0.00367 0.02652
N8 -0.00126 0.00105 -0.00030
N9 0.01174 0.01636 -0.01470
K1 -0.00019 -0.00019 0.00060
K2 -0.00021 -0.00001 0.00014
K3 0.00018 0.00003 0.00045
K4 0.00000 -0.00005 0.00089
K5 0.00013 -0.00040 0.00033
K6 -0.00102 -0.00022 0.00003
Rb1 -0.00032 0.00000 0.00027
Rb2 -0.00016 -0.00011 -0.00124
Rb3 -0.00008 -0.00016 0.00033
Rb4 0.00013 -0.00031 0.00005
Rb5 -0.00003 0.00006 0.00023
Rb6 0.00012 -0.00001 0.00048
Rb7 0.00023 0.00010 0.00029
Cs1 -0.00188 0.00157 -0.00066
Cs2 0.00946 -0.00416 0.00632
Cs3 -0.00599 0.00296 0.00695
Cs4 0.01190 -0.00160 -0.01126
Cs5 -0.01065 -0.00667 0.00195
Cs6 0.01984 0.01123 0.00828
Cs7 -0.00019 0.00008 0.00052
Tl1 0.00037 -0.00023 -0.00038
Tl2 -0.00086 0.00034 -0.00235
Tl3 -0.00002 -0.00003 -0.00019
Tl4 -0.00002 -0.00023 -0.00005
Tl5 0.00036 -0.00005 -0.00007
Tl6 -0.00037 0.00013 -0.00007
Tl7 0.00139 -0.00005 -0.00171

N4 moved by -0.01500 0.00004 0.00001
N1 0.02600 0.00565 0.02601
N2 0.00098 -0.00039 0.00151
N3 -0.52900 0.54311 -0.20996
N4 0.55065 -0.54314 0.21553
N5 -0.00206 -0.00044 0.00397
N6 0.00800 0.01638 -0.00778
N7 -0.02451 -0.00384 -0.02543
N8 0.00205 -0.00221 -0.00173
N9 -0.01095 -0.01385 0.01081
K1 -0.00017 -0.00012 -0.00096
K2 -0.00010 0.00005 -0.00006
K3 0.00012 0.00004 0.00019
K4 0.00008 0.00011 0.00047
K5 -0.00039 0.00024 -0.00058
K6 0.00109 0.00053 -0.00025
Rb1 0.00029 0.00013 -0.00131
Rb2 0.00006 0.00002 0.00047
Rb3 -0.00010 0.00000 -0.00016
Rb4 0.00008 -0.00030 0.00010
Rb5 -0.00013 -0.00008 0.00044
Rb6 0.00024 0.00007 0.00040
Rb7 0.00035 0.00009 0.00038
Cs1 0.00110 -0.00080 -0.00134
Cs2 -0.00937 0.00453 -0.00640
Cs3 0.00651 -0.00290 -0.00644
Cs4 -0.01175 0.00238 0.00891
Cs5 0.01090 0.00612 -0.00227
Cs6 -0.01967 -0.01119 -0.00895
Cs7 -0.00004 -0.00016 0.00017
Tl1 -0.00011 0.00004 0.00057
Tl2 0.00071 -0.00054 0.00191
Tl3 -0.00003 0.00025 0.00041
Tl4 0.00009 0.00039 0.00030
Tl5 0.00001 0.00030 -0.00063
Tl6 -0.00012 -0.00020 0.00083
Tl7 -0.00087 -0.00025 0.00088

N4 moved by 0.00594 0.01377 0.00003
N1 0.00688 0.00221 0.01238
N2 0.00190 -0.00030 -0.00109
N3 -0.27558 0.29613 -0.11494
N4 0.26792 -0.30752 0.11720
N5 -0.00322 0.00057 0.00541
N6 0.00510 0.00828 -0.00572
N7 -0.01065 -0.00154 -0.01340
N8 0.00196 0.00008 -0.00332
N9 -0.00545 -0.00898 0.00611
K1 -0.00021 -0.00019 -0.00051
K2 -0.00014 0.00006 -0.00006
K3 0.00016 0.00004 0.00024
K4 0.00013 0.00008 0.00056
K5 -0.00067 0.00013 -0.00042
K6 0.00057 0.00020 -0.00017
Rb1 -0.00011 -0.00030 -0.00079
Rb2 0.00003 0.00003 -0.00043
Rb3 -0.00007 -0.00004 -0.00004
Rb4 0.00011 -0.00033 0.00012
Rb5 -0.00013 -0.00004 0.00043
Rb6 0.00020 0.00008 0.00038
Rb7 0.00033 0.00011 0.00035
Cs1 0.00177 0.00010 -0.00070
Cs2 -0.00414 0.00148 -0.00213
Cs3 0.00616 -0.00069 -0.00581
Cs4 -0.00546 0.00068 0.00295
Cs5 0.01149 0.01251 -0.00065
Cs6 0.00141 -0.00269 0.00117
Cs7 -0.00007 -0.00011 0.00023
Tl1 0.00008 -0.00002 0.00038
Tl2 -0.00007 -0.00014 0.00108
Tl3 0.00023 0.00012 0.00044
Tl4 -0.00011 0.00011 0.00028
Tl5 0.00029 0.00019 -0.00022
Tl6 -0.00017 -0.00024 0.00062
Tl7 -0.00049 -0.00009 0.00011

N4 moved by -0.00594 -0.01377 -0.00003
N1 -0.00833 -0.00259 -0.01240
N2 0.00347 -0.00485 -0.00574
N3 0.26715 -0.30165 0.11415
N4 -0.26030 0.31310 -0.11575
N5 -0.00253 0.00493 0.00453
N6 -0.00691 -0.01118 0.00963
N7 0.01183 0.00143 0.01464
N8 -0.00122 -0.00118 0.00132
N9 0.00636 0.01171 -0.01018
K1 -0.00016 -0.00012 0.00015
K2 -0.00016 -0.00002 0.00015
K3 0.00015 0.00002 0.00040
K4 -0.00005 -0.00001 0.00081
K5 0.00042 -0.00030 0.00018
K6 -0.00052 0.00012 -0.00004
Rb1 0.00010 0.00044 -0.00023
Rb2 -0.00013 -0.00012 -0.00033
Rb3 -0.00010 -0.00012 0.00021
Rb4 0.00010 -0.00029 0.00003
Rb5 -0.00003 0.00002 0.00025
Rb6 0.00016 -0.00002 0.00050
Rb7 0.00026 0.00008 0.00032
Cs1 -0.00263 0.00074 -0.00130
Cs2 0.00433 -0.00122 0.00217
Cs3 -0.00578 0.00070 0.00641
Cs4 0.00588 -0.00007 -0.00557
Cs5 -0.01097 -0.01256 0.00032
Cs6 -0.00102 0.00302 -0.00171
Cs7 -0.00016 0.00003 0.00046
Tl1 0.00019 -0.00018 -0.00020
Tl2 -0.00008 -0.00004 -0.00157
Tl3 -0.00029 0.00009 -0.00023
Tl4 0.00018 0.00004 -0.00003
Tl5 0.00007 0.00006 -0.00047
Tl6 -0.00032 0.00017 0.00013
Tl7 0.00105 -0.00020 -0.00096

N4 moved by 0.00009 0.00042 0.01499
N1 -0.00801 -0.00338 -0.00518
N2 0.00344 -0.00271 -0.00442
N3 0.19591 -0.20441 0.09178
N4 -0.19742 0.20547 -0.10787
N5 -0.00316 0.00459 0.00493
N6 -0.00230 -0.00805 0.00291
N7 0.00645 0.00115 0.00630
N8 0.00026 -0.00164 -0.00109
N9 0.00437 0.00744 -0.00379
K1 -0.00021 -0.00002 -0.00003
K2 -0.00020 0.00003 0.00001
K3 0.00018 0.00005 0.00032
K4 -0.00001 0.00004 0.00066
K5 0.00019 -0.00029 0.00004
K6 -0.00036 0.00023 0.00003
Rb1 -0.00013 0.00027 -0.00044
Rb2 -0.00039 -0.00018 -0.00135
Rb3 -0.00004 -0.00008 0.00018
Rb4 0.00013 -0.00032 0.00002
Rb5 -0.00005 0.00004 0.00030
Rb6 0.00013 -0.00001 0.00057
Rb7 0.00024 0.00003 0.00034
Cs1 -0.00161 0.00161 0.00083
Cs2 0.00446 -0.00220 0.00174
Cs3 -0.00591 0.00077 0.01395
Cs4 0.00327 -0.00075 -0.00235
Cs5 -0.00466 -0.00229 -0.00005
Cs6 0.00549 0.00483 0.00274
Cs7 -0.00016 -0.00002 0.00036
Tl1 0.00019 -0.00025 0.00006
Tl2 -0.00030 -0.00009 -0.00075
Tl3 -0.00035 0.00002 0.00012
Tl4 -0.00012 0.00010 0.00002
Tl5 0.00018 0.00003 -0.00049
Tl6 -0.00019 0.00008 0.00025
Tl7 0.00068 -0.00011 -0.00063

N4 moved by -0.00009 -0.00042 -0.01499
N1 0.00669 0.00296 0.00489
N2 0.00196 -0.00240 -0.00249
N3 -0.19212 0.20037 -0.08122
N4 0.19260 -0.20097 0.09815
N5 -0.00262 0.00083 0.00503
N6 0.00055 0.00499 0.00082
N7 -0.00519 -0.00122 -0.00468
N8 0.00044 0.00063 -0.00083
N9 -0.00345 -0.00459 -0.00027
K1 -0.00015 -0.00028 -0.00034
K2 -0.00010 0.00002 0.00008
K3 0.00013 0.00001 0.00031
K4 0.00009 0.00002 0.00071
K5 -0.00045 0.00011 -0.00027
K6 0.00041 0.00009 -0.00022
Rb1 0.00011 -0.00013 -0.00058
Rb2 0.00028 0.00008 0.00059
Rb3 -0.00013 -0.00008 -0.00001
Rb4 0.00008 -0.00029 0.00013
Rb5 -0.00011 -0.00006 0.00037
Rb6 0.00023 0.00007 0.00031
Rb7 0.00035 0.00015 0.00033
Cs1 0.00072 -0.00064 -0.00284
Cs2 -0.00421 0.00245 -0.00161
Cs3 0.00659 -0.00079 -0.01382
Cs4 -0.00289 0.00143 -0.00035
Cs5 0.00464 0.00152 -0.00027
Cs6 -0.00486 -0.00434 -0.00302
Cs7 -0.00007 -0.00007 0.00033
Tl1 0.00009 0.00006 0.00013
Tl2 0.00017 -0.00010 0.00024
Tl3 0.00029 0.00020 0.00010
Tl4 0.00018 0.00004 0.00022
Tl5 0.00019 0.00024 -0.00021
Tl6 -0.00029 -0.00016 0.00051
Tl7 -0.00013 -0.00019 -0.00021

N5 moved by 0.01500 -0.00004 -0.00001
N1 -0.00013 -0.00061 0.00011
N2 -0.00723 -0.04293 -0.05808
N3 0.00056 -0.00166 0.00153
N4 -0.00233 0.00135 -0.00099
N5 -0.30733 0.26632 0.39157
N6 -0.00240 -0.00712 0.00492
N7 0.00112 -0.00109 0.00109
N8 0.30337 -0.22515 -0.32431
N9 0.00514 0.00675 -0.00339
K1 0.00087 0.00028 0.00037
K2 -0.00015 0.00006 0.00015
K3 0.00016 0.00001 0.00046
K4 0.00001 -0.00001 0.00082
K5 0.00100 -0.00008 -0.00251
K6 0.00763 0.00478 -0.00458
Rb1 -0.00012 0.00009 -0.00078
Rb2 -0.00004 -0.00008 -0.00032
Rb3 -0.00009 -0.00007 0.00010
Rb4 0.00011 -0.00028 0.00013
Rb5 -0.00006 -0.00001 0.00034
Rb6 0.00019 0.00003 0.00044
Rb7 0.00013 -0.00010 0.00064
Cs1 -0.00187 0.00199 0.00047
Cs2 -0.00254 -0.00258 -0.00114
Cs3 0.00107 0.00041 -0.00020
Cs4 0.00005 0.00016 -0.00114
Cs5 0.00029 -0.00008 -0.00304
Cs6 0.00177 -0.00067 -0.00113
Cs7 -0.00012 -0.00005 0.00038
Tl1 0.00059 -0.00039 -0.00024
Tl2 -0.00048 0.00027 -0.00063
Tl3 -0.00013 -0.00003 -0.00009
Tl4 0.00037 -0.00006 0.00018
Tl5 0.00026 0.00030 -0.00029
Tl6 -0.00034 0.00035 -0.00007
Tl7 0.00063 -0.00009 -0.00074

N5 moved by -0.01500 0.00004 0.00001
N1 -0.00101 0.00030 -0.00011
N2 0.01341 0.03924 0.05340
N3 0.00166 -0.00068 0.00052
N4 -0.00065 0.00137 -0.00045
N5 0.30122 -0.27385 -0.39913
N6 0.00065 0.00417 -0.00097
N7 -0.00007 0.00090 0.00020
N8 -0.30350 0.23531 0.33796
N9 -0.00428 -0.00402 -0.00067
K1 -0.00125 -0.00056 -0.00066
K2 -0.00016 -0.00001 -0.00006
K3 0.00014 0.00005 0.00017
K4 0.00007 0.00007 0.00055
K5 -0.00122 -0.00014 0.00232
K6 -0.00715 -0.00411 0.00406
Rb1 0.00011 0.00005 -0.00024
Rb2 -0.00006 -0.00002 -0.00042
Rb3 -0.00009 -0.00008 0.00007
Rb4 0.00010 -0.00033 0.00002
Rb5 -0.00010 -0.00001 0.00033
Rb6 0.00017 0.00003 0.00043
Rb7 0.00045 0.00028 0.00004
Cs1 0.00104 -0.00109 -0.00256
Cs2 0.00266 0.00294 0.00115
Cs3 -0.00061 -0.00032 0.00059
Cs4 0.00021 0.00052 -0.00142
Cs5 -0.00006 -0.00043 0.00266
Cs6 -0.00122 0.00096 0.00072
Cs7 -0.00011 -0.00004 0.00031
Tl1 -0.00033 0.00019 0.00041
Tl2 0.00032 -0.00046 0.00012
Tl3 0.00006 0.00025 0.00030
Tl4 -0.00030 0.00020 0.00006
Tl5 0.00011 -0.00004 -0.00040
Tl6 -0.00015 -0.00042 0.00081
Tl7 -0.00008 -0.00021 -0.00012

N5 moved by 0.00594 0.01377 0.00003
N1 0.00050 -0.00007 0.00117
N2 -0.03385 -0.02064 0.02614
N3 -0.00012 0.00254 -0.00238
N4 0.00110 -0.00209 0.00097
N5 0.12621 -0.21867 -0.23521
N6 -0.00271 -0.00136 0.00260
N7 -0.00127 0.00065 -0.00100
N8 -0.09970 0.22837 0.21533
N9 0.00218 0.00199 -0.00240
K1 0.00045 0.00033 -0.00174
K2 -0.00016 0.00003 0.00002
K3 0.00015 0.00007 0.00027
K4 0.00006 0.00008 0.00062
K5 0.00059 0.00060 0.00070
K6 0.00981 0.00580 -0.00630
Rb1 0.00006 0.00009 -0.00040
Rb2 -0.00005 -0.00004 -0.00039
Rb3 -0.00010 -0.00008 0.00009
Rb4 0.00010 -0.00031 0.00006
Rb5 -0.00009 -0.00001 0.00034
Rb6 0.00017 0.00003 0.00044
Rb7 0.00026 -0.00004 0.00043
Cs1 0.00023 -0.00029 -0.00177
Cs2 -0.00351 -0.00019 0.00139
Cs3 -0.00050 0.00455 0.00176
Cs4 0.00030 0.00025 -0.00102
Cs5 -0.00017 0.00020 0.00035
Cs6 -0.00118 -0.00223 -0.00074
Cs7 -0.00009 -0.00010 0.00029
Tl1 0.00072 0.00002 0.00021
Tl2 0.00050 0.00006 -0.00027
Tl3 -0.00020 0.00004 0.00015
Tl4 0.00011 0.00012 0.00029
Tl5 0.00021 0.00028 -0.00039
Tl6 -0.00006 0.00010 0.00034
Tl7 0.00003 -0.00005 0.00008

N5 moved by -0.00594 -0.01377 -0.00003
N1 -0.00160 -0.00023 -0.00110
N2 0.03790 0.01480 -0.03202
N3 0.00230 -0.00492 0.00446
N4 -0.00407 0.00482 -0.00244
N5 -0.12852 0.22935 0.24355
N6 0.00097 -0.00147 0.00130
N7 0.00225 -0.00088 0.00221
N8 0.09786 -0.23364 -0.21632
N9 -0.00135 0.00067 -0.00164
K1 -0.00080 -0.00061 0.00139
K2 -0.00015 0.00001 0.00007
K3 0.00016 -0.00001 0.00037
K4 0.00002 -0.00002 0.00075
K5 -0.00079 -0.00082 -0.00093
K6 -0.00942 -0.00536 0.00587
Rb1 -0.00008 0.00006 -0.00062
Rb2 -0.00005 -0.00006 -0.00035
Rb3 -0.00008 -0.00007 0.00008
Rb4 0.00010 -0.00030 0.00008
Rb5 -0.00007 -0.00001 0.00034
Rb6 0.00019 0.00003 0.00043
Rb7 0.00033 0.00022 0.00025
Cs1 -0.00108 0.00121 -0.00029
Cs2 0.00364 0.00048 -0.00138
Cs3 0.00111 -0.00474 -0.00135
Cs4 -0.00005 0.00044 -0.00156
Cs5 0.00041 -0.00076 -0.00075
Cs6 0.00173 0.00250 0.00030
Cs7 -0.00014 0.00001 0.00039
Tl1 -0.00044 -0.00022 -0.00004
Tl2 -0.00064 -0.00024 -0.00022
Tl3 0.00013 0.00017 0.00006
Tl4 -0.00003 0.00003 -0.00003
Tl5 0.00015 -0.00002 -0.00032
Tl6 -0.00042 -0.00016 0.00040
Tl7 0.00052 -0.00024 -0.00093

N5 moved by 0.00009 0.00042 0.01499
N1 -0.00080 0.00031 -0.00060
N2 -0.04618 0.05461 0.03550
N3 0.00094 -0.00085 0.00019
N4 -0.00045 0.00134 -0.00072
N5 0.41612 -0.45672 -0.68802
N6 -0.00265 0.00094 0.00112
N7 0.00007 0.00124 0.00054
N8 -0.36171 0.40135 0.64699
N9 -0.00011 -0.00035 -0.00319
K1 -0.00004 -0.00241 -0.00385
K2 -0.00012 -0.00006 -0.00017
K3 0.00012 0.00005 0.00000
K4 0.00018 0.00014 0.00037
K5 -0.00481 0.00447 0.00220
K6 -0.00044 -0.00201 0.00150
Rb1 0.00010 0.00004 -0.00027
Rb2 -0.00004 -0.00002 -0.00033
Rb3 -0.00008 -0.00011 0.00010
Rb4 0.00009 -0.00036 -0.00003
Rb5 -0.00013 -0.00001 0.00032
Rb6 0.00018 0.00005 0.00044
Rb7 0.00048 0.00033 0.00014
Cs1 0.00141 -0.00173 -0.00312
Cs2 -0.00106 0.00131 0.00409
Cs3 0.00143 -0.00215 0.00096
Cs4 0.00031 0.00067 -0.00154
Cs5 -0.00149 0.00104 0.00241
Cs6 -0.00268 -0.00036 0.00077
Cs7 -0.00004 -0.00008 0.00008
Tl1 0.00057 0.00049 0.00087
Tl2 0.00091 -0.00043 0.00068
Tl3 0.00037 -0.00001 0.00025
Tl4 -0.00042 0.00026 0.00045
Tl5 0.00040 -0.00018 -0.00030
Tl6 -0.00027 -0.00071 0.00143
Tl7 -0.00017 -0.00012 0.00073

N5 moved by -0.00009 -0.00042 -0.01499
N1 -0.00046 -0.00064 0.00050
N2 0.04816 -0.05599 -0.04139
N3 0.00143 -0.00153 0.00187
N4 -0.00261 0.00145 -0.00071
N5 -0.38402 0.42007 0.65490
N6 0.00073 -0.00409 0.00297
N7 0.00109 -0.00142 0.00089
N8 0.32788 -0.36401 -0.60664
N9 0.00102 0.00327 -0.00102
K1 -0.00034 0.00206 0.00333
K2 -0.00019 0.00010 0.00027
K3 0.00019 0.00001 0.00064
K4 -0.00010 -0.00008 0.00100
K5 0.00462 -0.00470 -0.00232
K6 0.00059 0.00239 -0.00167
Rb1 -0.00011 0.00010 -0.00075
Rb2 -0.00006 -0.00008 -0.00041
Rb3 -0.00009 -0.00005 0.00006
Rb4 0.00011 -0.00025 0.00018
Rb5 -0.00003 -0.00001 0.00035
Rb6 0.00019 0.00000 0.00043
Rb7 0.00011 -0.00015 0.00053
Cs1 -0.00214 0.00255 0.00094
Cs2 0.00130 -0.00089 -0.00411
Cs3 -0.00095 0.00228 -0.00055
Cs4 -0.00005 0.00002 -0.00103
Cs5 0.00159 -0.00151 -0.00282
Cs6 0.00313 0.00055 -0.00120
Cs7 -0.00019 -0.00001 0.00061
Tl1 -0.00030 -0.00067 -0.00070
Tl2 -0.00106 0.00025 -0.00120
Tl3 -0.00043 0.00023 -0.00004
Tl4 0.00050 -0.00011 -0.00021
Tl5 -0.00004 0.00043 -0.00040
Tl6 -0.00020 0.00061 -0.00070
Tl7 0.00072 -0.00018 -0.00158

N6 moved by 0.01500 -0.00004 -0.00001
N1 -0.00947 -0.00316 -0.00991
N2 0.00945 -0.00719 -0.00409
N3 0.01025 -0.01013 0.00571
N4 -0.01026 0.01170 -0.00238
N5 -0.00436 0.00135 0.00329
N6 -0.26291 -0.36315 0.22614
N7 0.00924 0.00326 0.01207
N8 -0.00139 0.00286 0.00233
N9 0.23975 0.36392 -0.23143
K1 -0.00024 0.00026 0.00051
K2 -0.00027 0.00003 0.00047
K3 0.00015 -0.00009 0.00072
K4 -0.00010 -0.00014 0.00118
K5 -0.00284 -0.00084 0.00395
K6 0.00987 0.00404 0.01166
Rb1 -0.00007 -0.00009 -0.00015
Rb2 -0.00006 -0.00007 -0.00024
Rb3 -0.00008 -0.00012 0.00020
Rb4 0.00011 -0.00023 0.00020
Rb5 -0.00001 0.00001 0.00027
Rb6 0.00018 0.00001 0.00033
Rb7 0.00035 -0.00036 0.00155
Cs1 -0.00323 -0.00472 -0.00457
Cs2 -0.00230 0.00809 -0.00150
Cs3 0.00284 -0.00470 0.00068
Cs4 0.00014 0.00104 -0.00122
Cs5 0.00313 0.00621 -0.00449
Cs6 0.01043 -0.00744 -0.00432
Cs7 -0.00019 0.00006 0.00068
Tl1 0.00126 -0.00096 -0.00186
Tl2 -0.00098 0.00084 -0.00262
Tl3 -0.00054 -0.00002 -0.00033
Tl4 0.00031 -0.00048 -0.00007
Tl5 0.00061 -0.00009 -0.00041
Tl6 -0.00032 0.00025 -0.00080
Tl7 0.00154 0.00004 -0.00152

N6 moved by -0.01500 0.00004 0.00001
N1 0.00835 0.00289 0.00990
N2 -0.00393 0.00202 -0.00274
N3 -0.00803 0.00778 -0.00367
N4 0.00733 -0.00892 0.00092
N5 -0.00133 0.00404 0.00659
N6 0.25837 0.37633 -0.23237
N7 -0.00821 -0.00345 -0.01071
N8 0.00206 -0.00382 -0.00415
N9 -0.23624 -0.37735 0.23777
K1 -0.00012 -0.00056 -0.00087
K2 -0.00004 0.00002 -0.00038
K3 0.00015 0.00015 -0.00008
K4 0.00018 0.00020 0.00018
K5 0.00283 0.00061 -0.00433
K6 -0.00981 -0.00384 -0.01207
Rb1 0.00006 0.00023 -0.00086
Rb2 -0.00004 -0.00003 -0.00050
Rb3 -0.00010 -0.00004 -0.00003
Rb4 0.00010 -0.00038 -0.00005
Rb5 -0.00015 -0.00003 0.00041
Rb6 0.00018 0.00004 0.00054
Rb7 0.00025 0.00055 -0.00089
Cs1 0.00226 0.00558 0.00238
Cs2 0.00241 -0.00768 0.00152
Cs3 -0.00239 0.00476 -0.00034
Cs4 0.00012 -0.00036 -0.00133
Cs5 -0.00287 -0.00679 0.00417
Cs6 -0.01005 0.00792 0.00407
Cs7 -0.00004 -0.00015 0.00000
Tl1 -0.00098 0.00078 0.00203
Tl2 0.00083 -0.00101 0.00210
Tl3 0.00046 0.00023 0.00056
Tl4 -0.00024 0.00062 0.00032
Tl5 -0.00023 0.00034 -0.00028
Tl6 -0.00016 -0.00033 0.00154
Tl7 -0.00100 -0.00034 0.00068

N6 moved by 0.00594 0.01377 0.00003
N1 -0.01775 -0.00470 -0.01991
N2 0.01090 -0.00843 -0.00543
N3 0.02171 -0.01909 0.01182
N4 -0.02111 0.02213 -0.00770
N5 -0.00857 0.00445 0.00652
N6 -0.42474 -0.67450 0.42422
N7 0.01691 0.00534 0.02507
N8 0.00013 0.00147 0.00037
N9 0.40855 0.66067 -0.42461
K1 -0.00004 0.00035 0.00125
K2 -0.00036 0.00004 0.00077
K3 0.00019 -0.00012 0.00113
K4 -0.00020 -0.00025 0.00160
K5 -0.00851 -0.00128 0.00721
K6 0.01415 0.00660 0.01835
Rb1 -0.00014 -0.00015 0.00031
Rb2 -0.00003 -0.00010 -0.00019
Rb3 -0.00008 -0.00012 0.00027
Rb4 0.00014 -0.00022 0.00028
Rb5 0.00004 0.00005 0.00023
Rb6 0.00016 -0.00002 0.00023
Rb7 0.00021 -0.00051 0.00230
Cs1 -0.00936 -0.00728 -0.01319
Cs2 -0.00532 0.01586 -0.00212
Cs3 -0.00132 -0.00137 -0.00090
Cs4 0.00033 0.00155 -0.00100
Cs5 0.00742 0.00931 -0.00707
Cs6 0.01575 -0.01008 -0.00646
Cs7 -0.00030 0.00017 0.00090
Tl1 0.00143 -0.00154 -0.00331
Tl2 -0.00243 0.00187 -0.00494
Tl3 -0.00120 -0.00029 -0.00061
Tl4 0.00066 -0.00093 -0.00019
Tl5 0.00069 0.00006 -0.00060
Tl6 -0.00064 0.00034 -0.00149
Tl7 0.00272 0.00070 -0.00304

N6 moved by -0.00594 -0.01377 -0.00003
N1 0.01675 0.00446 0.02009
N2 -0.00567 0.00345 -0.00126
N3 -0.01961 0.01678 -0.00992
N4 0.01832 -0.01951 0.00636
N5 0.00298 0.00096 0.00328
N6 0.46416 0.73103 -0.47335
N7 -0.01603 -0.00549 -0.02402
N8 0.00058 -0.00253 -0.00230
N9 -0.44888 -0.71776 0.47401
K1 -0.00031 -0.00066 -0.00160
K2 0.00006 0.00000 -0.00068
K3 0.00012 0.00018 -0.00050
K4 0.00028 0.00031 -0.00024
K5 0.00841 0.00110 -0.00753
K6 -0.01447 -0.00640 -0.01907
Rb1 0.00013 0.00030 -0.00134
Rb2 -0.00007 0.00000 -0.00055
Rb3 -0.00009 -0.00004 -0.00010
Rb4 0.00007 -0.00039 -0.00013
Rb5 -0.00020 -0.00007 0.00044
Rb6 0.00020 0.00007 0.00064
Rb7 0.00038 0.00071 -0.00166
Cs1 0.00865 0.00833 0.01118
Cs2 0.00556 -0.01585 0.00217
Cs3 0.00196 0.00200 0.00118
Cs4 -0.00008 -0.00090 -0.00155
Cs5 -0.00734 -0.01001 0.00686
Cs6 -0.01526 0.01053 0.00610
Cs7 0.00007 -0.00025 -0.00021
Tl1 -0.00119 0.00141 0.00357
Tl2 0.00232 -0.00210 0.00452
Tl3 0.00120 0.00052 0.00081
Tl4 -0.00059 0.00108 0.00042
Tl5 -0.00033 0.00021 -0.00010
Tl6 0.00018 -0.00044 0.00226
Tl7 -0.00227 -0.00102 0.00224

N6 moved by 0.00009 0.00042 0.01499
N1 0.00749 0.00094 0.00758
N2 -0.00158 -0.00004 -0.00332
N3 -0.00866 0.00726 -0.00319
N4 0.00762 -0.01055 0.00044
N5 -0.00015 0.00223 0.00413
N6 0.22217 0.37672 -0.27345
N7 -0.00623 0.00046 -0.01039
N8 0.00126 -0.00120 -0.00070
N9 -0.22563 -0.37436 0.25423
K1 -0.00035 -0.00064 -0.00107
K2 -0.00001 0.00000 -0.00034
K3 0.00014 0.00013 -0.00011
K4 0.00018 0.00017 0.00022
K5 0.00463 0.00056 -0.00316
K6 -0.00293 0.00019 -0.00541
Rb1 0.00008 0.00021 -0.00086
Rb2 -0.00009 -0.00008 -0.00045
Rb3 -0.00009 -0.00006 0.00003
Rb4 0.00010 -0.00037 -0.00001
Rb5 -0.00016 -0.00004 0.00040
Rb6 0.00019 0.00006 0.00056
Rb7 0.00038 0.00065 -0.00129
Cs1 0.00568 0.00515 0.01667
Cs2 0.00313 -0.00851 0.00106
Cs3 0.00172 0.00030 0.00583
Cs4 0.00039 0.00032 -0.00155
Cs5 -0.00509 -0.00638 0.00305
Cs6 -0.00376 0.00722 0.00401
Cs7 -0.00006 -0.00012 0.00010
Tl1 -0.00095 0.00118 0.00242
Tl2 0.00131 -0.00113 0.00171
Tl3 0.00081 0.00043 0.00049
Tl4 -0.00030 0.00049 0.00027
Tl5 -0.00002 0.00002 -0.00015
Tl6 -0.00016 -0.00054 0.00131
Tl7 -0.00109 -0.00066 0.00093

N6 moved by -0.00009 -0.00042 -0.01499
N1 -0.00855 -0.00111 -0.00757
N2 0.00699 -0.00504 -0.00347
N3 0.01083 -0.00964 0.00524
N4 -0.01054 0.01332 -0.00183
N5 -0.00569 0.00322 0.00586
N6 -0.21383 -0.36275 0.27900
N7 0.00734 -0.00074 0.01180
N8 -0.00047 0.00014 -0.00129
N9 0.21600 0.36011 -0.26003
K1 -0.00001 0.00036 0.00071
K2 -0.00029 0.00005 0.00043
K3 0.00017 -0.00007 0.00075
K4 -0.00010 -0.00011 0.00115
K5 -0.00477 -0.00082 0.00277
K6 0.00280 -0.00001 0.00505
Rb1 -0.00009 -0.00006 -0.00016
Rb2 -0.00002 -0.00002 -0.00030
Rb3 -0.00009 -0.00009 0.00013
Rb4 0.00010 -0.00024 0.00016
Rb5 0.00000 0.00001 0.00028
Rb6 0.00018 0.00000 0.00031
Rb7 0.00021 -0.00047 0.00198
Cs1 -0.00631 -0.00410 -0.01845
Cs2 -0.00304 0.00889 -0.00107
Cs3 -0.00126 -0.00021 -0.00541
Cs4 -0.00013 0.00036 -0.00101
Cs5 0.00525 0.00580 -0.00341
Cs6 0.00449 -0.00689 -0.00451
Cs7 -0.00017 0.00003 0.00058
Tl1 0.00124 -0.00136 -0.00225
Tl2 -0.00146 0.00094 -0.00220
Tl3 -0.00087 -0.00023 -0.00029
Tl4 0.00037 -0.00035 -0.00003
Tl5 0.00039 0.00024 -0.00054
Tl6 -0.00032 0.00047 -0.00057
Tl7 0.00161 0.00037 -0.00178

N7 moved by 0.01500 -0.00004 -0.00001
N1 0.41302 0.09866 0.52945
N2 0.00110 0.00084 -0.00157
N3 -0.02324 0.02037 -0.00795
N4 0.02342 -0.02169 0.00562
N5 -0.00231 0.00057 0.00455
N6 0.00788 0.01276 -0.00532
N7 -0.43918 -0.10263 -0.53093
N8 0.00120 -0.00129 -0.00164
N9 -0.00873 -0.01516 0.00746
K1 -0.00025 0.00001 -0.00085
K2 -0.00014 0.00001 -0.00005
K3 0.00020 0.00007 0.00014
K4 0.00008 0.00010 0.00049
K5 -0.00028 -0.00161 -0.00204
K6 0.00058 0.00080 0.00019
Rb1 0.00018 -0.00009 -0.00089
Rb2 -0.00018 0.00003 -0.00030
Rb3 -0.00015 -0.00011 -0.00016
Rb4 0.00007 -0.00029 0.00013
Rb5 -0.00010 -0.00008 0.00045
Rb6 0.00019 0.00009 0.00044
Rb7 0.00026 0.00012 0.00034
Cs1 -0.00710 -0.00511 -0.00125
Cs2 0.01234 0.00941 -0.00643
Cs3 0.00235 -0.00046 0.00087
Cs4 0.00774 0.00261 0.00656
Cs5 -0.00674 0.00635 -0.00136
Cs6 0.01760 -0.00427 -0.00109
Cs7 -0.00008 -0.00014 0.00021
Tl1 0.00007 0.00026 0.00073
Tl2 0.00076 -0.00049 0.00229
Tl3 0.00035 0.00021 0.00057
Tl4 -0.00004 0.00013 0.00022
Tl5 -0.00003 0.00046 -0.00033
Tl6 -0.00007 -0.00012 0.00086
Tl7 -0.00078 -0.00030 0.00064

N7 moved by -0.01500 0.00004 0.00001
N1 -0.40239 -0.09189 -0.49203
N2 0.00425 -0.00591 -0.00526
N3 0.02555 -0.02261 0.00996
N4 -0.02635 0.02426 -0.00703
N5 -0.00349 0.00491 0.00545
N6 -0.00960 -0.01554 0.00915
N7 0.42814 0.09528 0.49513
N8 -0.00040 0.00019 -0.00039
N9 0.00950 0.01777 -0.01143
K1 -0.00011 -0.00032 0.00049
K2 -0.00017 0.00003 0.00014
K3 0.00011 -0.00001 0.00049
K4 0.00001 -0.00004 0.00087
K5 0.00000 0.00143 0.00178
K6 -0.00051 -0.00049 -0.00041
Rb1 -0.00020 0.00023 -0.00014
Rb2 0.00008 -0.00012 -0.00046
Rb3 -0.00002 -0.00005 0.00033
Rb4 0.00013 -0.00032 0.00001
Rb5 -0.00006 0.00006 0.00022
Rb6 0.00018 -0.00003 0.00043
Rb7 0.00033 0.00006 0.00033
Cs1 0.00626 0.00608 -0.00080
Cs2 -0.01210 -0.00886 0.00628
Cs3 -0.00218 0.00051 -0.00078
Cs4 -0.00749 -0.00192 -0.00906
Cs5 0.00703 -0.00694 0.00104
Cs6 -0.01672 0.00445 0.00075
Cs7 -0.00015 0.00006 0.00048
Tl1 0.00020 -0.00045 -0.00054
Tl2 -0.00089 0.00030 -0.00277
Tl3 -0.00040 0.00000 -0.00034
Tl4 0.00010 0.00002 0.00005
Tl5 0.00040 -0.00020 -0.00035
Tl6 -0.00040 0.00004 -0.00010
Tl7 0.00133 0.00000 -0.00148

N7 moved by 0.00594 0.01377 0.00003
N1 0.25288 0.06681 0.32818
N2 0.00099 0.00091 -0.00170
N3 -0.01274 0.00961 -0.00409
N4 0.01180 -0.01077 0.00293
N5 -0.00354 0.00301 0.00598
N6 0.00570 0.00831 -0.00051
N7 -0.26426 -0.09162 -0.32439
N8 0.00288 -0.00257 -0.00319
N9 -0.00631 -0.00833 0.00358
K1 -0.00016 -0.00019 -0.00039
K2 -0.00016 0.00004 0.00003
K3 0.00021 0.00006 0.00021
K4 0.00001 0.00005 0.00062
K5 -0.00053 -0.00143 -0.00198
K6 0.00048 0.00014 0.00009
Rb1 0.00025 -0.00023 -0.00087
Rb2 -0.00025 0.00007 -0.00017
Rb3 -0.00013 -0.00009 -0.00007
Rb4 0.00009 -0.00029 0.00013
Rb5 -0.00007 -0.00005 0.00040
Rb6 0.00020 0.00006 0.00042
Rb7 0.00022 0.00011 0.00026
Cs1 -0.00104 0.00269 -0.00620
Cs2 0.00993 0.00789 -0.00484
Cs3 -0.00168 0.00382 -0.00239
Cs4 0.00514 0.00082 0.00404
Cs5 -0.00854 0.01372 0.00256
Cs6 0.00868 -0.00195 -0.00145
Cs7 -0.00003 -0.00015 0.00025
Tl1 0.00015 0.00006 0.00026
Tl2 0.00030 -0.00052 0.00140
Tl3 0.00019 0.00011 0.00049
Tl4 -0.00008 -0.00005 0.00010
Tl5 0.00006 0.00046 -0.00051
Tl6 -0.00020 -0.00014 0.00056
Tl7 -0.00045 -0.00038 0.00030

N7 moved by -0.00594 -0.01377 -0.00003
N1 -0.25200 -0.07532 -0.32030
N2 0.00443 -0.00610 -0.00521
N3 0.01513 -0.01197 0.00616
N4 -0.01491 0.01349 -0.00440
N5 -0.00219 0.00242 0.00395
N6 -0.00747 -0.01115 0.00443
N7 0.26341 0.09965 0.31768
N8 -0.00217 0.00156 0.00129
N9 0.00700 0.01084 -0.00766
K1 -0.00021 -0.00012 0.00003
K2 -0.00014 0.00000 0.00006
K3 0.00010 0.00001 0.00043
K4 0.00007 0.00001 0.00074
K5 0.00030 0.00126 0.00174
K6 -0.00042 0.00017 -0.00031
Rb1 -0.00027 0.00036 -0.00014
Rb2 0.00015 -0.00017 -0.00059
Rb3 -0.00004 -0.00007 0.00024
Rb4 0.00012 -0.00032 0.00002
Rb5 -0.00009 0.00003 0.00027
Rb6 0.00016 0.00000 0.00045
Rb7 0.00037 0.00008 0.00041
Cs1 0.00012 -0.00181 0.00428
Cs2 -0.00955 -0.00744 0.00475
Cs3 0.00217 -0.00372 0.00282
Cs4 -0.00492 -0.00017 -0.00663
Cs5 0.00869 -0.01426 -0.00283
Cs6 -0.00828 0.00236 0.00113
Cs7 -0.00020 0.00006 0.00043
Tl1 0.00013 -0.00024 -0.00009
Tl2 -0.00043 0.00032 -0.00187
Tl3 -0.00024 0.00011 -0.00027
Tl4 0.00014 0.00020 0.00015
Tl5 0.00031 -0.00021 -0.00017
Tl6 -0.00028 0.00006 0.00019
Tl7 0.00098 0.00008 -0.00115

N7 moved by 0.00009 0.00042 0.01499
N1 0.54427 0.13602 0.72242
N2 -0.00035 0.00174 -0.00009
N3 -0.02628 0.02522 -0.00948
N4 0.02475 -0.02546 0.00544
N5 -0.00246 0.00081 0.00489
N6 0.01072 0.02064 -0.00983
N7 -0.54657 -0.13618 -0.73980
N8 0.00223 -0.00266 -0.00420
N9 -0.01335 -0.02272 0.01222
K1 -0.00039 0.00009 -0.00101
K2 -0.00007 -0.00001 -0.00015
K3 0.00007 0.00016 -0.00007
K4 0.00013 0.00018 0.00036
K5 -0.00097 -0.00264 -0.00324
K6 0.00088 0.00106 0.00007
Rb1 0.00018 -0.00008 -0.00127
Rb2 -0.00022 0.00000 0.00013
Rb3 -0.00018 -0.00007 -0.00012
Rb4 0.00007 -0.00035 0.00009
Rb5 -0.00013 -0.00008 0.00048
Rb6 0.00017 0.00008 0.00046
Rb7 0.00024 0.00003 0.00034
Cs1 -0.01368 -0.01394 0.00608
Cs2 0.00797 0.00765 -0.00473
Cs3 -0.00222 -0.00093 0.00473
Cs4 0.01201 0.00394 0.00791
Cs5 -0.01437 0.01503 0.00247
Cs6 0.01706 -0.00707 -0.00182
Cs7 -0.00001 -0.00024 0.00008
Tl1 0.00003 0.00065 0.00130
Tl2 0.00074 -0.00090 0.00234
Tl3 0.00053 0.00023 0.00129
Tl4 -0.00025 -0.00044 0.00057
Tl5 -0.00003 0.00097 -0.00007
Tl6 0.00004 -0.00036 0.00094
Tl7 -0.00057 -0.00034 0.00127

N7 moved by -0.00009 -0.00042 -0.01499
N1 -0.48936 -0.12288 -0.67085
N2 0.00573 -0.00683 -0.00673
N3 0.02832 -0.02731 0.01153
N4 -0.02755 0.02788 -0.00688
N5 -0.00329 0.00463 0.00506
N6 -0.01244 -0.02339 0.01378
N7 0.49210 0.12247 0.68997
N8 -0.00152 0.00163 0.00222
N9 0.01405 0.02515 -0.01620
K1 0.00003 -0.00040 0.00065
K2 -0.00023 0.00006 0.00024
K3 0.00025 -0.00010 0.00071
K4 -0.00005 -0.00012 0.00100
K5 0.00073 0.00249 0.00301
K6 -0.00083 -0.00075 -0.00028
Rb1 -0.00019 0.00022 0.00024
Rb2 0.00011 -0.00010 -0.00087
Rb3 0.00000 -0.00008 0.00028
Rb4 0.00013 -0.00026 0.00006
Rb5 -0.00003 0.00006 0.00019
Rb6 0.00020 -0.00002 0.00041
Rb7 0.00035 0.00017 0.00033
Cs1 0.01262 0.01473 -0.00829
Cs2 -0.00781 -0.00734 0.00466
Cs3 0.00233 0.00101 -0.00477
Cs4 -0.01157 -0.00318 -0.01035
Cs5 0.01444 -0.01538 -0.00289
Cs6 -0.01640 0.00745 0.00140
Cs7 -0.00022 0.00015 0.00061
Tl1 0.00025 -0.00083 -0.00111
Tl2 -0.00086 0.00070 -0.00276
Tl3 -0.00058 -0.00001 -0.00108
Tl4 0.00032 0.00057 -0.00034
Tl5 0.00039 -0.00070 -0.00064
Tl6 -0.00053 0.00028 -0.00019
Tl7 0.00109 0.00004 -0.00209

N8 moved by 0.01500 -0.00004 -0.00001
N1 -0.00304 -0.00127 -0.00165
N2 0.32705 -0.23762 -0.34094
N3 0.00545 -0.00363 0.00122
N4 -0.00321 0.00390 -0.00090
N5 0.30080 -0.24306 -0.34587
N6 -0.00256 -0.00093 0.00283
N7 0.00139 0.00235 0.00250
N8 -0.64909 0.47732 0.67633
N9 -0.00139 0.00146 -0.00417
K1 0.00053 -0.00180 -0.00408
K2 -0.00012 -0.00006 -0.00010
K3 0.00008 0.00008 0.00012
K4 0.00015 0.00014 0.00046
K5 0.00117 -0.00275 0.00930
K6 0.00601 0.00270 -0.00275
Rb1 0.00008 0.00002 -0.00034
Rb2 -0.00009 -0.00005 -0.00036
Rb3 -0.00009 -0.00007 0.00009
Rb4 0.00008 -0.00036 -0.00002
Rb5 -0.00010 -0.00001 0.00032
Rb6 0.00018 0.00003 0.00043
Rb7 0.00046 0.00023 0.00032
Cs1 0.00243 -0.00177 -0.00370
Cs2 0.00945 0.00939 0.00225
Cs3 0.00156 -0.00453 0.00109
Cs4 0.00045 0.00051 -0.00137
Cs5 0.00220 -0.00073 0.00673
Cs6 -0.00181 0.00069 0.00062
Cs7 -0.00002 -0.00008 0.00014
Tl1 0.00063 0.00057 0.00024
Tl2 0.00107 -0.00033 -0.00012
Tl3 0.00008 0.00006 0.00010
Tl4 0.00003 0.00037 0.00074
Tl5 0.00027 -0.00002 -0.00053
Tl6 -0.00004 -0.00074 0.00076
Tl7 -0.00005 -0.00004 0.00034

N8 moved by -0.01500 0.00004 0.00001
N1 0.00175 0.00090 0.00159
N2 -0.32482 0.24846 0.35634
N3 -0.00306 0.00106 0.00093
N4 0.00010 -0.00099 -0.00061
N5 -0.30590 0.23429 0.33567
N6 0.00091 -0.00191 0.00110
N7 -0.00023 -0.00247 -0.00113
N8 0.65278 -0.48000 -0.68046
N9 0.00208 0.00115 0.00010
K1 -0.00092 0.00153 0.00383
K2 -0.00019 0.00011 0.00019
K3 0.00023 -0.00001 0.00051
K4 -0.00006 -0.00008 0.00090
K5 -0.00138 0.00265 -0.00962
K6 -0.00606 -0.00234 0.00257
Rb1 -0.00009 0.00012 -0.00068
Rb2 -0.00002 -0.00005 -0.00038
Rb3 -0.00008 -0.00009 0.00008
Rb4 0.00012 -0.00026 0.00017
Rb5 -0.00006 -0.00001 0.00035
Rb6 0.00018 0.00003 0.00044
Rb7 0.00013 -0.00005 0.00036
Cs1 -0.00321 0.00266 0.00162
Cs2 -0.00965 -0.00935 -0.00226
Cs3 -0.00112 0.00460 -0.00073
Cs4 -0.00020 0.00017 -0.00119
Cs5 -0.00191 0.00020 -0.00695
Cs6 0.00231 -0.00034 -0.00105
Cs7 -0.00021 0.00000 0.00055
Tl1 -0.00036 -0.00075 -0.00005
Tl2 -0.00122 0.00014 -0.00039
Tl3 -0.00014 0.00016 0.00011
Tl4 0.00006 -0.00022 -0.00048
Tl5 0.00009 0.00027 -0.00018
Tl6 -0.00044 0.00066 -0.00003
Tl7 0.00060 -0.00026 -0.00119

N8 moved by 0.00594 0.01377 0.00003
N1 0.00027 -0.00006 0.00106
N2 -0.10165 0.22745 0.20995
N3 -0.00178 -0.00197 0.00230
N4 -0.00068 0.00241 -0.00188
N5 -0.09108 0.23162 0.21208
N6 0.00138 -0.00067 0.00172
N7 0.00020 -0.00093 -0.00052
N8 0.18194 -0.47510 -0.41766
N9 -0.00070 0.00095 -0.00111
K1 -0.00018 0.00125 0.00202
K2 -0.00020 0.00007 0.00011
K3 0.00016 0.00002 0.00044
K4 -0.00001 -0.00002 0.00084
K5 -0.00173 -0.00001 -0.00520
K6 -0.00173 -0.00081 0.00020
Rb1 -0.00009 0.00008 -0.00060
Rb2 -0.00005 -0.00006 -0.00034
Rb3 -0.00007 -0.00008 0.00006
Rb4 0.00010 -0.00027 0.00014
Rb5 -0.00006 -0.00002 0.00034
Rb6 0.00020 0.00003 0.00043
Rb7 0.00016 -0.00002 0.00049
Cs1 -0.00141 0.00209 0.00048
Cs2 0.01187 0.00474 -0.00140
Cs3 -0.00025 0.00392 0.00018
Cs4 -0.00005 0.00029 -0.00179
Cs5 0.00058 -0.00199 -0.00177
Cs6 0.00506 0.00651 0.00122
Cs7 -0.00014 0.00000 0.00043
Tl1 0.00025 -0.00030 -0.00028
Tl2 -0.00069 -0.00006 -0.00071
Tl3 -0.00026 0.00019 0.00004
Tl4 0.00034 -0.00016 0.00013
Tl5 0.00011 0.00034 -0.00047
Tl6 -0.00043 0.00074 -0.00012
Tl7 0.00062 -0.00020 -0.00081

N8 moved by -0.00594 -0.01377 -0.00003
N1 -0.00150 -0.00026 -0.00111
N2 0.10089 -0.23624 -0.21237
N3 0.00404 -0.00055 -0.00020
N4 -0.00236 0.00051 0.00034
N5 0.09096 -0.22359 -0.20736
N6 -0.00340 -0.00241 0.00234
N7 0.00093 0.00071 0.00190
N8 -0.18049 0.47510 0.41649
N9 0.00182 0.00205 -0.00311
K1 -0.00014 -0.00148 -0.00230
K2 -0.00010 -0.00002 -0.00002
K3 0.00014 0.00004 0.00020
K4 0.00009 0.00008 0.00053
K5 0.00156 -0.00032 0.00508
K6 0.00171 0.00108 -0.00038
Rb1 0.00008 0.00006 -0.00041
Rb2 -0.00006 -0.00004 -0.00040
Rb3 -0.00010 -0.00008 0.00011
Rb4 0.00010 -0.00034 0.00000
Rb5 -0.00010 0.00000 0.00033
Rb6 0.00017 0.00002 0.00044
Rb7 0.00043 0.00020 0.00019
Cs1 0.00063 -0.00127 -0.00260
Cs2 -0.01202 -0.00455 0.00139
Cs3 0.00080 -0.00376 0.00027
Cs4 0.00031 0.00042 -0.00081
Cs5 -0.00046 0.00152 0.00131
Cs6 -0.00452 -0.00612 -0.00155
Cs7 -0.00009 -0.00008 0.00025
Tl1 0.00001 0.00011 0.00043
Tl2 0.00057 -0.00012 0.00020
Tl3 0.00019 0.00002 0.00016
Tl4 -0.00026 0.00032 0.00013
Tl5 0.00026 -0.00010 -0.00023
Tl6 -0.00004 -0.00082 0.00084
Tl7 -0.00007 -0.00008 -0.00004

N8 moved by 0.00009 0.00042 0.01499
N1 0.00199 -0.00008 0.00328
N2 -0.37866 0.40327 0.64795
N3 -0.00250 0.00192 0.00191
N4 -0.00079 -0.00137 -0.00083
N5 -0.31887 0.36681 0.61033
N6 0.00232 -0.00154 0.00233
N7 -0.00005 -0.00227 -0.00243
N8 0.68721 -0.76200 -1.26581
N9 0.00070 0.00015 0.00103
K1 -0.00066 0.00247 0.00592
K2 -0.00020 0.00011 0.00021
K3 0.00024 0.00003 0.00060
K4 -0.00010 -0.00007 0.00099
K5 0.00923 -0.00919 -0.00189
K6 -0.00869 -0.00376 0.00404
Rb1 -0.00010 0.00017 -0.00072
Rb2 -0.00005 -0.00011 -0.00038
Rb3 -0.00009 -0.00005 0.00005
Rb4 0.00011 -0.00026 0.00019
Rb5 -0.00003 -0.00002 0.00035
Rb6 0.00019 0.00001 0.00042
Rb7 0.00006 -0.00013 0.00046
Cs1 -0.00330 0.00408 0.00301
Cs2 0.00080 -0.00265 -0.00559
Cs3 -0.00161 0.00648 -0.00135
Cs4 -0.00039 -0.00019 -0.00092
Cs5 0.00749 -0.00569 0.00086
Cs6 0.00750 0.00399 -0.00059
Cs7 -0.00021 -0.00006 0.00059
Tl1 -0.00034 -0.00066 -0.00056
Tl2 -0.00142 -0.00003 -0.00047
Tl3 -0.00026 0.00001 0.00009
Tl4 0.00040 -0.00013 -0.00038
Tl5 -0.00013 0.00066 -0.00047
Tl6 -0.00035 0.00041 -0.00064
Tl7 0.00054 -0.00033 -0.00156

N8 moved by -0.00009 -0.00042 -0.01499
N1 -0.00332 -0.00030 -0.00346
N2 0.34488 -0.36721 -0.61545
N3 0.00485 -0.00438 0.00020
N4 -0.00227 0.00425 -0.00066
N5 0.35092 -0.40335 -0.64287
N6 -0.00433 -0.00169 0.00181
N7 0.00125 0.00213 0.00395
N8 -0.68508 0.76161 1.26726
N9 0.00033 0.00284 -0.00528
K1 0.00029 -0.00285 -0.00642
K2 -0.00010 -0.00006 -0.00012
K3 0.00007 0.00003 0.00004
K4 0.00018 0.00013 0.00038
K5 -0.00973 0.00930 0.00145
K6 0.00881 0.00411 -0.00419
Rb1 0.00008 -0.00003 -0.00032
Rb2 -0.00005 0.00001 -0.00036
Rb3 -0.00009 -0.00011 0.00012
Rb4 0.00009 -0.00036 -0.00004
Rb5 -0.00012 -0.00001 0.00033
Rb6 0.00017 0.00005 0.00045
Rb7 0.00053 0.00032 0.00022
Cs1 0.00242 -0.00316 -0.00516
Cs2 -0.00068 0.00300 0.00557
Cs3 0.00215 -0.00642 0.00172
Cs4 0.00065 0.00086 -0.00164
Cs5 -0.00710 0.00506 -0.00110
Cs6 -0.00695 -0.00367 0.00013
Cs7 -0.00002 -0.00003 0.00010
Tl1 0.00062 0.00046 0.00074
Tl2 0.00128 -0.00014 -0.00004
Tl3 0.00020 0.00020 0.00012
Tl4 -0.00033 0.00027 0.00062
Tl5 0.00050 -0.00041 -0.00022
Tl6 -0.00013 -0.00051 0.00140
Tl7 0.00001 0.00004 0.00072

N9 moved by 0.01500 -0.00004 -0.00001
N1 0.00878 0.00250 0.01098
N2 -0.00036 0.00067 -0.00314
N3 -0.01034 0.00946 -0.00503
N4 0.00976 -0.00987 0.00341
N5 0.00179 0.00262 0.00441
N6 0.23581 0.36897 -0.23482
N7 -0.00858 -0.00338 -0.01281
N8 -0.00135 -0.00116 -0.00081
N9 -0.24552 -0.36403 0.23435
K1 -0.00028 -0.00063 -0.00092
K2 -0.00004 0.00002 -0.00034
K3 0.00015 0.00012 -0.00007
K4 0.00021 0.00018 0.00020
K5 0.00531 0.00147 -0.00536
K6 -0.00384 -0.00186 -0.00663
Rb1 0.00000 0.00026 -0.00075
Rb2 -0.00002 -0.00001 -0.00057
Rb3 -0.00012 -0.00008 0.00004
Rb4 0.00010 -0.00037 -0.00006
Rb5 -0.00015 -0.00002 0.00039
Rb6 0.00017 0.00004 0.00053
Rb7 0.00043 0.00059 -0.00077
Cs1 0.00704 0.00636 0.00792
Cs2 0.00548 -0.01347 0.00077
Cs3 0.00127 0.00558 -0.00112
Cs4 -0.00017 -0.00024 -0.00151
Cs5 0.00061 -0.00665 0.00282
Cs6 -0.00540 0.00339 0.00159
Cs7 -0.00007 -0.00012 0.00009
Tl1 -0.00099 0.00073 0.00216
Tl2 0.00084 -0.00119 0.00237
Tl3 0.00068 0.00040 0.00052
Tl4 -0.00039 0.00063 0.00029
Tl5 0.00005 0.00016 -0.00018
Tl6 -0.00004 -0.00062 0.00140
Tl7 -0.00084 -0.00043 0.00071

N9 moved by -0.01500 0.00004 0.00001
N1 -0.00994 -0.00276 -0.01102
N2 0.00576 -0.00576 -0.00365
N3 0.01269 -0.01193 0.00714
N4 -0.01280 0.01269 -0.00489
N5 -0.00760 0.00282 0.00557
N6 -0.24015 -0.35586 0.22862
N7 0.00960 0.00317 0.01420
N8 0.00212 0.00008 -0.00124
N9 0.24896 0.35065 -0.22830
K1 -0.00008 0.00034 0.00056
K2 -0.00027 0.00003 0.00043
K3 0.00016 -0.00005 0.00071
K4 -0.00013 -0.00012 0.00117
K5 -0.00559 -0.00169 0.00513
K6 0.00392 0.00214 0.00643
Rb1 -0.00002 -0.00013 -0.00027
Rb2 -0.00008 -0.00010 -0.00018
Rb3 -0.00005 -0.00008 0.00013
Rb4 0.00011 -0.00024 0.00021
Rb5 -0.00001 0.00000 0.00029
Rb6 0.00019 0.00002 0.00034
Rb7 0.00016 -0.00041 0.00144
Cs1 -0.00794 -0.00537 -0.01000
Cs2 -0.00531 0.01373 -0.00078
Cs3 -0.00083 -0.00549 0.00147
Cs4 0.00043 0.00091 -0.00103
Cs5 -0.00046 0.00609 -0.00308
Cs6 0.00606 -0.00290 -0.00200
Cs7 -0.00016 0.00004 0.00060
Tl1 0.00128 -0.00092 -0.00198
Tl2 -0.00100 0.00101 -0.00290
Tl3 -0.00075 -0.00020 -0.00031
Tl4 0.00047 -0.00049 -0.00005
Tl5 0.00033 0.00010 -0.00051
Tl6 -0.00045 0.00055 -0.00066
Tl7 0.00138 0.00013 -0.00156

N9 moved by 0.00594 0.01377 0.00003
N1 0.01663 0.00421 0.02193
N2 -0.00527 0.00241 -0.00101
N3 -0.01813 0.01821 -0.01000
N4 0.01693 -0.01953 0.00696
N5 0.00393 0.00119 0.00306
N6 0.45609 0.71423 -0.47188
N7 -0.01829 -0.00445 -0.02663
N8 -0.00017 -0.00142 -0.00218
N9 -0.44796 -0.73164 0.46904
K1 -0.00026 -0.00096 -0.00136
K2 0.00003 -0.00005 -0.00064
K3 0.00016 0.00019 -0.00048
K4 0.00030 0.00030 -0.00020
K5 0.00937 0.00315 -0.00796
K6 -0.01056 -0.00238 -0.01465
Rb1 0.00008 0.00030 -0.00121
Rb2 -0.00007 0.00005 -0.00060
Rb3 -0.00012 -0.00008 -0.00007
Rb4 0.00006 -0.00039 -0.00018
Rb5 -0.00019 -0.00006 0.00044
Rb6 0.00019 0.00006 0.00065
Rb7 0.00050 0.00080 -0.00131
Cs1 0.01315 0.01041 0.01476
Cs2 0.00195 -0.01082 0.00361
Cs3 0.00538 0.01207 -0.00260
Cs4 -0.00017 -0.00135 -0.00153
Cs5 -0.00343 -0.00693 0.00388
Cs6 -0.01927 0.01240 0.00620
Cs7 0.00000 -0.00015 -0.00011
Tl1 -0.00169 0.00152 0.00398
Tl2 0.00189 -0.00207 0.00480
Tl3 0.00161 0.00090 0.00081
Tl4 -0.00067 0.00131 0.00046
Tl5 -0.00028 0.00017 -0.00018
Tl6 0.00022 -0.00069 0.00234
Tl7 -0.00196 -0.00089 0.00189

N9 moved by -0.00594 -0.01377 -0.00003
N1 -0.01763 -0.00441 -0.02173
N2 0.01052 -0.00733 -0.00565
N3 0.02018 -0.02054 0.01183
N4 -0.01965 0.02203 -0.00815
N5 -0.00967 0.00420 0.00682
N6 -0.41644 -0.65768 0.42234
N7 0.01918 0.00416 0.02768
N8 0.00094 0.00028 0.00008
N9 0.40757 0.67525 -0.41979
K1 -0.00010 0.00067 0.00099
K2 -0.00034 0.00010 0.00073
K3 0.00015 -0.00013 0.00111
K4 -0.00022 -0.00024 0.00156
K5 -0.00945 -0.00335 0.00760
K6 0.01038 0.00255 0.01421
Rb1 -0.00009 -0.00016 0.00018
Rb2 -0.00003 -0.00015 -0.00015
Rb3 -0.00005 -0.00008 0.00024
Rb4 0.00014 -0.00022 0.00033
Rb5 0.00003 0.00004 0.00024
Rb6 0.00017 0.00000 0.00023
Rb7 0.00009 -0.00061 0.00196
Cs1 -0.01368 -0.00933 -0.01657
Cs2 -0.00176 0.01090 -0.00362
Cs3 -0.00478 -0.01176 0.00293
Cs4 0.00041 0.00200 -0.00104
Cs5 0.00348 0.00621 -0.00404
Cs6 0.01945 -0.01210 -0.00657
Cs7 -0.00023 0.00007 0.00079
Tl1 0.00196 -0.00163 -0.00373
Tl2 -0.00200 0.00184 -0.00521
Tl3 -0.00163 -0.00068 -0.00061
Tl4 0.00074 -0.00116 -0.00023
Tl5 0.00065 0.00010 -0.00053
Tl6 -0.00069 0.00059 -0.00158
Tl7 0.00240 0.00057 -0.00268

N9 moved by 0.00009 0.00042 0.01499
N1 -0.01093 -0.00266 -0.01099
N2 0.00793 -0.00635 -0.00540
N3 0.01342 -0.01198 0.00507
N4 -0.01375 0.01523 -0.00263
N5 -0.00402 0.00281 0.00380
N6 -0.21926 -0.36128 0.25996
N7 0.00945 0.00181 0.01401
N8 -0.00177 0.00153 0.00220
N9 0.21574 0.35677 -0.27214
K1 -0.00010 0.00017 0.00050
K2 -0.00025 0.00005 0.00024
K3 0.00020 -0.00001 0.00055
K4 -0.00010 -0.00006 0.00097
K5 -0.00593 -0.00119 0.00525
K6 0.00730 0.00175 0.01468
Rb1 -0.00009 -0.00013 -0.00019
Rb2 -0.00006 -0.00004 -0.00030
Rb3 -0.00006 -0.00013 0.00028
Rb4 0.00010 -0.00027 0.00011
Rb5 -0.00003 0.00003 0.00024
Rb6 0.00017 0.00000 0.00031
Rb7 0.00027 -0.00011 0.00087
Cs1 -0.00138 -0.00237 -0.00582
Cs2 -0.00365 0.01055 -0.00028
Cs3 -0.00227 -0.00440 -0.00102
Cs4 0.00011 0.00077 -0.00088
Cs5 0.00434 0.00509 -0.00034
Cs6 0.00414 -0.00581 -0.00356
Cs7 -0.00012 0.00001 0.00046
Tl1 0.00072 -0.00104 -0.00169
Tl2 -0.00081 0.00082 -0.00179
Tl3 -0.00076 -0.00015 -0.00017
Tl4 0.00012 -0.00011 -0.00008
Tl5 0.00024 0.00015 -0.00053
Tl6 -0.00031 0.00040 -0.00024
Tl7 0.00139 0.00015 -0.00142

N9 moved by -0.00009 -0.00042 -0.01499
N1 0.00977 0.00238 0.01099
N2 -0.00249 0.00117 -0.00151
N3 -0.01106 0.00948 -0.00300
N4 0.01069 -0.01235 0.00114
N5 -0.00167 0.00256 0.00607
N6 0.22767 0.37559 -0.25441
N7 -0.00842 -0.00200 -0.01269
N8 0.00250 -0.00243 -0.00394
N9 -0.22523 -0.37117 0.26679
K1 -0.00027 -0.00046 -0.00087
K2 -0.00006 -0.00001 -0.00015
K3 0.00011 0.00008 0.00008
K4 0.00018 0.00012 0.00040
K5 0.00569 0.00096 -0.00549
K6 -0.00750 -0.00144 -0.01540
Rb1 0.00008 0.00027 -0.00083
Rb2 -0.00004 -0.00006 -0.00044
Rb3 -0.00011 -0.00003 -0.00011
Rb4 0.00010 -0.00034 0.00004
Rb5 -0.00013 -0.00005 0.00043
Rb6 0.00019 0.00005 0.00056
Rb7 0.00031 0.00030 -0.00022
Cs1 0.00056 0.00330 0.00377
Cs2 0.00376 -0.01018 0.00032
Cs3 0.00274 0.00440 0.00146
Cs4 0.00014 -0.00009 -0.00168
Cs5 -0.00410 -0.00568 0.00012
Cs6 -0.00331 0.00607 0.00306
Cs7 -0.00011 -0.00009 0.00023
Tl1 -0.00044 0.00088 0.00187
Tl2 0.00066 -0.00101 0.00129
Tl3 0.00070 0.00036 0.00038
Tl4 -0.00005 0.00024 0.00033
Tl5 0.00013 0.00010 -0.00016
Tl6 -0.00017 -0.00049 0.00099
Tl7 -0.00084 -0.00043 0.00058

K1 moved by 0.01500 -0.00004 -0.00001
N1 -0.00051 -0.00019 0.00017
N2 0.00253 -0.00264 -0.00351
N3 0.00107 -0.00108 0.00101
N4 -0.00143 0.00127 -0.00073
N5 -0.00182 0.00295 0.00513
N6 -0.00089 -0.00115 0.00173
N7 0.00038 -0.00004 0.00034
N8 0.00112 -0.00088 -0.00148
N9 0.00026 0.00117 -0.00189
K1 -0.02173 0.00169 -0.00203
K2 0.00107 -0.00120 0.00217
K3 -0.00008 0.00003 0.00025
K4 0.00007 0.00005 0.00059
K5 0.00010 -0.00122 -0.00100
K6 0.00195 0.00283 0.00220
Rb1 -0.00001 0.00007 -0.00050
Rb2 -0.00005 -0.00005 -0.00038
Rb3 -0.00009 -0.00008 0.00008
Rb4 0.00006 -0.00030 0.00007
Rb5 -0.00007 -0.00002 0.00034
Rb6 0.00018 0.00003 0.00043
Rb7 0.00017 0.00018 0.00027
Cs1 -0.00043 0.00046 -0.00106
Cs2 0.00032 0.00022 -0.00066
Cs3 -0.00022 -0.00102 0.00160
Cs4 0.00013 0.00033 -0.00127
Cs5 0.00014 -0.00025 -0.00016
Cs6 0.00030 0.00016 -0.00019
Cs7 -0.00003 -0.00012 0.00035
Tl1 0.00847 0.00016 0.00045
Tl2 0.00130 0.00178 -0.00080
Tl3 0.00110 0.00160 0.00173
Tl4 -0.00038 -0.00016 -0.00003
Tl5 0.00276 -0.00047 -0.00290
Tl6 0.00023 -0.00019 -0.00010
Tl7 0.00402 -0.00395 -0.00016

K1 moved by -0.01500 0.00004 0.00001
N1 -0.00051 -0.00007 -0.00002
N2 0.00283 -0.00243 -0.00329
N3 0.00102 -0.00112 0.00098
N4 -0.00140 0.00131 -0.00067
N5 -0.00394 0.00250 0.00484
N6 -0.00077 -0.00148 0.00207
N7 0.00052 -0.00016 0.00077
N8 -0.00034 -0.00020 -0.00052
N9 0.00045 0.00126 -0.00206
K1 0.02163 -0.00183 0.00171
K2 -0.00137 0.00126 -0.00210
K3 0.00039 0.00004 0.00040
K4 0.00001 0.00001 0.00077
K5 -0.00035 0.00105 0.00076
K6 -0.00188 -0.00248 -0.00238
Rb1 0.00000 0.00008 -0.00051
Rb2 -0.00005 -0.00005 -0.00037
Rb3 -0.00009 -0.00008 0.00009
Rb4 0.00015 -0.00031 0.00008
Rb5 -0.00009 -0.00001 0.00034
Rb6 0.00018 0.00003 0.00044
Rb7 0.00042 0.00002 0.00040
Cs1 -0.00043 0.00046 -0.00101
Cs2 -0.00021 0.00007 0.00070
Cs3 0.00072 0.00104 -0.00120
Cs4 0.00013 0.00034 -0.00130
Cs5 0.00010 -0.00033 -0.00019
Cs6 0.00030 0.00021 -0.00018
Cs7 -0.00020 0.00003 0.00034
Tl1 -0.00860 -0.00033 -0.00022
Tl2 -0.00149 -0.00202 0.00034
Tl3 -0.00121 -0.00144 -0.00155
Tl4 0.00046 0.00030 0.00027
Tl5 -0.00231 0.00072 0.00212
Tl6 -0.00072 0.00010 0.00087
Tl7 -0.00334 0.00353 -0.00070

K1 moved by 0.00594 0.01377 0.00003
N1 -0.00041 -0.00007 0.00011
N2 0.00349 -0.00367 -0.00463
N3 0.00104 -0.00103 0.00097
N4 -0.00145 0.00126 -0.00059
N5 -0.00207 0.00312 0.00297
N6 -0.00047 -0.00090 0.00135
N7 0.00058 -0.00018 0.00070
N8 -0.00086 0.00136 0.00123
N9 -0.00014 0.00057 -0.00163
K1 -0.00712 -0.01423 -0.00076
K2 -0.00095 -0.00024 -0.00057
K3 0.00015 -0.00004 0.00128
K4 0.00011 0.00005 0.00059
K5 -0.00117 0.00107 0.00079
K6 0.00334 0.00248 0.00282
Rb1 -0.00001 0.00006 -0.00051
Rb2 -0.00005 -0.00004 -0.00037
Rb3 -0.00009 -0.00008 0.00008
Rb4 0.00007 -0.00033 0.00001
Rb5 -0.00008 0.00000 0.00032
Rb6 0.00019 0.00002 0.00043
Rb7 0.00038 0.00284 0.00090
Cs1 -0.00051 0.00054 -0.00105
Cs2 0.00013 -0.00002 -0.00016
Cs3 -0.00096 0.00042 -0.00177
Cs4 0.00011 0.00032 -0.00128
Cs5 0.00022 -0.00041 -0.00012
Cs6 0.00037 0.00028 -0.00001
Cs7 -0.00004 0.00011 0.00015
Tl1 0.00309 -0.00072 0.00013
Tl2 0.00190 0.00219 -0.00064
Tl3 0.00204 0.00128 0.00133
Tl4 -0.00020 0.00034 0.00026
Tl5 0.00084 -0.00088 -0.00100
Tl6 -0.00046 0.00436 -0.00068
Tl7 -0.00102 0.00015 -0.00063

K1 moved by -0.00594 -0.01377 -0.00003
N1 -0.00061 -0.00019 0.00003
N2 0.00188 -0.00142 -0.00218
N3 0.00105 -0.00117 0.00102
N4 -0.00138 0.00132 -0.00081
N5 -0.00369 0.00234 0.00700
N6 -0.00118 -0.00173 0.00244
N7 0.00033 -0.00002 0.00041
N8 0.00163 -0.00243 -0.00321
N9 0.00084 0.00186 -0.00232
K1 0.00690 0.01381 0.00038
K2 0.00065 0.00027 0.00067
K3 0.00016 0.00011 -0.00064
K4 -0.00003 0.00001 0.00078
K5 0.00089 -0.00124 -0.00102
K6 -0.00323 -0.00215 -0.00297
Rb1 -0.00001 0.00008 -0.00050
Rb2 -0.00005 -0.00006 -0.00037
Rb3 -0.00009 -0.00008 0.00009
Rb4 0.00014 -0.00028 0.00014
Rb5 -0.00008 -0.00002 0.00035
Rb6 0.00018 0.00003 0.00044
Rb7 0.00022 -0.00268 -0.00025
Cs1 -0.00036 0.00038 -0.00101
Cs2 -0.00002 0.00032 0.00019
Cs3 0.00148 -0.00039 0.00218
Cs4 0.00014 0.00035 -0.00129
Cs5 0.00002 -0.00017 -0.00023
Cs6 0.00023 0.00009 -0.00037
Cs7 -0.00019 -0.00019 0.00053
Tl1 -0.00282 0.00056 0.00006
Tl2 -0.00217 -0.00248 0.00021
Tl3 -0.00218 -0.00110 -0.00116
Tl4 0.00027 -0.00018 -0.00001
Tl5 -0.00048 0.00113 0.00030
Tl6 -0.00003 -0.00424 0.00138
Tl7 0.00156 -0.00044 -0.00022

K1 moved by 0.00009 0.00042 0.01499
N1 -0.00019 -0.00012 0.00052
N2 0.00551 -0.00535 -0.00711
N3 0.00034 -0.00032 0.00049
N4 -0.00063 0.00059 -0.00052
N5 -0.00236 0.00084 0.00145
N6 -0.00012 -0.00004 0.00095
N7 -0.00022 -0.00005 -0.00027
N8 -0.00362 0.00360 0.00522
N9 -0.00041 0.00023 -0.00124
K1 -0.00214 -0.00040 -0.01204
K2 0.00201 -0.00165 0.00213
K3 0.00000 0.00104 0.00317
K4 -0.00002 0.00005 0.00077
K5 -0.00103 0.00142 0.00003
K6 0.00236 0.00226 0.00048
Rb1 -0.00001 0.00007 -0.00053
Rb2 -0.00005 -0.00005 -0.00038
Rb3 -0.00009 -0.00008 0.00008
Rb4 0.00010 -0.00030 0.00005
Rb5 -0.00007 -0.00001 0.00032
Rb6 0.00018 0.00003 0.00045
Rb7 0.00033 0.00087 0.00023
Cs1 -0.00062 0.00064 -0.00095
Cs2 -0.00086 -0.00010 0.00082
Cs3 0.00156 -0.00294 0.00350
Cs4 0.00013 0.00030 -0.00133
Cs5 0.00051 -0.00048 0.00010
Cs6 0.00057 0.00055 -0.00011
Cs7 -0.00024 -0.00024 0.00062
Tl1 -0.00011 0.00001 -0.00018
Tl2 -0.00048 -0.00068 -0.00021
Tl3 0.00140 0.00065 0.00169
Tl4 0.00009 0.00017 0.00050
Tl5 -0.00119 0.00034 0.00065
Tl6 -0.00008 -0.00099 0.00101
Tl7 -0.00056 0.00016 -0.00030

K1 moved by -0.00009 -0.00042 -0.01499
N1 -0.00083 -0.00014 -0.00037
N2 -0.00011 0.00023 0.00024
N3 0.00174 -0.00187 0.00148
N4 -0.00219 0.00198 -0.00087
N5 -0.00341 0.00464 0.00864
N6 -0.00153 -0.00258 0.00284
N7 0.00111 -0.00016 0.00137
N8 0.00435 -0.00461 -0.00708
N9 0.00111 0.00219 -0.00270
K1 0.00177 0.00006 0.01156
K2 -0.00234 0.00172 -0.00204
K3 0.00032 -0.00100 -0.00259
K4 0.00011 0.00002 0.00059
K5 0.00077 -0.00159 -0.00028
K6 -0.00229 -0.00194 -0.00070
Rb1 0.00000 0.00007 -0.00049
Rb2 -0.00005 -0.00005 -0.00036
Rb3 -0.00009 -0.00008 0.00008
Rb4 0.00010 -0.00031 0.00010
Rb5 -0.00009 -0.00001 0.00036
Rb6 0.00018 0.00003 0.00043
Rb7 0.00025 -0.00068 0.00045
Cs1 -0.00024 0.00028 -0.00111
Cs2 0.00095 0.00039 -0.00078
Cs3 -0.00102 0.00292 -0.00306
Cs4 0.00012 0.00038 -0.00124
Cs5 -0.00027 -0.00010 -0.00044
Cs6 0.00003 -0.00017 -0.00027
Cs7 0.00001 0.00016 0.00006
Tl1 0.00041 -0.00020 0.00036
Tl2 0.00033 0.00049 -0.00027
Tl3 -0.00149 -0.00046 -0.00149
Tl4 -0.00003 -0.00002 -0.00025
Tl5 0.00161 -0.00009 -0.00136
Tl6 -0.00041 0.00091 -0.00025
Tl7 0.00108 -0.00043 -0.00053

K2 moved by 0.01500 -0.00004 -0.00001
N1 -0.00054 -0.00009 0.00001
N2 0.00266 -0.00250 -0.00339
N3 0.00111 -0.00109 0.00104
N4 -0.00147 0.00132 -0.00075
N5 -0.00288 0.00272 0.00501
N6 -0.00094 -0.00150 0.00204
N7 0.00047 -0.00012 0.00064
N8 0.00042 -0.00060 -0.00104
N9 0.00047 0.00137 -0.00207
K1 0.00104 -0.00156 0.00204
K2 -0.01911 -0.00660 0.00037
K3 0.00129 -0.00216 -0.00055
K4 0.00035 0.00125 0.00194
K5 -0.00013 -0.00002 -0.00008
K6 0.00003 0.00025 -0.00010
Rb1 0.00000 0.00007 -0.00051
Rb2 -0.00005 -0.00005 -0.00037
Rb3 -0.00008 -0.00007 0.00005
Rb4 -0.00013 -0.00049 0.00041
Rb5 -0.00014 0.00000 0.00038
Rb6 0.00017 0.00001 0.00044
Rb7 0.00218 -0.00272 -0.00164
Cs1 -0.00043 0.00046 -0.00103
Cs2 0.00007 0.00014 -0.00007
Cs3 0.00024 -0.00002 0.00015
Cs4 0.00012 0.00034 -0.00128
Cs5 0.00011 -0.00028 -0.00017
Cs6 0.00030 0.00018 -0.00021
Cs7 0.00356 0.00111 -0.00062
Tl1 0.00075 0.00107 -0.00187
Tl2 0.00018 -0.00045 -0.00050
Tl3 -0.00012 0.00081 -0.00002
Tl4 0.00052 0.00127 -0.00037
Tl5 0.00579 0.00440 -0.00190
Tl6 0.00352 0.00401 0.00439
Tl7 0.00068 -0.00047 -0.00035

K2 moved by -0.01500 0.00004 0.00001
N1 -0.00048 -0.00017 0.00014
N2 0.00271 -0.00259 -0.00343
N3 0.00098 -0.00111 0.00094
N4 -0.00136 0.00125 -0.00065
N5 -0.00289 0.00273 0.00494
N6 -0.00071 -0.00113 0.00175
N7 0.00043 -0.00009 0.00047
N8 0.00035 -0.00046 -0.00094
N9 0.00024 0.00107 -0.00187
K1 -0.00141 0.00125 -0.00238
K2 0.01901 0.00670 -0.00048
K3 -0.00099 0.00220 0.00117
K4 -0.00026 -0.00120 -0.00058
K5 -0.00013 -0.00015 -0.00017
K6 0.00004 0.00006 -0.00011
Rb1 -0.00001 0.00007 -0.00051
Rb2 -0.00006 -0.00005 -0.00038
Rb3 -0.00009 -0.00008 0.00011
Rb4 0.00034 -0.00012 -0.00026
Rb5 -0.00002 -0.00002 0.00029
Rb6 0.00019 0.00004 0.00043
Rb7 -0.00159 0.00293 0.00233
Cs1 -0.00043 0.00046 -0.00103
Cs2 0.00003 0.00015 0.00010
Cs3 0.00027 0.00004 0.00026
Cs4 0.00014 0.00033 -0.00129
Cs5 0.00013 -0.00029 -0.00018
Cs6 0.00029 0.00019 -0.00017
Cs7 -0.00378 -0.00116 0.00128
Tl1 -0.00046 -0.00126 0.00208
Tl2 -0.00034 0.00027 0.00002
Tl3 0.00007 -0.00056 0.00023
Tl4 -0.00047 -0.00116 0.00063
Tl5 -0.00570 -0.00433 0.00128
Tl6 -0.00393 -0.00397 -0.00354
Tl7 -0.00014 0.00016 -0.00048

K2 moved by 0.00594 0.01377 0.00003
N1 -0.00047 -0.00012 0.00005
N2 0.00271 -0.00257 -0.00345
N3 0.00103 -0.00114 0.00103
N4 -0.00147 0.00136 -0.00072
N5 -0.00285 0.00272 0.00492
N6 -0.00087 -0.00137 0.00194
N7 0.00045 -0.00009 0.00055
N8 0.00032 -0.00048 -0.00093
N9 0.00040 0.00121 -0.00198
K1 -0.00083 -0.00047 -0.00086
K2 -0.01385 -0.02590 0.00060
K3 -0.00105 0.00083 0.00091
K4 0.00129 0.00169 0.00281
K5 -0.00005 0.00010 0.00016
K6 0.00001 0.00028 0.00001
Rb1 -0.00002 0.00007 -0.00051
Rb2 -0.00005 -0.00005 -0.00037
Rb3 -0.00009 -0.00007 0.00005
Rb4 -0.00014 0.00006 -0.00086
Rb5 -0.00007 0.00002 0.00030
Rb6 0.00017 -0.00001 0.00044
Rb7 -0.00169 0.00080 0.00146
Cs1 -0.00044 0.00048 -0.00103
Cs2 0.00012 0.00010 -0.00007
Cs3 0.00012 -0.00007 0.00028
Cs4 0.00012 0.00033 -0.00127
Cs5 0.00011 -0.00029 -0.00016
Cs6 0.00030 0.00020 -0.00017
Cs7 0.00235 0.00050 -0.00067
Tl1 0.00140 0.00148 -0.00314
Tl2 0.00019 -0.00070 -0.00055
Tl3 0.00064 0.00517 -0.00152
Tl4 0.00161 0.00877 -0.00012
Tl5 0.00610 0.00305 -0.00207
Tl6 0.00448 0.00463 0.00520
Tl7 -0.00002 -0.00052 -0.00023

K2 moved by -0.00594 -0.01377 -0.00003
N1 -0.00056 -0.00015 0.00009
N2 0.00267 -0.00252 -0.00337
N3 0.00106 -0.00107 0.00095
N4 -0.00137 0.00122 -0.00068
N5 -0.00292 0.00273 0.00503
N6 -0.00079 -0.00126 0.00187
N7 0.00045 -0.00012 0.00056
N8 0.00045 -0.00058 -0.00105
N9 0.00032 0.00124 -0.00196
K1 0.00045 0.00018 0.00048
K2 0.01359 0.02584 -0.00077
K3 0.00136 -0.00076 -0.00028
K4 -0.00122 -0.00165 -0.00149
K5 -0.00021 -0.00028 -0.00041
K6 0.00005 0.00004 -0.00022
Rb1 0.00000 0.00007 -0.00051
Rb2 -0.00005 -0.00005 -0.00037
Rb3 -0.00009 -0.00008 0.00011
Rb4 0.00034 -0.00067 0.00100
Rb5 -0.00009 -0.00004 0.00038
Rb6 0.00020 0.00007 0.00044
Rb7 0.00227 -0.00064 -0.00079
Cs1 -0.00043 0.00044 -0.00103
Cs2 -0.00001 0.00019 0.00009
Cs3 0.00039 0.00009 0.00013
Cs4 0.00014 0.00034 -0.00130
Cs5 0.00013 -0.00028 -0.00019
Cs6 0.00029 0.00017 -0.00021
Cs7 -0.00254 -0.00060 0.00134
Tl1 -0.00114 -0.00166 0.00339
Tl2 -0.00033 0.00049 0.00008
Tl3 -0.00074 -0.00521 0.00182
Tl4 -0.00149 -0.00826 0.00035
Tl5 -0.00594 -0.00287 0.00142
Tl6 -0.00480 -0.00459 -0.00429
Tl7 0.00056 0.00021 -0.00061

K2 moved by 0.00009 0.00042 0.01499
N1 -0.00042 -0.00018 0.00019
N2 0.00273 -0.00259 -0.00351
N3 0.00092 -0.00094 0.00093
N4 -0.00132 0.00113 -0.00073
N5 -0.00278 0.00265 0.00475
N6 -0.00040 -0.00071 0.00150
N7 0.00035 -0.00008 0.00036
N8 0.00024 -0.00040 -0.00083
N9 -0.00003 0.00064 -0.00176
K1 0.00193 -0.00176 0.00190
K2 -0.00004 -0.00011 -0.01430
K3 -0.00070 0.00105 0.00012
K4 0.00128 0.00196 0.00209
K5 -0.00006 0.00009 0.00067
K6 0.00002 0.00025 0.00004
Rb1 -0.00001 0.00007 -0.00049
Rb2 -0.00005 -0.00004 -0.00037
Rb3 -0.00011 -0.00009 -0.00002
Rb4 0.00031 -0.00138 0.00184
Rb5 0.00004 -0.00010 0.00005
Rb6 0.00019 0.00002 0.00039
Rb7 -0.00188 0.00221 0.00078
Cs1 -0.00046 0.00048 -0.00104
Cs2 0.00012 0.00010 0.00026
Cs3 0.00038 -0.00004 0.00039
Cs4 0.00012 0.00034 -0.00129
Cs5 0.00014 -0.00029 -0.00016
Cs6 0.00038 0.00020 -0.00012
Cs7 -0.00108 -0.00070 0.00040
Tl1 -0.00208 -0.00383 0.00470
Tl2 0.00003 -0.00016 0.00004
Tl3 -0.00009 -0.00130 0.00030
Tl4 -0.00042 0.00000 -0.00006
Tl5 -0.00136 -0.00074 -0.00096
Tl6 0.00367 0.00436 0.00377
Tl7 0.00042 -0.00009 0.00020

K2 moved by -0.00009 -0.00042 -0.01499
N1 -0.00060 -0.00008 -0.00004
N2 0.00264 -0.00250 -0.00330
N3 0.00117 -0.00126 0.00105
N4 -0.00151 0.00145 -0.00067
N5 -0.00299 0.00279 0.00520
N6 -0.00126 -0.00192 0.00230
N7 0.00055 -0.00013 0.00074
N8 0.00053 -0.00067 -0.00116
N9 0.00074 0.00180 -0.00219
K1 -0.00227 0.00143 -0.00226
K2 -0.00028 0.00021 0.01421
K3 0.00101 -0.00098 0.00052
K4 -0.00122 -0.00193 -0.00074
K5 -0.00019 -0.00026 -0.00089
K6 0.00005 0.00007 -0.00025
Rb1 0.00000 0.00008 -0.00053
Rb2 -0.00006 -0.00006 -0.00037
Rb3 -0.00006 -0.00006 0.00019
Rb4 -0.00011 0.00080 -0.00173
Rb5 -0.00020 0.00008 0.00062
Rb6 0.00017 0.00003 0.00049
Rb7 0.00246 -0.00202 -0.00012
Cs1 -0.00041 0.00044 -0.00102
Cs2 -0.00001 0.00019 -0.00023
Cs3 0.00013 0.00006 0.00002
Cs4 0.00014 0.00033 -0.00127
Cs5 0.00010 -0.00029 -0.00019
Cs6 0.00022 0.00017 -0.00026
Cs7 0.00085 0.00061 0.00029
Tl1 0.00225 0.00352 -0.00434
Tl2 -0.00018 -0.00003 -0.00051
Tl3 0.00003 0.00153 -0.00009
Tl4 0.00047 0.00011 0.00032
Tl5 0.00177 0.00102 0.00025
Tl6 -0.00406 -0.00435 -0.00299
Tl7 0.00012 -0.00021 -0.00103

K3 moved by 0.01500 -0.00004 -0.00001
N1 -0.00056 -0.00021 0.00008
N2 0.00273 -0.00259 -0.00346
N3 0.00099 -0.00109 0.00098
N4 -0.00139 0.00129 -0.00068
N5 -0.00287 0.00271 0.00494
N6 -0.00083 -0.00128 0.00188
N7 0.00050 -0.00007 0.00046
N8 0.00031 -0.00049 -0.00091
N9 0.00035 0.00123 -0.00193
K1 -0.00041 -0.00006 -0.00035
K2 0.00099 -0.00177 -0.00076
K3 -0.02214 0.00246 -0.00050
K4 0.00478 -0.00010 0.00082
K5 -0.00015 -0.00010 -0.00015
K6 -0.00004 0.00022 -0.00018
Rb1 -0.00002 0.00007 -0.00051
Rb2 -0.00004 -0.00005 -0.00035
Rb3 -0.00013 -0.00006 0.00004
Rb4 0.00020 -0.00097 -0.00061
Rb5 -0.00026 0.00012 -0.00022
Rb6 0.00013 -0.00001 0.00040
Rb7 -0.00008 0.00003 0.00027
Cs1 -0.00042 0.00047 -0.00102
Cs2 0.00004 0.00017 -0.00007
Cs3 0.00025 0.00003 0.00035
Cs4 0.00012 0.00032 -0.00125
Cs5 0.00014 -0.00028 -0.00015
Cs6 0.00034 0.00014 -0.00010
Cs7 0.00036 0.00192 0.00038
Tl1 -0.00010 0.00045 -0.00043
Tl2 -0.00027 -0.00016 0.00008
Tl3 0.00463 0.00069 -0.00335
Tl4 0.00827 -0.00494 0.00344
Tl5 0.00568 0.00215 0.00348
Tl6 -0.00048 -0.00005 -0.00031
Tl7 -0.00062 -0.00019 -0.00027

K3 moved by -0.01500 0.00004 0.00001
N1 -0.00047 -0.00005 0.00006
N2 0.00264 -0.00250 -0.00335
N3 0.00111 -0.00111 0.00101
N4 -0.00145 0.00129 -0.00073
N5 -0.00289 0.00273 0.00501
N6 -0.00083 -0.00135 0.00192
N7 0.00041 -0.00014 0.00065
N8 0.00046 -0.00058 -0.00107
N9 0.00036 0.00121 -0.00202
K1 0.00005 -0.00025 -0.00002
K2 -0.00129 0.00184 0.00086
K3 0.02221 -0.00227 0.00076
K4 -0.00470 0.00018 0.00050
K5 -0.00011 -0.00007 -0.00010
K6 0.00011 0.00010 -0.00003
Rb1 0.00000 0.00007 -0.00051
Rb2 -0.00006 -0.00005 -0.00039
Rb3 -0.00004 -0.00010 0.00012
Rb4 0.00000 0.00036 0.00075
Rb5 0.00010 -0.00014 0.00091
Rb6 0.00023 0.00007 0.00047
Rb7 0.00066 0.00017 0.00040
Cs1 -0.00044 0.00045 -0.00104
Cs2 0.00007 0.00012 0.00010
Cs3 0.00026 -0.00001 0.00006
Cs4 0.00013 0.00036 -0.00132
Cs5 0.00010 -0.00030 -0.00020
Cs6 0.00026 0.00023 -0.00027
Cs7 -0.00059 -0.00203 0.00030
Tl1 0.00038 -0.00064 0.00061
Tl2 0.00012 -0.00003 -0.00055
Tl3 -0.00486 -0.00052 0.00374
Tl4 -0.00796 0.00489 -0.00308
Tl5 -0.00514 -0.00181 -0.00404
Tl6 0.00000 -0.00002 0.00107
Tl7 0.00115 -0.00010 -0.00057

K3 moved by 0.00594 0.01377 0.00003
N1 -0.00059 -0.00017 0.00000
N2 0.00270 -0.00256 -0.00342
N3 0.00108 -0.00111 0.00099
N4 -0.00141 0.00130 -0.00067
N5 -0.00290 0.00276 0.00497
N6 -0.00093 -0.00140 0.00199
N7 0.00050 -0.00008 0.00064
N8 0.00039 -0.00055 -0.00095
N9 0.00043 0.00135 -0.00200
K1 -0.00028 -0.00020 0.00069
K2 -0.00171 0.00096 0.00062
K3 -0.00652 -0.01064 0.00091
K4 0.00199 -0.00036 0.00062
K5 -0.00018 -0.00008 -0.00013
K6 0.00005 0.00016 -0.00019
Rb1 0.00000 0.00007 -0.00051
Rb2 -0.00005 -0.00005 -0.00038
Rb3 -0.00010 -0.00007 0.00012
Rb4 -0.00057 0.00028 0.00102
Rb5 -0.00009 0.00016 -0.00090
Rb6 0.00011 -0.00001 0.00035
Rb7 0.00011 0.00150 -0.00153
Cs1 -0.00041 0.00045 -0.00103
Cs2 -0.00001 0.00016 -0.00007
Cs3 0.00025 0.00003 0.00022
Cs4 0.00013 0.00033 -0.00126
Cs5 0.00012 -0.00028 -0.00016
Cs6 0.00031 0.00016 -0.00016
Cs7 0.00196 0.00453 0.00036
Tl1 0.00008 0.00018 0.00002
Tl2 -0.00017 0.00018 -0.00022
Tl3 0.00272 0.00102 -0.00187
Tl4 -0.00147 0.00060 -0.00079
Tl5 0.00496 0.00154 0.00316
Tl6 -0.00035 -0.00027 -0.00006
Tl7 -0.00019 0.00010 -0.00035

K3 moved by -0.00594 -0.01377 -0.00003
N1 -0.00044 -0.00009 0.00015
N2 0.00267 -0.00253 -0.00340
N3 0.00101 -0.00109 0.00099
N4 -0.00142 0.00128 -0.00073
N5 -0.00287 0.00268 0.00498
N6 -0.00072 -0.00123 0.00182
N7 0.00040 -0.00013 0.00047
N8 0.00037 -0.00052 -0.00103
N9 0.00028 0.00110 -0.00195
K1 -0.00009 -0.00012 -0.00106
K2 0.00139 -0.00093 -0.00053
K3 0.00676 0.01065 -0.00040
K4 -0.00190 0.00042 0.00075
K5 -0.00008 -0.00010 -0.00012
K6 0.00002 0.00016 -0.00002
Rb1 -0.00001 0.00008 -0.00051
Rb2 -0.00006 -0.00005 -0.00037
Rb3 -0.00008 -0.00008 0.00005
Rb4 0.00078 -0.00089 -0.00088
Rb5 -0.00008 -0.00019 0.00157
Rb6 0.00026 0.00007 0.00052
Rb7 0.00048 -0.00132 0.00223
Cs1 -0.00045 0.00047 -0.00103
Cs2 0.00011 0.00013 0.00010
Cs3 0.00026 -0.00001 0.00019
Cs4 0.00013 0.00035 -0.00131
Cs5 0.00012 -0.00029 -0.00019
Cs6 0.00029 0.00022 -0.00022
Cs7 -0.00221 -0.00460 0.00033
Tl1 0.00020 -0.00038 0.00017
Tl2 0.00002 -0.00037 -0.00025
Tl3 -0.00281 -0.00079 0.00213
Tl4 0.00151 -0.00042 0.00102
Tl5 -0.00445 -0.00126 -0.00376
Tl6 -0.00013 0.00019 0.00081
Tl7 0.00072 -0.00039 -0.00049

K3 moved by 0.00009 0.00042 0.01499
N1 -0.00035 -0.00009 0.00026
N2 0.00277 -0.00264 -0.00358
N3 0.00082 -0.00095 0.00090
N4 -0.00129 0.00115 -0.00069
N5 -0.00274 0.00261 0.00466
N6 -0.00043 -0.00061 0.00145
N7 0.00028 -0.00014 0.00017
N8 0.00019 -0.00032 -0.00072
N9 -0.00003 0.00052 -0.00172
K1 -0.00026 0.00093 0.00272
K2 -0.00106 0.00108 -0.00016
K3 -0.00053 0.00069 -0.01199
K4 0.00002 -0.00012 0.00074
K5 -0.00020 -0.00008 0.00007
K6 0.00007 0.00015 0.00007
Rb1 -0.00001 0.00006 -0.00049
Rb2 -0.00003 -0.00007 -0.00042
Rb3 -0.00011 -0.00002 -0.00002
Rb4 -0.00064 0.00101 0.00078
Rb5 -0.00040 -0.00100 0.00287
Rb6 0.00013 -0.00004 0.00026
Rb7 0.00023 -0.00198 0.00184
Cs1 -0.00045 0.00048 -0.00107
Cs2 0.00007 0.00013 0.00022
Cs3 0.00031 -0.00010 0.00049
Cs4 0.00012 0.00033 -0.00127
Cs5 0.00016 -0.00027 -0.00015
Cs6 0.00043 0.00020 -0.00008
Cs7 0.00018 -0.00003 -0.00039
Tl1 0.00000 0.00010 -0.00010
Tl2 0.00008 -0.00021 0.00012
Tl3 -0.00390 -0.00030 0.00243
Tl4 0.00301 -0.00188 0.00098
Tl5 0.00384 0.00173 0.00207
Tl6 -0.00040 -0.00023 0.00020
Tl7 0.00011 -0.00010 -0.00041

K3 moved by -0.00009 -0.00042 -0.01499
N1 -0.00067 -0.00018 -0.00011
N2 0.00261 -0.00244 -0.00324
N3 0.00127 -0.00125 0.00109
N4 -0.00154 0.00143 -0.00071
N5 -0.00303 0.00283 0.00529
N6 -0.00122 -0.00202 0.00235
N7 0.00063 -0.00006 0.00094
N8 0.00057 -0.00075 -0.00126
N9 0.00074 0.00192 -0.00223
K1 -0.00011 -0.00121 -0.00303
K2 0.00076 -0.00104 0.00024
K3 0.00086 -0.00064 0.01257
K4 0.00006 0.00019 0.00064
K5 -0.00005 -0.00009 -0.00032
K6 0.00000 0.00016 -0.00028
Rb1 0.00000 0.00008 -0.00052
Rb2 -0.00008 -0.00003 -0.00032
Rb3 -0.00006 -0.00014 0.00019
Rb4 0.00085 -0.00164 -0.00064
Rb5 0.00024 0.00100 -0.00224
Rb6 0.00023 0.00010 0.00061
Rb7 0.00036 0.00214 -0.00116
Cs1 -0.00041 0.00045 -0.00100
Cs2 0.00004 0.00016 -0.00019
Cs3 0.00020 0.00012 -0.00008
Cs4 0.00013 0.00035 -0.00130
Cs5 0.00008 -0.00030 -0.00020
Cs6 0.00017 0.00018 -0.00030
Cs7 -0.00040 -0.00006 0.00108
Tl1 0.00028 -0.00029 0.00028
Tl2 -0.00023 0.00002 -0.00060
Tl3 0.00374 0.00050 -0.00217
Tl4 -0.00294 0.00203 -0.00076
Tl5 -0.00339 -0.00145 -0.00276
Tl6 -0.00008 0.00015 0.00056
Tl7 0.00042 -0.00020 -0.00043

K4 moved by 0.01500 -0.00004 -0.00001
N1 -0.00061 -0.00011 0.00002
N2 0.00264 -0.00250 -0.00333
N3 0.00117 -0.00121 0.00106
N4 -0.00146 0.00140 -0.00076
N5 -0.00291 0.00275 0.00511
N6 -0.00097 -0.00152 0.00205
N7 0.00049 -0.00015 0.00065
N8 0.00049 -0.00063 -0.00113
N9 0.00052 0.00143 -0.00212
K1 -0.00016 -0.00009 -0.00025
K2 0.00015 0.00125 0.00126
K3 0.00489 0.00010 0.00029
K4 -0.00964 -0.00151 0.00220
K5 -0.00004 -0.00011 -0.00018
K6 0.00004 0.00013 -0.00016
Rb1 -0.00001 0.00008 -0.00052
Rb2 -0.00009 -0.00007 -0.00045
Rb3 -0.00003 -0.00007 0.00003
Rb4 0.00059 0.00121 0.00050
Rb5 0.00143 -0.00036 0.00153
Rb6 0.00027 -0.00031 -0.00013
Rb7 0.00036 0.00008 0.00026
Cs1 -0.00042 0.00044 -0.00103
Cs2 0.00003 0.00018 -0.00004
Cs3 0.00024 0.00004 0.00012
Cs4 0.00013 0.00036 -0.00130
Cs5 0.00011 -0.00027 -0.00018
Cs6 0.00025 0.00017 -0.00022
Cs7 0.00016 -0.00146 0.00031
Tl1 0.00044 -0.00021 0.00022
Tl2 0.00006 -0.00014 -0.00010
Tl3 0.00018 -0.00006 0.00098
Tl4 0.00031 0.00160 -0.00198
Tl5 0.00065 -0.00027 -0.00259
Tl6 0.00006 -0.00011 0.00064
Tl7 0.00065 -0.00008 -0.00070

K4 moved by -0.01500 0.00004 0.00001
N1 -0.00041 -0.00015 0.00013
N2 0.00273 -0.00259 -0.00348
N3 0.00092 -0.00099 0.00093
N4 -0.00137 0.00118 -0.00064
N5 -0.00286 0.00269 0.00484
N6 -0.00069 -0.00112 0.00176
N7 0.00042 -0.00006 0.00046
N8 0.00028 -0.00044 -0.00085
N9 0.00019 0.00101 -0.00183
K1 -0.00021 -0.00022 -0.00012
K2 -0.00046 -0.00120 -0.00117
K3 -0.00459 -0.00005 0.00039
K4 0.00974 0.00159 -0.00092
K5 -0.00022 -0.00006 -0.00007
K6 0.00003 0.00019 -0.00005
Rb1 -0.00001 0.00006 -0.00049
Rb2 -0.00002 -0.00003 -0.00029
Rb3 -0.00015 -0.00009 0.00014
Rb4 -0.00039 -0.00183 -0.00036
Rb5 -0.00159 0.00035 -0.00088
Rb6 0.00009 0.00037 0.00101
Rb7 0.00023 0.00011 0.00041
Cs1 -0.00045 0.00048 -0.00103
Cs2 0.00008 0.00011 0.00007
Cs3 0.00027 -0.00002 0.00029
Cs4 0.00013 0.00031 -0.00127
Cs5 0.00013 -0.00030 -0.00017
Cs6 0.00034 0.00021 -0.00015
Cs7 -0.00040 0.00138 0.00038
Tl1 -0.00017 0.00002 -0.00003
Tl2 -0.00021 -0.00005 -0.00037
Tl3 -0.00024 0.00027 -0.00075
Tl4 -0.00023 -0.00147 0.00225
Tl5 -0.00028 0.00053 0.00193
Tl6 -0.00055 0.00003 0.00012
Tl7 -0.00010 -0.00021 -0.00013

K4 moved by 0.00594 0.01377 0.00003
N1 -0.00057 -0.00010 -0.00001
N2 0.00262 -0.00249 -0.00331
N3 0.00117 -0.00121 0.00107
N4 -0.00151 0.00141 -0.00071
N5 -0.00293 0.00280 0.00513
N6 -0.00104 -0.00160 0.00210
N7 0.00053 -0.00013 0.00072
N8 0.00052 -0.00066 -0.00113
N9 0.00056 0.00151 -0.00212
K1 -0.00016 -0.00011 -0.00020
K2 0.00111 0.00170 0.00230
K3 0.00189 -0.00027 0.00017
K4 -0.00521 -0.00949 0.00142
K5 -0.00008 -0.00008 -0.00021
K6 0.00001 0.00014 -0.00015
Rb1 0.00001 0.00007 -0.00052
Rb2 -0.00009 -0.00008 -0.00046
Rb3 -0.00006 0.00004 -0.00005
Rb4 0.00182 0.00278 0.00046
Rb5 0.00018 -0.00013 0.00048
Rb6 -0.00011 0.00022 0.00107
Rb7 0.00039 0.00010 0.00019
Cs1 -0.00042 0.00044 -0.00104
Cs2 0.00001 0.00017 -0.00012
Cs3 0.00021 0.00005 0.00009
Cs4 0.00013 0.00033 -0.00127
Cs5 0.00012 -0.00028 -0.00018
Cs6 0.00026 0.00016 -0.00021
Cs7 -0.00127 0.00129 0.00008
Tl1 0.00036 -0.00015 0.00021
Tl2 -0.00008 0.00016 -0.00008
Tl3 -0.00010 0.00023 -0.00013
Tl4 0.00139 0.00295 -0.00390
Tl5 0.00004 0.00001 0.00022
Tl6 -0.00001 -0.00007 0.00041
Tl7 0.00030 0.00029 -0.00026

K4 moved by -0.00594 -0.01377 -0.00003
N1 -0.00045 -0.00016 0.00016
N2 0.00275 -0.00260 -0.00351
N3 0.00092 -0.00099 0.00091
N4 -0.00132 0.00117 -0.00069
N5 -0.00284 0.00265 0.00482
N6 -0.00061 -0.00103 0.00170
N7 0.00037 -0.00008 0.00038
N8 0.00024 -0.00040 -0.00084
N9 0.00015 0.00093 -0.00182
K1 -0.00021 -0.00019 -0.00017
K2 -0.00140 -0.00164 -0.00217
K3 -0.00160 0.00033 0.00047
K4 0.00535 0.00964 -0.00018
K5 -0.00018 -0.00010 -0.00004
K6 0.00006 0.00017 -0.00006
Rb1 -0.00003 0.00007 -0.00050
Rb2 -0.00001 -0.00002 -0.00028
Rb3 -0.00012 -0.00019 0.00021
Rb4 -0.00163 -0.00340 -0.00034
Rb5 -0.00033 0.00011 0.00020
Rb6 0.00048 -0.00017 -0.00019
Rb7 0.00019 0.00009 0.00048
Cs1 -0.00044 0.00048 -0.00102
Cs2 0.00010 0.00012 0.00015
Cs3 0.00030 -0.00003 0.00032
Cs4 0.00013 0.00034 -0.00130
Cs5 0.00012 -0.00030 -0.00017
Cs6 0.00034 0.00021 -0.00016
Cs7 0.00105 -0.00138 0.00062
Tl1 -0.00010 -0.00005 -0.00002
Tl2 -0.00007 -0.00035 -0.00040
Tl3 0.00003 -0.00001 0.00034
Tl4 -0.00139 -0.00288 0.00430
Tl5 0.00034 0.00023 -0.00095
Tl6 -0.00048 0.00000 0.00035
Tl7 0.00025 -0.00059 -0.00057

K4 moved by 0.00009 0.00042 0.01499
N1 -0.00040 -0.00013 0.00024
N2 0.00279 -0.00267 -0.00360
N3 0.00079 -0.00086 0.00088
N4 -0.00121 0.00106 -0.00072
N5 -0.00275 0.00260 0.00466
N6 -0.00033 -0.00054 0.00142
N7 0.00027 -0.00009 0.00024
N8 0.00016 -0.00027 -0.00070
N9 -0.00013 0.00048 -0.00167
K1 -0.00027 -0.00022 -0.00009
K2 0.00115 0.00187 0.00147
K3 0.00033 -0.00012 0.00036
K4 0.00155 0.00000 -0.01387
K5 -0.00025 -0.00004 0.00011
K6 0.00004 0.00022 0.00000
Rb1 -0.00002 0.00007 -0.00049
Rb2 -0.00014 -0.00010 -0.00053
Rb3 -0.00013 -0.00023 0.00054
Rb4 0.00059 0.00000 0.00005
Rb5 0.00080 -0.00037 0.00110
Rb6 -0.00041 0.00096 0.00162
Rb7 0.00014 0.00005 0.00035
Cs1 -0.00046 0.00047 -0.00104
Cs2 0.00009 0.00012 0.00027
Cs3 0.00038 -0.00011 0.00040
Cs4 0.00012 0.00033 -0.00126
Cs5 0.00016 -0.00028 -0.00014
Cs6 0.00041 0.00022 -0.00020
Cs7 -0.00013 -0.00029 0.00027
Tl1 -0.00011 -0.00001 0.00008
Tl2 0.00018 -0.00007 -0.00044
Tl3 0.00074 -0.00044 0.00226
Tl4 -0.00194 -0.00336 0.00353
Tl5 -0.00196 0.00159 0.00519
Tl6 -0.00044 -0.00001 0.00032
Tl7 0.00035 0.00014 -0.00058

K4 moved by -0.00009 -0.00042 -0.01499
N1 -0.00063 -0.00013 -0.00010
N2 0.00258 -0.00242 -0.00322
N3 0.00130 -0.00134 0.00110
N4 -0.00162 0.00151 -0.00068
N5 -0.00301 0.00285 0.00529
N6 -0.00132 -0.00209 0.00238
N7 0.00064 -0.00011 0.00087
N8 0.00060 -0.00079 -0.00128
N9 0.00084 0.00196 -0.00228
K1 -0.00010 -0.00009 -0.00027
K2 -0.00144 -0.00180 -0.00137
K3 -0.00003 0.00018 0.00026
K4 -0.00136 0.00011 0.01485
K5 -0.00001 -0.00013 -0.00036
K6 0.00002 0.00010 -0.00021
Rb1 0.00001 0.00007 -0.00052
Rb2 0.00004 0.00000 -0.00021
Rb3 -0.00004 0.00008 -0.00040
Rb4 -0.00038 -0.00061 0.00011
Rb5 -0.00097 0.00035 -0.00043
Rb6 0.00079 -0.00093 -0.00076
Rb7 0.00044 0.00014 0.00032
Cs1 -0.00041 0.00045 -0.00102
Cs2 0.00002 0.00017 -0.00024
Cs3 0.00013 0.00013 0.00001
Cs4 0.00013 0.00034 -0.00131
Cs5 0.00008 -0.00030 -0.00021
Cs6 0.00019 0.00016 -0.00018
Cs7 -0.00010 0.00021 0.00041
Tl1 0.00038 -0.00019 0.00011
Tl2 -0.00032 -0.00012 -0.00005
Tl3 -0.00077 0.00061 -0.00192
Tl4 0.00194 0.00341 -0.00321
Tl5 0.00221 -0.00127 -0.00567
Tl6 -0.00005 -0.00006 0.00045
Tl7 0.00019 -0.00044 -0.00024

K5 moved by 0.01500 -0.00004 -0.00001
N1 0.00032 0.00014 0.00100
N2 0.00362 -0.00267 -0.00360
N3 0.00062 -0.00062 0.00060
N4 -0.00115 0.00058 -0.00036
N5 -0.00174 0.00298 0.00023
N6 -0.00380 -0.00927 0.00692
N7 0.00032 -0.00049 -0.00027
N8 0.00166 -0.00294 0.00867
N9 0.00581 0.00909 -0.00801
K1 0.00004 -0.00138 -0.00106
K2 -0.00015 0.00011 0.00011
K3 0.00014 -0.00002 0.00024
K4 0.00013 0.00004 0.00056
K5 -0.01971 0.00305 0.00051
K6 0.00545 0.00020 -0.00091
Rb1 -0.00001 0.00009 -0.00056
Rb2 -0.00005 -0.00004 -0.00037
Rb3 -0.00009 -0.00008 0.00009
Rb4 0.00009 -0.00031 0.00000
Rb5 -0.00009 -0.00001 0.00034
Rb6 0.00019 0.00003 0.00046
Rb7 0.00153 -0.00034 0.00215
Cs1 -0.00036 0.00092 -0.00077
Cs2 -0.00022 0.00095 -0.00091
Cs3 0.00077 -0.00297 -0.00110
Cs4 0.00012 0.00025 -0.00129
Cs5 0.00023 -0.00081 0.00017
Cs6 0.00173 0.00139 0.00158
Cs7 -0.00003 -0.00015 0.00008
Tl1 0.00146 0.00108 0.00087
Tl2 0.00036 0.00089 -0.00011
Tl3 0.00031 -0.00024 0.00001
Tl4 0.00004 -0.00001 0.00028
Tl5 0.00041 -0.00039 -0.00014
Tl6 0.00189 0.00104 -0.00495
Tl7 0.00017 -0.00010 -0.00043

K5 moved by -0.01500 0.00004 0.00001
N1 -0.00137 -0.00041 -0.00088
N2 0.00178 -0.00245 -0.00325
N3 0.00147 -0.00158 0.00139
N4 -0.00168 0.00200 -0.00103
N5 -0.00396 0.00243 0.00971
N6 0.00191 0.00671 -0.00297
N7 0.00060 0.00029 0.00140
N8 -0.00089 0.00179 -0.01046
N9 -0.00512 -0.00670 0.00412
K1 -0.00041 0.00107 0.00069
K2 -0.00016 -0.00006 -0.00002
K3 0.00017 0.00008 0.00039
K4 -0.00005 0.00002 0.00081
K5 0.01955 -0.00308 -0.00097
K6 -0.00538 0.00008 0.00071
Rb1 0.00000 0.00005 -0.00046
Rb2 -0.00005 -0.00006 -0.00037
Rb3 -0.00008 -0.00007 0.00008
Rb4 0.00011 -0.00030 0.00014
Rb5 -0.00007 -0.00001 0.00034
Rb6 0.00018 0.00002 0.00042
Rb7 -0.00094 0.00054 -0.00150
Cs1 -0.00050 -0.00001 -0.00130
Cs2 0.00035 -0.00066 0.00094
Cs3 -0.00025 0.00301 0.00152
Cs4 0.00014 0.00042 -0.00128
Cs5 0.00001 0.00024 -0.00052
Cs6 -0.00113 -0.00101 -0.00194
Cs7 -0.00020 0.00007 0.00060
Tl1 -0.00119 -0.00130 -0.00070
Tl2 -0.00047 -0.00104 -0.00039
Tl3 -0.00038 0.00047 0.00021
Tl4 0.00003 0.00015 -0.00003
Tl5 -0.00003 0.00064 -0.00055
Tl6 -0.00235 -0.00110 0.00560
Tl7 0.00038 -0.00022 -0.00040

K5 moved by 0.00594 0.01377 0.00003
N1 0.00052 0.00003 0.00188
N2 0.00326 -0.00169 -0.00339
N3 0.00143 -0.00150 0.00113
N4 -0.00160 0.00135 -0.00076
N5 -0.00241 0.00350 0.00730
N6 -0.00264 -0.00536 0.00454
N7 -0.00102 -0.00100 -0.00213
N8 -0.00158 -0.00022 -0.00571
N9 0.00398 0.00696 -0.00545
K1 -0.00112 0.00096 0.00081
K2 -0.00009 0.00022 0.00023
K3 0.00014 0.00003 0.00030
K4 0.00005 0.00006 0.00067
K5 -0.00509 -0.01488 0.00669
K6 0.00214 -0.00026 -0.00023
Rb1 0.00000 0.00007 -0.00050
Rb2 -0.00006 -0.00005 -0.00037
Rb3 -0.00009 -0.00008 0.00008
Rb4 0.00009 -0.00029 0.00007
Rb5 -0.00008 -0.00002 0.00035
Rb6 0.00018 0.00003 0.00044
Rb7 0.00031 -0.00031 0.00067
Cs1 -0.00026 0.00024 -0.00083
Cs2 0.00097 0.00305 -0.00232
Cs3 -0.00240 0.00295 0.00193
Cs4 0.00005 0.00031 -0.00136
Cs5 0.00009 -0.00031 -0.00019
Cs6 0.00078 0.00045 0.00114
Cs7 0.00003 -0.00024 0.00018
Tl1 0.00196 0.00266 0.00168
Tl2 0.00102 0.00108 -0.00032
Tl3 -0.00024 -0.00020 0.00034
Tl4 0.00004 -0.00013 0.00007
Tl5 0.00022 0.00007 -0.00045
Tl6 0.00169 -0.00013 -0.00375
Tl7 -0.00031 0.00264 -0.00270

K5 moved by -0.00594 -0.01377 -0.00003
N1 -0.00151 -0.00028 -0.00170
N2 0.00214 -0.00342 -0.00345
N3 0.00065 -0.00069 0.00085
N4 -0.00123 0.00122 -0.00064
N5 -0.00335 0.00191 0.00267
N6 0.00094 0.00275 -0.00069
N7 0.00190 0.00079 0.00319
N8 0.00234 -0.00080 0.00376
N9 -0.00325 -0.00452 0.00147
K1 0.00077 -0.00127 -0.00119
K2 -0.00022 -0.00018 -0.00014
K3 0.00017 0.00004 0.00034
K4 0.00003 0.00001 0.00069
K5 0.00490 0.01471 -0.00678
K6 -0.00210 0.00058 0.00001
Rb1 -0.00001 0.00007 -0.00052
Rb2 -0.00005 -0.00005 -0.00037
Rb3 -0.00009 -0.00008 0.00008
Rb4 0.00011 -0.00032 0.00008
Rb5 -0.00008 0.00000 0.00032
Rb6 0.00018 0.00002 0.00043
Rb7 0.00028 0.00049 0.00001
Cs1 -0.00060 0.00069 -0.00124
Cs2 -0.00087 -0.00280 0.00240
Cs3 0.00286 -0.00291 -0.00150
Cs4 0.00021 0.00036 -0.00121
Cs5 0.00015 -0.00027 -0.00016
Cs6 -0.00018 -0.00008 -0.00150
Cs7 -0.00026 0.00015 0.00051
Tl1 -0.00177 -0.00297 -0.00158
Tl2 -0.00111 -0.00121 -0.00019
Tl3 0.00018 0.00042 -0.00011
Tl4 0.00002 0.00028 0.00017
Tl5 0.00015 0.00018 -0.00024
Tl6 -0.00219 0.00002 0.00449
Tl7 0.00085 -0.00284 0.00176

K5 moved by 0.00009 0.00042 0.01499
N1 0.00124 0.00031 0.00221
N2 -0.00017 0.00042 0.00321
N3 0.00034 -0.00059 0.00055
N4 -0.00097 0.00077 -0.00054
N5 -0.00532 0.00470 0.00733
N6 0.00324 0.00485 -0.00115
N7 -0.00151 -0.00133 -0.00262
N8 0.00983 -0.01027 -0.00261
N9 -0.00484 -0.00488 0.00354
K1 -0.00109 0.00125 -0.00002
K2 -0.00011 0.00031 0.00081
K3 0.00013 0.00004 0.00051
K4 -0.00002 -0.00004 0.00092
K5 0.00044 0.00660 -0.02328
K6 0.00069 0.00073 -0.00059
Rb1 -0.00002 0.00007 -0.00052
Rb2 -0.00006 -0.00006 -0.00038
Rb3 -0.00008 -0.00007 0.00007
Rb4 0.00012 -0.00028 0.00014
Rb5 -0.00005 -0.00001 0.00034
Rb6 0.00018 0.00002 0.00041
Rb7 0.00188 -0.00067 0.00195
Cs1 -0.00089 0.00042 -0.00018
Cs2 -0.00092 -0.00154 0.00048
Cs3 -0.00064 0.00092 -0.00006
Cs4 0.00002 0.00030 -0.00144
Cs5 0.00079 -0.00045 -0.00001
Cs6 0.00160 0.00087 0.00078
Cs7 -0.00025 0.00009 0.00075
Tl1 0.00090 0.00177 0.00156
Tl2 -0.00070 -0.00043 -0.00023
Tl3 0.00025 0.00046 0.00023
Tl4 0.00021 0.00022 0.00019
Tl5 0.00034 0.00069 -0.00051
Tl6 -0.00499 -0.00247 0.00752
Tl7 0.00041 -0.00273 0.00065

K5 moved by -0.00009 -0.00042 -0.01499
N1 -0.00224 -0.00057 -0.00204
N2 0.00567 -0.00565 -0.00974
N3 0.00174 -0.00160 0.00143
N4 -0.00186 0.00180 -0.00087
N5 -0.00051 0.00081 0.00268
N6 -0.00500 -0.00747 0.00508
N7 0.00240 0.00110 0.00370
N8 -0.00889 0.00901 0.00070
N9 0.00552 0.00730 -0.00748
K1 0.00073 -0.00157 -0.00034
K2 -0.00020 -0.00028 -0.00074
K3 0.00018 0.00003 0.00012
K4 0.00010 0.00010 0.00044
K5 -0.00099 -0.00657 0.02282
K6 -0.00062 -0.00040 0.00038
Rb1 0.00001 0.00007 -0.00050
Rb2 -0.00005 -0.00004 -0.00036
Rb3 -0.00009 -0.00009 0.00009
Rb4 0.00009 -0.00033 0.00000
Rb5 -0.00011 -0.00001 0.00034
Rb6 0.00019 0.00004 0.00046
Rb7 -0.00132 0.00086 -0.00128
Cs1 0.00001 0.00050 -0.00186
Cs2 0.00102 0.00181 -0.00046
Cs3 0.00115 -0.00091 0.00044
Cs4 0.00024 0.00038 -0.00113
Cs5 -0.00055 -0.00013 -0.00033
Cs6 -0.00099 -0.00049 -0.00115
Cs7 0.00002 -0.00018 -0.00007
Tl1 -0.00064 -0.00200 -0.00141
Tl2 0.00054 0.00023 -0.00025
Tl3 -0.00031 -0.00023 -0.00002
Tl4 -0.00015 -0.00007 0.00006
Tl5 0.00003 -0.00043 -0.00018
Tl6 0.00472 0.00246 -0.00701
Tl7 0.00014 0.00250 -0.00151

K6 moved by 0.01500 -0.00004 -0.00001
N1 -0.00113 -0.00023 -0.00065
N2 0.00056 -0.00018 -0.00018
N3 0.00220 -0.00199 0.00168
N4 -0.00247 0.00234 -0.00111
N5 0.00426 0.00981 0.00438
N6 0.00908 0.01004 -0.00124
N7 0.00099 0.00015 0.00140
N8 0.00638 -0.00502 -0.00964
N9 -0.00354 -0.00850 0.00573
K1 0.00173 0.00257 0.00204
K2 -0.00016 0.00000 0.00003
K3 0.00008 0.00008 0.00035
K4 0.00005 0.00000 0.00069
K5 0.00529 -0.00010 0.00051
K6 -0.03170 -0.00485 0.00510
Rb1 0.00000 0.00005 -0.00048
Rb2 -0.00005 -0.00006 -0.00036
Rb3 -0.00008 -0.00008 0.00009
Rb4 0.00010 -0.00030 0.00006
Rb5 -0.00008 -0.00001 0.00032
Rb6 0.00018 0.00002 0.00043
Rb7 0.00020 0.00165 -0.00194
Cs1 -0.00091 0.00001 -0.00167
Cs2 0.00130 -0.00022 0.00117
Cs3 0.00037 0.00117 0.00015
Cs4 0.00013 0.00041 -0.00129
Cs5 -0.00002 0.00033 -0.00078
Cs6 -0.00035 -0.00132 -0.00146
Cs7 -0.00018 -0.00005 0.00038
Tl1 0.00507 -0.00487 -0.00415
Tl2 0.00090 -0.00102 -0.00058
Tl3 -0.00014 0.00020 0.00014
Tl4 0.00027 0.00057 -0.00013
Tl5 0.00023 0.00032 0.00001
Tl6 0.00112 -0.00067 0.00122
Tl7 0.00029 -0.00026 -0.00018

K6 moved by -0.01500 0.00004 0.00001
N1 0.00011 -0.00003 0.00080
N2 0.00481 -0.00486 -0.00661
N3 -0.00010 -0.00021 0.00030
N4 -0.00036 0.00024 -0.00030
N5 -0.01054 -0.00473 0.00591
N6 -0.01062 -0.01259 0.00524
N7 -0.00010 -0.00035 -0.00029
N8 -0.00566 0.00388 0.00767
N9 0.00426 0.01094 -0.00965
K1 -0.00210 -0.00290 -0.00243
K2 -0.00015 0.00004 0.00006
K3 0.00023 -0.00002 0.00028
K4 0.00003 0.00007 0.00067
K5 -0.00554 -0.00004 -0.00074
K6 0.03207 0.00559 -0.00573
Rb1 -0.00002 0.00010 -0.00054
Rb2 -0.00005 -0.00004 -0.00038
Rb3 -0.00009 -0.00008 0.00008
Rb4 0.00010 -0.00031 0.00009
Rb5 -0.00008 -0.00001 0.00036
Rb6 0.00018 0.00003 0.00044
Rb7 0.00036 -0.00146 0.00261
Cs1 0.00004 0.00091 -0.00039
Cs2 -0.00119 0.00049 -0.00112
Cs3 0.00014 -0.00113 0.00026
Cs4 0.00012 0.00026 -0.00128
Cs5 0.00027 -0.00091 0.00043
Cs6 0.00097 0.00170 0.00109
Cs7 -0.00005 -0.00004 0.00030
Tl1 -0.00465 0.00453 0.00421
Tl2 -0.00104 0.00084 0.00010
Tl3 0.00008 0.00000 0.00008
Tl4 -0.00019 -0.00042 0.00038
Tl5 0.00014 -0.00006 -0.00071
Tl6 -0.00164 0.00062 -0.00050
Tl7 0.00025 -0.00003 -0.00066

K6 moved by 0.00594 0.01377 0.00003
N1 -0.00136 -0.00046 -0.00095
N2 0.00068 0.00009 0.00049
N3 0.00184 -0.00194 0.00142
N4 -0.00217 0.00189 -0.00080
N5 0.00388 0.00932 0.00268
N6 0.00679 0.00816 0.00065
N7 0.00125 -0.00027 0.00171
N8 0.00505 -0.00425 -0.00798
N9 -0.00304 -0.00431 0.00259
K1 0.00301 0.00219 0.00256
K2 -0.00007 0.00010 0.00012
K3 0.00018 0.00003 0.00033
K4 0.00002 0.00001 0.00074
K5 0.00209 -0.00055 0.00066
K6 -0.01720 -0.01869 0.00305
Rb1 0.00000 0.00007 -0.00047
Rb2 -0.00005 -0.00006 -0.00036
Rb3 -0.00008 -0.00008 0.00009
Rb4 0.00011 -0.00029 0.00012
Rb5 -0.00008 -0.00001 0.00032
Rb6 0.00018 0.00003 0.00042
Rb7 0.00163 0.00154 -0.00362
Cs1 -0.00046 -0.00015 -0.00143
Cs2 -0.00052 0.00084 -0.00061
Cs3 0.00177 0.00281 0.00011
Cs4 0.00013 0.00044 -0.00130
Cs5 0.00008 0.00029 -0.00117
Cs6 -0.00092 0.00004 0.00125
Cs7 -0.00014 -0.00005 0.00032
Tl1 -0.00223 0.00079 0.00163
Tl2 -0.00120 0.00270 -0.00144
Tl3 0.00003 -0.00012 -0.00010
Tl4 0.00015 -0.00034 0.00021
Tl5 0.00030 0.00052 -0.00026
Tl6 -0.00035 0.00023 -0.00033
Tl7 0.00071 -0.00050 -0.00063

K6 moved by -0.00594 -0.01377 -0.00003
N1 0.00035 0.00020 0.00110
N2 0.00471 -0.00515 -0.00731
N3 0.00025 -0.00025 0.00056
N4 -0.00065 0.00068 -0.00060
N5 -0.01015 -0.00407 0.00759
N6 -0.00833 -0.01075 0.00337
N7 -0.00036 0.00007 -0.00062
N8 -0.00433 0.00313 0.00601
N9 0.00375 0.00679 -0.00661
K1 -0.00341 -0.00251 -0.00297
K2 -0.00024 -0.00005 -0.00003
K3 0.00013 0.00004 0.00031
K4 0.00006 0.00005 0.00062
K5 -0.00231 0.00037 -0.00090
K6 0.01772 0.01907 -0.00367
Rb1 -0.00001 0.00007 -0.00054
Rb2 -0.00005 -0.00004 -0.00038
Rb3 -0.00009 -0.00008 0.00008
Rb4 0.00010 -0.00032 0.00003
Rb5 -0.00008 -0.00001 0.00036
Rb6 0.00019 0.00003 0.00045
Rb7 -0.00104 -0.00136 0.00424
Cs1 -0.00040 0.00107 -0.00063
Cs2 0.00062 -0.00054 0.00064
Cs3 -0.00125 -0.00278 0.00034
Cs4 0.00013 0.00023 -0.00127
Cs5 0.00016 -0.00086 0.00082
Cs6 0.00152 0.00032 -0.00162
Cs7 -0.00009 -0.00004 0.00037
Tl1 0.00251 -0.00095 -0.00144
Tl2 0.00101 -0.00280 0.00094
Tl3 -0.00009 0.00033 0.00032
Tl4 -0.00008 0.00049 0.00004
Tl5 0.00007 -0.00026 -0.00044
Tl6 -0.00013 -0.00032 0.00110
Tl7 -0.00018 0.00021 -0.00020

K6 moved by 0.00009 0.00042 0.01499
N1 -0.00057 -0.00022 -0.00039
N2 0.00309 -0.00295 -0.00431
N3 0.00061 -0.00109 0.00090
N4 -0.00129 0.00117 -0.00058
N5 -0.00712 -0.00193 0.00666
N6 0.01131 0.01420 -0.00377
N7 0.00077 -0.00002 0.00076
N8 -0.00215 0.00081 0.00292
N9 -0.00616 -0.01179 0.01381
K1 0.00219 0.00206 0.00041
K2 -0.00015 0.00015 0.00019
K3 0.00008 -0.00003 0.00049
K4 -0.00001 0.00000 0.00079
K5 -0.00090 0.00012 -0.00059
K6 0.00495 0.00096 -0.02452
Rb1 -0.00001 0.00005 -0.00051
Rb2 -0.00006 -0.00005 -0.00039
Rb3 -0.00009 -0.00007 0.00008
Rb4 0.00011 -0.00027 0.00013
Rb5 -0.00005 -0.00001 0.00034
Rb6 0.00018 0.00002 0.00042
Rb7 -0.00225 -0.00345 0.00428
Cs1 -0.00089 0.00002 -0.00181
Cs2 0.00048 -0.00007 0.00038
Cs3 0.00016 -0.00105 0.00011
Cs4 0.00008 0.00043 -0.00135
Cs5 0.00042 -0.00039 0.00050
Cs6 -0.00051 0.00210 0.00193
Cs7 -0.00007 0.00005 0.00052
Tl1 -0.00405 0.00308 0.00199
Tl2 -0.00022 -0.00077 -0.00005
Tl3 -0.00012 0.00010 0.00023
Tl4 -0.00006 0.00014 -0.00021
Tl5 0.00086 0.00011 -0.00031
Tl6 0.00071 -0.00146 0.00180
Tl7 0.00069 0.00007 -0.00084

K6 moved by -0.00009 -0.00042 -0.01499
N1 -0.00045 -0.00004 0.00054
N2 0.00225 -0.00210 -0.00247
N3 0.00147 -0.00111 0.00108
N4 -0.00153 0.00141 -0.00083
N5 0.00120 0.00727 0.00331
N6 -0.01282 -0.01674 0.00773
N7 0.00013 -0.00019 0.00035
N8 0.00295 -0.00192 -0.00494
N9 0.00710 0.01425 -0.01727
K1 -0.00257 -0.00237 -0.00076
K2 -0.00016 -0.00010 -0.00010
K3 0.00023 0.00009 0.00014
K4 0.00009 0.00006 0.00057
K5 0.00064 -0.00029 0.00034
K6 -0.00517 -0.00069 0.02373
Rb1 0.00000 0.00009 -0.00051
Rb2 -0.00005 -0.00005 -0.00035
Rb3 -0.00009 -0.00008 0.00008
Rb4 0.00009 -0.00034 0.00002
Rb5 -0.00011 -0.00001 0.00033
Rb6 0.00019 0.00004 0.00045
Rb7 0.00288 0.00370 -0.00365
Cs1 0.00002 0.00090 -0.00026
Cs2 -0.00036 0.00037 -0.00036
Cs3 0.00034 0.00106 0.00030
Cs4 0.00018 0.00024 -0.00122
Cs5 -0.00018 -0.00020 -0.00083
Cs6 0.00110 -0.00169 -0.00228
Cs7 -0.00015 -0.00014 0.00016
Tl1 0.00440 -0.00332 -0.00181
Tl2 0.00007 0.00057 -0.00043
Tl3 0.00006 0.00010 -0.00001
Tl4 0.00013 0.00001 0.00046
Tl5 -0.00050 0.00014 -0.00039
Tl6 -0.00125 0.00143 -0.00109
Tl7 -0.00015 -0.00036 0.00000

Rb1 moved by 0.01500 -0.00004 -0.00001
N1 -0.00071 -0.00024 -0.00015
N2 0.00272 -0.00261 -0.00342
N3 0.00127 -0.00114 0.00107
N4 -0.00172 0.00131 -0.00082
N5 -0.00300 0.00285 0.00508
N6 -0.00089 -0.00143 0.00199
N7 0.00064 0.00010 0.00073
N8 0.00047 -0.00066 -0.00108
N9 0.00036 0.00131 -0.00206
K1 -0.00019 -0.00015 -0.00019
K2 -0.00015 0.00001 0.00004
K3 0.00014 0.00004 0.00031
K4 0.00004 0.00005 0.00066
K5 -0.00014 -0.00008 -0.00014
K6 0.00004 0.00016 -0.00011
Rb1 -0.00436 0.00044 -0.00110
Rb2 0.00071 -0.00057 -0.00042
Rb3 0.00304 -0.00022 0.00039
Rb4 0.00000 -0.00030 0.00010
Rb5 -0.00019 0.00000 0.00028
Rb6 -0.00003 0.00011 0.00065
Rb7 0.00029 0.00009 0.00033
Cs1 0.00058 0.00040 -0.00049
Cs2 0.00004 0.00017 -0.00001
Cs3 0.00024 0.00002 0.00021
Cs4 0.00031 0.00077 -0.00108
Cs5 -0.00006 -0.00049 -0.00061
Cs6 0.00030 0.00017 -0.00019
Cs7 -0.00010 -0.00006 0.00033
Tl1 0.00014 -0.00010 0.00008
Tl2 -0.00008 -0.00010 -0.00024
Tl3 -0.00005 0.00012 0.00012
Tl4 0.00005 0.00009 0.00013
Tl5 0.00020 0.00012 -0.00034
Tl6 -0.00025 -0.00003 0.00039
Tl7 0.00030 -0.00016 -0.00042

Rb1 moved by -0.01500 0.00004 0.00001
N1 -0.00031 -0.00002 0.00030
N2 0.00266 -0.00247 -0.00340
N3 0.00081 -0.00106 0.00091
N4 -0.00111 0.00127 -0.00058
N5 -0.00277 0.00259 0.00487
N6 -0.00076 -0.00120 0.00181
N7 0.00026 -0.00031 0.00037
N8 0.00030 -0.00040 -0.00090
N9 0.00034 0.00113 -0.00188
K1 -0.00017 -0.00016 -0.00018
K2 -0.00016 0.00003 0.00005
K3 0.00016 0.00002 0.00032
K4 0.00004 0.00001 0.00070
K5 -0.00013 -0.00009 -0.00011
K6 0.00002 0.00015 -0.00010
Rb1 0.00435 -0.00029 0.00007
Rb2 -0.00082 0.00050 -0.00032
Rb3 -0.00322 0.00004 -0.00018
Rb4 0.00021 -0.00031 0.00005
Rb5 0.00003 -0.00002 0.00039
Rb6 0.00039 -0.00006 0.00022
Rb7 0.00029 0.00010 0.00034
Cs1 -0.00144 0.00053 -0.00159
Cs2 0.00007 0.00012 0.00004
Cs3 0.00027 0.00000 0.00020
Cs4 -0.00005 -0.00012 -0.00149
Cs5 0.00030 -0.00008 0.00026
Cs6 0.00030 0.00020 -0.00019
Cs7 -0.00013 -0.00003 0.00035
Tl1 0.00013 -0.00009 0.00010
Tl2 -0.00007 -0.00009 -0.00024
Tl3 -0.00001 0.00009 0.00010
Tl4 0.00002 0.00006 0.00012
Tl5 0.00017 0.00014 -0.00035
Tl6 -0.00023 -0.00005 0.00037
Tl7 0.00024 -0.00014 -0.00041

Rb1 moved by 0.00594 0.01377 0.00003
N1 -0.00023 -0.00006 0.00039
N2 0.00273 -0.00265 -0.00350
N3 0.00103 -0.00077 0.00103
N4 -0.00159 0.00095 -0.00055
N5 -0.00291 0.00278 0.00499
N6 -0.00100 -0.00152 0.00206
N7 0.00038 -0.00025 0.00049
N8 0.00037 -0.00056 -0.00093
N9 0.00054 0.00141 -0.00219
K1 -0.00019 -0.00016 -0.00019
K2 -0.00015 0.00002 0.00004
K3 0.00015 0.00003 0.00031
K4 0.00005 0.00004 0.00068
K5 -0.00011 -0.00009 -0.00013
K6 0.00001 0.00017 -0.00013
Rb1 -0.00141 -0.00490 -0.00094
Rb2 -0.00026 0.00183 -0.00053
Rb3 0.00105 -0.00030 -0.00027
Rb4 0.00007 -0.00031 0.00003
Rb5 -0.00011 0.00011 -0.00033
Rb6 0.00018 0.00076 0.00192
Rb7 0.00029 0.00010 0.00033
Cs1 -0.00015 0.00036 -0.00108
Cs2 0.00004 0.00013 0.00001
Cs3 0.00022 0.00002 0.00026
Cs4 0.00061 0.00262 -0.00220
Cs5 -0.00007 0.00010 0.00080
Cs6 0.00027 0.00024 -0.00037
Cs7 -0.00011 -0.00004 0.00033
Tl1 0.00014 -0.00010 0.00009
Tl2 -0.00006 -0.00009 -0.00025
Tl3 -0.00006 0.00011 0.00011
Tl4 0.00004 0.00008 0.00014
Tl5 0.00019 0.00010 -0.00034
Tl6 -0.00025 -0.00001 0.00038
Tl7 0.00030 -0.00014 -0.00042

Rb1 moved by -0.00594 -0.01377 -0.00003
N1 -0.00079 -0.00020 -0.00023
N2 0.00264 -0.00244 -0.00332
N3 0.00105 -0.00141 0.00095
N4 -0.00123 0.00162 -0.00084
N5 -0.00286 0.00266 0.00496
N6 -0.00065 -0.00111 0.00174
N7 0.00052 0.00005 0.00061
N8 0.00039 -0.00051 -0.00105
N9 0.00017 0.00103 -0.00175
K1 -0.00017 -0.00015 -0.00018
K2 -0.00016 0.00003 0.00005
K3 0.00016 0.00003 0.00033
K4 0.00003 0.00002 0.00069
K5 -0.00015 -0.00008 -0.00012
K6 0.00005 0.00015 -0.00008
Rb1 0.00140 0.00503 -0.00008
Rb2 0.00017 -0.00195 -0.00021
Rb3 -0.00124 0.00014 0.00044
Rb4 0.00014 -0.00030 0.00012
Rb5 -0.00005 -0.00012 0.00100
Rb6 0.00019 -0.00070 -0.00104
Rb7 0.00030 0.00009 0.00033
Cs1 -0.00071 0.00056 -0.00098
Cs2 0.00007 0.00016 0.00002
Cs3 0.00029 0.00000 0.00015
Cs4 -0.00037 -0.00194 -0.00039
Cs5 0.00032 -0.00067 -0.00115
Cs6 0.00032 0.00014 0.00000
Cs7 -0.00012 -0.00004 0.00036
Tl1 0.00013 -0.00009 0.00009
Tl2 -0.00009 -0.00010 -0.00022
Tl3 0.00000 0.00011 0.00011
Tl4 0.00002 0.00007 0.00012
Tl5 0.00018 0.00015 -0.00035
Tl6 -0.00023 -0.00007 0.00038
Tl7 0.00024 -0.00015 -0.00041

Rb1 moved by 0.00009 0.00042 0.01499
N1 -0.00027 0.00008 0.00057
N2 0.00273 -0.00259 -0.00341
N3 0.00035 -0.00057 0.00076
N4 -0.00062 0.00062 -0.00061
N5 -0.00315 0.00295 0.00521
N6 -0.00047 -0.00057 0.00153
N7 0.00006 -0.00034 -0.00020
N8 0.00055 -0.00071 -0.00119
N9 0.00011 0.00057 -0.00163
K1 -0.00018 -0.00016 -0.00020
K2 -0.00016 0.00002 0.00007
K3 0.00016 0.00003 0.00033
K4 0.00003 0.00003 0.00070
K5 -0.00018 -0.00005 -0.00013
K6 0.00006 0.00018 -0.00011
Rb1 -0.00062 -0.00028 -0.00753
Rb2 -0.00009 -0.00014 -0.00035
Rb3 0.00021 -0.00060 0.00087
Rb4 0.00013 -0.00038 -0.00016
Rb5 -0.00017 -0.00077 0.00205
Rb6 0.00040 0.00161 0.00195
Rb7 0.00030 0.00009 0.00034
Cs1 -0.00013 0.00021 -0.00034
Cs2 0.00003 0.00007 -0.00005
Cs3 0.00033 -0.00003 0.00021
Cs4 0.00030 -0.00005 -0.00095
Cs5 -0.00018 0.00086 0.00189
Cs6 0.00035 0.00005 0.00044
Cs7 -0.00012 -0.00005 0.00028
Tl1 0.00015 -0.00010 0.00010
Tl2 -0.00012 -0.00011 -0.00018
Tl3 -0.00001 0.00010 0.00011
Tl4 0.00003 0.00007 0.00009
Tl5 0.00017 0.00014 -0.00038
Tl6 -0.00024 -0.00005 0.00037
Tl7 0.00025 -0.00015 -0.00042

Rb1 moved by -0.00009 -0.00042 -0.01499
N1 -0.00073 -0.00034 -0.00040
N2 0.00264 -0.00249 -0.00339
N3 0.00172 -0.00161 0.00122
N4 -0.00219 0.00193 -0.00079
N5 -0.00262 0.00249 0.00474
N6 -0.00117 -0.00205 0.00227
N7 0.00082 0.00014 0.00129
N8 0.00022 -0.00036 -0.00080
N9 0.00059 0.00186 -0.00230
K1 -0.00019 -0.00015 -0.00016
K2 -0.00015 0.00002 0.00002
K3 0.00015 0.00003 0.00030
K4 0.00005 0.00004 0.00067
K5 -0.00008 -0.00012 -0.00011
K6 0.00001 0.00013 -0.00010
Rb1 0.00059 0.00043 0.00651
Rb2 -0.00002 0.00004 -0.00040
Rb3 -0.00038 0.00044 -0.00071
Rb4 0.00008 -0.00023 0.00031
Rb5 0.00001 0.00073 -0.00135
Rb6 -0.00003 -0.00153 -0.00106
Rb7 0.00029 0.00009 0.00033
Cs1 -0.00074 0.00072 -0.00173
Cs2 0.00007 0.00022 0.00008
Cs3 0.00018 0.00005 0.00020
Cs4 -0.00004 0.00072 -0.00161
Cs5 0.00043 -0.00146 -0.00227
Cs6 0.00025 0.00034 -0.00084
Cs7 -0.00010 -0.00004 0.00040
Tl1 0.00013 -0.00010 0.00008
Tl2 -0.00003 -0.00008 -0.00029
Tl3 -0.00005 0.00012 0.00011
Tl4 0.00004 0.00008 0.00016
Tl5 0.00020 0.00011 -0.00032
Tl6 -0.00025 -0.00003 0.00039
Tl7 0.00029 -0.00014 -0.00042

Rb2 moved by 0.01500 -0.00004 -0.00001
N1 -0.00038 0.00007 0.00049
N2 0.00269 -0.00255 -0.00343
N3 0.00121 -0.00126 0.00125
N4 -0.00153 0.00142 -0.00104
N5 -0.00287 0.00272 0.00498
N6 -0.00084 -0.00129 0.00186
N7 0.00032 -0.00027 0.00039
N8 0.00034 -0.00051 -0.00099
N9 0.00039 0.00119 -0.00198
K1 -0.00018 -0.00015 -0.00018
K2 -0.00015 0.00002 0.00005
K3 0.00016 0.00004 0.00034
K4 0.00001 0.00000 0.00059
K5 -0.00013 -0.00009 -0.00013
K6 0.00004 0.00016 -0.00011
Rb1 0.00076 -0.00051 -0.00053
Rb2 -0.00503 -0.00018 0.00040
Rb3 0.00011 0.00081 0.00029
Rb4 0.00014 -0.00032 0.00011
Rb5 -0.00020 -0.00029 -0.00001
Rb6 0.00264 0.00012 0.00008
Rb7 0.00029 0.00010 0.00034
Cs1 -0.00063 0.00040 -0.00104
Cs2 0.00003 0.00013 0.00002
Cs3 0.00028 0.00003 0.00018
Cs4 0.00209 0.00043 -0.00162
Cs5 0.00006 -0.00030 -0.00019
Cs6 0.00025 0.00020 -0.00019
Cs7 -0.00014 -0.00003 0.00036
Tl1 0.00012 -0.00009 0.00012
Tl2 -0.00006 -0.00009 -0.00025
Tl3 -0.00001 0.00011 0.00009
Tl4 0.00001 0.00007 0.00013
Tl5 0.00018 0.00012 -0.00035
Tl6 -0.00025 -0.00005 0.00039
Tl7 0.00028 -0.00015 -0.00041

Rb2 moved by -0.01500 0.00004 0.00001
N1 -0.00064 -0.00034 -0.00034
N2 0.00268 -0.00254 -0.00339
N3 0.00088 -0.00093 0.00073
N4 -0.00130 0.00115 -0.00036
N5 -0.00289 0.00273 0.00497
N6 -0.00082 -0.00134 0.00194
N7 0.00058 0.00006 0.00071
N8 0.00042 -0.00055 -0.00099
N9 0.00032 0.00125 -0.00197
K1 -0.00018 -0.00015 -0.00018
K2 -0.00016 0.00002 0.00004
K3 0.00015 0.00003 0.00029
K4 0.00008 0.00006 0.00077
K5 -0.00013 -0.00008 -0.00012
K6 0.00003 0.00016 -0.00010
Rb1 -0.00077 0.00063 -0.00049
Rb2 0.00491 0.00008 -0.00115
Rb3 -0.00028 -0.00095 -0.00012
Rb4 0.00006 -0.00029 0.00004
Rb5 0.00004 0.00027 0.00068
Rb6 -0.00227 -0.00007 0.00083
Rb7 0.00030 0.00009 0.00033
Cs1 -0.00024 0.00053 -0.00101
Cs2 0.00008 0.00016 0.00001
Cs3 0.00023 -0.00001 0.00023
Cs4 -0.00183 0.00025 -0.00098
Cs5 0.00018 -0.00028 -0.00016
Cs6 0.00035 0.00017 -0.00019
Cs7 -0.00009 -0.00005 0.00032
Tl1 0.00015 -0.00010 0.00007
Tl2 -0.00009 -0.00010 -0.00023
Tl3 -0.00005 0.00011 0.00013
Tl4 0.00005 0.00008 0.00012
Tl5 0.00019 0.00013 -0.00035
Tl6 -0.00024 -0.00003 0.00037
Tl7 0.00027 -0.00015 -0.00042

Rb2 moved by 0.00594 0.01377 0.00003
N1 -0.00055 -0.00014 0.00022
N2 0.00267 -0.00253 -0.00343
N3 0.00116 -0.00129 0.00114
N4 -0.00152 0.00144 -0.00096
N5 -0.00291 0.00274 0.00500
N6 -0.00085 -0.00134 0.00186
N7 0.00047 -0.00008 0.00054
N8 0.00036 -0.00053 -0.00104
N9 0.00041 0.00129 -0.00197
K1 -0.00018 -0.00015 -0.00018
K2 -0.00015 0.00002 0.00005
K3 0.00016 0.00004 0.00031
K4 0.00001 0.00000 0.00060
K5 -0.00012 -0.00009 -0.00013
K6 0.00003 0.00015 -0.00011
Rb1 -0.00020 0.00196 -0.00066
Rb2 -0.00215 -0.00545 0.00004
Rb3 0.00082 0.00292 -0.00031
Rb4 0.00012 -0.00022 -0.00013
Rb5 -0.00038 0.00044 0.00128
Rb6 0.00120 -0.00009 0.00005
Rb7 0.00029 0.00009 0.00033
Cs1 -0.00050 0.00058 -0.00021
Cs2 0.00005 0.00015 0.00002
Cs3 0.00027 0.00005 0.00018
Cs4 0.00101 0.00022 -0.00181
Cs5 0.00008 -0.00024 -0.00049
Cs6 0.00027 0.00017 -0.00024
Cs7 -0.00013 -0.00004 0.00038
Tl1 0.00012 -0.00009 0.00010
Tl2 -0.00008 -0.00009 -0.00023
Tl3 -0.00001 0.00011 0.00011
Tl4 0.00002 0.00008 0.00011
Tl5 0.00018 0.00013 -0.00035
Tl6 -0.00024 -0.00006 0.00038
Tl7 0.00028 -0.00014 -0.00042

Rb2 moved by -0.00594 -0.01377 -0.00003
N1 -0.00048 -0.00012 -0.00007
N2 0.00270 -0.00256 -0.00339
N3 0.00093 -0.00091 0.00084
N4 -0.00131 0.00113 -0.00045
N5 -0.00286 0.00270 0.00495
N6 -0.00080 -0.00129 0.00194
N7 0.00043 -0.00013 0.00057
N8 0.00040 -0.00053 -0.00094
N9 0.00030 0.00115 -0.00198
K1 -0.00018 -0.00016 -0.00018
K2 -0.00015 0.00002 0.00004
K3 0.00015 0.00003 0.00032
K4 0.00008 0.00006 0.00076
K5 -0.00014 -0.00008 -0.00011
K6 0.00004 0.00017 -0.00010
Rb1 0.00017 -0.00180 -0.00036
Rb2 0.00205 0.00534 -0.00079
Rb3 -0.00098 -0.00309 0.00050
Rb4 0.00009 -0.00039 0.00028
Rb5 0.00022 -0.00046 -0.00060
Rb6 -0.00084 0.00014 0.00082
Rb7 0.00030 0.00010 0.00034
Cs1 -0.00036 0.00035 -0.00186
Cs2 0.00006 0.00014 0.00001
Cs3 0.00025 -0.00003 0.00023
Cs4 -0.00075 0.00045 -0.00076
Cs5 0.00016 -0.00033 0.00014
Cs6 0.00032 0.00020 -0.00014
Cs7 -0.00010 -0.00005 0.00031
Tl1 0.00015 -0.00010 0.00008
Tl2 -0.00007 -0.00010 -0.00024
Tl3 -0.00005 0.00010 0.00012
Tl4 0.00004 0.00007 0.00014
Tl5 0.00019 0.00012 -0.00035
Tl6 -0.00024 -0.00002 0.00038
Tl7 0.00027 -0.00015 -0.00042

Rb2 moved by 0.00009 0.00042 0.01499
N1 -0.00035 -0.00016 -0.00071
N2 0.00266 -0.00253 -0.00338
N3 0.00162 -0.00143 0.00143
N4 -0.00226 0.00160 -0.00167
N5 -0.00284 0.00268 0.00501
N6 -0.00070 -0.00117 0.00182
N7 0.00053 0.00009 0.00104
N8 0.00039 -0.00050 -0.00100
N9 0.00016 0.00106 -0.00190
K1 -0.00019 -0.00015 -0.00020
K2 -0.00015 0.00002 0.00005
K3 0.00017 0.00002 0.00027
K4 -0.00004 -0.00004 0.00052
K5 -0.00013 -0.00009 -0.00013
K6 0.00005 0.00016 -0.00012
Rb1 -0.00007 -0.00002 -0.00048
Rb2 0.00069 -0.00009 -0.00486
Rb3 0.00015 -0.00052 0.00020
Rb4 0.00014 -0.00056 0.00083
Rb5 -0.00044 0.00123 0.00142
Rb6 -0.00017 -0.00027 0.00139
Rb7 0.00029 0.00010 0.00035
Cs1 -0.00033 0.00113 0.00038
Cs2 0.00006 0.00017 -0.00005
Cs3 0.00030 -0.00001 0.00011
Cs4 -0.00019 -0.00017 -0.00029
Cs5 0.00016 -0.00062 0.00019
Cs6 0.00026 0.00016 -0.00027
Cs7 -0.00012 -0.00002 0.00031
Tl1 0.00014 -0.00009 0.00010
Tl2 -0.00006 -0.00009 -0.00022
Tl3 -0.00001 0.00011 0.00011
Tl4 0.00003 0.00007 0.00017
Tl5 0.00016 0.00014 -0.00035
Tl6 -0.00026 -0.00004 0.00036
Tl7 0.00030 -0.00014 -0.00044

Rb2 moved by -0.00009 -0.00042 -0.01499
N1 -0.00066 -0.00010 0.00089
N2 0.00272 -0.00255 -0.00344
N3 0.00044 -0.00075 0.00054
N4 -0.00054 0.00095 0.00029
N5 -0.00293 0.00276 0.00494
N6 -0.00096 -0.00146 0.00198
N7 0.00036 -0.00030 0.00004
N8 0.00037 -0.00056 -0.00098
N9 0.00055 0.00138 -0.00205
K1 -0.00018 -0.00015 -0.00017
K2 -0.00016 0.00002 0.00004
K3 0.00014 0.00004 0.00036
K4 0.00012 0.00010 0.00084
K5 -0.00013 -0.00009 -0.00011
K6 0.00002 0.00015 -0.00009
Rb1 0.00005 0.00016 -0.00053
Rb2 -0.00079 -0.00001 0.00410
Rb3 -0.00032 0.00037 -0.00004
Rb4 0.00006 -0.00006 -0.00066
Rb5 0.00027 -0.00123 -0.00074
Rb6 0.00053 0.00032 -0.00052
Rb7 0.00030 0.00009 0.00032
Cs1 -0.00053 -0.00022 -0.00246
Cs2 0.00004 0.00012 0.00008
Cs3 0.00021 0.00003 0.00030
Cs4 0.00044 0.00085 -0.00228
Cs5 0.00008 0.00005 -0.00056
Cs6 0.00033 0.00022 -0.00010
Cs7 -0.00011 -0.00006 0.00037
Tl1 0.00013 -0.00010 0.00008
Tl2 -0.00009 -0.00010 -0.00026
Tl3 -0.00005 0.00010 0.00011
Tl4 0.00003 0.00009 0.00009
Tl5 0.00021 0.00012 -0.00035
Tl6 -0.00023 -0.00004 0.00039
Tl7 0.00025 -0.00015 -0.00040

Rb3 moved by 0.01500 -0.00004 -0.00001
N1 -0.00049 -0.00009 0.00017
N2 0.00270 -0.00255 -0.00341
N3 0.00103 -0.00110 0.00099
N4 -0.00140 0.00130 -0.00066
N5 -0.00288 0.00271 0.00498
N6 -0.00082 -0.00131 0.00190
N7 0.00039 -0.00013 0.00046
N8 0.00038 -0.00052 -0.00099
N9 0.00032 0.00120 -0.00195
K1 -0.00018 -0.00016 -0.00019
K2 -0.00015 0.00002 0.00002
K3 0.00011 0.00004 0.00029
K4 0.00010 0.00004 0.00063
K5 -0.00013 -0.00008 -0.00012
K6 0.00004 0.00016 -0.00010
Rb1 0.00312 -0.00003 -0.00025
Rb2 0.00014 0.00083 -0.00016
Rb3 -0.00640 0.00008 -0.00048
Rb4 -0.00001 -0.00017 0.00037
Rb5 0.00316 -0.00005 0.00047
Rb6 0.00026 -0.00089 0.00048
Rb7 0.00029 0.00010 0.00033
Cs1 -0.00039 0.00046 -0.00107
Cs2 0.00006 0.00014 0.00001
Cs3 0.00026 0.00001 0.00020
Cs4 0.00005 0.00018 -0.00155
Cs5 0.00006 -0.00031 -0.00022
Cs6 0.00028 0.00021 -0.00020
Cs7 -0.00020 -0.00001 0.00037
Tl1 0.00014 -0.00009 0.00009
Tl2 -0.00007 -0.00010 -0.00024
Tl3 -0.00004 0.00010 0.00011
Tl4 0.00004 0.00008 0.00012
Tl5 0.00019 0.00013 -0.00037
Tl6 -0.00024 -0.00004 0.00038
Tl7 0.00026 -0.00014 -0.00042

Rb3 moved by -0.01500 0.00004 0.00001
N1 -0.00053 -0.00018 -0.00003
N2 0.00267 -0.00254 -0.00341
N3 0.00106 -0.00110 0.00100
N4 -0.00143 0.00128 -0.00075
N5 -0.00289 0.00273 0.00497
N6 -0.00084 -0.00132 0.00190
N7 0.00052 -0.00008 0.00065
N8 0.00038 -0.00055 -0.00099
N9 0.00039 0.00124 -0.00200
K1 -0.00018 -0.00015 -0.00018
K2 -0.00016 0.00002 0.00007
K3 0.00020 0.00002 0.00034
K4 -0.00002 0.00003 0.00073
K5 -0.00013 -0.00009 -0.00013
K6 0.00003 0.00015 -0.00010
Rb1 -0.00314 0.00019 -0.00081
Rb2 -0.00025 -0.00095 -0.00058
Rb3 0.00624 -0.00024 0.00064
Rb4 0.00022 -0.00044 -0.00023
Rb5 -0.00332 0.00001 0.00025
Rb6 0.00010 0.00096 0.00040
Rb7 0.00029 0.00009 0.00033
Cs1 -0.00048 0.00047 -0.00100
Cs2 0.00005 0.00015 0.00002
Cs3 0.00025 0.00002 0.00021
Cs4 0.00021 0.00049 -0.00101
Cs5 0.00018 -0.00027 -0.00013
Cs6 0.00032 0.00017 -0.00018
Cs7 -0.00003 -0.00007 0.00032
Tl1 0.00013 -0.00010 0.00009
Tl2 -0.00008 -0.00009 -0.00023
Tl3 -0.00003 0.00011 0.00011
Tl4 0.00003 0.00007 0.00013
Tl5 0.00018 0.00013 -0.00033
Tl6 -0.00025 -0.00003 0.00038
Tl7 0.00029 -0.00015 -0.00042

Rb3 moved by 0.00594 0.01377 0.00003
N1 -0.00040 -0.00008 0.00006
N2 0.00271 -0.00256 -0.00342
N3 0.00106 -0.00113 0.00096
N4 -0.00148 0.00136 -0.00068
N5 -0.00288 0.00271 0.00495
N6 -0.00086 -0.00134 0.00191
N7 0.00040 -0.00011 0.00052
N8 0.00039 -0.00053 -0.00096
N9 0.00034 0.00121 -0.00201
K1 -0.00018 -0.00015 -0.00019
K2 -0.00015 0.00003 0.00002
K3 0.00015 0.00003 0.00036
K4 0.00008 0.00014 0.00052
K5 -0.00014 -0.00008 -0.00011
K6 0.00004 0.00016 -0.00010
Rb1 0.00112 -0.00014 -0.00087
Rb2 0.00083 0.00296 -0.00079
Rb3 -0.00246 -0.00544 0.00011
Rb4 0.00017 0.00023 0.00129
Rb5 0.00114 -0.00030 0.00003
Rb6 -0.00058 0.00194 -0.00013
Rb7 0.00030 0.00009 0.00034
Cs1 -0.00041 0.00050 -0.00108
Cs2 0.00004 0.00016 0.00001
Cs3 0.00027 0.00000 0.00021
Cs4 -0.00007 0.00056 -0.00048
Cs5 0.00008 -0.00031 -0.00021
Cs6 0.00031 0.00019 -0.00019
Cs7 -0.00013 -0.00007 0.00029
Tl1 0.00015 -0.00008 0.00008
Tl2 -0.00008 -0.00011 -0.00023
Tl3 -0.00001 0.00011 0.00011
Tl4 0.00003 0.00007 0.00012
Tl5 0.00018 0.00015 -0.00035
Tl6 -0.00024 -0.00004 0.00038
Tl7 0.00026 -0.00015 -0.00045

Rb3 moved by -0.00594 -0.01377 -0.00003
N1 -0.00062 -0.00019 0.00009
N2 0.00266 -0.00253 -0.00340
N3 0.00103 -0.00106 0.00103
N4 -0.00135 0.00121 -0.00072
N5 -0.00289 0.00273 0.00500
N6 -0.00080 -0.00129 0.00189
N7 0.00051 -0.00010 0.00059
N8 0.00038 -0.00054 -0.00102
N9 0.00037 0.00123 -0.00194
K1 -0.00018 -0.00015 -0.00018
K2 -0.00016 0.00002 0.00007
K3 0.00016 0.00003 0.00027
K4 0.00000 -0.00008 0.00085
K5 -0.00012 -0.00009 -0.00013
K6 0.00003 0.00016 -0.00011
Rb1 -0.00112 0.00028 -0.00015
Rb2 -0.00096 -0.00305 0.00002
Rb3 0.00228 0.00528 0.00005
Rb4 0.00003 -0.00084 -0.00113
Rb5 -0.00131 0.00028 0.00065
Rb6 0.00095 -0.00190 0.00101
Rb7 0.00029 0.00009 0.00033
Cs1 -0.00045 0.00042 -0.00098
Cs2 0.00007 0.00013 0.00002
Cs3 0.00024 0.00002 0.00020
Cs4 0.00033 0.00011 -0.00209
Cs5 0.00016 -0.00026 -0.00014
Cs6 0.00029 0.00018 -0.00019
Cs7 -0.00010 -0.00001 0.00040
Tl1 0.00012 -0.00011 0.00010
Tl2 -0.00007 -0.00008 -0.00025
Tl3 -0.00005 0.00010 0.00011
Tl4 0.00004 0.00008 0.00013
Tl5 0.00019 0.00010 -0.00034
Tl6 -0.00025 -0.00003 0.00037
Tl7 0.00028 -0.00014 -0.00039

Rb3 moved by 0.00009 0.00042 0.01499
N1 -0.00029 -0.00009 0.00032
N2 0.00262 -0.00251 -0.00333
N3 0.00084 -0.00088 0.00091
N4 -0.00118 0.00106 -0.00060
N5 -0.00287 0.00272 0.00499
N6 -0.00071 -0.00117 0.00184
N7 0.00021 -0.00016 0.00036
N8 0.00038 -0.00056 -0.00102
N9 0.00031 0.00107 -0.00178
K1 -0.00019 -0.00015 -0.00019
K2 -0.00018 0.00000 -0.00006
K3 0.00011 0.00009 0.00021
K4 -0.00001 -0.00009 0.00116
K5 -0.00013 -0.00009 -0.00013
K6 0.00004 0.00016 -0.00010
Rb1 0.00029 -0.00045 0.00028
Rb2 0.00018 -0.00049 -0.00025
Rb3 -0.00069 0.00004 -0.00416
Rb4 0.00039 0.00093 0.00137
Rb5 0.00012 -0.00039 0.00110
Rb6 0.00022 -0.00060 0.00050
Rb7 0.00029 0.00010 0.00034
Cs1 -0.00048 0.00044 -0.00092
Cs2 0.00006 0.00012 -0.00005
Cs3 0.00024 0.00001 0.00019
Cs4 -0.00012 0.00127 -0.00022
Cs5 0.00009 -0.00040 -0.00043
Cs6 0.00029 0.00021 -0.00025
Cs7 -0.00007 -0.00014 0.00012
Tl1 0.00013 -0.00011 0.00009
Tl2 -0.00006 -0.00009 -0.00027
Tl3 -0.00007 0.00011 0.00013
Tl4 0.00004 0.00011 0.00016
Tl5 0.00015 0.00009 -0.00030
Tl6 -0.00026 -0.00001 0.00039
Tl7 0.00029 -0.00016 -0.00039

Rb3 moved by -0.00009 -0.00042 -0.01499
N1 -0.00073 -0.00017 -0.00017
N2 0.00275 -0.00258 -0.00348
N3 0.00125 -0.00133 0.00107
N4 -0.00166 0.00153 -0.00080
N5 -0.00290 0.00272 0.00496
N6 -0.00095 -0.00147 0.00196
N7 0.00070 -0.00005 0.00075
N8 0.00038 -0.00051 -0.00095
N9 0.00040 0.00137 -0.00217
K1 -0.00018 -0.00015 -0.00018
K2 -0.00012 0.00004 0.00015
K3 0.00019 -0.00003 0.00042
K4 0.00009 0.00015 0.00022
K5 -0.00013 -0.00009 -0.00011
K6 0.00003 0.00015 -0.00011
Rb1 -0.00030 0.00059 -0.00129
Rb2 -0.00028 0.00039 -0.00049
Rb3 0.00050 -0.00020 0.00431
Rb4 -0.00018 -0.00152 -0.00121
Rb5 -0.00027 0.00036 -0.00043
Rb6 0.00014 0.00066 0.00037
Rb7 0.00030 0.00009 0.00033
Cs1 -0.00039 0.00048 -0.00115
Cs2 0.00005 0.00017 0.00008
Cs3 0.00027 0.00001 0.00022
Cs4 0.00038 -0.00062 -0.00237
Cs5 0.00015 -0.00018 0.00008
Cs6 0.00031 0.00016 -0.00013
Cs7 -0.00016 0.00005 0.00056
Tl1 0.00014 -0.00008 0.00009
Tl2 -0.00008 -0.00010 -0.00020
Tl3 0.00000 0.00010 0.00009
Tl4 0.00003 0.00004 0.00009
Tl5 0.00022 0.00016 -0.00039
Tl6 -0.00023 -0.00007 0.00037
Tl7 0.00025 -0.00013 -0.00044

Rb4 moved by 0.01500 -0.00004 -0.00001
N1 -0.00050 -0.00013 0.00009
N2 0.00270 -0.00256 -0.00342
N3 0.00101 -0.00110 0.00098
N4 -0.00139 0.00128 -0.00068
N5 -0.00288 0.00272 0.00496
N6 -0.00082 -0.00128 0.00190
N7 0.00042 -0.00011 0.00052
N8 0.00036 -0.00052 -0.00098
N9 0.00035 0.00118 -0.00197
K1 -0.00022 -0.00017 -0.00018
K2 -0.00039 -0.00014 0.00026
K3 0.00026 -0.00075 -0.00041
K4 0.00053 0.00170 0.00112
K5 -0.00014 -0.00009 -0.00011
K6 0.00003 0.00016 -0.00010
Rb1 -0.00011 0.00008 -0.00048
Rb2 -0.00001 -0.00005 -0.00033
Rb3 -0.00020 0.00005 0.00036
Rb4 -0.00672 -0.00034 0.00025
Rb5 0.00045 -0.00096 0.00019
Rb6 0.00264 0.00020 0.00002
Rb7 0.00028 0.00010 0.00028
Cs1 -0.00042 0.00047 -0.00104
Cs2 0.00007 0.00017 0.00005
Cs3 0.00025 0.00001 0.00023
Cs4 0.00013 0.00033 -0.00128
Cs5 0.00012 -0.00029 -0.00017
Cs6 0.00031 0.00019 -0.00018
Cs7 0.00282 -0.00015 0.00019
Tl1 0.00012 -0.00008 0.00008
Tl2 -0.00005 -0.00012 -0.00021
Tl3 -0.00004 0.00014 0.00020
Tl4 0.00082 0.00033 0.00038
Tl5 0.00020 -0.00009 -0.00021
Tl6 -0.00028 0.00006 0.00039
Tl7 0.00027 -0.00023 -0.00067

Rb4 moved by -0.01500 0.00004 0.00001
N1 -0.00053 -0.00014 0.00006
N2 0.00268 -0.00253 -0.00340
N3 0.00108 -0.00110 0.00100
N4 -0.00144 0.00129 -0.00073
N5 -0.00289 0.00272 0.00499
N6 -0.00083 -0.00135 0.00190
N7 0.00048 -0.00010 0.00058
N8 0.00040 -0.00054 -0.00100
N9 0.00036 0.00126 -0.00197
K1 -0.00014 -0.00013 -0.00018
K2 0.00008 0.00019 -0.00017
K3 0.00005 0.00081 0.00104
K4 -0.00045 -0.00162 0.00025
K5 -0.00012 -0.00008 -0.00014
K6 0.00003 0.00015 -0.00011
Rb1 0.00010 0.00006 -0.00053
Rb2 -0.00009 -0.00005 -0.00041
Rb3 0.00003 -0.00020 -0.00019
Rb4 0.00691 -0.00029 -0.00011
Rb5 -0.00061 0.00092 0.00047
Rb6 -0.00228 -0.00013 0.00082
Rb7 0.00031 0.00009 0.00040
Cs1 -0.00044 0.00045 -0.00102
Cs2 0.00004 0.00012 -0.00002
Cs3 0.00026 0.00001 0.00018
Cs4 0.00013 0.00034 -0.00129
Cs5 0.00012 -0.00028 -0.00018
Cs6 0.00029 0.00019 -0.00020
Cs7 -0.00305 0.00006 0.00054
Tl1 0.00015 -0.00011 0.00011
Tl2 -0.00010 -0.00008 -0.00027
Tl3 -0.00002 0.00008 0.00002
Tl4 -0.00076 -0.00018 -0.00012
Tl5 0.00017 0.00035 -0.00049
Tl6 -0.00021 -0.00014 0.00037
Tl7 0.00027 -0.00006 -0.00016

Rb4 moved by 0.00594 0.01377 0.00003
N1 -0.00050 -0.00014 0.00008
N2 0.00270 -0.00257 -0.00345
N3 0.00100 -0.00108 0.00097
N4 -0.00141 0.00127 -0.00070
N5 -0.00286 0.00270 0.00492
N6 -0.00076 -0.00125 0.00184
N7 0.00045 -0.00010 0.00050
N8 0.00033 -0.00047 -0.00094
N9 0.00029 0.00114 -0.00193
K1 -0.00019 -0.00018 -0.00018
K2 -0.00041 0.00040 -0.00088
K3 -0.00042 0.00057 0.00123
K4 0.00165 0.00318 0.00107
K5 -0.00014 -0.00007 -0.00009
K6 0.00004 0.00017 -0.00007
Rb1 -0.00004 0.00006 -0.00056
Rb2 -0.00005 0.00004 -0.00058
Rb3 -0.00001 0.00045 0.00130
Rb4 -0.00264 -0.00638 -0.00053
Rb5 -0.00075 0.00122 0.00006
Rb6 0.00132 0.00003 -0.00012
Rb7 0.00031 0.00012 0.00033
Cs1 -0.00043 0.00046 -0.00102
Cs2 0.00007 0.00015 0.00007
Cs3 0.00028 0.00000 0.00025
Cs4 0.00012 0.00031 -0.00126
Cs5 0.00012 -0.00029 -0.00017
Cs6 0.00031 0.00019 -0.00017
Cs7 0.00112 -0.00038 -0.00008
Tl1 0.00013 -0.00012 0.00009
Tl2 -0.00009 -0.00010 -0.00017
Tl3 -0.00009 0.00006 0.00009
Tl4 0.00048 0.00077 0.00068
Tl5 0.00011 -0.00006 -0.00017
Tl6 -0.00034 0.00012 0.00031
Tl7 0.00028 -0.00023 -0.00067

Rb4 moved by -0.00594 -0.01377 -0.00003
N1 -0.00053 -0.00013 0.00007
N2 0.00267 -0.00252 -0.00337
N3 0.00108 -0.00112 0.00101
N4 -0.00142 0.00130 -0.00070
N5 -0.00291 0.00274 0.00503
N6 -0.00090 -0.00138 0.00196
N7 0.00045 -0.00011 0.00061
N8 0.00043 -0.00059 -0.00104
N9 0.00042 0.00130 -0.00201
K1 -0.00017 -0.00012 -0.00019
K2 0.00011 -0.00035 0.00097
K3 0.00072 -0.00051 -0.00059
K4 -0.00155 -0.00311 0.00032
K5 -0.00012 -0.00010 -0.00015
K6 0.00003 0.00015 -0.00014
Rb1 0.00003 0.00008 -0.00045
Rb2 -0.00006 -0.00014 -0.00016
Rb3 -0.00017 -0.00061 -0.00114
Rb4 0.00283 0.00575 0.00065
Rb5 0.00058 -0.00123 0.00061
Rb6 -0.00095 0.00003 0.00099
Rb7 0.00027 0.00007 0.00034
Cs1 -0.00044 0.00046 -0.00105
Cs2 0.00004 0.00014 -0.00004
Cs3 0.00024 0.00002 0.00016
Cs4 0.00014 0.00036 -0.00130
Cs5 0.00012 -0.00028 -0.00018
Cs6 0.00029 0.00018 -0.00021
Cs7 -0.00135 0.00029 0.00077
Tl1 0.00014 -0.00008 0.00009
Tl2 -0.00006 -0.00009 -0.00031
Tl3 0.00003 0.00015 0.00013
Tl4 -0.00041 -0.00062 -0.00041
Tl5 0.00026 0.00032 -0.00053
Tl6 -0.00014 -0.00020 0.00045
Tl7 0.00026 -0.00006 -0.00016

Rb4 moved by 0.00009 0.00042 0.01499
N1 -0.00054 -0.00016 -0.00003
N2 0.00272 -0.00260 -0.00348
N3 0.00099 -0.00115 0.00102
N4 -0.00144 0.00135 -0.00076
N5 -0.00283 0.00269 0.00487
N6 -0.00070 -0.00114 0.00181
N7 0.00051 -0.00007 0.00056
N8 0.00029 -0.00041 -0.00088
N9 0.00022 0.00100 -0.00193
K1 -0.00019 -0.00022 -0.00021
K2 0.00018 -0.00114 0.00185
K3 -0.00054 0.00138 0.00103
K4 0.00051 0.00037 0.00065
K5 -0.00020 -0.00006 -0.00005
K6 0.00002 0.00022 -0.00005
Rb1 0.00002 0.00001 -0.00074
Rb2 -0.00002 -0.00028 0.00036
Rb3 0.00022 0.00111 0.00136
Rb4 0.00023 -0.00121 -0.00758
Rb5 -0.00035 -0.00013 0.00058
Rb6 -0.00016 -0.00042 0.00121
Rb7 0.00035 0.00013 0.00044
Cs1 -0.00044 0.00047 -0.00102
Cs2 0.00006 0.00013 0.00006
Cs3 0.00028 -0.00002 0.00027
Cs4 0.00014 0.00036 -0.00124
Cs5 0.00013 -0.00028 -0.00014
Cs6 0.00037 0.00019 -0.00016
Cs7 -0.00027 -0.00034 0.00110
Tl1 0.00008 -0.00016 0.00011
Tl2 -0.00003 -0.00022 -0.00006
Tl3 -0.00013 -0.00010 -0.00009
Tl4 0.00042 0.00078 0.00211
Tl5 0.00016 0.00012 -0.00065
Tl6 -0.00031 0.00005 0.00032
Tl7 0.00023 -0.00023 -0.00061

Rb4 moved by -0.00009 -0.00042 -0.01499
N1 -0.00048 -0.00011 0.00017
N2 0.00265 -0.00249 -0.00334
N3 0.00110 -0.00105 0.00096
N4 -0.00139 0.00123 -0.00064
N5 -0.00294 0.00276 0.00508
N6 -0.00095 -0.00149 0.00200
N7 0.00039 -0.00014 0.00054
N8 0.00048 -0.00065 -0.00110
N9 0.00049 0.00144 -0.00202
K1 -0.00018 -0.00009 -0.00016
K2 -0.00048 0.00116 -0.00173
K3 0.00084 -0.00130 -0.00039
K4 -0.00043 -0.00031 0.00071
K5 -0.00006 -0.00011 -0.00019
K6 0.00005 0.00010 -0.00016
Rb1 -0.00003 0.00013 -0.00027
Rb2 -0.00009 0.00019 -0.00112
Rb3 -0.00040 -0.00129 -0.00122
Rb4 -0.00004 0.00057 0.00762
Rb5 0.00019 0.00011 0.00010
Rb6 0.00052 0.00049 -0.00034
Rb7 0.00024 0.00006 0.00023
Cs1 -0.00042 0.00046 -0.00105
Cs2 0.00005 0.00016 -0.00003
Cs3 0.00023 0.00004 0.00014
Cs4 0.00011 0.00031 -0.00132
Cs5 0.00011 -0.00030 -0.00021
Cs6 0.00022 0.00018 -0.00022
Cs7 0.00004 0.00026 -0.00042
Tl1 0.00020 -0.00003 0.00008
Tl2 -0.00012 0.00003 -0.00041
Tl3 0.00006 0.00031 0.00030
Tl4 -0.00034 -0.00058 -0.00175
Tl5 0.00021 0.00013 -0.00005
Tl6 -0.00017 -0.00012 0.00044
Tl7 0.00032 -0.00006 -0.00023

Rb5 moved by 0.01500 -0.00004 -0.00001
N1 -0.00047 -0.00014 0.00010
N2 0.00269 -0.00255 -0.00343
N3 0.00097 -0.00102 0.00094
N4 -0.00136 0.00121 -0.00067
N5 -0.00287 0.00271 0.00492
N6 -0.00076 -0.00121 0.00182
N7 0.00043 -0.00009 0.00050
N8 0.00036 -0.00051 -0.00095
N9 0.00028 0.00113 -0.00192
K1 -0.00018 -0.00016 -0.00018
K2 -0.00021 0.00006 0.00016
K3 -0.00002 0.00011 -0.00001
K4 0.00155 -0.00035 0.00158
K5 -0.00014 -0.00008 -0.00009
K6 0.00003 0.00016 -0.00007
Rb1 -0.00011 0.00008 -0.00060
Rb2 -0.00017 -0.00032 -0.00072
Rb3 0.00315 -0.00013 0.00024
Rb4 0.00063 -0.00126 -0.00017
Rb5 -0.00529 -0.00017 -0.00004
Rb6 0.00078 0.00151 0.00070
Rb7 0.00029 0.00010 0.00033
Cs1 -0.00044 0.00047 -0.00103
Cs2 0.00005 0.00014 0.00004
Cs3 0.00027 0.00001 0.00023
Cs4 0.00005 0.00031 -0.00133
Cs5 0.00013 -0.00028 -0.00016
Cs6 0.00032 0.00019 -0.00019
Cs7 -0.00020 0.00010 0.00064
Tl1 0.00016 -0.00007 0.00011
Tl2 -0.00009 -0.00009 -0.00024
Tl3 0.00004 0.00010 0.00002
Tl4 -0.00003 0.00007 0.00002
Tl5 0.00010 0.00021 -0.00051
Tl6 -0.00021 -0.00008 0.00038
Tl7 0.00026 -0.00015 -0.00044

Rb5 moved by -0.01500 0.00004 0.00001
N1 -0.00056 -0.00012 0.00005
N2 0.00268 -0.00254 -0.00339
N3 0.00112 -0.00117 0.00104
N4 -0.00147 0.00137 -0.00073
N5 -0.00290 0.00274 0.00503
N6 -0.00090 -0.00142 0.00198
N7 0.00047 -0.00012 0.00061
N8 0.00040 -0.00056 -0.00103
N9 0.00043 0.00131 -0.00203
K1 -0.00019 -0.00015 -0.00019
K2 -0.00009 -0.00002 -0.00008
K3 0.00033 -0.00004 0.00063
K4 -0.00147 0.00040 -0.00019
K5 -0.00012 -0.00009 -0.00015
K6 0.00004 0.00015 -0.00013
Rb1 0.00010 0.00006 -0.00041
Rb2 0.00007 0.00022 -0.00002
Rb3 -0.00333 -0.00001 -0.00012
Rb4 -0.00043 0.00066 0.00032
Rb5 0.00514 0.00015 0.00073
Rb6 -0.00042 -0.00148 0.00017
Rb7 0.00029 0.00009 0.00033
Cs1 -0.00042 0.00045 -0.00103
Cs2 0.00006 0.00015 -0.00001
Cs3 0.00024 0.00001 0.00018
Cs4 0.00021 0.00036 -0.00123
Cs5 0.00011 -0.00029 -0.00019
Cs6 0.00028 0.00019 -0.00019
Cs7 -0.00003 -0.00019 0.00004
Tl1 0.00011 -0.00012 0.00007
Tl2 -0.00005 -0.00010 -0.00024
Tl3 -0.00010 0.00011 0.00020
Tl4 0.00009 0.00008 0.00023
Tl5 0.00027 0.00005 -0.00019
Tl6 -0.00028 0.00000 0.00038
Tl7 0.00029 -0.00014 -0.00039

Rb5 moved by 0.00594 0.01377 0.00003
N1 -0.00043 -0.00013 0.00016
N2 0.00269 -0.00254 -0.00341
N3 0.00095 -0.00102 0.00095
N4 -0.00133 0.00120 -0.00064
N5 -0.00288 0.00272 0.00495
N6 -0.00078 -0.00122 0.00184
N7 0.00038 -0.00011 0.00047
N8 0.00038 -0.00053 -0.00098
N9 0.00031 0.00114 -0.00191
K1 -0.00018 -0.00015 -0.00018
K2 -0.00017 0.00006 0.00000
K3 0.00021 0.00019 -0.00073
K4 0.00031 -0.00010 0.00070
K5 -0.00014 -0.00009 -0.00011
K6 0.00003 0.00016 -0.00010
Rb1 -0.00004 0.00018 -0.00123
Rb2 -0.00035 0.00040 0.00061
Rb3 0.00117 -0.00038 -0.00018
Rb4 -0.00055 0.00091 -0.00017
Rb5 -0.00230 -0.00553 0.00079
Rb6 0.00177 0.00359 0.00034
Rb7 0.00028 0.00007 0.00033
Cs1 -0.00044 0.00048 -0.00104
Cs2 0.00005 0.00015 0.00002
Cs3 0.00026 0.00000 0.00022
Cs4 0.00009 0.00030 -0.00138
Cs5 0.00012 -0.00029 -0.00018
Cs6 0.00032 0.00019 -0.00019
Cs7 -0.00005 0.00041 0.00152
Tl1 0.00014 -0.00007 0.00011
Tl2 -0.00008 -0.00010 -0.00027
Tl3 0.00000 0.00009 0.00006
Tl4 0.00004 0.00004 0.00018
Tl5 0.00013 0.00020 -0.00040
Tl6 -0.00023 -0.00007 0.00036
Tl7 0.00031 -0.00016 -0.00049

Rb5 moved by -0.00594 -0.01377 -0.00003
N1 -0.00060 -0.00013 -0.00001
N2 0.00269 -0.00255 -0.00341
N3 0.00114 -0.00117 0.00103
N4 -0.00150 0.00138 -0.00076
N5 -0.00289 0.00272 0.00500
N6 -0.00087 -0.00141 0.00196
N7 0.00053 -0.00010 0.00064
N8 0.00039 -0.00053 -0.00100
N9 0.00040 0.00130 -0.00203
K1 -0.00018 -0.00016 -0.00019
K2 -0.00014 -0.00002 0.00008
K3 0.00011 -0.00012 0.00136
K4 -0.00024 0.00016 0.00066
K5 -0.00012 -0.00008 -0.00013
K6 0.00003 0.00016 -0.00011
Rb1 0.00002 -0.00004 0.00021
Rb2 0.00025 -0.00050 -0.00136
Rb3 -0.00134 0.00022 0.00035
Rb4 0.00076 -0.00153 0.00032
Rb5 0.00215 0.00551 -0.00011
Rb6 -0.00143 -0.00352 0.00051
Rb7 0.00030 0.00011 0.00034
Cs1 -0.00043 0.00044 -0.00102
Cs2 0.00006 0.00014 0.00001
Cs3 0.00025 0.00002 0.00019
Cs4 0.00017 0.00037 -0.00119
Cs5 0.00012 -0.00029 -0.00017
Cs6 0.00028 0.00018 -0.00018
Cs7 -0.00018 -0.00049 -0.00082
Tl1 0.00013 -0.00013 0.00008
Tl2 -0.00007 -0.00009 -0.00021
Tl3 -0.00006 0.00012 0.00016
Tl4 0.00003 0.00011 0.00007
Tl5 0.00024 0.00005 -0.00029
Tl6 -0.00026 0.00000 0.00040
Tl7 0.00024 -0.00013 -0.00034

Rb5 moved by 0.00009 0.00042 0.01499
N1 -0.00060 -0.00017 -0.00008
N2 0.00269 -0.00255 -0.00342
N3 0.00114 -0.00123 0.00101
N4 -0.00152 0.00143 -0.00074
N5 -0.00288 0.00272 0.00496
N6 -0.00089 -0.00139 0.00196
N7 0.00056 -0.00008 0.00069
N8 0.00036 -0.00052 -0.00098
N9 0.00040 0.00130 -0.00207
K1 -0.00018 -0.00017 -0.00020
K2 -0.00011 -0.00004 -0.00024
K3 -0.00042 -0.00108 0.00289
K4 0.00125 -0.00034 0.00144
K5 -0.00013 -0.00007 -0.00012
K6 0.00002 0.00015 -0.00010
Rb1 -0.00006 -0.00062 0.00117
Rb2 -0.00039 0.00112 0.00070
Rb3 0.00004 -0.00047 0.00085
Rb4 -0.00006 -0.00050 0.00031
Rb5 -0.00051 0.00050 -0.00694
Rb6 0.00050 0.00003 0.00035
Rb7 0.00031 0.00011 0.00031
Cs1 -0.00044 0.00046 -0.00103
Cs2 0.00004 0.00016 0.00000
Cs3 0.00026 0.00003 0.00021
Cs4 0.00008 0.00031 -0.00149
Cs5 0.00013 -0.00029 -0.00022
Cs6 0.00030 0.00016 -0.00019
Cs7 0.00007 0.00103 0.00148
Tl1 0.00019 -0.00006 0.00019
Tl2 -0.00021 -0.00010 -0.00035
Tl3 -0.00001 0.00010 0.00010
Tl4 -0.00002 0.00012 0.00005
Tl5 0.00010 0.00019 -0.00061
Tl6 -0.00017 -0.00002 0.00045
Tl7 0.00015 -0.00020 -0.00034

Rb5 moved by -0.00009 -0.00042 -0.01499
N1 -0.00043 -0.00009 0.00023
N2 0.00269 -0.00254 -0.00340
N3 0.00095 -0.00097 0.00098
N4 -0.00131 0.00115 -0.00067
N5 -0.00289 0.00272 0.00499
N6 -0.00076 -0.00123 0.00184
N7 0.00034 -0.00013 0.00041
N8 0.00040 -0.00054 -0.00100
N9 0.00030 0.00113 -0.00188
K1 -0.00018 -0.00014 -0.00016
K2 -0.00020 0.00008 0.00033
K3 0.00071 0.00112 -0.00222
K4 -0.00116 0.00040 -0.00008
K5 -0.00013 -0.00010 -0.00012
K6 0.00005 0.00017 -0.00011
Rb1 0.00005 0.00078 -0.00222
Rb2 0.00030 -0.00124 -0.00146
Rb3 -0.00022 0.00032 -0.00068
Rb4 0.00027 -0.00011 -0.00017
Rb5 0.00034 -0.00051 0.00760
Rb6 -0.00014 0.00003 0.00053
Rb7 0.00028 0.00008 0.00036
Cs1 -0.00043 0.00046 -0.00103
Cs2 0.00006 0.00013 0.00002
Cs3 0.00026 -0.00001 0.00020
Cs4 0.00018 0.00036 -0.00107
Cs5 0.00011 -0.00029 -0.00013
Cs6 0.00030 0.00021 -0.00019
Cs7 -0.00029 -0.00109 -0.00078
Tl1 0.00008 -0.00013 0.00000
Tl2 0.00006 -0.00010 -0.00012
Tl3 -0.00005 0.00011 0.00012
Tl4 0.00009 0.00003 0.00020
Tl5 0.00027 0.00007 -0.00009
Tl6 -0.00031 -0.00006 0.00031
Tl7 0.00039 -0.00009 -0.00050

Rb6 moved by 0.01500 -0.00004 -0.00001
N1 -0.00051 -0.00014 0.00010
N2 0.00269 -0.00255 -0.00342
N3 0.00109 -0.00114 0.00103
N4 -0.00148 0.00134 -0.00075
N5 -0.00288 0.00271 0.00497
N6 -0.00083 -0.00134 0.00191
N7 0.00046 -0.00009 0.00054
N8 0.00038 -0.00052 -0.00098
N9 0.00035 0.00123 -0.00198
K1 -0.00018 -0.00015 -0.00019
K2 -0.00016 0.00001 0.00006
K3 0.00010 -0.00003 0.00027
K4 0.00013 -0.00033 0.00009
K5 -0.00012 -0.00009 -0.00013
K6 0.00003 0.00015 -0.00011
Rb1 -0.00021 0.00015 -0.00029
Rb2 0.00240 0.00000 -0.00076
Rb3 -0.00001 -0.00096 0.00015
Rb4 0.00256 -0.00014 -0.00027
Rb5 0.00052 0.00147 0.00061
Rb6 -0.00515 -0.00046 0.00109
Rb7 0.00030 0.00010 0.00034
Cs1 -0.00047 0.00046 -0.00102
Cs2 0.00005 0.00014 0.00002
Cs3 0.00025 0.00000 0.00021
Cs4 0.00015 0.00034 -0.00126
Cs5 0.00010 -0.00029 -0.00016
Cs6 0.00030 0.00018 -0.00018
Cs7 -0.00020 -0.00007 0.00038
Tl1 0.00015 -0.00011 0.00006
Tl2 -0.00009 -0.00009 -0.00023
Tl3 -0.00008 0.00011 0.00016
Tl4 0.00008 0.00010 0.00022
Tl5 0.00021 0.00012 -0.00034
Tl6 -0.00024 -0.00002 0.00037
Tl7 0.00028 -0.00016 -0.00046

Rb6 moved by -0.01500 0.00004 0.00001
N1 -0.00051 -0.00012 0.00005
N2 0.00269 -0.00254 -0.00340
N3 0.00100 -0.00106 0.00095
N4 -0.00136 0.00124 -0.00065
N5 -0.00289 0.00273 0.00498
N6 -0.00083 -0.00129 0.00190
N7 0.00045 -0.00012 0.00057
N8 0.00038 -0.00055 -0.00100
N9 0.00036 0.00120 -0.00196
K1 -0.00018 -0.00016 -0.00018
K2 -0.00014 0.00003 0.00003
K3 0.00021 0.00009 0.00036
K4 -0.00005 0.00039 0.00127
K5 -0.00014 -0.00009 -0.00012
K6 0.00003 0.00016 -0.00010
Rb1 0.00020 -0.00001 -0.00071
Rb2 -0.00250 -0.00010 -0.00002
Rb3 -0.00016 0.00079 0.00002
Rb4 -0.00236 -0.00049 0.00045
Rb5 -0.00067 -0.00147 0.00006
Rb6 0.00550 0.00051 -0.00023
Rb7 0.00029 0.00009 0.00033
Cs1 -0.00040 0.00046 -0.00105
Cs2 0.00006 0.00015 0.00001
Cs3 0.00026 0.00002 0.00020
Cs4 0.00011 0.00033 -0.00130
Cs5 0.00014 -0.00029 -0.00019
Cs6 0.00030 0.00019 -0.00019
Cs7 -0.00003 -0.00001 0.00031
Tl1 0.00012 -0.00008 0.00013
Tl2 -0.00006 -0.00011 -0.00024
Tl3 0.00001 0.00010 0.00006
Tl4 -0.00002 0.00005 0.00003
Tl5 0.00016 0.00014 -0.00036
Tl6 -0.00024 -0.00006 0.00039
Tl7 0.00027 -0.00013 -0.00038

Rb6 moved by 0.00594 0.01377 0.00003
N1 -0.00063 -0.00015 0.00004
N2 0.00269 -0.00255 -0.00340
N3 0.00113 -0.00117 0.00104
N4 -0.00147 0.00137 -0.00076
N5 -0.00288 0.00271 0.00500
N6 -0.00084 -0.00136 0.00193
N7 0.00051 -0.00009 0.00059
N8 0.00038 -0.00052 -0.00101
N9 0.00036 0.00125 -0.00200
K1 -0.00018 -0.00016 -0.00018
K2 -0.00017 -0.00002 0.00004
K3 0.00010 -0.00001 0.00024
K4 -0.00024 0.00022 0.00131
K5 -0.00012 -0.00008 -0.00013
K6 0.00003 0.00016 -0.00011
Rb1 -0.00001 0.00080 0.00100
Rb2 0.00101 -0.00018 -0.00078
Rb3 -0.00091 0.00187 -0.00054
Rb4 0.00123 -0.00030 -0.00048
Rb5 0.00155 0.00353 0.00036
Rb6 -0.00239 -0.00623 0.00048
Rb7 0.00030 0.00011 0.00035
Cs1 -0.00045 0.00043 -0.00106
Cs2 0.00006 0.00014 0.00001
Cs3 0.00025 0.00001 0.00020
Cs4 0.00016 0.00042 -0.00143
Cs5 0.00013 -0.00028 -0.00016
Cs6 0.00029 0.00019 -0.00018
Cs7 -0.00019 0.00001 -0.00012
Tl1 0.00014 -0.00011 0.00008
Tl2 -0.00007 -0.00009 -0.00023
Tl3 -0.00008 0.00009 0.00014
Tl4 0.00009 0.00009 0.00016
Tl5 0.00021 0.00009 -0.00036
Tl6 -0.00025 0.00000 0.00038
Tl7 0.00025 -0.00018 -0.00038

Rb6 moved by -0.00594 -0.01377 -0.00003
N1 -0.00039 -0.00011 0.00011
N2 0.00269 -0.00254 -0.00341
N3 0.00095 -0.00103 0.00094
N4 -0.00136 0.00121 -0.00064
N5 -0.00289 0.00273 0.00495
N6 -0.00081 -0.00127 0.00187
N7 0.00039 -0.00012 0.00051
N8 0.00038 -0.00054 -0.00097
N9 0.00035 0.00119 -0.00194
K1 -0.00019 -0.00015 -0.00018
K2 -0.00013 0.00006 0.00004
K3 0.00021 0.00008 0.00040
K4 0.00032 -0.00016 0.00005
K5 -0.00014 -0.00009 -0.00011
K6 0.00004 0.00015 -0.00009
Rb1 0.00000 -0.00066 -0.00203
Rb2 -0.00110 0.00008 0.00004
Rb3 0.00072 -0.00201 0.00069
Rb4 -0.00103 -0.00031 0.00063
Rb5 -0.00169 -0.00356 0.00033
Rb6 0.00275 0.00628 0.00039
Rb7 0.00028 0.00008 0.00032
Cs1 -0.00042 0.00049 -0.00100
Cs2 0.00005 0.00015 0.00002
Cs3 0.00026 0.00001 0.00021
Cs4 0.00010 0.00026 -0.00114
Cs5 0.00011 -0.00030 -0.00019
Cs6 0.00031 0.00019 -0.00020
Cs7 -0.00004 -0.00010 0.00081
Tl1 0.00013 -0.00008 0.00011
Tl2 -0.00008 -0.00010 -0.00024
Tl3 0.00002 0.00012 0.00008
Tl4 -0.00003 0.00006 0.00009
Tl5 0.00016 0.00017 -0.00033
Tl6 -0.00024 -0.00007 0.00037
Tl7 0.00030 -0.00012 -0.00046

Rb6 moved by 0.00009 0.00042 0.01499
N1 -0.00040 -0.00009 0.00013
N2 0.00268 -0.00254 -0.00342
N3 0.00093 -0.00100 0.00095
N4 -0.00138 0.00121 -0.00057
N5 -0.00288 0.00272 0.00498
N6 -0.00093 -0.00150 0.00203
N7 0.00046 -0.00012 0.00058
N8 0.00038 -0.00054 -0.00100
N9 0.00045 0.00141 -0.00211
K1 -0.00019 -0.00015 -0.00017
K2 -0.00015 0.00002 -0.00001
K3 0.00012 -0.00005 0.00014
K4 -0.00054 0.00098 0.00188
K5 -0.00011 -0.00009 -0.00015
K6 0.00003 0.00015 -0.00012
Rb1 0.00021 0.00159 0.00099
Rb2 -0.00041 -0.00031 0.00058
Rb3 -0.00007 -0.00065 0.00015
Rb4 -0.00028 -0.00074 0.00085
Rb5 0.00023 -0.00012 0.00025
Rb6 0.00080 -0.00038 -0.00559
Rb7 0.00028 0.00011 0.00031
Cs1 -0.00042 0.00045 -0.00113
Cs2 0.00006 0.00015 -0.00003
Cs3 0.00024 0.00004 0.00020
Cs4 0.00014 0.00007 -0.00071
Cs5 0.00010 -0.00026 -0.00019
Cs6 0.00029 0.00017 -0.00023
Cs7 -0.00005 -0.00044 0.00161
Tl1 0.00012 -0.00010 0.00012
Tl2 -0.00004 -0.00007 -0.00020
Tl3 -0.00006 0.00010 0.00013
Tl4 0.00009 0.00006 0.00004
Tl5 0.00026 0.00007 -0.00031
Tl6 -0.00021 -0.00002 0.00038
Tl7 0.00025 -0.00013 -0.00035

Rb6 moved by -0.00009 -0.00042 -0.01499
N1 -0.00063 -0.00017 0.00001
N2 0.00269 -0.00255 -0.00340
N3 0.00116 -0.00120 0.00104
N4 -0.00145 0.00137 -0.00083
N5 -0.00289 0.00272 0.00497
N6 -0.00072 -0.00113 0.00177
N7 0.00045 -0.00008 0.00053
N8 0.00038 -0.00053 -0.00098
N9 0.00026 0.00103 -0.00184
K1 -0.00018 -0.00015 -0.00019
K2 -0.00016 0.00003 0.00009
K3 0.00020 0.00011 0.00049
K4 0.00061 -0.00089 -0.00050
K5 -0.00015 -0.00008 -0.00010
K6 0.00004 0.00017 -0.00009
Rb1 -0.00023 -0.00148 -0.00203
Rb2 0.00031 0.00021 -0.00133
Rb3 -0.00010 0.00049 0.00002
Rb4 0.00049 0.00013 -0.00070
Rb5 -0.00040 0.00010 0.00042
Rb6 -0.00042 0.00045 0.00646
Rb7 0.00031 0.00008 0.00036
Cs1 -0.00045 0.00047 -0.00092
Cs2 0.00005 0.00014 0.00006
Cs3 0.00028 -0.00001 0.00021
Cs4 0.00011 0.00061 -0.00188
Cs5 0.00014 -0.00032 -0.00015
Cs6 0.00031 0.00021 -0.00015
Cs7 -0.00018 0.00034 -0.00090
Tl1 0.00015 -0.00009 0.00006
Tl2 -0.00011 -0.00012 -0.00027
Tl3 0.00000 0.00011 0.00009
Tl4 -0.00002 0.00009 0.00021
Tl5 0.00011 0.00018 -0.00038
Tl6 -0.00027 -0.00006 0.00038
Tl7 0.00029 -0.00017 -0.00049

Rb7 moved by 0.01500 -0.00004 -0.00001
N1 -0.00048 -0.00010 0.00017
N2 0.00257 -0.00240 -0.00330
N3 0.00111 -0.00116 0.00108
N4 -0.00147 0.00135 -0.00075
N5 -0.00305 0.00275 0.00516
N6 -0.00078 -0.00143 0.00199
N7 0.00041 -0.00017 0.00050
N8 0.00054 -0.00075 -0.00122
N9 0.00049 0.00139 -0.00200
K1 -0.00031 -0.00003 -0.00015
K2 0.00173 -0.00296 -0.00207
K3 -0.00022 -0.00002 0.00027
K4 0.00011 0.00011 0.00053
K5 0.00111 -0.00061 0.00150
K6 -0.00003 0.00166 -0.00271
Rb1 -0.00001 0.00007 -0.00050
Rb2 -0.00006 -0.00005 -0.00037
Rb3 -0.00009 -0.00008 0.00008
Rb4 0.00009 -0.00028 0.00012
Rb5 -0.00008 -0.00002 0.00035
Rb6 0.00019 0.00004 0.00042
Rb7 -0.02307 -0.00069 0.00259
Cs1 -0.00043 0.00047 -0.00102
Cs2 0.00010 0.00014 -0.00015
Cs3 0.00010 0.00022 0.00052
Cs4 0.00012 0.00034 -0.00128
Cs5 0.00010 -0.00030 -0.00018
Cs6 0.00028 0.00015 -0.00010
Cs7 0.00081 0.00068 0.00301
Tl1 0.00069 -0.00069 -0.00019
Tl2 0.00224 -0.00151 -0.00230
Tl3 0.00227 -0.00259 0.00111
Tl4 0.00446 0.00217 -0.00313
Tl5 -0.00002 0.00060 -0.00042
Tl6 0.00580 -0.00030 0.00077
Tl7 0.00476 0.00400 0.00172

Rb7 moved by -0.01500 0.00004 0.00001
N1 -0.00054 -0.00016 -0.00002
N2 0.00281 -0.00268 -0.00352
N3 0.00098 -0.00103 0.00090
N4 -0.00136 0.00122 -0.00065
N5 -0.00272 0.00269 0.00479
N6 -0.00088 -0.00120 0.00182
N7 0.00049 -0.00003 0.00061
N8 0.00022 -0.00032 -0.00076
N9 0.00022 0.00105 -0.00195
K1 -0.00005 -0.00029 -0.00022
K2 -0.00204 0.00297 0.00214
K3 0.00052 0.00007 0.00038
K4 -0.00003 -0.00005 0.00083
K5 -0.00136 0.00043 -0.00172
K6 0.00013 -0.00134 0.00249
Rb1 -0.00001 0.00007 -0.00051
Rb2 -0.00005 -0.00005 -0.00037
Rb3 -0.00009 -0.00008 0.00009
Rb4 0.00012 -0.00033 0.00002
Rb5 -0.00008 0.00000 0.00032
Rb6 0.00018 0.00002 0.00045
Rb7 0.02375 0.00060 -0.00190
Cs1 -0.00043 0.00046 -0.00104
Cs2 0.00001 0.00015 0.00018
Cs3 0.00041 -0.00019 -0.00011
Cs4 0.00013 0.00033 -0.00129
Cs5 0.00014 -0.00027 -0.00017
Cs6 0.00032 0.00023 -0.00027
Cs7 -0.00103 -0.00078 -0.00235
Tl1 -0.00042 0.00049 0.00038
Tl2 -0.00244 0.00136 0.00189
Tl3 -0.00240 0.00289 -0.00090
Tl4 -0.00427 -0.00194 0.00326
Tl5 0.00040 -0.00035 -0.00028
Tl6 -0.00655 0.00021 0.00003
Tl7 -0.00408 -0.00415 -0.00249

Rb7 moved by 0.00594 0.01377 0.00003
N1 -0.00055 -0.00010 0.00010
N2 0.00258 -0.00240 -0.00326
N3 0.00104 -0.00116 0.00106
N4 -0.00144 0.00133 -0.00078
N5 -0.00312 0.00268 0.00527
N6 -0.00122 -0.00179 0.00246
N7 0.00046 -0.00013 0.00047
N8 0.00057 -0.00078 -0.00128
N9 0.00086 0.00179 -0.00219
K1 -0.00016 0.00264 0.00047
K2 -0.00200 0.00070 0.00112
K3 -0.00006 0.00146 -0.00165
K4 0.00005 0.00007 0.00058
K5 -0.00005 -0.00051 -0.00018
K6 0.00143 0.00159 -0.00442
Rb1 -0.00001 0.00007 -0.00051
Rb2 -0.00005 -0.00006 -0.00037
Rb3 -0.00009 -0.00008 0.00008
Rb4 0.00010 -0.00027 0.00012
Rb5 -0.00008 -0.00003 0.00036
Rb6 0.00019 0.00004 0.00044
Rb7 -0.00972 -0.01350 0.00205
Cs1 -0.00040 0.00045 -0.00099
Cs2 0.00010 0.00016 -0.00008
Cs3 0.00051 0.00022 0.00104
Cs4 0.00013 0.00033 -0.00128
Cs5 0.00010 -0.00028 -0.00017
Cs6 0.00030 0.00018 -0.00028
Cs7 0.00106 -0.00042 0.00236
Tl1 0.00003 0.00149 -0.00015
Tl2 -0.00055 -0.00005 -0.00020
Tl3 -0.00204 0.00086 0.00004
Tl4 0.00377 0.00076 -0.00233
Tl5 -0.00006 0.00170 -0.00006
Tl6 0.00233 -0.00080 0.00041
Tl7 0.00592 0.00383 0.00177

Rb7 moved by -0.00594 -0.01377 -0.00003
N1 -0.00048 -0.00016 0.00005
N2 0.00279 -0.00269 -0.00356
N3 0.00105 -0.00104 0.00093
N4 -0.00139 0.00124 -0.00062
N5 -0.00265 0.00277 0.00467
N6 -0.00043 -0.00084 0.00134
N7 0.00044 -0.00008 0.00064
N8 0.00019 -0.00028 -0.00069
N9 -0.00016 0.00065 -0.00176
K1 -0.00022 -0.00291 -0.00082
K2 0.00170 -0.00064 -0.00103
K3 0.00036 -0.00139 0.00226
K4 0.00003 -0.00001 0.00078
K5 -0.00022 0.00034 -0.00007
K6 -0.00136 -0.00127 0.00426
Rb1 0.00000 0.00007 -0.00051
Rb2 -0.00005 -0.00005 -0.00037
Rb3 -0.00009 -0.00008 0.00008
Rb4 0.00010 -0.00034 0.00003
Rb5 -0.00008 0.00001 0.00032
Rb6 0.00018 0.00001 0.00043
Rb7 0.01007 0.01360 -0.00143
Cs1 -0.00047 0.00047 -0.00107
Cs2 0.00001 0.00013 0.00011
Cs3 0.00000 -0.00020 -0.00063
Cs4 0.00013 0.00034 -0.00128
Cs5 0.00014 -0.00030 -0.00017
Cs6 0.00029 0.00019 -0.00010
Cs7 -0.00129 0.00035 -0.00168
Tl1 0.00026 -0.00174 0.00036
Tl2 0.00042 -0.00014 -0.00028
Tl3 0.00198 -0.00065 0.00019
Tl4 -0.00363 -0.00060 0.00251
Tl5 0.00042 -0.00153 -0.00065
Tl6 -0.00286 0.00073 0.00036
Tl7 -0.00518 -0.00401 -0.00255

Rb7 moved by 0.00009 0.00042 0.01499
N1 -0.00059 -0.00009 0.00001
N2 0.00267 -0.00258 -0.00347
N3 0.00107 -0.00111 0.00106
N4 -0.00146 0.00132 -0.00070
N5 -0.00259 0.00269 0.00478
N6 0.00040 0.00032 0.00021
N7 0.00045 -0.00019 0.00055
N8 0.00036 -0.00037 -0.00088
N9 -0.00075 -0.00008 -0.00138
K1 -0.00025 0.00058 -0.00030
K2 -0.00219 0.00214 0.00050
K3 0.00008 -0.00193 0.00181
K4 -0.00004 -0.00010 0.00070
K5 0.00170 -0.00053 0.00149
K6 -0.00222 -0.00313 0.00387
Rb1 -0.00001 0.00007 -0.00050
Rb2 -0.00005 -0.00006 -0.00036
Rb3 -0.00009 -0.00008 0.00009
Rb4 0.00004 -0.00028 0.00018
Rb5 -0.00008 -0.00002 0.00031
Rb6 0.00018 0.00004 0.00041
Rb7 0.00237 0.00064 -0.01524
Cs1 -0.00054 0.00041 -0.00121
Cs2 -0.00001 0.00026 0.00007
Cs3 0.00079 0.00053 0.00171
Cs4 0.00013 0.00033 -0.00131
Cs5 0.00019 -0.00024 -0.00021
Cs6 0.00020 0.00018 -0.00022
Cs7 0.00235 0.00086 0.00315
Tl1 0.00007 -0.00037 0.00062
Tl2 -0.00218 0.00129 0.00108
Tl3 0.00059 -0.00073 0.00080
Tl4 -0.00270 -0.00115 0.00179
Tl5 0.00020 0.00031 0.00017
Tl6 -0.00018 -0.00007 0.00009
Tl7 0.00206 0.00113 0.00037

Rb7 moved by -0.00009 -0.00042 -0.01499
N1 -0.00043 -0.00017 0.00014
N2 0.00271 -0.00251 -0.00335
N3 0.00102 -0.00108 0.00092
N4 -0.00137 0.00125 -0.00070
N5 -0.00318 0.00275 0.00516
N6 -0.00203 -0.00291 0.00355
N7 0.00045 -0.00002 0.00055
N8 0.00040 -0.00070 -0.00110
N9 0.00143 0.00249 -0.00254
K1 -0.00012 -0.00089 -0.00008
K2 0.00190 -0.00210 -0.00039
K3 0.00023 0.00202 -0.00119
K4 0.00012 0.00016 0.00067
K5 -0.00194 0.00035 -0.00172
K6 0.00225 0.00340 -0.00404
Rb1 0.00000 0.00007 -0.00051
Rb2 -0.00005 -0.00004 -0.00038
Rb3 -0.00009 -0.00008 0.00007
Rb4 0.00016 -0.00033 -0.00003
Rb5 -0.00008 -0.00001 0.00036
Rb6 0.00018 0.00002 0.00046
Rb7 -0.00180 -0.00046 0.01593
Cs1 -0.00033 0.00051 -0.00086
Cs2 0.00012 0.00003 -0.00004
Cs3 -0.00027 -0.00051 -0.00128
Cs4 0.00013 0.00034 -0.00126
Cs5 0.00005 -0.00033 -0.00014
Cs6 0.00039 0.00019 -0.00015
Cs7 -0.00263 -0.00096 -0.00250
Tl1 0.00020 0.00018 -0.00043
Tl2 0.00197 -0.00145 -0.00153
Tl3 -0.00064 0.00094 -0.00056
Tl4 0.00284 0.00132 -0.00156
Tl5 0.00017 -0.00006 -0.00086
Tl6 -0.00027 -0.00001 0.00066
Tl7 -0.00152 -0.00142 -0.00123

Cs1 moved by 0.01500 -0.00004 -0.00001
N1 0.00907 0.00279 0.01015
N2 0.00318 -0.00250 -0.00312
N3 0.00734 -0.00890 0.00403
N4 -0.00296 0.00441 -0.00198
N5 -0.00435 0.00407 0.00674
N6 -0.00361 -0.00992 0.00812
N7 -0.00623 0.00218 -0.01261
N8 0.00322 -0.00288 -0.00384
N9 0.00785 0.01252 -0.00336
K1 -0.00018 -0.00023 -0.00037
K2 -0.00015 0.00002 0.00002
K3 0.00016 0.00005 0.00030
K4 0.00006 0.00003 0.00066
K5 -0.00006 0.00007 -0.00058
K6 -0.00044 0.00033 -0.00056
Rb1 0.00100 -0.00007 -0.00020
Rb2 -0.00024 -0.00005 -0.00027
Rb3 -0.00004 -0.00008 0.00004
Rb4 0.00011 -0.00031 0.00006
Rb5 -0.00009 -0.00001 0.00033
Rb6 0.00014 0.00003 0.00045
Rb7 0.00029 0.00013 0.00023
Cs1 -0.01869 -0.00133 -0.00397
Cs2 -0.00076 -0.00035 0.00039
Cs3 0.00109 -0.00037 0.00073
Cs4 -0.00018 0.00031 -0.00119
Cs5 0.00171 0.00000 0.00009
Cs6 0.00276 0.00008 -0.00071
Cs7 -0.00010 -0.00005 0.00033
Tl1 0.00004 -0.00006 0.00017
Tl2 -0.00007 -0.00015 -0.00006
Tl3 0.00005 0.00013 0.00014
Tl4 -0.00005 0.00012 0.00012
Tl5 0.00015 0.00017 -0.00040
Tl6 -0.00019 -0.00009 0.00046
Tl7 0.00014 -0.00011 -0.00031

Cs1 moved by -0.01500 0.00004 0.00001
N1 -0.01002 -0.00294 -0.01002
N2 0.00226 -0.00264 -0.00376
N3 -0.00530 0.00679 -0.00208
N4 0.00003 -0.00167 0.00051
N5 -0.00144 0.00139 0.00324
N6 0.00188 0.00730 -0.00435
N7 0.00711 -0.00235 0.01369
N8 -0.00242 0.00178 0.00181
N9 -0.00715 -0.01017 -0.00071
K1 -0.00018 -0.00007 0.00000
K2 -0.00015 0.00003 0.00007
K3 0.00015 0.00001 0.00034
K4 0.00002 0.00003 0.00070
K5 -0.00020 -0.00024 0.00033
K6 0.00051 -0.00002 0.00035
Rb1 -0.00102 0.00020 -0.00080
Rb2 0.00014 -0.00006 -0.00047
Rb3 -0.00014 -0.00008 0.00013
Rb4 0.00009 -0.00031 0.00008
Rb5 -0.00007 -0.00001 0.00034
Rb6 0.00022 0.00003 0.00042
Rb7 0.00030 0.00006 0.00044
Cs1 0.01787 0.00199 0.00229
Cs2 0.00087 0.00065 -0.00036
Cs3 -0.00058 0.00039 -0.00031
Cs4 0.00043 0.00038 -0.00138
Cs5 -0.00146 -0.00061 -0.00044
Cs6 -0.00213 0.00033 0.00030
Cs7 -0.00012 -0.00004 0.00036
Tl1 0.00024 -0.00013 0.00002
Tl2 -0.00008 -0.00004 -0.00041
Tl3 -0.00011 0.00008 0.00008
Tl4 0.00011 0.00003 0.00013
Tl5 0.00022 0.00008 -0.00030
Tl6 -0.00030 0.00002 0.00029
Tl7 0.00040 -0.00018 -0.00053

Cs1 moved by 0.00594 0.01377 0.00003
N1 0.01397 0.00494 0.01296
N2 0.00337 -0.00235 -0.00408
N3 -0.00238 0.00226 -0.00071
N4 -0.00095 0.00176 -0.00017
N5 -0.00204 0.00189 0.00372
N6 -0.00667 -0.01054 0.00887
N7 -0.00732 0.00544 -0.01811
N8 -0.00054 0.00110 0.00117
N9 0.00870 0.01326 -0.00544
K1 -0.00018 -0.00011 -0.00010
K2 -0.00016 0.00004 0.00005
K3 0.00017 0.00003 0.00032
K4 0.00003 0.00002 0.00069
K5 0.00033 -0.00043 -0.00033
K6 -0.00057 -0.00020 -0.00068
Rb1 0.00033 -0.00006 -0.00062
Rb2 -0.00019 0.00009 0.00028
Rb3 -0.00007 -0.00004 0.00005
Rb4 0.00011 -0.00031 0.00007
Rb5 -0.00007 0.00001 0.00033
Rb6 0.00017 0.00000 0.00044
Rb7 0.00030 0.00010 0.00024
Cs1 -0.00935 -0.02072 0.00218
Cs2 0.00000 0.00046 0.00141
Cs3 0.00032 0.00090 0.00022
Cs4 0.00031 0.00169 -0.00216
Cs5 0.00041 0.00047 0.00004
Cs6 0.00179 0.00056 -0.00016
Cs7 -0.00012 -0.00004 0.00035
Tl1 0.00016 -0.00007 -0.00003
Tl2 -0.00007 -0.00015 -0.00049
Tl3 -0.00009 0.00006 0.00005
Tl4 0.00002 0.00002 0.00009
Tl5 0.00019 0.00008 -0.00033
Tl6 -0.00021 -0.00002 0.00034
Tl7 0.00025 -0.00015 -0.00045

Cs1 moved by -0.00594 -0.01377 -0.00003
N1 -0.01462 -0.00492 -0.01273
N2 0.00202 -0.00275 -0.00274
N3 0.00444 -0.00447 0.00270
N4 -0.00195 0.00094 -0.00129
N5 -0.00372 0.00355 0.00622
N6 0.00501 0.00788 -0.00503
N7 0.00824 -0.00532 0.01884
N8 0.00129 -0.00216 -0.00315
N9 -0.00810 -0.01088 0.00133
K1 -0.00018 -0.00020 -0.00027
K2 -0.00015 0.00001 0.00004
K3 0.00014 0.00004 0.00031
K4 0.00005 0.00004 0.00068
K5 -0.00058 0.00026 0.00009
K6 0.00063 0.00052 0.00047
Rb1 -0.00036 0.00020 -0.00040
Rb2 0.00008 -0.00019 -0.00103
Rb3 -0.00010 -0.00012 0.00012
Rb4 0.00009 -0.00031 0.00007
Rb5 -0.00009 -0.00003 0.00034
Rb6 0.00019 0.00006 0.00044
Rb7 0.00029 0.00009 0.00043
Cs1 0.00830 0.02107 -0.00376
Cs2 0.00011 -0.00019 -0.00139
Cs3 0.00020 -0.00089 0.00021
Cs4 -0.00006 -0.00103 -0.00041
Cs5 -0.00018 -0.00106 -0.00041
Cs6 -0.00119 -0.00017 -0.00022
Cs7 -0.00011 -0.00005 0.00033
Tl1 0.00011 -0.00012 0.00022
Tl2 -0.00008 -0.00005 0.00001
Tl3 0.00002 0.00015 0.00017
Tl4 0.00004 0.00013 0.00016
Tl5 0.00018 0.00018 -0.00036
Tl6 -0.00028 -0.00006 0.00042
Tl7 0.00029 -0.00014 -0.00039

Cs1 moved by 0.00009 0.00042 0.01499
N1 -0.00307 0.00008 -0.00176
N2 0.00259 -0.00257 -0.00294
N3 0.00261 -0.00308 0.00086
N4 -0.00109 0.00149 0.00113
N5 -0.00135 0.00124 0.00294
N6 -0.00457 -0.01334 0.01976
N7 0.00011 -0.00551 0.00750
N8 -0.00229 0.00232 0.00308
N9 0.00943 0.01458 -0.00735
K1 -0.00021 -0.00016 -0.00010
K2 -0.00015 0.00002 0.00003
K3 0.00016 0.00003 0.00028
K4 0.00004 0.00002 0.00067
K5 0.00016 0.00000 0.00069
K6 -0.00062 -0.00001 -0.00088
Rb1 0.00055 -0.00023 0.00019
Rb2 -0.00007 0.00087 0.00106
Rb3 -0.00012 -0.00012 0.00020
Rb4 0.00009 -0.00029 0.00009
Rb5 -0.00008 -0.00002 0.00034
Rb6 0.00020 -0.00001 0.00033
Rb7 0.00030 0.00014 0.00016
Cs1 -0.00364 0.00452 -0.02714
Cs2 0.00033 0.00053 0.00044
Cs3 0.00070 -0.00012 0.00091
Cs4 0.00015 0.00000 -0.00112
Cs5 -0.00026 -0.00007 0.00012
Cs6 -0.00014 -0.00018 0.00031
Cs7 -0.00011 -0.00004 0.00034
Tl1 0.00006 -0.00011 0.00011
Tl2 0.00005 -0.00016 -0.00021
Tl3 0.00004 0.00014 0.00015
Tl4 -0.00005 0.00009 0.00009
Tl5 0.00015 0.00018 -0.00035
Tl6 -0.00020 -0.00001 0.00043
Tl7 0.00028 -0.00023 -0.00032

Cs1 moved by -0.00009 -0.00042 -0.01499
N1 0.00203 -0.00028 0.00176
N2 0.00286 -0.00258 -0.00396
N3 -0.00047 0.00083 0.00117
N4 -0.00182 0.00115 -0.00257
N5 -0.00444 0.00422 0.00704
N6 0.00273 0.01071 -0.01642
N7 0.00098 0.00542 -0.00622
N8 0.00311 -0.00344 -0.00513
N9 -0.00897 -0.01239 0.00328
K1 -0.00016 -0.00015 -0.00027
K2 -0.00015 0.00002 0.00005
K3 0.00015 0.00003 0.00035
K4 0.00004 0.00004 0.00069
K5 -0.00040 -0.00019 -0.00097
K6 0.00069 0.00032 0.00068
Rb1 -0.00055 0.00037 -0.00120
Rb2 -0.00004 -0.00095 -0.00177
Rb3 -0.00005 -0.00004 -0.00003
Rb4 0.00011 -0.00032 0.00006
Rb5 -0.00008 0.00000 0.00033
Rb6 0.00017 0.00007 0.00054
Rb7 0.00028 0.00005 0.00051
Cs1 0.00294 -0.00348 0.02579
Cs2 -0.00021 -0.00024 -0.00043
Cs3 -0.00022 0.00018 -0.00052
Cs4 0.00011 0.00068 -0.00144
Cs5 0.00049 -0.00050 -0.00047
Cs6 0.00076 0.00054 -0.00069
Cs7 -0.00012 -0.00004 0.00034
Tl1 0.00021 -0.00008 0.00008
Tl2 -0.00020 -0.00004 -0.00026
Tl3 -0.00010 0.00007 0.00007
Tl4 0.00012 0.00005 0.00016
Tl5 0.00022 0.00007 -0.00034
Tl6 -0.00029 -0.00006 0.00033
Tl7 0.00026 -0.00007 -0.00051

Cs2 moved by 0.01500 -0.00004 -0.00001
N1 -0.00536 0.00155 -0.01291
N2 0.00418 -0.00021 -0.00262
N3 -0.00132 0.00213 0.00152
N4 0.00802 -0.00744 0.00386
N5 -0.00546 -0.00006 0.00388
N6 -0.00322 -0.00628 0.00517
N7 0.01261 0.00511 0.00828
N8 0.01011 0.00855 -0.00052
N9 0.00576 0.00106 -0.00573
K1 0.00009 -0.00018 -0.00110
K2 -0.00013 0.00008 0.00011
K3 0.00014 -0.00003 0.00033
K4 0.00001 -0.00001 0.00072
K5 -0.00042 0.00103 -0.00112
K6 0.00128 -0.00099 0.00034
Rb1 -0.00002 0.00006 -0.00053
Rb2 -0.00008 -0.00005 -0.00036
Rb3 -0.00008 -0.00009 0.00008
Rb4 0.00012 -0.00029 0.00008
Rb5 -0.00008 -0.00002 0.00033
Rb6 0.00018 0.00004 0.00044
Rb7 0.00034 0.00013 0.00027
Cs1 -0.00125 0.00074 -0.00076
Cs2 -0.03207 -0.00201 0.00143
Cs3 0.00263 -0.00021 0.00071
Cs4 0.00055 0.00019 -0.00079
Cs5 0.00254 -0.00130 -0.00148
Cs6 0.00073 -0.00031 0.00037
Cs7 -0.00011 -0.00006 0.00038
Tl1 0.00022 0.00000 0.00131
Tl2 -0.00028 -0.00072 -0.00133
Tl3 -0.00008 -0.00016 0.00000
Tl4 0.00007 -0.00015 0.00005
Tl5 0.00029 -0.00001 -0.00029
Tl6 -0.00023 -0.00009 0.00029
Tl7 0.00033 0.00001 -0.00038

Cs2 moved by -0.01500 0.00004 0.00001
N1 0.00428 -0.00191 0.01311
N2 0.00132 -0.00483 -0.00425
N3 0.00364 -0.00441 0.00071
N4 -0.01079 0.00991 -0.00521
N5 -0.00026 0.00548 0.00605
N6 0.00156 0.00361 -0.00135
N7 -0.01183 -0.00550 -0.00704
N8 -0.00898 -0.00922 -0.00140
N9 -0.00509 0.00163 0.00179
K1 -0.00045 -0.00012 0.00072
K2 -0.00017 -0.00004 -0.00002
K3 0.00017 0.00009 0.00030
K4 0.00007 0.00007 0.00065
K5 0.00014 -0.00121 0.00088
K6 -0.00121 0.00133 -0.00055
Rb1 0.00001 0.00008 -0.00049
Rb2 -0.00002 -0.00006 -0.00038
Rb3 -0.00009 -0.00007 0.00008
Rb4 0.00009 -0.00032 0.00007
Rb5 -0.00008 0.00000 0.00035
Rb6 0.00019 0.00002 0.00043
Rb7 0.00025 0.00006 0.00040
Cs1 0.00038 0.00016 -0.00130
Cs2 0.03166 0.00213 -0.00194
Cs3 -0.00211 0.00020 -0.00030
Cs4 -0.00030 0.00049 -0.00180
Cs5 -0.00234 0.00073 0.00117
Cs6 -0.00017 0.00072 -0.00075
Cs7 -0.00012 -0.00002 0.00031
Tl1 0.00007 -0.00018 -0.00110
Tl2 0.00014 0.00056 0.00088
Tl3 0.00001 0.00037 0.00022
Tl4 0.00000 0.00029 0.00020
Tl5 0.00008 0.00026 -0.00041
Tl6 -0.00026 0.00001 0.00046
Tl7 0.00021 -0.00030 -0.00046

Cs2 moved by 0.00594 0.01377 0.00003
N1 -0.00633 0.00297 -0.01734
N2 0.00393 0.00254 -0.00026
N3 0.00183 0.00101 0.00070
N4 -0.00171 0.00098 -0.00112
N5 -0.00648 0.00239 0.00557
N6 0.00550 0.00948 -0.00521
N7 0.01355 0.00591 0.01038
N8 0.01301 0.00404 -0.00350
N9 -0.01010 -0.00430 0.00632
K1 -0.00001 -0.00037 -0.00076
K2 -0.00015 0.00000 0.00004
K3 0.00017 0.00001 0.00031
K4 0.00006 0.00002 0.00067
K5 0.00051 0.00298 -0.00216
K6 0.00021 0.00052 -0.00015
Rb1 0.00001 0.00005 -0.00059
Rb2 -0.00008 -0.00004 -0.00034
Rb3 -0.00009 -0.00007 0.00006
Rb4 0.00013 -0.00031 0.00007
Rb5 -0.00009 -0.00001 0.00035
Rb6 0.00018 0.00002 0.00045
Rb7 0.00030 0.00012 0.00042
Cs1 -0.00121 0.00111 -0.00058
Cs2 -0.01463 -0.03495 0.00605
Cs3 0.00025 -0.00079 0.00036
Cs4 0.00054 0.00031 -0.00098
Cs5 0.00100 -0.00055 -0.00051
Cs6 0.00045 0.00414 -0.00194
Cs7 -0.00016 0.00001 0.00032
Tl1 0.00007 -0.00047 -0.00005
Tl2 -0.00049 0.00284 0.00380
Tl3 0.00007 0.00028 0.00013
Tl4 -0.00005 0.00024 -0.00009
Tl5 0.00000 -0.00006 -0.00029
Tl6 -0.00032 0.00003 0.00058
Tl7 0.00011 -0.00008 -0.00066

Cs2 moved by -0.00594 -0.01377 -0.00003
N1 0.00518 -0.00338 0.01780
N2 0.00176 -0.00738 -0.00649
N3 0.00028 -0.00334 0.00129
N4 -0.00121 0.00172 -0.00031
N5 0.00066 0.00306 0.00440
N6 -0.00715 -0.01209 0.00901
N7 -0.01292 -0.00636 -0.00914
N8 -0.01179 -0.00486 0.00152
N9 0.01061 0.00689 -0.01022
K1 -0.00036 0.00006 0.00039
K2 -0.00016 0.00004 0.00006
K3 0.00014 0.00005 0.00033
K4 0.00002 0.00004 0.00069
K5 -0.00075 -0.00312 0.00187
K6 -0.00014 -0.00021 -0.00006
Rb1 -0.00002 0.00010 -0.00043
Rb2 -0.00002 -0.00006 -0.00040
Rb3 -0.00009 -0.00009 0.00010
Rb4 0.00008 -0.00030 0.00008
Rb5 -0.00007 -0.00001 0.00033
Rb6 0.00019 0.00003 0.00043
Rb7 0.00029 0.00006 0.00025
Cs1 0.00035 -0.00017 -0.00148
Cs2 0.01458 0.03510 -0.00648
Cs3 0.00025 0.00083 0.00004
Cs4 -0.00029 0.00036 -0.00160
Cs5 -0.00073 -0.00002 0.00015
Cs6 0.00019 -0.00389 0.00160
Cs7 -0.00007 -0.00009 0.00037
Tl1 0.00021 0.00029 0.00027
Tl2 0.00037 -0.00307 -0.00436
Tl3 -0.00014 -0.00007 0.00009
Tl4 0.00011 -0.00010 0.00035
Tl5 0.00037 0.00031 -0.00040
Tl6 -0.00016 -0.00011 0.00016
Tl7 0.00044 -0.00022 -0.00018

Cs2 moved by 0.00009 0.00042 0.01499
N1 0.00122 -0.00393 0.01107
N2 0.00318 -0.00020 -0.00129
N3 -0.00125 -0.00021 0.00484
N4 0.00490 -0.00376 0.00103
N5 -0.00410 0.00472 0.00904
N6 -0.00215 -0.00267 0.00281
N7 -0.00557 -0.00243 -0.00378
N8 0.00290 -0.00293 -0.00657
N9 0.00081 0.00470 -0.00214
K1 -0.00084 -0.00006 0.00059
K2 -0.00024 -0.00003 0.00029
K3 0.00007 -0.00002 0.00052
K4 -0.00001 -0.00010 0.00094
K5 -0.00103 -0.00216 0.00036
K6 0.00117 -0.00099 0.00029
Rb1 -0.00003 0.00007 -0.00058
Rb2 -0.00004 -0.00005 -0.00043
Rb3 -0.00009 -0.00008 0.00002
Rb4 0.00014 -0.00026 0.00012
Rb5 -0.00005 -0.00001 0.00033
Rb6 0.00019 0.00002 0.00039
Rb7 0.00013 0.00006 0.00039
Cs1 -0.00007 0.00184 -0.00062
Cs2 0.00147 0.00549 -0.02874
Cs3 0.00043 0.00063 0.00026
Cs4 0.00019 -0.00056 -0.00019
Cs5 -0.00196 -0.00062 0.00001
Cs6 0.00032 0.00013 -0.00067
Cs7 -0.00023 0.00010 0.00053
Tl1 0.00127 -0.00035 0.00795
Tl2 -0.00090 0.00460 0.00502
Tl3 0.00006 0.00002 0.00008
Tl4 0.00037 -0.00015 -0.00016
Tl5 -0.00006 -0.00017 -0.00025
Tl6 -0.00086 -0.00031 -0.00009
Tl7 0.00065 -0.00030 -0.00134

Cs2 moved by -0.00009 -0.00042 -0.01499
N1 -0.00245 0.00346 -0.01077
N2 0.00225 -0.00490 -0.00558
N3 0.00351 -0.00214 -0.00265
N4 -0.00766 0.00631 -0.00245
N5 -0.00164 0.00072 0.00089
N6 0.00046 -0.00003 0.00103
N7 0.00650 0.00220 0.00490
N8 -0.00223 0.00186 0.00464
N9 -0.00005 -0.00216 -0.00188
K1 0.00050 -0.00024 -0.00098
K2 -0.00006 0.00007 -0.00020
K3 0.00024 0.00008 0.00011
K4 0.00010 0.00016 0.00042
K5 0.00078 0.00200 -0.00059
K6 -0.00112 0.00132 -0.00049
Rb1 0.00001 0.00007 -0.00044
Rb2 -0.00006 -0.00005 -0.00031
Rb3 -0.00009 -0.00007 0.00014
Rb4 0.00007 -0.00035 0.00003
Rb5 -0.00011 -0.00001 0.00035
Rb6 0.00018 0.00003 0.00048
Rb7 0.00046 0.00013 0.00028
Cs1 -0.00079 -0.00092 -0.00143
Cs2 -0.00141 -0.00469 0.02899
Cs3 0.00008 -0.00061 0.00015
Cs4 0.00008 0.00122 -0.00238
Cs5 0.00218 0.00005 -0.00035
Cs6 0.00026 0.00026 0.00029
Cs7 0.00000 -0.00019 0.00016
Tl1 -0.00103 0.00020 -0.00811
Tl2 0.00079 -0.00495 -0.00566
Tl3 -0.00013 0.00019 0.00013
Tl4 -0.00032 0.00029 0.00041
Tl5 0.00043 0.00042 -0.00046
Tl6 0.00039 0.00024 0.00084
Tl7 -0.00011 0.00001 0.00052

Cs3 moved by 0.01500 -0.00004 -0.00001
N1 0.00822 0.00250 0.01260
N2 0.00183 -0.00248 -0.00279
N3 0.01000 -0.00995 0.00360
N4 -0.00766 0.01049 -0.00717
N5 -0.00204 0.00148 0.00620
N6 0.00178 -0.00425 0.00348
N7 0.00291 -0.00322 -0.00147
N8 0.00173 -0.00170 -0.00288
N9 0.00142 0.00629 -0.00464
K1 -0.00065 -0.00128 0.00115
K2 -0.00017 -0.00012 0.00017
K3 0.00015 0.00003 0.00038
K4 0.00003 -0.00001 0.00081
K5 0.00038 -0.00319 -0.00094
K6 0.00015 0.00174 -0.00024
Rb1 -0.00002 0.00004 -0.00043
Rb2 -0.00003 -0.00005 -0.00033
Rb3 -0.00008 -0.00007 0.00007
Rb4 0.00010 -0.00028 0.00010
Rb5 -0.00006 -0.00002 0.00034
Rb6 0.00018 0.00002 0.00042
Rb7 0.00014 0.00044 0.00086
Cs1 0.00040 0.00016 -0.00057
Cs2 0.00242 -0.00087 0.00022
Cs3 -0.02554 0.00254 -0.00373
Cs4 -0.00087 0.00023 -0.00169
Cs5 0.00046 -0.00048 0.00038
Cs6 0.00032 0.00160 -0.00118
Cs7 -0.00009 0.00006 0.00053
Tl1 -0.00031 -0.00015 0.00014
Tl2 0.00246 0.00016 0.00168
Tl3 0.00040 0.00024 -0.00060
Tl4 0.00008 0.00004 -0.00002
Tl5 0.00013 0.00033 -0.00037
Tl6 -0.00020 -0.00026 0.00050
Tl7 0.00200 -0.00003 -0.00453

Cs3 moved by -0.01500 0.00004 0.00001
N1 -0.00917 -0.00270 -0.01227
N2 0.00353 -0.00259 -0.00400
N3 -0.00793 0.00777 -0.00156
N4 0.00483 -0.00792 0.00579
N5 -0.00371 0.00399 0.00375
N6 -0.00346 0.00159 0.00038
N7 -0.00160 0.00292 0.00293
N8 -0.00096 0.00062 0.00086
N9 -0.00068 -0.00381 0.00065
K1 0.00030 0.00097 -0.00151
K2 -0.00014 0.00016 -0.00008
K3 0.00016 0.00003 0.00026
K4 0.00006 0.00007 0.00056
K5 -0.00064 0.00300 0.00069
K6 -0.00009 -0.00143 0.00002
Rb1 0.00001 0.00010 -0.00058
Rb2 -0.00008 -0.00005 -0.00041
Rb3 -0.00009 -0.00009 0.00010
Rb4 0.00011 -0.00033 0.00005
Rb5 -0.00010 -0.00001 0.00034
Rb6 0.00018 0.00003 0.00046
Rb7 0.00045 -0.00025 -0.00018
Cs1 -0.00127 0.00077 -0.00149
Cs2 -0.00232 0.00118 -0.00016
Cs3 0.02570 -0.00245 0.00364
Cs4 0.00112 0.00045 -0.00088
Cs5 -0.00023 -0.00012 -0.00073
Cs6 0.00025 -0.00125 0.00085
Cs7 -0.00014 -0.00014 0.00016
Tl1 0.00059 -0.00005 0.00005
Tl2 -0.00274 -0.00038 -0.00223
Tl3 -0.00044 -0.00003 0.00082
Tl4 -0.00001 0.00011 0.00026
Tl5 0.00024 -0.00008 -0.00032
Tl6 -0.00029 0.00019 0.00025
Tl7 -0.00143 -0.00027 0.00360

Cs3 moved by 0.00594 0.01377 0.00003
N1 0.00349 -0.00028 0.00575
N2 0.00441 -0.00519 -0.00674
N3 0.00165 -0.00164 0.00100
N4 -0.00122 0.00310 -0.00252
N5 -0.00227 0.00691 0.00330
N6 -0.00412 -0.00259 0.00281
N7 0.00096 0.00261 -0.00125
N8 -0.00328 0.00468 0.00406
N9 0.00580 0.01283 -0.00728
K1 -0.00132 0.00020 -0.00236
K2 -0.00019 -0.00010 0.00005
K3 0.00017 0.00004 0.00024
K4 0.00006 0.00005 0.00062
K5 -0.00265 0.00280 0.00029
K6 0.00115 0.00313 -0.00120
Rb1 0.00000 0.00006 -0.00052
Rb2 -0.00002 -0.00002 -0.00038
Rb3 -0.00009 -0.00008 0.00008
Rb4 0.00010 -0.00031 0.00006
Rb5 -0.00008 -0.00002 0.00036
Rb6 0.00017 0.00003 0.00045
Rb7 0.00043 0.00036 0.00102
Cs1 -0.00046 0.00138 -0.00102
Cs2 0.00081 -0.00099 0.00068
Cs3 -0.00758 -0.02928 0.00098
Cs4 -0.00011 0.00013 -0.00126
Cs5 0.00088 0.00056 0.00322
Cs6 0.00112 0.00160 -0.00061
Cs7 -0.00010 -0.00002 0.00035
Tl1 0.00013 0.00019 0.00045
Tl2 0.00129 0.00000 0.00112
Tl3 0.00017 0.00022 0.00007
Tl4 -0.00015 0.00012 0.00011
Tl5 0.00003 0.00021 -0.00037
Tl6 0.00004 -0.00031 0.00047
Tl7 0.00074 -0.00038 -0.00197

Cs3 moved by -0.00594 -0.01377 -0.00003
N1 -0.00457 0.00002 -0.00568
N2 0.00097 0.00008 -0.00008
N3 0.00052 -0.00064 0.00099
N4 -0.00167 -0.00045 0.00106
N5 -0.00362 -0.00112 0.00665
N6 0.00250 -0.00065 0.00106
N7 0.00004 -0.00287 0.00247
N8 0.00402 -0.00567 -0.00605
N9 -0.00525 -0.01063 0.00352
K1 0.00095 -0.00053 0.00200
K2 -0.00012 0.00014 0.00004
K3 0.00014 0.00002 0.00040
K4 0.00002 0.00002 0.00075
K5 0.00242 -0.00298 -0.00054
K6 -0.00107 -0.00281 0.00099
Rb1 -0.00001 0.00008 -0.00050
Rb2 -0.00008 -0.00008 -0.00037
Rb3 -0.00009 -0.00008 0.00009
Rb4 0.00011 -0.00030 0.00009
Rb5 -0.00008 0.00000 0.00032
Rb6 0.00019 0.00003 0.00042
Rb7 0.00017 -0.00016 -0.00035
Cs1 -0.00043 -0.00047 -0.00105
Cs2 -0.00070 0.00128 -0.00065
Cs3 0.00829 0.02981 -0.00086
Cs4 0.00037 0.00055 -0.00130
Cs5 -0.00063 -0.00111 -0.00351
Cs6 -0.00054 -0.00123 0.00026
Cs7 -0.00013 -0.00007 0.00034
Tl1 0.00014 -0.00038 -0.00026
Tl2 -0.00145 -0.00018 -0.00161
Tl3 -0.00023 0.00000 0.00015
Tl4 0.00021 0.00004 0.00014
Tl5 0.00034 0.00004 -0.00032
Tl6 -0.00052 0.00023 0.00028
Tl7 -0.00022 0.00008 0.00115

Cs3 moved by 0.00009 0.00042 0.01499
N1 0.00810 0.00191 0.00832
N2 0.00217 -0.00246 -0.00216
N3 -0.00916 0.00818 -0.00193
N4 0.00522 -0.00830 0.01367
N5 -0.00326 0.00470 0.00562
N6 -0.00046 -0.00275 0.00759
N7 0.00145 -0.00321 0.00558
N8 0.00119 -0.00082 -0.00238
N9 -0.00077 -0.00087 -0.00331
K1 0.00117 -0.00287 0.00307
K2 -0.00021 0.00013 0.00023
K3 0.00030 -0.00002 0.00060
K4 -0.00005 -0.00005 0.00088
K5 -0.00151 0.00245 -0.00040
K6 0.00001 0.00013 -0.00023
Rb1 0.00000 0.00013 -0.00051
Rb2 -0.00008 -0.00006 -0.00046
Rb3 -0.00009 -0.00007 0.00007
Rb4 0.00013 -0.00027 0.00014
Rb5 -0.00006 0.00000 0.00034
Rb6 0.00018 0.00002 0.00044
Rb7 0.00061 0.00086 0.00181
Cs1 0.00009 0.00026 -0.00031
Cs2 0.00058 0.00007 0.00009
Cs3 -0.00371 0.00178 -0.04127
Cs4 0.00032 0.00001 -0.00181
Cs5 0.00126 0.00103 0.00153
Cs6 -0.00071 -0.00005 -0.00035
Cs7 -0.00019 0.00004 0.00047
Tl1 0.00005 -0.00018 -0.00027
Tl2 0.00072 0.00030 0.00027
Tl3 0.00006 0.00009 0.00011
Tl4 0.00012 0.00011 0.00035
Tl5 0.00032 -0.00009 -0.00024
Tl6 -0.00035 -0.00013 -0.00014
Tl7 -0.00347 0.00000 0.00462

Cs3 moved by -0.00009 -0.00042 -0.01499
N1 -0.00897 -0.00217 -0.00814
N2 0.00318 -0.00260 -0.00462
N3 0.01110 -0.01030 0.00406
N4 -0.00821 0.01082 -0.01454
N5 -0.00251 0.00073 0.00433
N6 -0.00124 -0.00001 -0.00376
N7 -0.00019 0.00298 -0.00402
N8 -0.00039 -0.00028 0.00034
N9 0.00151 0.00337 -0.00069
K1 -0.00156 0.00262 -0.00348
K2 -0.00010 -0.00009 -0.00014
K3 0.00001 0.00008 0.00003
K4 0.00013 0.00011 0.00049
K5 0.00126 -0.00263 0.00018
K6 0.00004 0.00018 0.00003
Rb1 -0.00001 0.00001 -0.00051
Rb2 -0.00002 -0.00004 -0.00028
Rb3 -0.00009 -0.00008 0.00010
Rb4 0.00008 -0.00034 0.00001
Rb5 -0.00010 -0.00002 0.00033
Rb6 0.00018 0.00004 0.00044
Rb7 -0.00003 -0.00069 -0.00117
Cs1 -0.00094 0.00065 -0.00174
Cs2 -0.00044 0.00021 -0.00006
Cs3 0.00384 -0.00172 0.04083
Cs4 -0.00006 0.00066 -0.00077
Cs5 -0.00101 -0.00157 -0.00185
Cs6 0.00131 0.00043 -0.00002
Cs7 -0.00004 -0.00013 0.00022
Tl1 0.00022 -0.00002 0.00045
Tl2 -0.00091 -0.00049 -0.00075
Tl3 -0.00009 0.00012 0.00009
Tl4 -0.00005 0.00004 -0.00011
Tl5 0.00004 0.00035 -0.00046
Tl6 -0.00013 0.00005 0.00090
Tl7 0.00419 -0.00029 -0.00570

Cs4 moved by 0.01500 -0.00004 -0.00001
N1 -0.00126 -0.00056 -0.00484
N2 0.00248 -0.00243 -0.00302
N3 -0.00506 0.00871 -0.00942
N4 0.01046 -0.01004 0.00261
N5 -0.00296 0.00295 0.00515
N6 -0.00082 -0.00110 0.00215
N7 0.00805 0.00206 0.01217
N8 0.00071 -0.00087 -0.00150
N9 0.00006 0.00104 -0.00198
K1 -0.00018 -0.00017 -0.00018
K2 -0.00016 0.00002 0.00003
K3 0.00015 0.00004 0.00031
K4 0.00004 0.00003 0.00068
K5 -0.00014 -0.00016 -0.00023
K6 0.00004 0.00015 -0.00015
Rb1 0.00017 0.00053 -0.00035
Rb2 0.00191 0.00006 -0.00069
Rb3 -0.00017 -0.00026 -0.00017
Rb4 0.00010 -0.00031 0.00009
Rb5 -0.00016 -0.00002 0.00029
Rb6 0.00021 0.00005 0.00045
Rb7 0.00029 0.00010 0.00033
Cs1 -0.00074 0.00079 -0.00102
Cs2 0.00048 0.00042 0.00006
Cs3 -0.00074 0.00018 0.00040
Cs4 -0.01496 -0.00124 -0.00090
Cs5 0.00109 0.00018 0.00004
Cs6 0.00089 0.00004 -0.00039
Cs7 -0.00013 -0.00004 0.00034
Tl1 0.00014 -0.00008 0.00010
Tl2 -0.00003 -0.00011 -0.00025
Tl3 -0.00003 0.00011 0.00014
Tl4 0.00003 0.00006 0.00013
Tl5 0.00021 0.00011 -0.00032
Tl6 -0.00025 -0.00004 0.00037
Tl7 0.00029 -0.00015 -0.00043

Cs4 moved by -0.01500 0.00004 0.00001
N1 0.00005 0.00021 0.00479
N2 0.00290 -0.00266 -0.00380
N3 0.00716 -0.01086 0.01119
N4 -0.01316 0.01253 -0.00405
N5 -0.00281 0.00250 0.00480
N6 -0.00084 -0.00153 0.00165
N7 -0.00718 -0.00228 -0.01118
N8 0.00006 -0.00020 -0.00049
N9 0.00065 0.00140 -0.00196
K1 -0.00018 -0.00013 -0.00019
K2 -0.00014 0.00003 0.00005
K3 0.00016 0.00003 0.00032
K4 0.00004 0.00003 0.00069
K5 -0.00012 -0.00001 -0.00001
K6 0.00003 0.00016 -0.00006
Rb1 -0.00019 -0.00037 -0.00066
Rb2 -0.00201 -0.00017 -0.00003
Rb3 -0.00001 0.00010 0.00033
Rb4 0.00010 -0.00030 0.00006
Rb5 0.00000 0.00000 0.00038
Rb6 0.00016 0.00001 0.00042
Rb7 0.00030 0.00009 0.00033
Cs1 -0.00013 0.00013 -0.00105
Cs2 -0.00037 -0.00013 -0.00003
Cs3 0.00125 -0.00016 0.00002
Cs4 0.01528 0.00207 -0.00112
Cs5 -0.00085 -0.00076 -0.00041
Cs6 -0.00029 0.00034 0.00002
Cs7 -0.00010 -0.00004 0.00035
Tl1 0.00014 -0.00011 0.00009
Tl2 -0.00012 -0.00008 -0.00022
Tl3 -0.00003 0.00011 0.00008
Tl4 0.00004 0.00009 0.00012
Tl5 0.00016 0.00014 -0.00037
Tl6 -0.00023 -0.00004 0.00039
Tl7 0.00026 -0.00015 -0.00041

Cs4 moved by 0.00594 0.01377 0.00003
N1 -0.00079 0.00192 -0.00262
N2 0.00228 -0.00245 -0.00269
N3 -0.00021 0.00217 -0.00085
N4 0.00138 -0.00197 -0.00040
N5 -0.00308 0.00279 0.00535
N6 -0.00017 -0.00028 0.00195
N7 0.00556 0.00037 0.00844
N8 0.00067 -0.00081 -0.00168
N9 -0.00030 -0.00031 -0.00153
K1 -0.00019 -0.00017 -0.00022
K2 -0.00016 0.00001 0.00005
K3 0.00014 0.00003 0.00031
K4 0.00006 0.00001 0.00067
K5 -0.00021 -0.00011 -0.00020
K6 0.00011 0.00023 -0.00004
Rb1 0.00049 0.00234 -0.00085
Rb2 0.00080 -0.00015 -0.00096
Rb3 -0.00026 0.00014 0.00085
Rb4 0.00010 -0.00033 0.00010
Rb5 -0.00014 -0.00004 0.00029
Rb6 0.00020 0.00011 0.00019
Rb7 0.00029 0.00009 0.00033
Cs1 -0.00059 0.00197 -0.00138
Cs2 0.00008 0.00028 -0.00078
Cs3 -0.00024 -0.00009 -0.00002
Cs4 -0.00732 -0.00625 -0.00482
Cs5 0.00022 -0.00017 -0.00065
Cs6 0.00115 0.00066 0.00099
Cs7 -0.00012 -0.00003 0.00033
Tl1 0.00012 -0.00009 0.00014
Tl2 -0.00008 -0.00007 -0.00024
Tl3 0.00001 0.00013 0.00015
Tl4 0.00004 0.00007 0.00013
Tl5 0.00019 0.00017 -0.00036
Tl6 -0.00024 -0.00004 0.00041
Tl7 0.00021 -0.00016 -0.00037

Cs4 moved by -0.00594 -0.01377 -0.00003
N1 -0.00035 -0.00223 0.00265
N2 0.00309 -0.00264 -0.00412
N3 0.00233 -0.00442 0.00286
N4 -0.00428 0.00460 -0.00099
N5 -0.00269 0.00266 0.00461
N6 -0.00147 -0.00235 0.00184
N7 -0.00467 -0.00054 -0.00738
N8 0.00010 -0.00027 -0.00031
N9 0.00100 0.00274 -0.00240
K1 -0.00018 -0.00013 -0.00015
K2 -0.00015 0.00003 0.00004
K3 0.00017 0.00003 0.00033
K4 0.00002 0.00005 0.00069
K5 -0.00005 -0.00006 -0.00004
K6 -0.00004 0.00009 -0.00017
Rb1 -0.00048 -0.00222 -0.00014
Rb2 -0.00091 0.00005 0.00022
Rb3 0.00008 -0.00030 -0.00068
Rb4 0.00010 -0.00028 0.00004
Rb5 -0.00002 0.00002 0.00038
Rb6 0.00017 -0.00006 0.00068
Rb7 0.00029 0.00010 0.00034
Cs1 -0.00029 -0.00104 -0.00070
Cs2 0.00002 0.00000 0.00081
Cs3 0.00075 0.00011 0.00042
Cs4 0.00773 0.00695 0.00236
Cs5 0.00004 -0.00040 0.00029
Cs6 -0.00056 -0.00028 -0.00137
Cs7 -0.00011 -0.00006 0.00036
Tl1 0.00015 -0.00010 0.00005
Tl2 -0.00006 -0.00013 -0.00023
Tl3 -0.00007 0.00008 0.00007
Tl4 0.00003 0.00008 0.00012
Tl5 0.00018 0.00008 -0.00033
Tl6 -0.00024 -0.00003 0.00035
Tl7 0.00033 -0.00013 -0.00047

Cs4 moved by 0.00009 0.00042 0.01499
N1 -0.00203 -0.00014 0.00094
N2 0.00286 -0.00232 -0.00365
N3 0.00485 -0.00791 0.01155
N4 -0.01142 0.01021 -0.00194
N5 -0.00275 0.00295 0.00473
N6 -0.00075 -0.00101 0.00162
N7 0.00832 0.00231 0.00970
N8 0.00030 -0.00103 -0.00064
N9 0.00009 0.00101 -0.00155
K1 -0.00017 -0.00016 -0.00023
K2 -0.00015 0.00004 0.00003
K3 0.00019 0.00005 0.00033
K4 0.00003 0.00005 0.00070
K5 -0.00014 -0.00017 -0.00028
K6 0.00003 0.00015 -0.00016
Rb1 0.00021 -0.00094 -0.00016
Rb2 -0.00036 -0.00049 0.00063
Rb3 -0.00036 0.00093 0.00117
Rb4 0.00011 -0.00029 0.00011
Rb5 -0.00013 -0.00009 0.00013
Rb6 0.00020 -0.00014 0.00103
Rb7 0.00030 0.00009 0.00031
Cs1 -0.00035 -0.00048 -0.00085
Cs2 0.00055 0.00027 0.00107
Cs3 -0.00015 0.00020 -0.00033
Cs4 0.00009 -0.00361 -0.02483
Cs5 0.00030 0.00057 0.00009
Cs6 0.00025 0.00021 0.00042
Cs7 -0.00010 -0.00008 0.00034
Tl1 0.00012 -0.00011 -0.00004
Tl2 -0.00008 -0.00020 -0.00015
Tl3 0.00002 0.00011 0.00014
Tl4 0.00003 0.00004 0.00008
Tl5 0.00017 0.00021 -0.00038
Tl6 -0.00020 -0.00005 0.00039
Tl7 0.00012 -0.00020 -0.00030

Cs4 moved by -0.00009 -0.00042 -0.01499
N1 0.00075 -0.00030 -0.00116
N2 0.00251 -0.00277 -0.00317
N3 -0.00247 0.00565 -0.00995
N4 0.00867 -0.00769 0.00047
N5 -0.00302 0.00248 0.00523
N6 -0.00089 -0.00162 0.00218
N7 -0.00754 -0.00252 -0.00867
N8 0.00046 -0.00003 -0.00135
N9 0.00061 0.00143 -0.00240
K1 -0.00020 -0.00015 -0.00014
K2 -0.00016 0.00001 0.00005
K3 0.00012 0.00002 0.00031
K4 0.00005 0.00001 0.00066
K5 -0.00013 0.00000 0.00004
K6 0.00003 0.00017 -0.00004
Rb1 -0.00023 0.00108 -0.00086
Rb2 0.00025 0.00038 -0.00137
Rb3 0.00018 -0.00107 -0.00098
Rb4 0.00010 -0.00033 0.00003
Rb5 -0.00003 0.00007 0.00054
Rb6 0.00016 0.00019 -0.00014
Rb7 0.00029 0.00010 0.00036
Cs1 -0.00052 0.00141 -0.00121
Cs2 -0.00046 0.00003 -0.00106
Cs3 0.00067 -0.00019 0.00073
Cs4 0.00018 0.00457 0.02313
Cs5 -0.00006 -0.00116 -0.00042
Cs6 0.00036 0.00016 -0.00081
Cs7 -0.00013 -0.00001 0.00035
Tl1 0.00015 -0.00008 0.00022
Tl2 -0.00006 0.00001 -0.00032
Tl3 -0.00008 0.00010 0.00008
Tl4 0.00004 0.00011 0.00017
Tl5 0.00020 0.00004 -0.00032
Tl6 -0.00028 -0.00003 0.00037
Tl7 0.00042 -0.00009 -0.00054

Cs5 moved by 0.01500 -0.00004 -0.00001
N1 0.01171 -0.00058 0.01265
N2 0.00456 -0.00446 -0.00556
N3 0.02131 -0.01010 0.00734
N4 -0.01213 0.01803 -0.00574
N5 -0.00272 0.00234 0.00345
N6 0.00217 0.00543 -0.00348
N7 -0.00646 -0.00656 -0.01371
N8 0.00240 -0.00084 0.00622
N9 0.00097 -0.00270 0.00228
K1 -0.00016 -0.00006 0.00021
K2 -0.00016 0.00002 0.00006
K3 0.00017 0.00003 0.00036
K4 0.00003 0.00003 0.00072
K5 -0.00002 -0.00017 0.00055
K6 -0.00011 0.00017 0.00020
Rb1 -0.00018 -0.00007 -0.00082
Rb2 -0.00011 -0.00007 -0.00033
Rb3 -0.00015 -0.00009 0.00005
Rb4 0.00011 -0.00031 0.00009
Rb5 -0.00007 -0.00001 0.00034
Rb6 0.00016 0.00004 0.00041
Rb7 0.00027 0.00008 0.00041
Cs1 0.00115 0.00012 -0.00141
Cs2 0.00251 0.00003 -0.00209
Cs3 0.00061 0.00068 0.00133
Cs4 0.00109 0.00001 -0.00109
Cs5 -0.02510 0.00059 -0.00135
Cs6 -0.00190 -0.00167 -0.00071
Cs7 -0.00011 -0.00003 0.00036
Tl1 0.00007 -0.00021 0.00007
Tl2 -0.00025 0.00003 -0.00027
Tl3 -0.00003 0.00016 0.00006
Tl4 0.00007 0.00012 0.00008
Tl5 0.00018 0.00008 -0.00037
Tl6 -0.00029 0.00005 0.00028
Tl7 0.00040 -0.00012 -0.00058

Cs5 moved by -0.01500 0.00004 0.00001
N1 -0.01265 0.00013 -0.01248
N2 0.00071 -0.00058 -0.00130
N3 -0.01964 0.00772 -0.00546
N4 0.00932 -0.01564 0.00438
N5 -0.00307 0.00312 0.00653
N6 -0.00383 -0.00803 0.00726
N7 0.00739 0.00625 0.01475
N8 -0.00171 -0.00018 -0.00839
N9 -0.00011 0.00528 -0.00635
K1 -0.00020 -0.00025 -0.00057
K2 -0.00014 0.00003 0.00003
K3 0.00014 0.00004 0.00028
K4 0.00005 0.00003 0.00064
K5 -0.00024 0.00000 -0.00080
K6 0.00018 0.00014 -0.00040
Rb1 0.00017 0.00020 -0.00021
Rb2 0.00001 -0.00003 -0.00042
Rb3 -0.00003 -0.00007 0.00012
Rb4 0.00010 -0.00030 0.00006
Rb5 -0.00009 -0.00001 0.00033
Rb6 0.00020 0.00001 0.00046
Rb7 0.00031 0.00010 0.00026
Cs1 -0.00201 0.00083 -0.00066
Cs2 -0.00237 0.00025 0.00207
Cs3 -0.00008 -0.00066 -0.00089
Cs4 -0.00084 0.00065 -0.00146
Cs5 0.02563 -0.00078 0.00146
Cs6 0.00250 0.00201 0.00035
Cs7 -0.00012 -0.00005 0.00032
Tl1 0.00020 0.00002 0.00012
Tl2 0.00010 -0.00022 -0.00021
Tl3 -0.00003 0.00006 0.00016
Tl4 0.00000 0.00003 0.00017
Tl5 0.00019 0.00017 -0.00032
Tl6 -0.00019 -0.00012 0.00048
Tl7 0.00014 -0.00017 -0.00026

Cs5 moved by 0.00594 0.01377 0.00003
N1 -0.00770 -0.00171 -0.00628
N2 0.00206 -0.00077 -0.00165
N3 0.02122 -0.01157 0.00656
N4 -0.01161 0.02269 -0.00480
N5 -0.00267 0.00300 0.00553
N6 0.00637 0.00849 -0.00611
N7 0.00396 0.00860 0.00853
N8 0.00079 -0.00225 -0.00297
N9 -0.00521 -0.00434 0.00479
K1 -0.00014 -0.00025 -0.00020
K2 -0.00015 0.00001 0.00005
K3 0.00017 0.00003 0.00035
K4 0.00005 0.00003 0.00071
K5 -0.00056 0.00006 0.00000
K6 0.00054 0.00049 -0.00008
Rb1 -0.00027 0.00048 0.00043
Rb2 -0.00009 -0.00001 -0.00066
Rb3 -0.00013 -0.00010 -0.00003
Rb4 0.00010 -0.00031 0.00009
Rb5 -0.00008 -0.00001 0.00034
Rb6 0.00018 0.00004 0.00045
Rb7 0.00027 0.00010 0.00041
Cs1 0.00048 0.00097 -0.00101
Cs2 0.00008 0.00024 -0.00111
Cs3 0.00023 0.00118 0.00179
Cs4 0.00094 0.00013 -0.00042
Cs5 -0.00922 -0.02681 -0.00273
Cs6 0.00030 0.00174 -0.00213
Cs7 -0.00010 -0.00003 0.00035
Tl1 0.00011 -0.00020 0.00007
Tl2 -0.00017 -0.00018 0.00017
Tl3 0.00010 0.00015 0.00003
Tl4 0.00006 0.00013 0.00007
Tl5 0.00015 0.00014 -0.00043
Tl6 -0.00026 -0.00002 0.00041
Tl7 0.00018 -0.00016 -0.00047

Cs5 moved by -0.00594 -0.01377 -0.00003
N1 0.00657 0.00138 0.00635
N2 0.00332 -0.00433 -0.00519
N3 -0.01954 0.00929 -0.00470
N4 0.00855 -0.02078 0.00349
N5 -0.00312 0.00248 0.00442
N6 -0.00797 -0.01101 0.00980
N7 -0.00283 -0.00900 -0.00746
N8 0.00001 0.00115 0.00103
N9 0.00608 0.00692 -0.00883
K1 -0.00023 -0.00005 -0.00017
K2 -0.00015 0.00003 0.00004
K3 0.00014 0.00003 0.00029
K4 0.00003 0.00003 0.00066
K5 0.00031 -0.00024 -0.00024
K6 -0.00048 -0.00018 -0.00012
Rb1 0.00025 -0.00034 -0.00144
Rb2 -0.00002 -0.00009 -0.00008
Rb3 -0.00005 -0.00006 0.00020
Rb4 0.00011 -0.00030 0.00006
Rb5 -0.00008 -0.00001 0.00033
Rb6 0.00019 0.00001 0.00042
Rb7 0.00031 0.00008 0.00026
Cs1 -0.00134 -0.00004 -0.00107
Cs2 0.00002 0.00006 0.00115
Cs3 0.00028 -0.00117 -0.00143
Cs4 -0.00069 0.00053 -0.00216
Cs5 0.00977 0.02698 0.00278
Cs6 0.00029 -0.00131 0.00174
Cs7 -0.00013 -0.00006 0.00034
Tl1 0.00016 0.00000 0.00012
Tl2 0.00002 -0.00001 -0.00064
Tl3 -0.00016 0.00006 0.00019
Tl4 0.00001 0.00002 0.00018
Tl5 0.00022 0.00011 -0.00026
Tl6 -0.00022 -0.00005 0.00035
Tl7 0.00036 -0.00014 -0.00037

Cs5 moved by 0.00009 0.00042 0.01499
N1 -0.00118 0.00001 -0.00031
N2 0.00241 -0.00198 -0.00257
N3 0.00106 0.00101 0.00186
N4 0.00041 0.00048 -0.00069
N5 -0.00574 0.00456 0.00751
N6 -0.00495 -0.00675 0.00512
N7 -0.00055 0.00363 0.00353
N8 0.00710 -0.00515 -0.00008
N9 0.00316 0.00412 -0.00218
K1 -0.00017 -0.00010 0.00008
K2 -0.00014 0.00003 0.00005
K3 0.00018 0.00004 0.00034
K4 0.00004 0.00003 0.00071
K5 0.00020 -0.00025 0.00004
K6 -0.00055 -0.00065 0.00057
Rb1 -0.00045 0.00134 0.00159
Rb2 -0.00007 -0.00039 0.00001
Rb3 -0.00013 -0.00010 -0.00018
Rb4 0.00010 -0.00030 0.00010
Rb5 -0.00007 -0.00002 0.00029
Rb6 0.00020 0.00004 0.00042
Rb7 0.00029 0.00010 0.00030
Cs1 -0.00015 0.00061 -0.00074
Cs2 -0.00128 0.00036 0.00018
Cs3 0.00080 0.00342 0.00181
Cs4 0.00037 -0.00028 -0.00098
Cs5 -0.00136 -0.00355 -0.01577
Cs6 0.00023 -0.00005 -0.00057
Cs7 -0.00012 -0.00006 0.00035
Tl1 0.00020 -0.00015 -0.00008
Tl2 -0.00019 -0.00009 -0.00031
Tl3 0.00000 0.00009 0.00004
Tl4 0.00010 0.00007 0.00009
Tl5 0.00019 0.00015 -0.00030
Tl6 -0.00026 0.00003 0.00033
Tl7 0.00032 -0.00025 -0.00055

Cs5 moved by -0.00009 -0.00042 -0.01499
N1 0.00007 -0.00026 0.00037
N2 0.00301 -0.00314 -0.00428
N3 0.00114 -0.00328 0.00019
N4 -0.00331 0.00222 -0.00076
N5 -0.00006 0.00090 0.00230
N6 0.00333 0.00418 -0.00130
N7 0.00153 -0.00388 -0.00233
N8 -0.00656 0.00420 -0.00201
N9 -0.00241 -0.00165 -0.00187
K1 -0.00019 -0.00020 -0.00045
K2 -0.00016 0.00001 0.00003
K3 0.00013 0.00003 0.00029
K4 0.00004 0.00003 0.00065
K5 -0.00046 0.00007 -0.00029
K6 0.00063 0.00098 -0.00080
Rb1 0.00042 -0.00117 -0.00257
Rb2 -0.00003 0.00028 -0.00074
Rb3 -0.00004 -0.00006 0.00034
Rb4 0.00010 -0.00031 0.00004
Rb5 -0.00009 0.00000 0.00038
Rb6 0.00017 0.00002 0.00046
Rb7 0.00030 0.00009 0.00037
Cs1 -0.00072 0.00031 -0.00132
Cs2 0.00140 -0.00006 -0.00015
Cs3 -0.00032 -0.00347 -0.00145
Cs4 -0.00011 0.00095 -0.00158
Cs5 0.00173 0.00282 0.01579
Cs6 0.00038 0.00042 0.00020
Cs7 -0.00010 -0.00003 0.00034
Tl1 0.00007 -0.00004 0.00027
Tl2 0.00004 -0.00010 -0.00017
Tl3 -0.00006 0.00012 0.00018
Tl4 -0.00004 0.00008 0.00016
Tl5 0.00018 0.00010 -0.00040
Tl6 -0.00023 -0.00011 0.00043
Tl7 0.00022 -0.00004 -0.00028

Cs6 moved by 0.01500 -0.00004 -0.00001
N1 -0.00913 -0.00983 -0.01921
N2 0.00975 0.00084 -0.00599
N3 -0.00982 0.01436 -0.00082
N4 0.01843 -0.00573 0.00468
N5 -0.00138 0.00051 0.00213
N6 0.00962 0.01117 -0.00273
N7 0.01749 0.00176 0.01714
N8 -0.00169 0.00553 0.00607
N9 -0.00538 -0.01753 0.00233
K1 -0.00018 -0.00007 0.00008
K2 -0.00015 0.00003 0.00013
K3 0.00020 0.00003 0.00045
K4 -0.00001 0.00001 0.00079
K5 0.00130 -0.00019 0.00116
K6 -0.00063 -0.00088 -0.00088
Rb1 0.00000 0.00004 -0.00046
Rb2 -0.00011 -0.00006 -0.00041
Rb3 -0.00011 -0.00006 0.00007
Rb4 0.00011 -0.00030 0.00015
Rb5 -0.00006 0.00000 0.00034
Rb6 0.00018 0.00002 0.00043
Rb7 0.00028 0.00011 0.00024
Cs1 0.00200 0.00103 -0.00150
Cs2 0.00051 0.00007 0.00004
Cs3 0.00029 0.00091 -0.00083
Cs4 0.00073 0.00100 -0.00136
Cs5 -0.00206 0.00068 -0.00027
Cs6 -0.03071 -0.00313 -0.00034
Cs7 -0.00010 -0.00004 0.00044
Tl1 0.00019 -0.00020 -0.00031
Tl2 0.00050 -0.00024 -0.00059
Tl3 -0.00019 0.00019 -0.00011
Tl4 0.00014 0.00003 -0.00013
Tl5 0.00006 0.00006 -0.00045
Tl6 -0.00021 0.00009 0.00023
Tl7 0.00011 -0.00020 -0.00046

Cs6 moved by -0.01500 0.00004 0.00001
N1 0.00796 0.00977 0.01955
N2 -0.00454 -0.00623 -0.00088
N3 0.01200 -0.01660 0.00275
N4 -0.02099 0.00863 -0.00584
N5 -0.00437 0.00494 0.00783
N6 -0.01096 -0.01382 0.00639
N7 -0.01688 -0.00183 -0.01607
N8 0.00241 -0.00662 -0.00805
N9 0.00619 0.01975 -0.00627
K1 -0.00018 -0.00023 -0.00045
K2 -0.00016 0.00002 -0.00004
K3 0.00011 0.00004 0.00019
K4 0.00009 0.00006 0.00057
K5 -0.00156 0.00000 -0.00142
K6 0.00069 0.00120 0.00067
Rb1 -0.00001 0.00010 -0.00056
Rb2 0.00000 -0.00005 -0.00034
Rb3 -0.00007 -0.00010 0.00010
Rb4 0.00010 -0.00031 0.00000
Rb5 -0.00010 -0.00002 0.00034
Rb6 0.00018 0.00004 0.00044
Rb7 0.00031 0.00008 0.00043
Cs1 -0.00289 -0.00011 -0.00054
Cs2 -0.00038 0.00019 -0.00002
Cs3 0.00022 -0.00087 0.00124
Cs4 -0.00046 -0.00034 -0.00120
Cs5 0.00233 -0.00122 -0.00009
Cs6 0.03111 0.00343 -0.00018
Cs7 -0.00013 -0.00005 0.00025
Tl1 0.00009 0.00001 0.00049
Tl2 -0.00064 0.00006 0.00010
Tl3 0.00012 0.00002 0.00033
Tl4 -0.00007 0.00012 0.00038
Tl5 0.00031 0.00019 -0.00025
Tl6 -0.00028 -0.00016 0.00052
Tl7 0.00044 -0.00010 -0.00038

Cs6 moved by 0.00594 0.01377 0.00003
N1 -0.00423 0.00334 0.00303
N2 0.01195 0.00214 -0.00679
N3 -0.00689 0.02590 0.00065
N4 0.01689 -0.00882 0.00590
N5 -0.00301 -0.00017 0.00349
N6 -0.00387 -0.00372 0.00685
N7 0.00331 0.00022 0.00054
N8 -0.00003 0.00787 0.00513
N9 0.00103 0.00496 -0.00608
K1 -0.00020 -0.00002 0.00025
K2 -0.00016 0.00004 0.00009
K3 0.00013 0.00002 0.00038
K4 0.00001 0.00000 0.00076
K5 0.00154 -0.00033 0.00100
K6 -0.00161 0.00021 0.00133
Rb1 -0.00002 0.00012 -0.00063
Rb2 -0.00006 -0.00007 -0.00041
Rb3 -0.00008 -0.00007 0.00010
Rb4 0.00011 -0.00030 0.00011
Rb5 -0.00007 0.00000 0.00031
Rb6 0.00018 0.00003 0.00041
Rb7 0.00025 0.00011 0.00029
Cs1 0.00041 0.00111 -0.00156
Cs2 -0.00024 0.00439 -0.00016
Cs3 0.00159 0.00122 -0.00046
Cs4 0.00023 0.00113 -0.00129
Cs5 -0.00243 0.00231 -0.00047
Cs6 -0.01511 -0.04234 -0.01044
Cs7 -0.00009 -0.00002 0.00038
Tl1 0.00022 -0.00023 -0.00018
Tl2 0.00009 0.00064 -0.00185
Tl3 -0.00030 0.00011 -0.00003
Tl4 0.00007 0.00016 -0.00001
Tl5 0.00017 0.00004 -0.00046
Tl6 -0.00020 0.00020 0.00030
Tl7 0.00039 -0.00017 -0.00042

Cs6 moved by -0.00594 -0.01377 -0.00003
N1 0.00300 -0.00368 -0.00291
N2 -0.00703 -0.00768 -0.00009
N3 0.00929 -0.02731 0.00146
N4 -0.01934 0.01149 -0.00701
N5 -0.00269 0.00567 0.00646
N6 0.00215 0.00094 -0.00302
N7 -0.00227 -0.00037 0.00067
N8 0.00059 -0.00915 -0.00717
N9 -0.00022 -0.00233 0.00210
K1 -0.00016 -0.00029 -0.00062
K2 -0.00015 0.00000 0.00000
K3 0.00018 0.00005 0.00026
K4 0.00008 0.00006 0.00061
K5 -0.00180 0.00017 -0.00127
K6 0.00169 0.00012 -0.00154
Rb1 0.00000 0.00003 -0.00040
Rb2 -0.00005 -0.00003 -0.00033
Rb3 -0.00010 -0.00008 0.00007
Rb4 0.00010 -0.00031 0.00004
Rb5 -0.00009 -0.00002 0.00036
Rb6 0.00019 0.00003 0.00046
Rb7 0.00034 0.00008 0.00038
Cs1 -0.00130 -0.00017 -0.00050
Cs2 0.00033 -0.00399 0.00016
Cs3 -0.00106 -0.00118 0.00086
Cs4 0.00004 -0.00046 -0.00125
Cs5 0.00268 -0.00294 0.00014
Cs6 0.01563 0.04232 0.00972
Cs7 -0.00014 -0.00007 0.00031
Tl1 0.00005 0.00004 0.00037
Tl2 -0.00024 -0.00083 0.00137
Tl3 0.00024 0.00010 0.00025
Tl4 -0.00001 -0.00001 0.00026
Tl5 0.00020 0.00021 -0.00024
Tl6 -0.00028 -0.00027 0.00046
Tl7 0.00015 -0.00012 -0.00042

Cs6 moved by 0.00009 0.00042 0.01499
N1 -0.00229 0.00518 0.00587
N2 0.00374 -0.00288 -0.00415
N3 -0.00255 0.00831 0.00141
N4 0.00766 -0.00108 0.00236
N5 -0.00382 0.00248 0.00593
N6 -0.00520 -0.00648 0.00649
N7 -0.00048 -0.00110 -0.00111
N8 0.00121 0.00084 -0.00123
N9 0.00222 0.00764 -0.00559
K1 -0.00019 0.00005 -0.00010
K2 -0.00018 0.00006 0.00011
K3 0.00023 0.00003 0.00043
K4 0.00000 0.00002 0.00068
K5 0.00166 0.00058 0.00084
K6 -0.00127 0.00225 0.00198
Rb1 -0.00001 -0.00013 0.00014
Rb2 -0.00005 -0.00011 -0.00045
Rb3 -0.00010 -0.00007 0.00002
Rb4 0.00011 -0.00029 0.00010
Rb5 -0.00008 -0.00001 0.00034
Rb6 0.00019 0.00004 0.00040
Rb7 0.00038 -0.00004 0.00030
Cs1 -0.00092 0.00072 -0.00055
Cs2 0.00059 -0.00189 -0.00040
Cs3 -0.00072 0.00001 0.00004
Cs4 -0.00007 0.00174 -0.00069
Cs5 -0.00048 -0.00208 -0.00052
Cs6 -0.00011 -0.01212 -0.01563
Cs7 -0.00017 -0.00006 0.00039
Tl1 0.00031 0.00003 0.00019
Tl2 0.00013 -0.00138 0.00334
Tl3 -0.00012 0.00003 -0.00004
Tl4 0.00011 -0.00017 0.00009
Tl5 0.00024 0.00011 -0.00016
Tl6 -0.00030 -0.00006 -0.00002
Tl7 0.00028 -0.00016 -0.00079

Cs6 moved by -0.00009 -0.00042 -0.01499
N1 0.00116 -0.00545 -0.00581
N2 0.00169 -0.00217 -0.00267
N3 0.00468 -0.01052 0.00053
N4 -0.01042 0.00377 -0.00376
N5 -0.00194 0.00297 0.00400
N6 0.00352 0.00388 -0.00273
N7 0.00141 0.00092 0.00226
N8 -0.00048 -0.00190 -0.00072
N9 -0.00151 -0.00518 0.00171
K1 -0.00018 -0.00036 -0.00027
K2 -0.00013 -0.00001 -0.00002
K3 0.00007 0.00003 0.00020
K4 0.00008 0.00005 0.00069
K5 -0.00195 -0.00076 -0.00109
K6 0.00136 -0.00198 -0.00223
Rb1 -0.00001 0.00027 -0.00114
Rb2 -0.00005 0.00001 -0.00029
Rb3 -0.00008 -0.00008 0.00014
Rb4 0.00009 -0.00032 0.00004
Rb5 -0.00008 -0.00001 0.00034
Rb6 0.00018 0.00002 0.00048
Rb7 0.00021 0.00023 0.00037
Cs1 0.00006 0.00020 -0.00151
Cs2 -0.00049 0.00218 0.00045
Cs3 0.00123 0.00002 0.00038
Cs4 0.00033 -0.00104 -0.00185
Cs5 0.00072 0.00152 0.00016
Cs6 0.00066 0.01221 0.01546
Cs7 -0.00006 -0.00003 0.00030
Tl1 -0.00005 -0.00022 -0.00001
Tl2 -0.00027 0.00127 -0.00401
Tl3 0.00006 0.00018 0.00026
Tl4 -0.00004 0.00032 0.00016
Tl5 0.00013 0.00014 -0.00055
Tl6 -0.00018 -0.00002 0.00078
Tl7 0.00027 -0.00013 -0.00004

Cs7 moved by 0.01500 -0.00004 -0.00001
N1 -0.00051 -0.00018 0.00000
N2 0.00263 -0.00250 -0.00334
N3 0.00110 -0.00119 0.00105
N4 -0.00149 0.00137 -0.00075
N5 -0.00289 0.00275 0.00505
N6 -0.00090 -0.00148 0.00196
N7 0.00049 -0.00003 0.00066
N8 0.00048 -0.00060 -0.00108
N9 0.00040 0.00132 -0.00198
K1 -0.00009 -0.00010 -0.00031
K2 0.00351 0.00109 -0.00095
K3 0.00063 0.00209 0.00054
K4 0.00032 -0.00136 0.00070
K5 -0.00004 0.00004 -0.00026
K6 -0.00003 0.00016 -0.00006
Rb1 0.00001 0.00007 -0.00052
Rb2 -0.00008 -0.00006 -0.00037
Rb3 -0.00017 -0.00006 0.00013
Rb4 0.00304 -0.00022 -0.00011
Rb5 -0.00016 0.00010 0.00051
Rb6 0.00010 -0.00002 0.00050
Rb7 0.00121 0.00098 0.00280
Cs1 -0.00042 0.00045 -0.00102
Cs2 0.00006 0.00009 -0.00010
Cs3 0.00028 0.00002 0.00013
Cs4 0.00012 0.00033 -0.00127
Cs5 0.00012 -0.00027 -0.00018
Cs6 0.00032 0.00021 -0.00024
Cs7 -0.01124 0.00136 0.00225
Tl1 -0.00010 -0.00005 0.00023
Tl2 0.00015 0.00002 -0.00024
Tl3 -0.00022 -0.00027 -0.00019
Tl4 0.00104 -0.00226 -0.00100
Tl5 0.00134 -0.00076 0.00020
Tl6 0.00069 -0.00071 -0.00232
Tl7 0.00032 -0.00032 -0.00037

Cs7 moved by -0.01500 0.00004 0.00001
N1 -0.00052 -0.00009 0.00015
N2 0.00274 -0.00258 -0.00348
N3 0.00099 -0.00100 0.00093
N4 -0.00134 0.00121 -0.00066
N5 -0.00288 0.00269 0.00490
N6 -0.00075 -0.00115 0.00184
N7 0.00042 -0.00018 0.00045
N8 0.00029 -0.00047 -0.00090
N9 0.00031 0.00111 -0.00196
K1 -0.00027 -0.00020 -0.00006
K2 -0.00383 -0.00107 0.00108
K3 -0.00032 -0.00201 0.00009
K4 -0.00024 0.00142 0.00065
K5 -0.00022 -0.00021 0.00002
K6 0.00010 0.00016 -0.00014
Rb1 -0.00002 0.00007 -0.00050
Rb2 -0.00003 -0.00004 -0.00037
Rb3 0.00000 -0.00010 0.00004
Rb4 -0.00283 -0.00038 0.00023
Rb5 0.00000 -0.00011 0.00017
Rb6 0.00027 0.00008 0.00037
Rb7 -0.00063 -0.00078 -0.00211
Cs1 -0.00044 0.00047 -0.00104
Cs2 0.00005 0.00020 0.00013
Cs3 0.00023 0.00000 0.00028
Cs4 0.00014 0.00034 -0.00130
Cs5 0.00012 -0.00030 -0.00016
Cs6 0.00028 0.00016 -0.00013
Cs7 0.01112 -0.00149 -0.00168
Tl1 0.00038 -0.00014 -0.00004
Tl2 -0.00031 -0.00021 -0.00023
Tl3 0.00017 0.00047 0.00040
Tl4 -0.00108 0.00248 0.00132
Tl5 -0.00098 0.00100 -0.00088
Tl6 -0.00117 0.00063 0.00310
Tl7 0.00022 0.00003 -0.00046

Cs7 moved by 0.00594 0.01377 0.00003
N1 -0.00048 -0.00013 0.00015
N2 0.00268 -0.00252 -0.00338
N3 0.00099 -0.00106 0.00094
N4 -0.00134 0.00120 -0.00069
N5 -0.00289 0.00268 0.00498
N6 -0.00076 -0.00121 0.00185
N7 0.00037 -0.00014 0.00042
N8 0.00038 -0.00050 -0.00104
N9 0.00030 0.00119 -0.00193
K1 -0.00022 0.00004 -0.00042
K2 0.00233 0.00056 -0.00096
K3 0.00218 0.00462 0.00031
K4 -0.00115 0.00138 0.00041
K5 -0.00020 -0.00019 -0.00005
K6 0.00000 0.00015 0.00000
Rb1 -0.00002 0.00008 -0.00052
Rb2 -0.00005 -0.00005 -0.00035
Rb3 -0.00009 -0.00011 0.00002
Rb4 0.00117 -0.00057 -0.00026
Rb5 0.00002 0.00043 0.00137
Rb6 0.00012 0.00008 0.00011
Rb7 0.00133 -0.00024 0.00217
Cs1 -0.00043 0.00046 -0.00103
Cs2 0.00004 0.00018 0.00010
Cs3 0.00036 0.00000 0.00025
Cs4 0.00013 0.00035 -0.00131
Cs5 0.00013 -0.00027 -0.00019
Cs6 0.00031 0.00022 -0.00022
Cs7 -0.00327 -0.01013 0.00008
Tl1 0.00014 0.00007 0.00009
Tl2 -0.00001 0.00015 -0.00021
Tl3 -0.00030 0.00128 0.00119
Tl4 -0.00147 0.00016 0.00020
Tl5 -0.00048 0.00271 -0.00159
Tl6 -0.00026 -0.00072 0.00015
Tl7 0.00044 -0.00014 -0.00060

Cs7 moved by -0.00594 -0.01377 -0.00003
N1 -0.00055 -0.00013 -0.00001
N2 0.00270 -0.00257 -0.00343
N3 0.00111 -0.00114 0.00104
N4 -0.00150 0.00138 -0.00071
N5 -0.00288 0.00276 0.00497
N6 -0.00090 -0.00142 0.00195
N7 0.00053 -0.00007 0.00069
N8 0.00038 -0.00056 -0.00094
N9 0.00041 0.00126 -0.00202
K1 -0.00015 -0.00035 0.00006
K2 -0.00266 -0.00050 0.00106
K3 -0.00185 -0.00457 0.00034
K4 0.00123 -0.00131 0.00094
K5 -0.00006 0.00002 -0.00020
K6 0.00007 0.00016 -0.00021
Rb1 0.00000 0.00006 -0.00050
Rb2 -0.00005 -0.00005 -0.00039
Rb3 -0.00008 -0.00005 0.00015
Rb4 -0.00096 -0.00004 0.00041
Rb5 -0.00018 -0.00045 -0.00070
Rb6 0.00024 -0.00002 0.00077
Rb7 -0.00075 0.00042 -0.00149
Cs1 -0.00043 0.00046 -0.00103
Cs2 0.00007 0.00011 -0.00008
Cs3 0.00015 0.00002 0.00016
Cs4 0.00013 0.00032 -0.00126
Cs5 0.00011 -0.00030 -0.00016
Cs6 0.00029 0.00015 -0.00015
Cs7 0.00302 0.01005 0.00053
Tl1 0.00013 -0.00026 0.00010
Tl2 -0.00014 -0.00034 -0.00026
Tl3 0.00021 -0.00102 -0.00093
Tl4 0.00154 -0.00003 0.00004
Tl5 0.00088 -0.00249 0.00093
Tl6 -0.00021 0.00064 0.00058
Tl7 0.00012 -0.00014 -0.00024

Cs7 moved by 0.00009 0.00042 0.01499
N1 -0.00041 -0.00011 0.00024
N2 0.00278 -0.00263 -0.00356
N3 0.00083 -0.00089 0.00091
N4 -0.00124 0.00109 -0.00068
N5 -0.00285 0.00265 0.00471
N6 -0.00048 -0.00086 0.00164
N7 0.00032 -0.00015 0.00029
N8 0.00018 -0.00035 -0.00075
N9 0.00010 0.00084 -0.00185
K1 -0.00018 -0.00036 0.00010
K2 -0.00105 -0.00065 0.00009
K3 0.00025 0.00016 -0.00042
K4 -0.00004 -0.00020 0.00061
K5 -0.00039 -0.00016 0.00030
K6 0.00007 0.00011 0.00008
Rb1 -0.00002 0.00006 -0.00057
Rb2 -0.00003 -0.00002 -0.00040
Rb3 -0.00006 -0.00015 -0.00013
Rb4 -0.00006 -0.00070 0.00084
Rb5 0.00023 0.00113 0.00146
Rb6 0.00021 -0.00048 0.00168
Rb7 0.00303 0.00112 0.00317
Cs1 -0.00045 0.00048 -0.00103
Cs2 0.00009 0.00011 0.00020
Cs3 0.00044 -0.00006 0.00033
Cs4 0.00012 0.00032 -0.00129
Cs5 0.00014 -0.00029 -0.00017
Cs6 0.00039 0.00019 -0.00014
Cs7 0.00186 -0.00145 -0.01472
Tl1 0.00014 -0.00039 -0.00015
Tl2 -0.00003 -0.00059 0.00015
Tl3 -0.00045 0.00152 0.00073
Tl4 -0.00159 0.00119 0.00080
Tl5 0.00074 -0.00227 0.00121
Tl6 -0.00325 0.00178 0.00655
Tl7 0.00064 0.00003 -0.00022

Cs7 moved by -0.00009 -0.00042 -0.01499
N1 -0.00061 -0.00015 -0.00010
N2 0.00259 -0.00246 -0.00326
N3 0.00126 -0.00131 0.00108
N4 -0.00159 0.00149 -0.00072
N5 -0.00292 0.00279 0.00523
N6 -0.00117 -0.00178 0.00216
N7 0.00059 -0.00006 0.00082
N8 0.00058 -0.00072 -0.00123
N9 0.00061 0.00161 -0.00210
K1 -0.00018 0.00005 -0.00046
K2 0.00075 0.00070 -0.00002
K3 0.00005 -0.00010 0.00105
K4 0.00012 0.00026 0.00076
K5 0.00013 -0.00001 -0.00054
K6 0.00000 0.00020 -0.00029
Rb1 0.00000 0.00008 -0.00045
Rb2 -0.00007 -0.00008 -0.00034
Rb3 -0.00011 -0.00001 0.00030
Rb4 0.00026 0.00009 -0.00068
Rb5 -0.00039 -0.00117 -0.00080
Rb6 0.00015 0.00055 -0.00084
Rb7 -0.00239 -0.00092 -0.00247
Cs1 -0.00042 0.00044 -0.00103
Cs2 0.00002 0.00018 -0.00017
Cs3 0.00007 0.00009 0.00007
Cs4 0.00013 0.00035 -0.00128
Cs5 0.00010 -0.00029 -0.00018
Cs6 0.00020 0.00019 -0.00023
Cs7 -0.00199 0.00131 0.01512
Tl1 0.00014 0.00021 0.00033
Tl2 -0.00012 0.00040 -0.00062
Tl3 0.00038 -0.00126 -0.00049
Tl4 0.00166 -0.00104 -0.00056
Tl5 -0.00036 0.00249 -0.00188
Tl6 0.00262 -0.00182 -0.00556
Tl7 -0.00010 -0.00031 -0.00060

Tl1 moved by 0.01500 -0.00004 -0.00001
N1 -0.00025 -0.00020 0.00020
N2 0.00234 -0.00252 -0.00322
N3 0.00061 -0.00083 0.00079
N4 -0.00118 0.00112 -0.00065
N5 -0.00242 0.00315 0.00539
N6 0.00030 -0.00037 0.00077
N7 0.00038 -0.00006 0.00044
N8 0.00088 -0.00062 -0.00147
N9 -0.00079 -0.00028 -0.00133
K1 0.00855 -0.00063 -0.00050
K2 0.00044 0.00115 -0.00216
K3 -0.00009 0.00007 0.00018
K4 0.00035 0.00015 0.00043
K5 0.00120 0.00139 0.00060
K6 0.00482 -0.00444 -0.00417
Rb1 0.00000 0.00007 -0.00050
Rb2 -0.00006 -0.00006 -0.00036
Rb3 -0.00008 -0.00007 0.00008
Rb4 0.00009 -0.00031 0.00001
Rb5 -0.00006 -0.00002 0.00039
Rb6 0.00019 0.00003 0.00042
Rb7 0.00085 -0.00027 0.00028
Cs1 -0.00053 0.00054 -0.00111
Cs2 0.00013 0.00003 0.00116
Cs3 -0.00019 0.00020 0.00012
Cs4 0.00013 0.00032 -0.00130
Cs5 0.00005 -0.00028 -0.00011
Cs6 0.00035 0.00026 -0.00001
Cs7 -0.00035 0.00006 0.00034
Tl1 -0.03395 -0.00656 -0.00534
Tl2 0.00198 -0.00378 0.00168
Tl3 0.00065 -0.00129 -0.00264
Tl4 0.00025 0.00058 0.00068
Tl5 0.00791 -0.00020 0.01038
Tl6 0.00009 0.00035 -0.00007
Tl7 0.00740 0.01330 0.00063

Tl1 moved by -0.01500 0.00004 0.00001
N1 -0.00077 -0.00006 -0.00005
N2 0.00302 -0.00257 -0.00359
N3 0.00149 -0.00137 0.00119
N4 -0.00166 0.00146 -0.00075
N5 -0.00335 0.00229 0.00456
N6 -0.00195 -0.00227 0.00303
N7 0.00052 -0.00015 0.00067
N8 -0.00011 -0.00045 -0.00052
N9 0.00149 0.00273 -0.00261
K1 -0.00852 0.00029 0.00010
K2 -0.00076 -0.00110 0.00222
K3 0.00039 -0.00001 0.00045
K4 -0.00027 -0.00009 0.00094
K5 -0.00145 -0.00152 -0.00083
K6 -0.00490 0.00491 0.00410
Rb1 -0.00001 0.00007 -0.00052
Rb2 -0.00004 -0.00004 -0.00038
Rb3 -0.00010 -0.00009 0.00009
Rb4 0.00012 -0.00030 0.00013
Rb5 -0.00010 -0.00001 0.00028
Rb6 0.00017 0.00003 0.00045
Rb7 -0.00027 0.00047 0.00040
Cs1 -0.00033 0.00039 -0.00096
Cs2 -0.00003 0.00026 -0.00115
Cs3 0.00070 -0.00018 0.00029
Cs4 0.00013 0.00036 -0.00127
Cs5 0.00019 -0.00029 -0.00024
Cs6 0.00025 0.00011 -0.00037
Cs7 0.00012 -0.00015 0.00034
Tl1 0.03431 0.00669 0.00581
Tl2 -0.00214 0.00353 -0.00215
Tl3 -0.00074 0.00151 0.00287
Tl4 -0.00017 -0.00044 -0.00044
Tl5 -0.00766 0.00042 -0.01139
Tl6 -0.00059 -0.00044 0.00082
Tl7 -0.00700 -0.01400 -0.00150

Tl1 moved by 0.00594 0.01377 0.00003
N1 -0.00062 -0.00027 -0.00018
N2 0.00223 -0.00225 -0.00293
N3 0.00101 -0.00108 0.00120
N4 -0.00145 0.00136 -0.00082
N5 -0.00297 0.00313 0.00567
N6 -0.00120 -0.00209 0.00266
N7 0.00075 -0.00008 0.00119
N8 0.00119 -0.00103 -0.00169
N9 0.00067 0.00189 -0.00264
K1 0.00343 -0.00109 -0.00019
K2 0.00116 0.00158 -0.00428
K3 0.00055 0.00011 0.00044
K4 0.00006 0.00007 0.00066
K5 0.00153 0.00289 0.00187
K6 -0.00236 0.00103 0.00115
Rb1 -0.00001 0.00007 -0.00050
Rb2 -0.00005 -0.00005 -0.00036
Rb3 -0.00008 -0.00006 0.00006
Rb4 0.00011 -0.00033 -0.00001
Rb5 -0.00005 0.00001 0.00039
Rb6 0.00018 0.00001 0.00043
Rb7 -0.00004 0.00182 0.00000
Cs1 -0.00044 0.00050 -0.00108
Cs2 0.00016 -0.00032 0.00024
Cs3 0.00003 0.00039 0.00009
Cs4 0.00014 0.00032 -0.00131
Cs5 -0.00001 -0.00034 -0.00020
Cs6 0.00022 0.00013 0.00000
Cs7 -0.00016 0.00014 0.00006
Tl1 -0.01935 -0.05011 -0.01454
Tl2 -0.00469 0.01173 -0.00473
Tl3 -0.00135 0.00737 0.00677
Tl4 0.00081 0.00081 0.00109
Tl5 0.00478 0.00094 0.00681
Tl6 -0.00038 0.00081 0.00105
Tl7 0.01615 0.02199 0.00365

Tl1 moved by -0.00594 -0.01377 -0.00003
N1 -0.00041 0.00001 0.00032
N2 0.00314 -0.00284 -0.00388
N3 0.00109 -0.00112 0.00078
N4 -0.00139 0.00122 -0.00058
N5 -0.00280 0.00232 0.00428
N6 -0.00047 -0.00056 0.00114
N7 0.00015 -0.00013 -0.00008
N8 -0.00041 -0.00004 -0.00029
N9 0.00004 0.00057 -0.00129
K1 -0.00379 0.00076 -0.00018
K2 -0.00145 -0.00153 0.00428
K3 -0.00025 -0.00005 0.00020
K4 0.00002 -0.00001 0.00070
K5 -0.00172 -0.00295 -0.00202
K6 0.00242 -0.00074 -0.00136
Rb1 0.00000 0.00007 -0.00051
Rb2 -0.00005 -0.00005 -0.00038
Rb3 -0.00010 -0.00010 0.00010
Rb4 0.00009 -0.00028 0.00016
Rb5 -0.00011 -0.00003 0.00029
Rb6 0.00019 0.00004 0.00045
Rb7 0.00060 -0.00158 0.00065
Cs1 -0.00043 0.00042 -0.00099
Cs2 -0.00007 0.00061 -0.00022
Cs3 0.00047 -0.00038 0.00032
Cs4 0.00012 0.00035 -0.00126
Cs5 0.00025 -0.00023 -0.00015
Cs6 0.00038 0.00025 -0.00038
Cs7 -0.00006 -0.00023 0.00062
Tl1 0.02014 0.05138 0.01505
Tl2 0.00478 -0.01233 0.00443
Tl3 0.00139 -0.00724 -0.00674
Tl4 -0.00076 -0.00069 -0.00086
Tl5 -0.00441 -0.00057 -0.00756
Tl6 -0.00012 -0.00093 -0.00029
Tl7 -0.01651 -0.02339 -0.00471

Tl1 moved by 0.00009 0.00042 0.01499
N1 -0.00146 -0.00021 -0.00082
N2 0.00281 -0.00232 -0.00315
N3 0.00210 -0.00176 0.00145
N4 -0.00190 0.00182 -0.00075
N5 -0.00321 0.00300 0.00576
N6 -0.00280 -0.00426 0.00436
N7 0.00110 -0.00019 0.00178
N8 0.00055 -0.00100 -0.00165
N9 0.00245 0.00456 -0.00389
K1 0.00020 -0.00028 -0.00045
K2 -0.00204 -0.00259 0.00444
K3 -0.00035 0.00018 0.00013
K4 0.00017 0.00010 0.00066
K5 0.00071 0.00145 0.00138
K6 -0.00427 0.00370 0.00179
Rb1 -0.00002 0.00008 -0.00050
Rb2 -0.00003 -0.00005 -0.00036
Rb3 -0.00009 -0.00009 0.00008
Rb4 0.00009 -0.00030 0.00009
Rb5 -0.00006 -0.00001 0.00043
Rb6 0.00015 0.00002 0.00047
Rb7 -0.00001 0.00000 0.00085
Cs1 -0.00036 0.00030 -0.00102
Cs2 0.00129 -0.00060 0.00823
Cs3 0.00030 0.00039 -0.00017
Cs4 0.00013 0.00038 -0.00142
Cs5 0.00009 -0.00030 -0.00035
Cs6 -0.00010 0.00006 -0.00007
Cs7 0.00002 -0.00010 0.00009
Tl1 -0.00575 -0.01513 -0.03941
Tl2 0.00102 -0.00227 0.00123
Tl3 -0.00335 0.00821 0.00724
Tl4 0.00031 -0.00013 0.00027
Tl5 0.00981 0.00002 0.01429
Tl6 -0.00031 0.00118 0.00044
Tl7 0.00279 0.00613 -0.00142

Tl1 moved by -0.00009 -0.00042 -0.01499
N1 0.00043 -0.00006 0.00095
N2 0.00256 -0.00276 -0.00366
N3 0.00000 -0.00044 0.00054
N4 -0.00095 0.00076 -0.00065
N5 -0.00256 0.00244 0.00417
N6 0.00114 0.00162 -0.00055
N7 -0.00019 -0.00002 -0.00066
N8 0.00022 -0.00007 -0.00033
N9 -0.00174 -0.00212 -0.00007
K1 -0.00058 -0.00002 0.00008
K2 0.00185 0.00274 -0.00453
K3 0.00066 -0.00012 0.00050
K4 -0.00008 -0.00004 0.00070
K5 -0.00094 -0.00157 -0.00161
K6 0.00427 -0.00333 -0.00199
Rb1 0.00000 0.00007 -0.00051
Rb2 -0.00008 -0.00005 -0.00038
Rb3 -0.00009 -0.00007 0.00008
Rb4 0.00012 -0.00031 0.00006
Rb5 -0.00010 -0.00002 0.00024
Rb6 0.00022 0.00003 0.00041
Rb7 0.00059 0.00020 -0.00018
Cs1 -0.00051 0.00062 -0.00105
Cs2 -0.00113 0.00085 -0.00786
Cs3 0.00021 -0.00037 0.00058
Cs4 0.00012 0.00029 -0.00115
Cs5 0.00015 -0.00027 0.00000
Cs6 0.00070 0.00031 -0.00030
Cs7 -0.00025 0.00001 0.00059
Tl1 0.00629 0.01511 0.04021
Tl2 -0.00118 0.00210 -0.00172
Tl3 0.00343 -0.00834 -0.00725
Tl4 -0.00025 0.00026 -0.00004
Tl5 -0.00996 0.00019 -0.01557
Tl6 -0.00017 -0.00127 0.00030
Tl7 -0.00222 -0.00637 0.00068

Tl2 moved by 0.01500 -0.00004 -0.00001
N1 -0.00018 -0.00011 -0.00037
N2 0.00195 -0.00182 -0.00251
N3 0.00124 -0.00165 0.00140
N4 -0.00220 0.00163 -0.00094
N5 -0.00328 0.00351 0.00594
N6 -0.00174 -0.00351 0.00336
N7 0.00128 -0.00007 0.00136
N8 0.00153 -0.00171 -0.00232
N9 0.00128 0.00293 -0.00277
K1 0.00124 0.00149 -0.00066
K2 0.00010 0.00020 0.00014
K3 -0.00004 0.00001 0.00048
K4 0.00018 -0.00003 0.00093
K5 0.00027 0.00087 -0.00076
K6 0.00100 -0.00149 -0.00020
Rb1 -0.00002 0.00010 -0.00055
Rb2 -0.00004 -0.00006 -0.00036
Rb3 -0.00008 -0.00008 0.00009
Rb4 0.00013 -0.00033 0.00012
Rb5 -0.00010 -0.00001 0.00021
Rb6 0.00017 0.00004 0.00047
Rb7 0.00267 -0.00147 -0.00176
Cs1 -0.00043 0.00047 -0.00091
Cs2 -0.00015 -0.00024 -0.00084
Cs3 0.00291 0.00039 0.00104
Cs4 0.00017 0.00031 -0.00129
Cs5 -0.00006 -0.00031 -0.00029
Cs6 0.00087 0.00012 0.00001
Cs7 0.00011 -0.00007 0.00038
Tl1 0.00222 -0.00613 0.00134
Tl2 -0.03361 0.00356 -0.01800
Tl3 0.00093 -0.00040 0.00229
Tl4 0.00050 0.00066 0.00094
Tl5 0.00062 -0.00013 -0.00062
Tl6 0.00331 0.00654 0.00663
Tl7 0.01724 -0.00321 0.00803

Tl2 moved by -0.01500 0.00004 0.00001
N1 -0.00086 -0.00015 0.00050
N2 0.00342 -0.00328 -0.00430
N3 0.00084 -0.00055 0.00057
N4 -0.00062 0.00095 -0.00046
N5 -0.00249 0.00193 0.00401
N6 0.00008 0.00090 0.00045
N7 -0.00037 -0.00015 -0.00023
N8 -0.00076 0.00065 0.00033
N9 -0.00057 -0.00051 -0.00118
K1 -0.00155 -0.00172 0.00026
K2 -0.00041 -0.00015 -0.00006
K3 0.00035 0.00005 0.00016
K4 -0.00009 0.00010 0.00042
K5 -0.00056 -0.00108 0.00054
K6 -0.00094 0.00178 0.00000
Rb1 0.00000 0.00005 -0.00046
Rb2 -0.00007 -0.00004 -0.00039
Rb3 -0.00010 -0.00007 0.00007
Rb4 0.00008 -0.00028 0.00003
Rb5 -0.00006 -0.00001 0.00047
Rb6 0.00020 0.00002 0.00040
Rb7 -0.00202 0.00161 0.00235
Cs1 -0.00044 0.00046 -0.00116
Cs2 0.00027 0.00053 0.00086
Cs3 -0.00229 -0.00036 -0.00053
Cs4 0.00009 0.00037 -0.00127
Cs5 0.00030 -0.00026 -0.00006
Cs6 -0.00027 0.00025 -0.00039
Cs7 -0.00034 -0.00001 0.00030
Tl1 -0.00189 0.00601 -0.00118
Tl2 0.03397 -0.00385 0.01805
Tl3 -0.00096 0.00060 -0.00201
Tl4 -0.00045 -0.00051 -0.00071
Tl5 -0.00027 0.00038 -0.00007
Tl6 -0.00374 -0.00670 -0.00595
Tl7 -0.01750 0.00308 -0.00932

Tl2 moved by 0.00594 0.01377 0.00003
N1 0.00019 0.00007 0.00054
N2 0.00244 -0.00202 -0.00296
N3 0.00059 -0.00133 0.00097
N4 -0.00132 0.00121 -0.00079
N5 -0.00271 0.00304 0.00505
N6 -0.00035 -0.00058 0.00148
N7 0.00042 -0.00034 0.00016
N8 0.00062 -0.00088 -0.00147
N9 -0.00028 0.00040 -0.00141
K1 0.00218 0.00212 -0.00099
K2 -0.00038 -0.00037 0.00004
K3 0.00002 0.00033 0.00027
K4 0.00006 0.00028 0.00080
K5 0.00089 0.00103 -0.00070
K6 -0.00041 0.00259 -0.00084
Rb1 -0.00001 0.00009 -0.00054
Rb2 -0.00004 -0.00006 -0.00036
Rb3 -0.00009 -0.00010 0.00009
Rb4 0.00009 -0.00031 -0.00002
Rb5 -0.00009 -0.00002 0.00029
Rb6 0.00019 0.00003 0.00047
Rb7 -0.00010 0.00011 0.00078
Cs1 -0.00048 0.00043 -0.00104
Cs2 -0.00062 0.00322 0.00403
Cs3 0.00155 0.00014 0.00089
Cs4 0.00013 0.00036 -0.00138
Cs5 0.00016 -0.00043 -0.00021
Cs6 0.00039 0.00095 -0.00133
Cs7 0.00009 0.00014 -0.00010
Tl1 -0.00247 0.01116 -0.00185
Tl2 -0.01002 -0.03018 -0.00977
Tl3 -0.00064 -0.00064 -0.00242
Tl4 0.00041 0.00027 0.00064
Tl5 0.00029 -0.00053 -0.00066
Tl6 0.00544 0.01316 0.01120
Tl7 0.00387 -0.00336 0.00115

Tl2 moved by -0.00594 -0.01377 -0.00003
N1 -0.00122 -0.00034 -0.00041
N2 0.00293 -0.00306 -0.00386
N3 0.00150 -0.00087 0.00101
N4 -0.00150 0.00138 -0.00062
N5 -0.00306 0.00240 0.00491
N6 -0.00132 -0.00207 0.00233
N7 0.00049 0.00015 0.00097
N8 0.00015 -0.00020 -0.00051
N9 0.00101 0.00205 -0.00255
K1 -0.00242 -0.00233 0.00056
K2 0.00008 0.00040 0.00005
K3 0.00029 -0.00026 0.00037
K4 0.00003 -0.00021 0.00056
K5 -0.00122 -0.00126 0.00048
K6 0.00052 -0.00235 0.00065
Rb1 0.00000 0.00006 -0.00048
Rb2 -0.00006 -0.00004 -0.00038
Rb3 -0.00008 -0.00006 0.00008
Rb4 0.00011 -0.00030 0.00017
Rb5 -0.00007 0.00000 0.00039
Rb6 0.00018 0.00003 0.00040
Rb7 0.00069 0.00010 -0.00010
Cs1 -0.00038 0.00049 -0.00103
Cs2 0.00070 -0.00290 -0.00392
Cs3 -0.00101 -0.00013 -0.00047
Cs4 0.00013 0.00031 -0.00118
Cs5 0.00008 -0.00015 -0.00013
Cs6 0.00021 -0.00058 0.00098
Cs7 -0.00031 -0.00023 0.00079
Tl1 0.00255 -0.01098 0.00189
Tl2 0.01016 0.02998 0.00979
Tl3 0.00059 0.00082 0.00266
Tl4 -0.00033 -0.00012 -0.00040
Tl5 0.00006 0.00080 -0.00004
Tl6 -0.00615 -0.01363 -0.01096
Tl7 -0.00330 0.00312 -0.00196

Tl2 moved by 0.00009 0.00042 0.01499
N1 -0.00317 -0.00099 -0.00231
N2 0.00290 -0.00268 -0.00348
N3 0.00356 -0.00339 0.00213
N4 -0.00354 0.00365 -0.00125
N5 -0.00325 0.00285 0.00591
N6 -0.00319 -0.00542 0.00396
N7 0.00299 0.00057 0.00305
N8 0.00051 -0.00108 -0.00119
N9 0.00298 0.00550 -0.00363
K1 -0.00069 -0.00031 -0.00016
K2 -0.00042 -0.00022 0.00032
K3 0.00046 -0.00008 0.00067
K4 0.00018 0.00016 0.00048
K5 0.00004 -0.00019 -0.00012
K6 -0.00033 -0.00091 0.00010
Rb1 -0.00001 0.00005 -0.00045
Rb2 -0.00006 -0.00004 -0.00035
Rb3 -0.00009 -0.00007 0.00005
Rb4 0.00013 -0.00024 0.00024
Rb5 -0.00008 -0.00004 0.00022
Rb6 0.00019 0.00003 0.00047
Rb7 -0.00180 0.00103 0.00164
Cs1 -0.00026 0.00012 -0.00100
Cs2 -0.00108 0.00523 0.00543
Cs3 0.00226 0.00066 0.00070
Cs4 0.00011 0.00034 -0.00120
Cs5 0.00009 0.00016 -0.00026
Cs6 -0.00005 -0.00144 0.00359
Cs7 -0.00011 -0.00001 0.00071
Tl1 0.00195 -0.00552 0.00168
Tl2 -0.01800 -0.00379 -0.04339
Tl3 0.00202 -0.00361 0.01314
Tl4 0.00008 0.00118 -0.00007
Tl5 0.00027 -0.00031 -0.00023
Tl6 0.00523 0.01126 0.01106
Tl7 0.01014 -0.00249 0.00355

Tl2 moved by -0.00009 -0.00042 -0.01499
N1 0.00214 0.00072 0.00245
N2 0.00247 -0.00241 -0.00335
N3 -0.00145 0.00117 -0.00016
N4 0.00069 -0.00106 -0.00015
N5 -0.00252 0.00258 0.00403
N6 0.00151 0.00278 -0.00016
N7 -0.00206 -0.00078 -0.00194
N8 0.00025 0.00002 -0.00078
N9 -0.00226 -0.00305 -0.00032
K1 0.00033 0.00000 -0.00020
K2 0.00012 0.00027 -0.00024
K3 -0.00016 0.00014 -0.00004
K4 -0.00009 -0.00010 0.00088
K5 -0.00030 0.00002 -0.00012
K6 0.00040 0.00122 -0.00031
Rb1 -0.00001 0.00009 -0.00056
Rb2 -0.00004 -0.00006 -0.00039
Rb3 -0.00008 -0.00009 0.00012
Rb4 0.00008 -0.00037 -0.00009
Rb5 -0.00008 0.00002 0.00045
Rb6 0.00017 0.00003 0.00040
Rb7 0.00244 -0.00087 -0.00100
Cs1 -0.00060 0.00081 -0.00107
Cs2 0.00114 -0.00477 -0.00524
Cs3 -0.00170 -0.00062 -0.00029
Cs4 0.00014 0.00033 -0.00137
Cs5 0.00015 -0.00073 -0.00009
Cs6 0.00065 0.00174 -0.00379
Cs7 -0.00011 -0.00008 -0.00003
Tl1 -0.00168 0.00534 -0.00143
Tl2 0.01827 0.00367 0.04356
Tl3 -0.00214 0.00405 -0.01364
Tl4 -0.00002 -0.00104 0.00029
Tl5 0.00008 0.00057 -0.00050
Tl6 -0.00595 -0.01178 -0.01055
Tl7 -0.00979 0.00224 -0.00435

Tl3 moved by 0.01500 -0.00004 -0.00001
N1 -0.00140 -0.00037 -0.00050
N2 0.00269 -0.00249 -0.00341
N3 0.00140 -0.00129 0.00120
N4 -0.00141 0.00158 -0.00103
N5 -0.00298 0.00258 0.00538
N6 -0.00133 -0.00241 0.00278
N7 0.00083 -0.00003 0.00111
N8 0.00049 -0.00082 -0.00121
N9 0.00107 0.00267 -0.00275
K1 0.00101 0.00166 0.00123
K2 -0.00025 0.00080 -0.00003
K3 0.00498 0.00103 -0.00364
K4 0.00025 -0.00013 0.00143
K5 0.00021 -0.00045 0.00016
K6 -0.00008 0.00027 -0.00020
Rb1 -0.00002 0.00005 -0.00048
Rb2 -0.00003 -0.00003 -0.00035
Rb3 -0.00009 -0.00006 0.00005
Rb4 0.00009 -0.00037 -0.00002
Rb5 -0.00001 -0.00001 0.00036
Rb6 0.00014 0.00000 0.00041
Rb7 0.00268 -0.00316 0.00105
Cs1 -0.00035 0.00037 -0.00096
Cs2 0.00001 0.00028 0.00010
Cs3 0.00068 0.00005 0.00027
Cs4 0.00013 0.00038 -0.00124
Cs5 0.00012 -0.00015 -0.00015
Cs6 0.00015 -0.00004 -0.00027
Cs7 -0.00031 -0.00025 -0.00007
Tl1 0.00087 -0.00190 -0.00327
Tl2 0.00087 -0.00117 0.00184
Tl3 -0.05020 -0.00391 0.00911
Tl4 0.01389 0.00743 0.00705
Tl5 0.00798 -0.00598 0.00080
Tl6 0.00101 0.00351 -0.00213
Tl7 0.01690 0.00237 -0.01261

Tl3 moved by -0.01500 0.00004 0.00001
N1 0.00037 0.00011 0.00064
N2 0.00268 -0.00260 -0.00341
N3 0.00069 -0.00091 0.00078
N4 -0.00143 0.00101 -0.00037
N5 -0.00279 0.00287 0.00457
N6 -0.00032 -0.00023 0.00102
N7 0.00008 -0.00018 0.00001
N8 0.00027 -0.00024 -0.00077
N9 -0.00037 -0.00024 -0.00120
K1 -0.00130 -0.00192 -0.00154
K2 -0.00006 -0.00076 0.00012
K3 -0.00451 -0.00092 0.00411
K4 -0.00017 0.00020 -0.00009
K5 -0.00048 0.00030 -0.00042
K6 0.00015 0.00004 -0.00002
Rb1 0.00001 0.00010 -0.00053
Rb2 -0.00007 -0.00007 -0.00039
Rb3 -0.00008 -0.00010 0.00012
Rb4 0.00011 -0.00024 0.00016
Rb5 -0.00015 -0.00001 0.00032
Rb6 0.00023 0.00006 0.00047
Rb7 -0.00199 0.00324 -0.00034
Cs1 -0.00052 0.00056 -0.00110
Cs2 0.00010 0.00001 -0.00008
Cs3 -0.00016 -0.00002 0.00013
Cs4 0.00013 0.00030 -0.00133
Cs5 0.00012 -0.00043 -0.00020
Cs6 0.00045 0.00041 -0.00010
Cs7 0.00008 0.00014 0.00075
Tl1 -0.00052 0.00171 0.00347
Tl2 -0.00101 0.00099 -0.00238
Tl3 0.05112 0.00430 -0.00876
Tl4 -0.01445 -0.00771 -0.00717
Tl5 -0.00794 0.00658 -0.00156
Tl6 -0.00141 -0.00360 0.00289
Tl7 -0.01688 -0.00275 0.01223

Tl3 moved by 0.00594 0.01377 0.00003
N1 -0.00102 -0.00033 -0.00025
N2 0.00257 -0.00236 -0.00325
N3 0.00137 -0.00129 0.00120
N4 -0.00154 0.00147 -0.00091
N5 -0.00305 0.00265 0.00503
N6 -0.00115 -0.00211 0.00257
N7 0.00069 -0.00011 0.00088
N8 0.00038 -0.00055 -0.00117
N9 0.00092 0.00247 -0.00254
K1 0.00172 0.00117 0.00089
K2 0.00046 0.00538 -0.00146
K3 0.00261 0.00107 -0.00162
K4 -0.00003 0.00015 0.00050
K5 -0.00032 -0.00040 0.00031
K6 0.00008 -0.00006 -0.00013
Rb1 0.00000 0.00006 -0.00051
Rb2 -0.00004 -0.00004 -0.00036
Rb3 -0.00009 -0.00006 0.00007
Rb4 0.00013 -0.00039 -0.00015
Rb5 -0.00005 -0.00002 0.00034
Rb6 0.00017 0.00000 0.00042
Rb7 -0.00128 0.00067 -0.00019
Cs1 -0.00037 0.00037 -0.00097
Cs2 -0.00020 0.00047 -0.00004
Cs3 0.00055 0.00008 0.00022
Cs4 0.00013 0.00038 -0.00126
Cs5 0.00017 -0.00021 -0.00018
Cs6 0.00031 0.00008 -0.00029
Cs7 -0.00052 0.00115 0.00140
Tl1 -0.00089 0.00709 0.00625
Tl2 -0.00014 -0.00103 -0.00289
Tl3 -0.02362 -0.03784 0.00463
Tl4 0.01307 0.00539 0.00730
Tl5 -0.00294 0.00202 -0.00195
Tl6 0.00278 0.01469 -0.00493
Tl7 0.00914 -0.00001 -0.00692

Tl3 moved by -0.00594 -0.01377 -0.00003
N1 0.00000 0.00007 0.00040
N2 0.00280 -0.00273 -0.00357
N3 0.00071 -0.00091 0.00078
N4 -0.00129 0.00110 -0.00049
N5 -0.00272 0.00279 0.00492
N6 -0.00051 -0.00053 0.00124
N7 0.00021 -0.00010 0.00022
N8 0.00038 -0.00052 -0.00081
N9 -0.00021 -0.00002 -0.00141
K1 -0.00200 -0.00144 -0.00119
K2 -0.00074 -0.00508 0.00149
K3 -0.00225 -0.00102 0.00222
K4 0.00011 -0.00009 0.00086
K5 0.00006 0.00023 -0.00056
K6 -0.00001 0.00038 -0.00008
Rb1 -0.00001 0.00009 -0.00051
Rb2 -0.00006 -0.00006 -0.00038
Rb3 -0.00008 -0.00009 0.00009
Rb4 0.00008 -0.00023 0.00029
Rb5 -0.00011 0.00000 0.00033
Rb6 0.00020 0.00006 0.00045
Rb7 0.00189 -0.00048 0.00087
Cs1 -0.00049 0.00055 -0.00109
Cs2 0.00031 -0.00018 0.00006
Cs3 -0.00003 -0.00006 0.00019
Cs4 0.00013 0.00029 -0.00130
Cs5 0.00007 -0.00037 -0.00017
Cs6 0.00029 0.00030 -0.00008
Cs7 0.00031 -0.00129 -0.00076
Tl1 0.00110 -0.00720 -0.00590
Tl2 0.00002 0.00089 0.00240
Tl3 0.02421 0.03850 -0.00460
Tl4 -0.01353 -0.00532 -0.00733
Tl5 0.00331 -0.00180 0.00124
Tl6 -0.00345 -0.01550 0.00603
Tl7 -0.00870 -0.00024 0.00618

Tl3 moved by 0.00009 0.00042 0.01499
N1 -0.00105 -0.00035 -0.00051
N2 0.00277 -0.00258 -0.00345
N3 0.00151 -0.00163 0.00140
N4 -0.00172 0.00179 -0.00071
N5 -0.00308 0.00285 0.00511
N6 -0.00128 -0.00191 0.00233
N7 0.00091 0.00011 0.00174
N8 0.00038 -0.00059 -0.00100
N9 0.00078 0.00184 -0.00228
K1 0.00153 0.00054 0.00141
K2 -0.00026 -0.00158 0.00025
K3 -0.00329 -0.00059 0.00260
K4 0.00087 -0.00057 0.00271
K5 -0.00023 0.00019 0.00001
K6 0.00007 -0.00009 0.00003
Rb1 0.00000 0.00007 -0.00050
Rb2 -0.00007 -0.00005 -0.00037
Rb3 -0.00009 -0.00008 0.00010
Rb4 0.00020 -0.00037 -0.00013
Rb5 -0.00017 -0.00003 0.00033
Rb6 0.00023 0.00004 0.00046
Rb7 0.00124 -0.00038 0.00100
Cs1 -0.00041 0.00038 -0.00099
Cs2 -0.00007 0.00022 -0.00001
Cs3 -0.00045 0.00028 0.00022
Cs4 0.00016 0.00037 -0.00125
Cs5 0.00007 -0.00036 -0.00024
Cs6 0.00008 0.00013 -0.00033
Cs7 -0.00041 0.00124 0.00094
Tl1 -0.00270 0.00884 0.00743
Tl2 0.00210 -0.00396 0.01352
Tl3 0.00861 0.00021 -0.03994
Tl4 0.00722 0.00422 0.00399
Tl5 0.00170 -0.00182 -0.00040
Tl6 -0.00260 -0.00425 0.00032
Tl7 -0.01257 -0.00214 0.00630

Tl3 moved by -0.00009 -0.00042 -0.01499
N1 0.00002 0.00008 0.00065
N2 0.00261 -0.00252 -0.00337
N3 0.00059 -0.00058 0.00059
N4 -0.00112 0.00080 -0.00070
N5 -0.00268 0.00259 0.00483
N6 -0.00037 -0.00072 0.00147
N7 -0.00001 -0.00031 -0.00063
N8 0.00038 -0.00047 -0.00097
N9 -0.00008 0.00060 -0.00167
K1 -0.00185 -0.00082 -0.00176
K2 -0.00004 0.00164 -0.00015
K3 0.00371 0.00067 -0.00201
K4 -0.00084 0.00068 -0.00147
K5 -0.00003 -0.00036 -0.00025
K6 0.00000 0.00041 -0.00023
Rb1 -0.00002 0.00007 -0.00051
Rb2 -0.00004 -0.00005 -0.00037
Rb3 -0.00009 -0.00008 0.00007
Rb4 0.00001 -0.00024 0.00028
Rb5 0.00001 0.00001 0.00034
Rb6 0.00013 0.00002 0.00042
Rb7 -0.00064 0.00058 -0.00034
Cs1 -0.00046 0.00054 -0.00107
Cs2 0.00017 0.00007 0.00005
Cs3 0.00096 -0.00026 0.00020
Cs4 0.00010 0.00031 -0.00132
Cs5 0.00017 -0.00022 -0.00011
Cs6 0.00052 0.00025 -0.00004
Cs7 0.00019 -0.00139 -0.00028
Tl1 0.00283 -0.00866 -0.00703
Tl2 -0.00217 0.00352 -0.01325
Tl3 -0.00839 0.00000 0.03934
Tl4 -0.00722 -0.00412 -0.00372
Tl5 -0.00129 0.00205 -0.00029
Tl6 0.00210 0.00412 0.00037
Tl7 0.01281 0.00181 -0.00704

Tl4 moved by 0.01500 -0.00004 -0.00001
N1 -0.00040 -0.00004 0.00030
N2 0.00269 -0.00266 -0.00351
N3 0.00109 -0.00096 0.00108
N4 -0.00147 0.00115 -0.00084
N5 -0.00255 0.00265 0.00451
N6 -0.00055 -0.00075 0.00155
N7 0.00038 -0.00019 0.00027
N8 0.00037 -0.00020 -0.00063
N9 -0.00008 0.00063 -0.00186
K1 -0.00060 -0.00023 -0.00012
K2 0.00035 0.00149 -0.00045
K3 0.00814 -0.00500 0.00334
K4 0.00031 0.00144 -0.00131
K5 -0.00012 -0.00008 0.00006
K6 0.00026 0.00018 -0.00020
Rb1 0.00001 0.00008 -0.00051
Rb2 -0.00007 -0.00005 -0.00037
Rb3 -0.00008 -0.00009 0.00009
Rb4 0.00089 -0.00017 0.00044
Rb5 -0.00014 0.00002 0.00028
Rb6 0.00023 0.00007 0.00049
Rb7 0.00459 0.00221 -0.00246
Cs1 -0.00051 0.00049 -0.00112
Cs2 0.00009 0.00004 0.00036
Cs3 0.00030 -0.00020 0.00029
Cs4 0.00012 0.00034 -0.00129
Cs5 0.00016 -0.00027 -0.00010
Cs6 0.00040 0.00019 -0.00011
Cs7 0.00100 -0.00218 -0.00126
Tl1 0.00036 0.00066 0.00035
Tl2 0.00040 0.00010 -0.00019
Tl3 0.01445 0.00865 0.00717
Tl4 -0.03599 -0.00430 -0.01287
Tl5 0.00106 0.00137 0.00010
Tl6 0.00545 -0.00556 0.00736
Tl7 -0.00056 0.00116 0.00120

Tl4 moved by -0.01500 0.00004 0.00001
N1 -0.00062 -0.00022 -0.00016
N2 0.00268 -0.00243 -0.00331
N3 0.00100 -0.00124 0.00090
N4 -0.00137 0.00142 -0.00056
N5 -0.00322 0.00279 0.00543
N6 -0.00110 -0.00188 0.00225
N7 0.00052 -0.00001 0.00084
N8 0.00039 -0.00086 -0.00134
N9 0.00079 0.00180 -0.00208
K1 0.00024 -0.00007 -0.00024
K2 -0.00064 -0.00142 0.00053
K3 -0.00808 0.00527 -0.00282
K4 -0.00023 -0.00135 0.00264
K5 -0.00014 -0.00009 -0.00030
K6 -0.00019 0.00013 -0.00001
Rb1 -0.00002 0.00007 -0.00050
Rb2 -0.00003 -0.00005 -0.00037
Rb3 -0.00010 -0.00007 0.00007
Rb4 -0.00069 -0.00044 -0.00030
Rb5 -0.00002 -0.00004 0.00040
Rb6 0.00013 -0.00002 0.00038
Rb7 -0.00413 -0.00209 0.00325
Cs1 -0.00035 0.00044 -0.00095
Cs2 0.00002 0.00025 -0.00033
Cs3 0.00021 0.00023 0.00011
Cs4 0.00013 0.00033 -0.00128
Cs5 0.00008 -0.00030 -0.00024
Cs6 0.00019 0.00019 -0.00026
Cs7 -0.00112 0.00202 0.00189
Tl1 -0.00006 -0.00086 -0.00016
Tl2 -0.00054 -0.00029 -0.00027
Tl3 -0.01389 -0.00804 -0.00662
Tl4 0.03570 0.00418 0.01276
Tl5 -0.00073 -0.00115 -0.00080
Tl6 -0.00587 0.00533 -0.00640
Tl7 0.00105 -0.00151 -0.00212

Tl4 moved by 0.00594 0.01377 0.00003
N1 -0.00048 -0.00010 0.00040
N2 0.00262 -0.00243 -0.00331
N3 0.00135 -0.00128 0.00113
N4 -0.00172 0.00140 -0.00074
N5 -0.00287 0.00279 0.00496
N6 -0.00123 -0.00189 0.00218
N7 0.00047 -0.00028 -0.00002
N8 0.00065 -0.00076 -0.00102
N9 0.00070 0.00201 -0.00212
K1 -0.00055 0.00017 -0.00008
K2 0.00116 0.00845 -0.00041
K3 -0.00113 0.00044 -0.00030
K4 0.00159 0.00293 -0.00335
K5 -0.00020 -0.00026 0.00009
K6 0.00058 -0.00045 -0.00007
Rb1 0.00001 0.00007 -0.00051
Rb2 -0.00006 -0.00005 -0.00038
Rb3 -0.00008 -0.00009 0.00012
Rb4 0.00065 0.00034 0.00082
Rb5 -0.00011 -0.00003 0.00035
Rb6 0.00023 0.00005 0.00044
Rb7 0.00387 0.00081 -0.00191
Cs1 -0.00042 0.00040 -0.00104
Cs2 -0.00013 0.00036 -0.00006
Cs3 0.00024 -0.00002 0.00027
Cs4 0.00011 0.00034 -0.00132
Cs5 0.00017 -0.00024 -0.00015
Cs6 0.00030 0.00029 -0.00038
Cs7 -0.00187 0.00017 0.00073
Tl1 0.00069 0.00076 0.00000
Tl2 0.00066 -0.00005 0.00080
Tl3 0.01282 0.00583 0.00670
Tl4 -0.01837 -0.03501 -0.00957
Tl5 0.00076 0.01266 0.00076
Tl6 -0.00107 0.00216 -0.00088
Tl7 0.00066 0.00051 0.00791

Tl4 moved by -0.00594 -0.01377 -0.00003
N1 -0.00054 -0.00017 -0.00026
N2 0.00275 -0.00265 -0.00351
N3 0.00074 -0.00092 0.00086
N4 -0.00111 0.00118 -0.00067
N5 -0.00290 0.00265 0.00499
N6 -0.00043 -0.00076 0.00163
N7 0.00043 0.00008 0.00113
N8 0.00011 -0.00031 -0.00095
N9 0.00001 0.00044 -0.00182
K1 0.00020 -0.00047 -0.00028
K2 -0.00150 -0.00877 0.00054
K3 0.00146 -0.00041 0.00094
K4 -0.00145 -0.00279 0.00457
K5 -0.00006 0.00009 -0.00033
K6 -0.00051 0.00076 -0.00014
Rb1 -0.00002 0.00007 -0.00050
Rb2 -0.00004 -0.00005 -0.00036
Rb3 -0.00009 -0.00007 0.00005
Rb4 -0.00045 -0.00096 -0.00069
Rb5 -0.00005 0.00001 0.00032
Rb6 0.00013 0.00001 0.00043
Rb7 -0.00336 -0.00062 0.00264
Cs1 -0.00044 0.00052 -0.00102
Cs2 0.00024 -0.00007 0.00009
Cs3 0.00028 0.00004 0.00014
Cs4 0.00014 0.00034 -0.00125
Cs5 0.00007 -0.00033 -0.00019
Cs6 0.00030 0.00009 0.00001
Cs7 0.00165 -0.00024 -0.00004
Tl1 -0.00042 -0.00095 0.00019
Tl2 -0.00079 -0.00014 -0.00127
Tl3 -0.01237 -0.00550 -0.00624
Tl4 0.01804 0.03480 0.00942
Tl5 -0.00043 -0.01182 -0.00131
Tl6 0.00056 -0.00221 0.00162
Tl7 -0.00017 -0.00088 -0.00868

Tl4 moved by 0.00009 0.00042 0.01499
N1 -0.00059 -0.00002 -0.00001
N2 0.00236 -0.00241 -0.00312
N3 0.00137 -0.00122 0.00125
N4 -0.00160 0.00154 -0.00081
N5 -0.00283 0.00288 0.00531
N6 -0.00104 -0.00159 0.00208
N7 0.00055 -0.00017 0.00101
N8 0.00100 -0.00081 -0.00149
N9 0.00055 0.00156 -0.00220
K1 -0.00034 0.00007 0.00019
K2 -0.00061 0.00025 -0.00015
K3 0.00331 -0.00231 0.00121
K4 -0.00200 -0.00339 0.00402
K5 0.00002 -0.00021 -0.00004
K6 -0.00021 0.00035 -0.00044
Rb1 0.00000 0.00008 -0.00054
Rb2 -0.00005 -0.00007 -0.00033
Rb3 -0.00009 -0.00008 0.00012
Rb4 0.00035 0.00018 0.00196
Rb5 -0.00018 0.00009 0.00026
Rb6 0.00027 0.00003 0.00035
Rb7 -0.00286 -0.00117 0.00203
Cs1 -0.00043 0.00042 -0.00107
Cs2 -0.00003 -0.00005 -0.00027
Cs3 0.00012 0.00006 0.00044
Cs4 0.00013 0.00034 -0.00133
Cs5 0.00007 -0.00033 -0.00021
Cs6 0.00004 0.00015 -0.00023
Cs7 -0.00132 0.00056 0.00104
Tl1 0.00072 0.00075 0.00023
Tl2 0.00077 0.00012 -0.00039
Tl3 0.00745 0.00514 0.00392
Tl4 -0.01334 -0.00585 -0.04362
Tl5 0.00016 0.00493 0.00125
Tl6 0.00683 -0.00764 0.00970
Tl7 0.00144 0.00784 0.01992

Tl4 moved by -0.00009 -0.00042 -0.01499
N1 -0.00045 -0.00024 0.00013
N2 0.00301 -0.00267 -0.00369
N3 0.00073 -0.00099 0.00074
N4 -0.00124 0.00105 -0.00060
N5 -0.00294 0.00257 0.00465
N6 -0.00063 -0.00106 0.00174
N7 0.00037 -0.00004 0.00013
N8 -0.00023 -0.00026 -0.00049
N9 0.00017 0.00090 -0.00176
K1 -0.00002 -0.00037 -0.00055
K2 0.00031 -0.00018 0.00024
K3 -0.00301 0.00237 -0.00055
K4 0.00215 0.00356 -0.00272
K5 -0.00028 0.00004 -0.00019
K6 0.00027 -0.00003 0.00023
Rb1 -0.00001 0.00006 -0.00047
Rb2 -0.00006 -0.00003 -0.00041
Rb3 -0.00009 -0.00007 0.00005
Rb4 -0.00018 -0.00083 -0.00191
Rb5 0.00002 -0.00012 0.00042
Rb6 0.00009 0.00003 0.00052
Rb7 0.00337 0.00134 -0.00133
Cs1 -0.00043 0.00050 -0.00100
Cs2 0.00014 0.00034 0.00029
Cs3 0.00040 -0.00003 -0.00003
Cs4 0.00013 0.00033 -0.00124
Cs5 0.00017 -0.00025 -0.00014
Cs6 0.00055 0.00022 -0.00015
Cs7 0.00112 -0.00065 -0.00035
Tl1 -0.00043 -0.00094 -0.00001
Tl2 -0.00092 -0.00031 -0.00007
Tl3 -0.00738 -0.00487 -0.00374
Tl4 0.01301 0.00567 0.04273
Tl5 0.00022 -0.00463 -0.00199
Tl6 -0.00701 0.00729 -0.00871
Tl7 -0.00092 -0.00772 -0.01972

Tl5 moved by 0.01500 -0.00004 -0.00001
N1 -0.00027 -0.00004 0.00032
N2 0.00265 -0.00253 -0.00341
N3 0.00090 -0.00112 0.00101
N4 -0.00124 0.00133 -0.00071
N5 -0.00281 0.00272 0.00519
N6 -0.00040 -0.00094 0.00168
N7 0.00023 -0.00015 0.00035
N8 0.00047 -0.00065 -0.00130
N9 0.00021 0.00077 -0.00191
K1 0.00232 -0.00053 -0.00154
K2 0.00572 0.00418 -0.00170
K3 0.00548 0.00275 0.00375
K4 0.00050 -0.00033 -0.00142
K5 0.00009 -0.00014 0.00004
K6 0.00008 0.00026 0.00058
Rb1 0.00001 0.00006 -0.00052
Rb2 -0.00006 -0.00005 -0.00039
Rb3 -0.00009 -0.00009 0.00005
Rb4 0.00012 -0.00039 0.00005
Rb5 -0.00017 -0.00003 0.00025
Rb6 0.00021 0.00005 0.00051
Rb7 0.00009 -0.00008 0.00035
Cs1 -0.00047 0.00048 -0.00107
Cs2 0.00016 -0.00010 -0.00022
Cs3 0.00020 -0.00013 0.00035
Cs4 0.00015 0.00033 -0.00130
Cs5 0.00011 -0.00032 -0.00017
Cs6 0.00018 0.00022 -0.00013
Cs7 0.00105 -0.00128 0.00092
Tl1 0.00798 0.00155 0.01005
Tl2 0.00037 -0.00016 -0.00014
Tl3 0.00807 -0.00688 0.00177
Tl4 0.00092 0.00032 0.00009
Tl5 -0.03184 0.00243 -0.01165
Tl6 0.00003 0.00033 0.00014
Tl7 -0.00096 -0.00186 0.00016

Tl5 moved by -0.01500 0.00004 0.00001
N1 -0.00075 -0.00022 -0.00018
N2 0.00273 -0.00256 -0.00341
N3 0.00119 -0.00108 0.00097
N4 -0.00159 0.00125 -0.00070
N5 -0.00296 0.00272 0.00475
N6 -0.00125 -0.00168 0.00211
N7 0.00067 -0.00006 0.00077
N8 0.00029 -0.00041 -0.00068
N9 0.00049 0.00166 -0.00204
K1 -0.00276 0.00022 0.00127
K2 -0.00576 -0.00397 0.00173
K3 -0.00534 -0.00280 -0.00326
K4 -0.00042 0.00038 0.00275
K5 -0.00035 -0.00003 -0.00027
K6 -0.00001 0.00005 -0.00078
Rb1 -0.00003 0.00008 -0.00050
Rb2 -0.00004 -0.00005 -0.00035
Rb3 -0.00009 -0.00007 0.00012
Rb4 0.00009 -0.00022 0.00010
Rb5 0.00001 0.00001 0.00042
Rb6 0.00016 0.00001 0.00036
Rb7 0.00051 0.00027 0.00031
Cs1 -0.00039 0.00044 -0.00099
Cs2 -0.00005 0.00039 0.00025
Cs3 0.00031 0.00015 0.00006
Cs4 0.00011 0.00034 -0.00126
Cs5 0.00013 -0.00025 -0.00018
Cs6 0.00042 0.00015 -0.00024
Cs7 -0.00127 0.00121 -0.00025
Tl1 -0.00759 -0.00170 -0.00952
Tl2 -0.00052 -0.00004 -0.00033
Tl3 -0.00784 0.00681 -0.00152
Tl4 -0.00087 -0.00014 0.00019
Tl5 0.03182 -0.00208 0.01079
Tl6 -0.00049 -0.00041 0.00061
Tl7 0.00146 0.00163 -0.00106

Tl5 moved by 0.00594 0.01377 0.00003
N1 -0.00081 -0.00027 -0.00046
N2 0.00283 -0.00274 -0.00373
N3 0.00129 -0.00127 0.00107
N4 -0.00151 0.00144 -0.00080
N5 -0.00270 0.00280 0.00478
N6 -0.00086 -0.00117 0.00171
N7 0.00067 0.00008 0.00124
N8 0.00029 -0.00031 -0.00063
N9 0.00033 0.00108 -0.00193
K1 0.00027 -0.00106 -0.00052
K2 0.00625 0.00290 -0.00152
K3 0.00407 0.00173 0.00310
K4 -0.00015 -0.00005 0.00120
K5 -0.00052 0.00004 0.00046
K6 0.00023 0.00051 0.00014
Rb1 -0.00001 0.00005 -0.00050
Rb2 -0.00006 -0.00004 -0.00037
Rb3 -0.00009 -0.00006 0.00004
Rb4 -0.00009 -0.00044 0.00007
Rb5 -0.00004 0.00002 0.00036
Rb6 0.00018 0.00000 0.00041
Rb7 0.00066 0.00148 0.00048
Cs1 -0.00041 0.00040 -0.00099
Cs2 -0.00003 -0.00008 -0.00035
Cs3 0.00042 -0.00004 0.00006
Cs4 0.00012 0.00039 -0.00121
Cs5 0.00008 -0.00027 -0.00015
Cs6 0.00019 0.00014 -0.00018
Cs7 -0.00048 0.00244 -0.00171
Tl1 0.00296 0.00141 0.00389
Tl2 -0.00013 -0.00070 -0.00058
Tl3 -0.00262 0.00182 -0.00110
Tl4 0.00159 0.01162 0.00407
Tl5 -0.01055 -0.03200 0.00487
Tl6 0.00055 0.00066 0.00028
Tl7 -0.00193 0.00947 -0.01147

Tl5 moved by -0.00594 -0.01377 -0.00003
N1 -0.00022 0.00001 0.00060
N2 0.00254 -0.00235 -0.00309
N3 0.00081 -0.00093 0.00092
N4 -0.00133 0.00114 -0.00060
N5 -0.00307 0.00264 0.00517
N6 -0.00080 -0.00147 0.00209
N7 0.00024 -0.00029 -0.00012
N8 0.00048 -0.00076 -0.00135
N9 0.00039 0.00137 -0.00202
K1 -0.00063 0.00077 0.00015
K2 -0.00632 -0.00279 0.00157
K3 -0.00388 -0.00169 -0.00255
K4 0.00023 0.00013 0.00019
K5 0.00025 -0.00021 -0.00070
K6 -0.00016 -0.00020 -0.00035
Rb1 0.00000 0.00010 -0.00052
Rb2 -0.00004 -0.00006 -0.00037
Rb3 -0.00009 -0.00010 0.00013
Rb4 0.00030 -0.00017 0.00009
Rb5 -0.00012 -0.00005 0.00031
Rb6 0.00018 0.00006 0.00046
Rb7 -0.00005 -0.00123 0.00021
Cs1 -0.00046 0.00052 -0.00107
Cs2 0.00014 0.00037 0.00038
Cs3 0.00009 0.00006 0.00035
Cs4 0.00013 0.00029 -0.00135
Cs5 0.00016 -0.00031 -0.00020
Cs6 0.00040 0.00023 -0.00020
Cs7 0.00021 -0.00248 0.00236
Tl1 -0.00269 -0.00164 -0.00371
Tl2 -0.00002 0.00049 0.00012
Tl3 0.00259 -0.00156 0.00133
Tl4 -0.00150 -0.01203 -0.00401
Tl5 0.01072 0.03289 -0.00572
Tl6 -0.00101 -0.00074 0.00047
Tl7 0.00254 -0.01001 0.01106

Tl5 moved by 0.00009 0.00042 0.01499
N1 -0.00064 0.00002 0.00007
N2 0.00278 -0.00255 -0.00352
N3 0.00094 -0.00103 0.00105
N4 -0.00114 0.00131 -0.00085
N5 -0.00282 0.00266 0.00503
N6 -0.00090 -0.00156 0.00211
N7 0.00047 -0.00029 0.00087
N8 0.00021 -0.00058 -0.00110
N9 0.00052 0.00134 -0.00216
K1 -0.00272 0.00020 0.00083
K2 -0.00160 -0.00114 -0.00055
K3 0.00397 0.00219 0.00271
K4 -0.00216 0.00159 0.00600
K5 0.00006 -0.00029 -0.00026
K6 0.00039 0.00012 -0.00006
Rb1 0.00000 0.00007 -0.00054
Rb2 -0.00005 -0.00005 -0.00037
Rb3 -0.00011 -0.00007 0.00013
Rb4 0.00023 -0.00017 -0.00023
Rb5 -0.00023 0.00000 0.00008
Rb6 0.00019 0.00001 0.00047
Rb7 0.00024 0.00049 0.00084
Cs1 -0.00048 0.00050 -0.00104
Cs2 0.00011 0.00018 0.00011
Cs3 0.00023 0.00000 0.00031
Cs4 0.00015 0.00031 -0.00131
Cs5 0.00009 -0.00037 -0.00012
Cs6 0.00020 0.00011 0.00001
Cs7 0.00039 -0.00154 0.00186
Tl1 0.01134 0.00307 0.01522
Tl2 -0.00035 -0.00033 -0.00011
Tl3 0.00101 -0.00203 0.00004
Tl4 0.00053 0.00137 0.00183
Tl5 -0.01137 0.01001 -0.03635
Tl6 -0.00053 -0.00021 0.00079
Tl7 0.00103 -0.01332 0.00823

Tl5 moved by -0.00009 -0.00042 -0.01499
N1 -0.00039 -0.00029 0.00007
N2 0.00259 -0.00254 -0.00330
N3 0.00115 -0.00117 0.00092
N4 -0.00169 0.00127 -0.00055
N5 -0.00294 0.00278 0.00493
N6 -0.00076 -0.00108 0.00170
N7 0.00044 0.00008 0.00025
N8 0.00056 -0.00049 -0.00088
N9 0.00019 0.00111 -0.00179
K1 0.00230 -0.00050 -0.00118
K2 0.00128 0.00116 0.00065
K3 -0.00374 -0.00216 -0.00208
K4 0.00237 -0.00161 -0.00485
K5 -0.00033 0.00011 0.00002
K6 -0.00033 0.00021 -0.00014
Rb1 -0.00001 0.00007 -0.00048
Rb2 -0.00005 -0.00005 -0.00037
Rb3 -0.00007 -0.00008 0.00004
Rb4 -0.00003 -0.00044 0.00038
Rb5 0.00008 -0.00002 0.00060
Rb6 0.00017 0.00005 0.00040
Rb7 0.00035 -0.00030 -0.00018
Cs1 -0.00038 0.00043 -0.00103
Cs2 -0.00001 0.00012 -0.00008
Cs3 0.00028 0.00003 0.00010
Cs4 0.00010 0.00036 -0.00126
Cs5 0.00015 -0.00020 -0.00023
Cs6 0.00040 0.00027 -0.00039
Cs7 -0.00064 0.00150 -0.00118
Tl1 -0.01053 -0.00319 -0.01445
Tl2 0.00021 0.00014 -0.00037
Tl3 -0.00108 0.00227 0.00014
Tl4 -0.00046 -0.00120 -0.00160
Tl5 0.01130 -0.00931 0.03502
Tl6 0.00003 0.00012 0.00000
Tl7 -0.00051 0.01256 -0.00880

Tl6 moved by 0.01500 -0.00004 -0.00001
N1 -0.00066 -0.00020 -0.00002
N2 0.00246 -0.00229 -0.00333
N3 0.00120 -0.00119 0.00097
N4 -0.00154 0.00143 -0.00065
N5 -0.00298 0.00296 0.00493
N6 -0.00091 -0.00173 0.00199
N7 0.00062 -0.00013 0.00084
N8 0.00058 -0.00084 -0.00109
N9 0.00056 0.00163 -0.00206
K1 0.00029 -0.00060 -0.00001
K2 0.00353 0.00340 0.00372
K3 -0.00009 0.00002 0.00016
K4 0.00035 0.00015 0.00048
K5 0.00198 0.00112 -0.00496
K6 0.00143 -0.00058 0.00092
Rb1 -0.00002 0.00006 -0.00050
Rb2 -0.00006 -0.00005 -0.00039
Rb3 -0.00008 -0.00008 0.00007
Rb4 0.00007 -0.00040 0.00000
Rb5 -0.00004 -0.00001 0.00041
Rb6 0.00018 0.00002 0.00046
Rb7 0.00660 0.00027 0.00032
Cs1 -0.00038 0.00047 -0.00099
Cs2 0.00007 0.00006 -0.00060
Cs3 0.00030 0.00030 0.00009
Cs4 0.00012 0.00034 -0.00124
Cs5 0.00007 -0.00029 -0.00019
Cs6 0.00033 0.00021 -0.00025
Cs7 0.00082 -0.00046 -0.00262
Tl1 0.00047 -0.00038 0.00003
Tl2 0.00344 0.00468 0.00520
Tl3 0.00116 0.00294 -0.00233
Tl4 0.00567 -0.00321 0.00703
Tl5 0.00045 0.00087 -0.00065
Tl6 -0.02974 0.00004 -0.00249
Tl7 0.00373 -0.00852 -0.00323

Tl6 moved by -0.01500 0.00004 0.00001
N1 -0.00037 -0.00006 0.00017
N2 0.00291 -0.00280 -0.00349
N3 0.00089 -0.00101 0.00102
N4 -0.00130 0.00115 -0.00075
N5 -0.00279 0.00248 0.00501
N6 -0.00074 -0.00090 0.00181
N7 0.00029 -0.00008 0.00027
N8 0.00017 -0.00023 -0.00088
N9 0.00015 0.00081 -0.00189
K1 -0.00066 0.00031 -0.00036
K2 -0.00391 -0.00345 -0.00375
K3 0.00040 0.00005 0.00047
K4 -0.00026 -0.00009 0.00088
K5 -0.00226 -0.00130 0.00483
K6 -0.00133 0.00087 -0.00107
Rb1 0.00000 0.00008 -0.00051
Rb2 -0.00005 -0.00005 -0.00036
Rb3 -0.00009 -0.00008 0.00010
Rb4 0.00014 -0.00021 0.00014
Rb5 -0.00012 -0.00001 0.00027
Rb6 0.00018 0.00003 0.00041
Rb7 -0.00575 -0.00006 0.00031
Cs1 -0.00049 0.00045 -0.00107
Cs2 0.00004 0.00024 0.00064
Cs3 0.00021 -0.00028 0.00033
Cs4 0.00014 0.00033 -0.00132
Cs5 0.00017 -0.00028 -0.00016
Cs6 0.00026 0.00016 -0.00013
Cs7 -0.00104 0.00038 0.00325
Tl1 -0.00020 0.00020 0.00017
Tl2 -0.00361 -0.00480 -0.00561
Tl3 -0.00126 -0.00273 0.00253
Tl4 -0.00566 0.00349 -0.00697
Tl5 -0.00008 -0.00060 -0.00005
Tl6 0.02922 -0.00042 0.00333
Tl7 -0.00323 0.00844 0.00248

Tl6 moved by 0.00594 0.01377 0.00003
N1 -0.00050 -0.00013 0.00020
N2 0.00298 -0.00301 -0.00364
N3 0.00091 -0.00092 0.00084
N4 -0.00132 0.00108 -0.00057
N5 -0.00257 0.00279 0.00436
N6 -0.00060 -0.00121 0.00147
N7 0.00044 -0.00018 0.00038
N8 -0.00017 0.00039 -0.00064
N9 -0.00009 0.00099 -0.00159
K1 -0.00011 0.00394 -0.00108
K2 0.00492 0.00435 0.00534
K3 0.00004 -0.00019 0.00009
K4 0.00010 0.00007 0.00063
K5 0.00169 -0.00009 -0.00430
K6 -0.00001 0.00040 -0.00106
Rb1 0.00000 0.00009 -0.00051
Rb2 -0.00006 -0.00007 -0.00037
Rb3 -0.00009 -0.00008 0.00010
Rb4 0.00018 -0.00022 0.00012
Rb5 -0.00010 -0.00003 0.00039
Rb6 0.00020 0.00005 0.00047
Rb7 0.00252 -0.00052 0.00032
Cs1 -0.00046 0.00050 -0.00099
Cs2 0.00001 0.00020 -0.00049
Cs3 0.00007 -0.00006 0.00008
Cs4 0.00013 0.00033 -0.00128
Cs5 0.00018 -0.00030 -0.00011
Cs6 0.00042 0.00038 -0.00024
Cs7 -0.00037 -0.00062 0.00087
Tl1 0.00065 0.00053 0.00117
Tl2 0.00758 0.01276 0.01247
Tl3 0.00384 0.01528 -0.00528
Tl4 -0.00272 0.00306 -0.00405
Tl5 0.00063 0.00101 -0.00064
Tl6 -0.01187 -0.05107 -0.00412
Tl7 -0.00646 0.01050 0.00167

Tl6 moved by -0.00594 -0.01377 -0.00003
N1 -0.00052 -0.00013 -0.00006
N2 0.00239 -0.00206 -0.00317
N3 0.00119 -0.00128 0.00115
N4 -0.00152 0.00151 -0.00083
N5 -0.00320 0.00265 0.00560
N6 -0.00107 -0.00144 0.00234
N7 0.00046 -0.00003 0.00073
N8 0.00094 -0.00148 -0.00135
N9 0.00082 0.00148 -0.00236
K1 -0.00023 -0.00442 0.00077
K2 -0.00540 -0.00441 -0.00543
K3 0.00026 0.00026 0.00055
K4 -0.00002 -0.00001 0.00074
K5 -0.00194 -0.00005 0.00407
K6 0.00007 -0.00008 0.00084
Rb1 -0.00001 0.00005 -0.00050
Rb2 -0.00004 -0.00003 -0.00037
Rb3 -0.00009 -0.00008 0.00006
Rb4 0.00002 -0.00039 0.00003
Rb5 -0.00006 0.00001 0.00029
Rb6 0.00016 0.00001 0.00041
Rb7 -0.00190 0.00068 0.00034
Cs1 -0.00041 0.00041 -0.00107
Cs2 0.00010 0.00009 0.00051
Cs3 0.00044 0.00008 0.00032
Cs4 0.00013 0.00034 -0.00129
Cs5 0.00006 -0.00027 -0.00024
Cs6 0.00017 -0.00001 -0.00014
Cs7 0.00014 0.00055 -0.00016
Tl1 -0.00035 -0.00067 -0.00099
Tl2 -0.00748 -0.01254 -0.01237
Tl3 -0.00371 -0.01435 0.00516
Tl4 0.00276 -0.00297 0.00429
Tl5 -0.00026 -0.00069 -0.00007
Tl6 0.01133 0.04990 0.00467
Tl7 0.00674 -0.01063 -0.00243

Tl6 moved by 0.00009 0.00042 0.01499
N1 -0.00097 -0.00022 -0.00028
N2 0.00261 -0.00225 -0.00298
N3 0.00168 -0.00157 0.00135
N4 -0.00186 0.00174 -0.00084
N5 -0.00331 0.00288 0.00602
N6 -0.00200 -0.00285 0.00288
N7 0.00093 -0.00011 0.00112
N8 0.00076 -0.00119 -0.00198
N9 0.00137 0.00290 -0.00263
K1 -0.00067 -0.00093 0.00044
K2 0.00392 0.00354 0.00343
K3 -0.00054 -0.00015 0.00014
K4 0.00030 -0.00005 0.00062
K5 -0.00547 -0.00235 0.00727
K6 0.00090 -0.00099 0.00135
Rb1 0.00000 0.00007 -0.00051
Rb2 -0.00004 -0.00005 -0.00039
Rb3 -0.00009 -0.00007 0.00009
Rb4 0.00012 -0.00038 0.00002
Rb5 -0.00008 -0.00003 0.00041
Rb6 0.00017 0.00004 0.00044
Rb7 0.00068 -0.00006 0.00005
Cs1 -0.00035 0.00038 -0.00098
Cs2 -0.00003 0.00041 -0.00047
Cs3 0.00038 0.00006 -0.00032
Cs4 0.00012 0.00038 -0.00127
Cs5 0.00003 -0.00022 -0.00023
Cs6 0.00015 0.00017 -0.00059
Cs7 -0.00276 0.00084 0.00631
Tl1 -0.00029 0.00085 0.00017
Tl2 0.00655 0.00978 0.01073
Tl3 -0.00242 -0.00431 0.00010
Tl4 0.00666 -0.00405 0.00912
Tl5 -0.00004 0.00015 0.00005
Tl6 -0.00327 -0.00525 -0.03727
Tl7 -0.00313 0.00289 -0.00136

Tl6 moved by -0.00009 -0.00042 -0.01499
N1 -0.00005 -0.00005 0.00041
N2 0.00276 -0.00283 -0.00383
N3 0.00041 -0.00063 0.00063
N4 -0.00097 0.00084 -0.00057
N5 -0.00245 0.00257 0.00394
N6 0.00034 0.00022 0.00092
N7 -0.00002 -0.00009 0.00000
N8 0.00001 0.00012 -0.00001
N9 -0.00066 -0.00047 -0.00131
K1 0.00030 0.00062 -0.00082
K2 -0.00430 -0.00356 -0.00337
K3 0.00084 0.00021 0.00050
K4 -0.00022 0.00011 0.00074
K5 0.00500 0.00211 -0.00726
K6 -0.00079 0.00128 -0.00152
Rb1 -0.00001 0.00007 -0.00050
Rb2 -0.00006 -0.00005 -0.00036
Rb3 -0.00008 -0.00009 0.00007
Rb4 0.00009 -0.00023 0.00013
Rb5 -0.00008 0.00001 0.00026
Rb6 0.00019 0.00002 0.00043
Rb7 -0.00011 0.00025 0.00062
Cs1 -0.00052 0.00054 -0.00108
Cs2 0.00014 -0.00012 0.00050
Cs3 0.00014 -0.00003 0.00073
Cs4 0.00013 0.00030 -0.00130
Cs5 0.00021 -0.00036 -0.00012
Cs6 0.00045 0.00020 0.00021
Cs7 0.00267 -0.00097 -0.00586
Tl1 0.00057 -0.00104 0.00001
Tl2 -0.00649 -0.00957 -0.01097
Tl3 0.00240 0.00457 0.00014
Tl4 -0.00684 0.00442 -0.00911
Tl5 0.00040 0.00012 -0.00074
Tl6 0.00294 0.00474 0.03799
Tl7 0.00364 -0.00321 0.00048

Tl7 moved by 0.01500 -0.00004 -0.00001
N1 0.00033 0.00041 0.00089
N2 0.00275 -0.00267 -0.00369
N3 0.00024 0.00013 0.00004
N4 -0.00030 -0.00002 -0.00028
N5 -0.00254 0.00231 0.00456
N6 0.00044 0.00082 0.00050
N7 -0.00059 -0.00042 -0.00025
N8 0.00007 -0.00003 -0.00075
N9 -0.00075 -0.00064 -0.00082
K1 0.00343 -0.00308 -0.00094
K2 0.00026 -0.00046 0.00021
K3 -0.00072 -0.00009 0.00018
K4 0.00042 -0.00011 0.00077
K5 -0.00024 -0.00067 0.00003
K6 0.00006 0.00063 0.00029
Rb1 0.00002 0.00009 -0.00053
Rb2 -0.00005 -0.00005 -0.00035
Rb3 -0.00010 -0.00008 0.00010
Rb4 0.00010 -0.00030 0.00003
Rb5 -0.00009 0.00003 0.00022
Rb6 0.00019 0.00000 0.00042
Rb7 0.00464 0.00414 0.00194
Cs1 -0.00056 0.00050 -0.00102
Cs2 0.00011 -0.00006 0.00040
Cs3 0.00196 -0.00020 -0.00359
Cs4 0.00014 0.00027 -0.00143
Cs5 0.00025 -0.00044 -0.00012
Cs6 0.00013 0.00039 -0.00019
Cs7 -0.00006 0.00011 0.00071
Tl1 0.00740 0.01475 0.00217
Tl2 0.01771 -0.00379 0.01000
Tl3 0.01710 0.00260 -0.01297
Tl4 -0.00077 0.00088 0.00129
Tl5 -0.00103 -0.00184 0.00054
Tl6 0.00325 -0.00890 -0.00284
Tl7 -0.05322 -0.00423 0.00449

Tl7 moved by -0.01500 0.00004 0.00001
N1 -0.00137 -0.00068 -0.00077
N2 0.00261 -0.00241 -0.00312
N3 0.00187 -0.00236 0.00196
N4 -0.00255 0.00263 -0.00114
N5 -0.00325 0.00315 0.00542
N6 -0.00212 -0.00352 0.00334
N7 0.00152 0.00022 0.00139
N8 0.00071 -0.00105 -0.00126
N9 0.00149 0.00315 -0.00317
K1 -0.00393 0.00290 0.00057
K2 -0.00056 0.00051 -0.00011
K3 0.00105 0.00014 0.00047
K4 -0.00033 0.00016 0.00061
K5 -0.00003 0.00051 -0.00029
K6 0.00001 -0.00031 -0.00052
Rb1 -0.00004 0.00005 -0.00049
Rb2 -0.00006 -0.00005 -0.00040
Rb3 -0.00008 -0.00007 0.00006
Rb4 0.00010 -0.00031 0.00012
Rb5 -0.00006 -0.00005 0.00046
Rb6 0.00018 0.00006 0.00045
Rb7 -0.00420 -0.00410 -0.00134
Cs1 -0.00030 0.00042 -0.00104
Cs2 0.00000 0.00035 -0.00038
Cs3 -0.00147 0.00023 0.00408
Cs4 0.00011 0.00041 -0.00113
Cs5 -0.00001 -0.00013 -0.00023
Cs6 0.00046 -0.00002 -0.00019
Cs7 -0.00016 -0.00019 -0.00002
Tl1 -0.00700 -0.01446 -0.00192
Tl2 -0.01703 0.00340 -0.00997
Tl3 -0.01668 -0.00231 0.01275
Tl4 0.00084 -0.00071 -0.00097
Tl5 0.00139 0.00203 -0.00117
Tl6 -0.00370 0.00853 0.00350
Tl7 0.05257 0.00388 -0.00555

Tl7 moved by 0.00594 0.01377 0.00003
N1 -0.00010 0.00021 0.00063
N2 0.00259 -0.00252 -0.00337
N3 0.00066 -0.00061 0.00062
N4 -0.00088 0.00078 -0.00050
N5 -0.00269 0.00263 0.00484
N6 -0.00015 0.00032 0.00085
N7 -0.00010 -0.00040 0.00007
N8 0.00036 -0.00044 -0.00106
N9 -0.00034 -0.00014 -0.00123
K1 -0.00216 0.00044 -0.00024
K2 -0.00028 -0.00040 0.00018
K3 -0.00023 0.00025 0.00030
K4 0.00025 0.00039 0.00097
K5 -0.00011 0.00235 -0.00250
K6 -0.00007 0.00005 0.00026
Rb1 0.00000 0.00009 -0.00052
Rb2 -0.00005 -0.00005 -0.00036
Rb3 -0.00009 -0.00009 0.00007
Rb4 0.00002 -0.00035 -0.00002
Rb5 -0.00009 0.00000 0.00024
Rb6 0.00017 -0.00001 0.00045
Rb7 0.00571 0.00397 0.00204
Cs1 -0.00045 0.00046 -0.00110
Cs2 0.00022 0.00008 0.00002
Cs3 0.00104 -0.00035 -0.00116
Cs4 0.00013 0.00030 -0.00139
Cs5 0.00019 -0.00037 -0.00025
Cs6 0.00018 0.00026 -0.00020
Cs7 -0.00025 0.00009 0.00065
Tl1 0.01604 0.02353 0.00622
Tl2 0.00390 -0.00355 0.00162
Tl3 0.00903 0.00015 -0.00681
Tl4 0.00095 0.00059 0.00774
Tl5 -0.00193 0.00992 -0.01240
Tl6 -0.00652 0.01035 0.00155
Tl7 -0.02495 -0.04793 0.00384

Tl7 moved by -0.00594 -0.01377 -0.00003
N1 -0.00093 -0.00047 -0.00049
N2 0.00279 -0.00257 -0.00345
N3 0.00144 -0.00160 0.00137
N4 -0.00196 0.00181 -0.00091
N5 -0.00308 0.00281 0.00512
N6 -0.00151 -0.00297 0.00296
N7 0.00101 0.00019 0.00105
N8 0.00041 -0.00063 -0.00092
N9 0.00106 0.00260 -0.00273
K1 0.00179 -0.00075 -0.00012
K2 -0.00002 0.00046 -0.00008
K3 0.00055 -0.00019 0.00034
K4 -0.00016 -0.00033 0.00040
K5 -0.00014 -0.00262 0.00234
K6 0.00013 0.00029 -0.00047
Rb1 -0.00001 0.00006 -0.00050
Rb2 -0.00006 -0.00005 -0.00038
Rb3 -0.00009 -0.00007 0.00009
Rb4 0.00018 -0.00026 0.00017
Rb5 -0.00007 -0.00002 0.00044
Rb6 0.00019 0.00006 0.00043
Rb7 -0.00532 -0.00390 -0.00144
Cs1 -0.00041 0.00046 -0.00096
Cs2 -0.00011 0.00022 0.00001
Cs3 -0.00052 0.00038 0.00158
Cs4 0.00012 0.00038 -0.00118
Cs5 0.00005 -0.00021 -0.00010
Cs6 0.00041 0.00011 -0.00017
Cs7 0.00002 -0.00017 0.00005
Tl1 -0.01487 -0.02260 -0.00577
Tl2 -0.00410 0.00328 -0.00210
Tl3 -0.00899 0.00000 0.00695
Tl4 -0.00088 -0.00037 -0.00751
Tl5 0.00219 -0.00942 0.01125
Tl6 0.00625 -0.01060 -0.00085
Tl7 0.02461 0.04669 -0.00438

Tl7 moved by 0.00009 0.00042 0.01499
N1 -0.00137 -0.00045 -0.00127
N2 0.00234 -0.00213 -0.00266
N3 0.00210 -0.00220 0.00191
N4 -0.00271 0.00243 -0.00094
N5 -0.00319 0.00341 0.00611
N6 -0.00193 -0.00369 0.00331
N7 0.00151 0.00022 0.00222
N8 0.00115 -0.00128 -0.00212
N9 0.00148 0.00320 -0.00303
K1 0.00001 -0.00046 -0.00006
K2 -0.00009 0.00018 0.00065
K3 0.00030 0.00005 0.00032
K4 -0.00024 0.00033 0.00051
K5 -0.00015 -0.00246 0.00097
K6 0.00027 -0.00018 -0.00051
Rb1 -0.00001 0.00007 -0.00050
Rb2 -0.00005 -0.00005 -0.00039
Rb3 -0.00009 -0.00011 0.00011
Rb4 -0.00015 -0.00047 -0.00011
Rb5 -0.00010 -0.00008 0.00042
Rb6 0.00014 0.00009 0.00050
Rb7 0.00254 0.00163 0.00114
Cs1 -0.00032 0.00038 -0.00093
Cs2 0.00010 -0.00013 -0.00091
Cs3 -0.00386 0.00004 0.00547
Cs4 0.00012 0.00039 -0.00116
Cs5 -0.00004 -0.00028 -0.00031
Cs6 0.00025 0.00020 -0.00056
Cs7 -0.00008 -0.00025 0.00054
Tl1 0.00161 0.00457 -0.00093
Tl2 0.00867 -0.00225 0.00370
Tl3 -0.01213 -0.00167 0.00674
Tl4 0.00175 0.00813 0.01940
Tl5 0.00071 -0.01185 0.00802
Tl6 -0.00329 0.00380 -0.00053
Tl7 0.00476 0.00088 -0.04510

Tl7 moved by -0.00009 -0.00042 -0.01499
N1 0.00033 0.00019 0.00139
N2 0.00304 -0.00296 -0.00416
N3 0.00001 -0.00002 0.00008
N4 -0.00014 0.00017 -0.00047
N5 -0.00258 0.00204 0.00384
N6 0.00026 0.00103 0.00050
N7 -0.00059 -0.00042 -0.00109
N8 -0.00039 0.00022 0.00014
N9 -0.00076 -0.00074 -0.00093
K1 -0.00036 0.00014 -0.00031
K2 -0.00022 -0.00014 -0.00057
K3 0.00001 0.00001 0.00030
K4 0.00032 -0.00027 0.00085
K5 -0.00011 0.00222 -0.00118
K6 -0.00020 0.00050 0.00030
Rb1 0.00000 0.00007 -0.00051
Rb2 -0.00006 -0.00005 -0.00035
Rb3 -0.00009 -0.00005 0.00006
Rb4 0.00036 -0.00014 0.00026
Rb5 -0.00005 0.00006 0.00026
Rb6 0.00022 -0.00003 0.00037
Rb7 -0.00196 -0.00144 -0.00044
Cs1 -0.00055 0.00054 -0.00113
Cs2 0.00002 0.00042 0.00094
Cs3 0.00422 -0.00002 -0.00486
Cs4 0.00014 0.00028 -0.00140
Cs5 0.00028 -0.00030 -0.00004
Cs6 0.00034 0.00017 0.00018
Cs7 -0.00015 0.00017 0.00014
Tl1 -0.00140 -0.00483 0.00107
Tl2 -0.00869 0.00201 -0.00420
Tl3 0.01236 0.00193 -0.00659
Tl4 -0.00170 -0.00843 -0.02021
Tl5 -0.00035 0.01261 -0.00897
Tl6 0.00283 -0.00388 0.00136
Tl7 -0.00440 -0.00108 0.04539
```

### The stretched cell

Its vectors, as rows in Å, are:

```
 8.4184  -0.0129   0.0033
 3.6558   8.4629  -0.0023
 0.1571   0.5987  23.6635
```

It returned this stress in GPa, positive in tension:

```
 0.0559   0.0005  -0.0003
 0.0005   0.0548   0.0004
-0.0003   0.0004   0.0556
```

So its pressure is -0.0557 GPa from the relaxed cell's 0.0003, at a volume +1.20% from it. The largest force left on an atom is 6.9 meV/Å. Its displaced cells returned these forces in eV/Å, with the shifts in Å:

```
at rest
N1 -0.00160 -0.00024 -0.00158
N2 0.00321 -0.00282 -0.00336
N3 0.00187 -0.00139 0.00060
N4 -0.00193 0.00129 -0.00061
N5 -0.00342 0.00332 0.00494
N6 -0.00065 -0.00209 0.00169
N7 0.00153 0.00013 0.00169
N8 0.00044 -0.00085 -0.00096
N9 0.00024 0.00218 -0.00181
K1 -0.00010 -0.00009 -0.00021
K2 -0.00008 0.00012 -0.00011
K3 0.00009 -0.00001 0.00002
K4 0.00001 -0.00006 0.00040
K5 -0.00016 -0.00011 -0.00010
K6 0.00005 0.00014 -0.00021
Rb1 -0.00016 0.00009 -0.00028
Rb2 0.00007 0.00000 -0.00021
Rb3 0.00005 -0.00018 -0.00011
Rb4 -0.00001 -0.00022 -0.00010
Rb5 -0.00002 -0.00012 0.00019
Rb6 0.00013 0.00009 0.00022
Rb7 0.00002 0.00012 0.00033
Cs1 -0.00034 0.00030 -0.00072
Cs2 0.00011 0.00010 0.00012
Cs3 0.00004 0.00007 0.00009
Cs4 0.00006 0.00048 -0.00052
Cs5 0.00009 -0.00024 0.00008
Cs6 0.00007 0.00005 -0.00007
Cs7 -0.00012 -0.00003 0.00006
Tl1 -0.00029 0.00024 0.00044
Tl2 0.00003 -0.00017 0.00002
Tl3 -0.00014 -0.00013 0.00003
Tl4 0.00010 0.00028 0.00032
Tl5 -0.00007 -0.00008 -0.00020
Tl6 0.00033 -0.00034 -0.00005
Tl7 0.00055 0.00017 -0.00005

N1 moved by 0.01500 -0.00002 0.00001
N1 -0.43171 -0.09585 -0.49923
N2 0.00570 -0.00675 -0.00582
N3 0.02850 -0.02130 0.01064
N4 -0.02901 0.02143 -0.00777
N5 -0.00297 0.00427 0.00467
N6 -0.00950 -0.01735 0.01022
N7 0.41435 0.10153 0.49775
N8 -0.00196 0.00113 0.00159
N9 0.00948 0.01708 -0.01245
K1 -0.00009 0.00002 0.00011
K2 -0.00010 0.00018 -0.00001
K3 0.00006 -0.00008 0.00018
K4 -0.00010 -0.00009 0.00053
K5 0.00065 0.00055 0.00157
K6 -0.00055 -0.00055 -0.00021
Rb1 -0.00026 0.00038 0.00016
Rb2 0.00012 -0.00012 0.00008
Rb3 0.00007 -0.00007 0.00009
Rb4 -0.00001 -0.00021 -0.00013
Rb5 0.00001 -0.00005 0.00010
Rb6 0.00012 -0.00002 0.00031
Rb7 0.00005 0.00007 0.00025
Cs1 0.00909 0.01156 -0.00394
Cs2 -0.00482 -0.00417 0.00215
Cs3 0.00869 0.00084 0.00838
Cs4 -0.00076 0.00041 -0.00211
Cs5 0.01253 -0.01257 -0.00031
Cs6 -0.00878 -0.00016 -0.00173
Cs7 -0.00011 0.00002 0.00016
Tl1 -0.00001 -0.00001 -0.00052
Tl2 0.00039 0.00043 -0.00266
Tl3 -0.00101 -0.00031 -0.00051
Tl4 0.00021 0.00026 0.00021
Tl5 0.00018 -0.00049 -0.00033
Tl6 0.00020 -0.00025 -0.00052
Tl7 0.00133 0.00025 -0.00092

N1 moved by -0.01500 0.00002 -0.00001
N1 0.44108 0.10298 0.53438
N2 0.00073 0.00108 -0.00094
N3 -0.02457 0.01843 -0.00946
N4 0.02502 -0.01874 0.00654
N5 -0.00386 0.00235 0.00520
N6 0.00813 0.01299 -0.00671
N7 -0.42398 -0.10900 -0.53266
N8 0.00279 -0.00279 -0.00346
N9 -0.00893 -0.01257 0.00874
K1 -0.00011 -0.00020 -0.00053
K2 -0.00006 0.00005 -0.00021
K3 0.00013 0.00005 -0.00014
K4 0.00011 -0.00002 0.00029
K5 -0.00097 -0.00080 -0.00176
K6 0.00064 0.00083 -0.00019
Rb1 -0.00006 -0.00020 -0.00072
Rb2 0.00000 0.00012 -0.00050
Rb3 0.00003 -0.00029 -0.00031
Rb4 -0.00002 -0.00024 -0.00008
Rb5 -0.00006 -0.00018 0.00030
Rb6 0.00014 0.00019 0.00013
Rb7 -0.00001 0.00017 0.00040
Cs1 -0.00978 -0.01106 0.00248
Cs2 0.00503 0.00436 -0.00193
Cs3 -0.00865 -0.00067 -0.00830
Cs4 0.00101 0.00061 0.00125
Cs5 -0.01243 0.01243 0.00047
Cs6 0.00898 0.00012 0.00152
Cs7 -0.00013 -0.00007 -0.00004
Tl1 -0.00055 0.00049 0.00138
Tl2 -0.00030 -0.00078 0.00270
Tl3 0.00074 0.00005 0.00057
Tl4 -0.00002 0.00029 0.00042
Tl5 -0.00032 0.00034 -0.00009
Tl6 0.00047 -0.00043 0.00043
Tl7 -0.00026 0.00007 0.00082

N1 moved by 0.00595 0.01377 0.00000
N1 -0.26439 -0.09090 -0.32694
N2 0.00493 -0.00521 -0.00527
N3 0.01876 -0.01471 0.00767
N4 -0.01854 0.01440 -0.00627
N5 -0.00375 0.00410 0.00538
N6 -0.00692 -0.01173 0.00650
N7 0.26068 0.08085 0.32591
N8 -0.00141 0.00034 -0.00002
N9 0.00623 0.01144 -0.00860
K1 -0.00015 0.00003 -0.00008
K2 -0.00006 0.00014 -0.00011
K3 0.00001 -0.00005 0.00011
K4 -0.00002 -0.00006 0.00044
K5 0.00041 0.00019 0.00092
K6 -0.00028 -0.00044 -0.00030
Rb1 -0.00031 0.00028 0.00011
Rb2 0.00022 -0.00014 -0.00004
Rb3 0.00009 -0.00010 0.00001
Rb4 -0.00001 -0.00022 -0.00013
Rb5 -0.00002 -0.00009 0.00012
Rb6 0.00013 0.00004 0.00028
Rb7 0.00006 0.00012 0.00032
Cs1 0.00580 0.00833 -0.00240
Cs2 -0.00026 0.00089 -0.00261
Cs3 0.00584 -0.00065 0.00519
Cs4 -0.00072 0.00258 -0.00133
Cs5 0.00517 -0.00691 0.00007
Cs6 -0.01253 0.00758 0.00393
Cs7 -0.00016 0.00001 0.00011
Tl1 -0.00026 0.00002 0.00000
Tl2 0.00020 0.00027 -0.00183
Tl3 -0.00071 -0.00031 -0.00038
Tl4 0.00022 0.00027 0.00038
Tl5 0.00013 -0.00044 -0.00011
Tl6 0.00020 -0.00027 -0.00033
Tl7 0.00136 0.00032 -0.00067

N1 moved by -0.00595 -0.01377 0.00000
N1 0.26378 0.08217 0.33222
N2 0.00151 -0.00044 -0.00150
N3 -0.01463 0.01161 -0.00636
N4 0.01431 -0.01157 0.00501
N5 -0.00313 0.00260 0.00457
N6 0.00553 0.00735 -0.00291
N7 -0.26024 -0.07237 -0.33095
N8 0.00231 -0.00205 -0.00191
N9 -0.00575 -0.00692 0.00482
K1 -0.00005 -0.00021 -0.00034
K2 -0.00010 0.00009 -0.00011
K3 0.00018 0.00003 -0.00008
K4 0.00003 -0.00006 0.00036
K5 -0.00072 -0.00043 -0.00112
K6 0.00038 0.00070 -0.00012
Rb1 -0.00001 -0.00014 -0.00064
Rb2 -0.00010 0.00014 -0.00039
Rb3 0.00001 -0.00025 -0.00022
Rb4 -0.00002 -0.00023 -0.00008
Rb5 -0.00003 -0.00014 0.00028
Rb6 0.00014 0.00013 0.00016
Rb7 -0.00002 0.00012 0.00033
Cs1 -0.00659 -0.00780 0.00087
Cs2 0.00051 -0.00061 0.00274
Cs3 -0.00575 0.00089 -0.00502
Cs4 0.00089 -0.00160 0.00036
Cs5 -0.00483 0.00632 0.00006
Cs6 0.01259 -0.00732 -0.00399
Cs7 -0.00008 -0.00007 0.00001
Tl1 -0.00031 0.00046 0.00086
Tl2 -0.00013 -0.00062 0.00187
Tl3 0.00044 0.00004 0.00044
Tl4 -0.00004 0.00028 0.00026
Tl5 -0.00028 0.00029 -0.00029
Tl6 0.00046 -0.00041 0.00023
Tl7 -0.00027 0.00000 0.00058

N1 moved by 0.00010 0.00038 0.01499
N1 -0.49642 -0.13166 -0.68517
N2 0.00545 -0.00660 -0.00641
N3 0.02894 -0.02581 0.00937
N4 -0.02789 0.02559 -0.00552
N5 -0.00336 0.00453 0.00431
N6 -0.01029 -0.01918 0.00939
N7 0.49438 0.13365 0.66453
N8 -0.00111 0.00095 0.00217
N9 0.01091 0.02064 -0.01285
K1 0.00001 -0.00008 0.00024
K2 -0.00015 0.00013 0.00003
K3 0.00012 -0.00010 0.00020
K4 -0.00006 -0.00014 0.00057
K5 0.00071 0.00128 0.00187
K6 -0.00064 -0.00069 -0.00060
Rb1 -0.00029 0.00043 0.00045
Rb2 0.00037 -0.00005 -0.00064
Rb3 0.00013 -0.00023 0.00010
Rb4 -0.00001 -0.00021 -0.00020
Rb5 0.00001 -0.00006 0.00005
Rb6 0.00014 0.00004 0.00027
Rb7 0.00012 0.00010 0.00027
Cs1 0.00988 0.01010 -0.00290
Cs2 -0.01286 -0.01320 0.01141
Cs3 0.01229 0.00104 0.00809
Cs4 -0.00468 -0.00030 0.00034
Cs5 0.01272 -0.01230 -0.00008
Cs6 -0.01910 0.01182 0.00569
Cs7 -0.00018 0.00010 0.00021
Tl1 -0.00014 -0.00011 -0.00046
Tl2 -0.00039 0.00051 -0.00240
Tl3 -0.00071 -0.00026 -0.00057
Tl4 0.00034 0.00054 0.00021
Tl5 0.00021 -0.00074 -0.00022
Tl6 0.00026 -0.00016 -0.00041
Tl7 0.00129 0.00040 -0.00135

N1 moved by -0.00010 -0.00038 -0.01499
N1 0.54851 0.14499 0.73181
N2 0.00094 0.00099 -0.00030
N3 -0.02518 0.02308 -0.00821
N4 0.02413 -0.02313 0.00423
N5 -0.00348 0.00211 0.00559
N6 0.00903 0.01513 -0.00606
N7 -0.54708 -0.14744 -0.71102
N8 0.00198 -0.00267 -0.00413
N9 -0.01052 -0.01647 0.00931
K1 -0.00021 -0.00010 -0.00066
K2 -0.00001 0.00011 -0.00025
K3 0.00007 0.00007 -0.00017
K4 0.00007 0.00003 0.00023
K5 -0.00104 -0.00154 -0.00211
K6 0.00074 0.00097 0.00017
Rb1 -0.00004 -0.00025 -0.00102
Rb2 -0.00022 0.00006 0.00016
Rb3 -0.00003 -0.00013 -0.00031
Rb4 -0.00001 -0.00024 0.00000
Rb5 -0.00006 -0.00018 0.00034
Rb6 0.00012 0.00013 0.00018
Rb7 -0.00007 0.00014 0.00038
Cs1 -0.01062 -0.00947 0.00151
Cs2 0.01332 0.01375 -0.01140
Cs3 -0.01244 -0.00087 -0.00805
Cs4 0.00503 0.00137 -0.00106
Cs5 -0.01255 0.01184 0.00033
Cs6 0.01947 -0.01188 -0.00575
Cs7 -0.00006 -0.00016 -0.00009
Tl1 -0.00043 0.00060 0.00136
Tl2 0.00048 -0.00087 0.00247
Tl3 0.00046 0.00000 0.00065
Tl4 -0.00015 -0.00001 0.00043
Tl5 -0.00035 0.00060 -0.00017
Tl6 0.00040 -0.00053 0.00033
Tl7 -0.00021 -0.00007 0.00127

N2 moved by 0.01500 -0.00002 0.00001
N1 0.00080 0.00053 0.00057
N2 -0.33078 0.29269 0.40611
N3 -0.00029 0.00119 -0.00014
N4 -0.00040 -0.00008 0.00008
N5 -0.01321 -0.03369 -0.04292
N6 0.00584 0.00404 -0.00255
N7 0.00003 -0.00103 -0.00112
N8 0.33390 -0.26769 -0.36384
N9 -0.00273 -0.00504 0.00337
K1 -0.00021 0.00086 0.00261
K2 -0.00011 0.00015 -0.00006
K3 0.00014 -0.00001 0.00010
K4 -0.00004 -0.00010 0.00051
K5 0.00082 0.00003 -0.00290
K6 -0.00218 -0.00121 0.00035
Rb1 -0.00015 0.00012 -0.00025
Rb2 0.00007 -0.00002 -0.00024
Rb3 0.00006 -0.00016 -0.00016
Rb4 0.00000 -0.00021 -0.00007
Rb5 -0.00002 -0.00012 0.00019
Rb6 0.00013 0.00009 0.00021
Rb7 -0.00010 0.00006 0.00031
Cs1 -0.00006 0.00101 -0.00062
Cs2 0.00145 0.00050 0.00046
Cs3 -0.00085 0.00243 -0.00048
Cs4 -0.00013 0.00017 -0.00036
Cs5 0.00181 -0.00160 -0.00036
Cs6 0.00711 0.00720 0.00075
Cs7 -0.00017 -0.00001 0.00015
Tl1 -0.00062 -0.00011 0.00057
Tl2 -0.00071 -0.00013 0.00023
Tl3 -0.00013 -0.00026 0.00011
Tl4 0.00010 0.00021 0.00002
Tl5 -0.00011 0.00010 -0.00012
Tl6 0.00011 0.00007 -0.00013
Tl7 0.00062 0.00003 -0.00040

N2 moved by -0.01500 0.00002 -0.00001
N1 -0.00418 -0.00106 -0.00388
N2 0.33506 -0.28300 -0.39251
N3 0.00421 -0.00417 0.00144
N4 -0.00361 0.00284 -0.00134
N5 0.00533 0.03888 0.05062
N6 -0.00725 -0.00846 0.00608
N7 0.00319 0.00133 0.00469
N8 -0.32975 0.25204 0.34379
N9 0.00326 0.00961 -0.00713
K1 0.00002 -0.00103 -0.00299
K2 -0.00005 0.00008 -0.00015
K3 0.00005 -0.00001 -0.00006
K4 0.00005 -0.00001 0.00030
K5 -0.00111 -0.00030 0.00273
K6 0.00221 0.00147 -0.00075
Rb1 -0.00018 0.00005 -0.00029
Rb2 0.00006 0.00002 -0.00018
Rb3 0.00004 -0.00019 -0.00005
Rb4 -0.00002 -0.00024 -0.00014
Rb5 -0.00003 -0.00012 0.00020
Rb6 0.00013 0.00009 0.00023
Rb7 0.00014 0.00018 0.00035
Cs1 -0.00061 -0.00039 -0.00079
Cs2 -0.00128 -0.00039 -0.00031
Cs3 0.00093 -0.00226 0.00063
Cs4 0.00025 0.00079 -0.00069
Cs5 -0.00164 0.00116 0.00049
Cs6 -0.00693 -0.00690 -0.00089
Cs7 -0.00006 -0.00004 -0.00004
Tl1 0.00005 0.00059 0.00029
Tl2 0.00077 -0.00021 -0.00022
Tl3 -0.00015 0.00000 -0.00006
Tl4 0.00010 0.00034 0.00063
Tl5 -0.00003 -0.00025 -0.00029
Tl6 0.00056 -0.00075 0.00002
Tl7 0.00048 0.00031 0.00029

N2 moved by 0.00595 0.01377 0.00000
N1 -0.00426 -0.00078 -0.00418
N2 0.13280 -0.24265 -0.24494
N3 0.00436 -0.00177 0.00147
N4 -0.00326 0.00392 -0.00052
N5 -0.04600 -0.01040 0.03779
N6 -0.00220 -0.00383 0.00229
N7 0.00400 0.00193 0.00425
N8 -0.09709 0.23786 0.20496
N9 0.00198 0.00294 -0.00316
K1 -0.00026 -0.00080 -0.00167
K2 -0.00005 0.00009 -0.00013
K3 0.00007 -0.00001 -0.00004
K4 0.00003 -0.00004 0.00033
K5 0.00010 0.00089 0.00150
K6 0.00142 0.00140 -0.00050
Rb1 -0.00020 0.00002 -0.00025
Rb2 0.00007 0.00001 -0.00022
Rb3 0.00005 -0.00018 -0.00011
Rb4 -0.00002 -0.00024 -0.00014
Rb5 -0.00002 -0.00012 0.00019
Rb6 0.00013 0.00008 0.00022
Rb7 0.00011 0.00018 0.00029
Cs1 0.00000 0.00060 -0.00087
Cs2 0.00255 0.00419 0.00219
Cs3 -0.00018 -0.00180 -0.00002
Cs4 0.00007 0.00040 -0.00027
Cs5 -0.00088 0.00175 0.00049
Cs6 0.00600 0.00626 -0.00014
Cs7 -0.00010 -0.00001 0.00002
Tl1 -0.00039 0.00039 0.00068
Tl2 0.00042 0.00009 -0.00006
Tl3 -0.00009 -0.00001 0.00002
Tl4 0.00000 0.00039 0.00031
Tl5 -0.00007 -0.00021 -0.00016
Tl6 0.00047 -0.00075 0.00020
Tl7 0.00046 0.00019 0.00019

N2 moved by -0.00595 -0.01377 0.00000
N1 0.00096 0.00026 0.00093
N2 -0.13060 0.23151 0.23974
N3 -0.00045 -0.00115 -0.00020
N4 -0.00073 -0.00116 -0.00074
N5 0.04018 0.01759 -0.02897
N6 0.00078 -0.00052 0.00118
N7 -0.00086 -0.00164 -0.00073
N8 0.10093 -0.23475 -0.20727
N9 -0.00136 0.00160 -0.00056
K1 0.00007 0.00062 0.00124
K2 -0.00011 0.00015 -0.00009
K3 0.00012 -0.00002 0.00007
K4 -0.00002 -0.00008 0.00048
K5 -0.00040 -0.00114 -0.00162
K6 -0.00132 -0.00110 0.00009
Rb1 -0.00013 0.00015 -0.00030
Rb2 0.00007 -0.00001 -0.00021
Rb3 0.00005 -0.00018 -0.00011
Rb4 -0.00001 -0.00021 -0.00007
Rb5 -0.00003 -0.00012 0.00020
Rb6 0.00013 0.00009 0.00022
Rb7 -0.00006 0.00006 0.00036
Cs1 -0.00066 -0.00004 -0.00058
Cs2 -0.00253 -0.00420 -0.00204
Cs3 0.00028 0.00192 0.00020
Cs4 0.00004 0.00055 -0.00077
Cs5 0.00101 -0.00218 -0.00036
Cs6 -0.00549 -0.00582 0.00003
Cs7 -0.00013 -0.00004 0.00010
Tl1 -0.00018 0.00009 0.00019
Tl2 -0.00034 -0.00043 0.00007
Tl3 -0.00019 -0.00026 0.00003
Tl4 0.00019 0.00016 0.00034
Tl5 -0.00007 0.00006 -0.00024
Tl6 0.00020 0.00006 -0.00030
Tl7 0.00064 0.00015 -0.00029

N2 moved by 0.00010 0.00038 0.01499
N1 -0.00420 -0.00128 -0.00477
N2 0.38865 -0.42745 -0.63503
N3 0.00794 -0.00695 0.00214
N4 -0.00674 0.00581 -0.00148
N5 -0.05842 0.05767 0.03992
N6 -0.00139 -0.00435 0.00189
N7 0.00348 0.00130 0.00498
N8 -0.33181 0.36876 0.59062
N9 0.00066 0.00475 -0.00379
K1 -0.00023 -0.00132 -0.00369
K2 -0.00006 0.00007 -0.00020
K3 0.00004 0.00000 -0.00014
K4 0.00007 0.00002 0.00022
K5 -0.00014 -0.00012 0.00645
K6 0.00318 0.00296 -0.00125
Rb1 -0.00014 -0.00001 -0.00017
Rb2 0.00005 -0.00001 -0.00020
Rb3 0.00005 -0.00019 -0.00005
Rb4 -0.00002 -0.00026 -0.00017
Rb5 -0.00004 -0.00011 0.00019
Rb6 0.00012 0.00009 0.00022
Rb7 0.00013 0.00023 0.00027
Cs1 0.00017 -0.00069 -0.00042
Cs2 0.00096 0.00320 0.00215
Cs3 0.00061 -0.00379 0.00128
Cs4 0.00042 0.00102 -0.00076
Cs5 -0.00222 0.00273 0.00076
Cs6 -0.00237 -0.00239 -0.00072
Cs7 -0.00005 -0.00003 -0.00009
Tl1 -0.00011 0.00065 0.00067
Tl2 0.00090 -0.00006 -0.00009
Tl3 -0.00015 0.00004 -0.00003
Tl4 0.00001 0.00041 0.00058
Tl5 -0.00007 -0.00041 -0.00030
Tl6 0.00041 -0.00062 0.00036
Tl7 0.00027 0.00033 0.00067

N2 moved by -0.00010 -0.00038 -0.01499
N1 0.00085 0.00075 0.00142
N2 -0.41975 0.46180 0.66521
N3 -0.00404 0.00387 -0.00082
N4 0.00268 -0.00297 0.00019
N5 0.05450 -0.05408 -0.03060
N6 -0.00012 -0.00020 0.00169
N7 -0.00024 -0.00102 -0.00136
N8 0.36743 -0.40742 -0.62872
N9 0.00006 -0.00002 -0.00003
K1 0.00004 0.00117 0.00336
K2 -0.00010 0.00017 -0.00001
K3 0.00014 -0.00003 0.00017
K4 -0.00006 -0.00013 0.00059
K5 -0.00020 -0.00010 -0.00677
K6 -0.00319 -0.00276 0.00088
Rb1 -0.00020 0.00017 -0.00040
Rb2 0.00008 0.00000 -0.00022
Rb3 0.00005 -0.00017 -0.00017
Rb4 0.00000 -0.00018 -0.00004
Rb5 -0.00001 -0.00013 0.00020
Rb6 0.00014 0.00008 0.00022
Rb7 -0.00009 0.00001 0.00039
Cs1 -0.00089 0.00131 -0.00099
Cs2 -0.00066 -0.00295 -0.00191
Cs3 -0.00056 0.00407 -0.00116
Cs4 -0.00029 -0.00005 -0.00030
Cs5 0.00239 -0.00317 -0.00065
Cs6 0.00242 0.00242 0.00054
Cs7 -0.00019 -0.00002 0.00020
Tl1 -0.00046 -0.00018 0.00020
Tl2 -0.00084 -0.00028 0.00010
Tl3 -0.00012 -0.00031 0.00008
Tl4 0.00019 0.00014 0.00006
Tl5 -0.00006 0.00025 -0.00010
Tl6 0.00024 -0.00005 -0.00047
Tl7 0.00084 0.00000 -0.00078

N3 moved by 0.01500 -0.00002 0.00001
N1 0.02492 0.00648 0.02522
N2 0.00095 0.00078 0.00258
N3 -0.54933 0.54177 -0.19954
N4 0.53214 -0.54735 0.20290
N5 -0.00391 0.00210 0.00479
N6 0.00848 0.01672 -0.00863
N7 -0.02355 -0.00485 -0.02507
N8 0.00453 -0.00560 -0.00437
N9 -0.01100 -0.01399 0.01073
K1 -0.00008 -0.00011 -0.00089
K2 -0.00003 0.00007 -0.00025
K3 0.00002 0.00005 -0.00020
K4 0.00013 0.00003 0.00016
K5 -0.00059 0.00048 -0.00079
K6 0.00119 0.00050 -0.00062
Rb1 0.00003 -0.00001 -0.00118
Rb2 0.00014 0.00008 0.00006
Rb3 0.00005 -0.00017 -0.00027
Rb4 -0.00004 -0.00026 -0.00014
Rb5 -0.00008 -0.00017 0.00032
Rb6 0.00016 0.00015 0.00014
Rb7 0.00008 0.00009 0.00037
Cs1 0.00613 -0.00632 0.00104
Cs2 -0.00252 0.00218 -0.00242
Cs3 0.00891 -0.00307 -0.00986
Cs4 -0.00621 0.00176 0.00366
Cs5 0.02061 0.01294 -0.00035
Cs6 -0.01100 -0.00431 -0.00365
Cs7 -0.00007 -0.00012 -0.00014
Tl1 -0.00073 0.00041 0.00149
Tl2 0.00025 -0.00072 0.00254
Tl3 0.00024 0.00009 0.00048
Tl4 0.00012 0.00056 0.00067
Tl5 -0.00023 0.00023 -0.00030
Tl6 0.00046 -0.00056 0.00059
Tl7 -0.00020 0.00011 0.00097

N3 moved by -0.01500 0.00002 -0.00001
N1 -0.02822 -0.00700 -0.02831
N2 0.00544 -0.00640 -0.00927
N3 0.52887 -0.49968 0.18430
N4 -0.51194 0.50477 -0.18759
N5 -0.00289 0.00450 0.00503
N6 -0.00980 -0.02093 0.01206
N7 0.02661 0.00513 0.02839
N8 -0.00370 0.00385 0.00253
N9 0.01155 0.01847 -0.01439
K1 -0.00011 -0.00008 0.00047
K2 -0.00014 0.00016 0.00003
K3 0.00016 -0.00008 0.00024
K4 -0.00012 -0.00015 0.00065
K5 0.00027 -0.00071 0.00060
K6 -0.00110 -0.00022 0.00022
Rb1 -0.00035 0.00018 0.00061
Rb2 -0.00001 -0.00007 -0.00051
Rb3 0.00005 -0.00019 0.00005
Rb4 0.00002 -0.00019 -0.00006
Rb5 0.00003 -0.00006 0.00007
Rb6 0.00010 0.00002 0.00031
Rb7 -0.00004 0.00015 0.00029
Cs1 -0.00677 0.00680 -0.00244
Cs2 0.00256 -0.00189 0.00251
Cs3 -0.00878 0.00317 0.00990
Cs4 0.00628 -0.00082 -0.00460
Cs5 -0.02002 -0.01295 0.00057
Cs6 0.01109 0.00436 0.00348
Cs7 -0.00017 0.00007 0.00026
Tl1 0.00015 0.00007 -0.00061
Tl2 -0.00017 0.00037 -0.00249
Tl3 -0.00050 -0.00035 -0.00042
Tl4 0.00007 -0.00001 -0.00003
Tl5 0.00009 -0.00038 -0.00011
Tl6 0.00020 -0.00012 -0.00069
Tl7 0.00127 0.00022 -0.00105

N3 moved by 0.00595 0.01377 0.00000
N1 -0.00949 -0.00292 -0.01328
N2 0.00477 -0.00277 -0.00598
N3 0.25982 -0.33197 0.10437
N4 -0.27226 0.30737 -0.10858
N5 -0.00418 0.00701 0.00509
N6 -0.00508 -0.00947 0.00536
N7 0.01162 0.00075 0.01473
N8 0.00024 -0.00287 0.00011
N9 0.00542 0.01137 -0.00664
K1 -0.00007 -0.00004 0.00022
K2 -0.00005 0.00006 -0.00001
K3 0.00008 0.00001 0.00006
K4 -0.00005 -0.00009 0.00052
K5 0.00008 -0.00044 0.00011
K6 -0.00030 -0.00020 -0.00037
Rb1 -0.00012 0.00037 0.00003
Rb2 0.00003 -0.00012 -0.00014
Rb3 0.00003 -0.00019 -0.00001
Rb4 -0.00002 -0.00021 -0.00018
Rb5 0.00001 -0.00011 0.00011
Rb6 0.00012 0.00007 0.00026
Rb7 -0.00001 0.00007 0.00033
Cs1 -0.00502 0.00437 -0.00208
Cs2 0.00228 0.00169 0.00002
Cs3 -0.00459 0.00182 0.00471
Cs4 0.00664 0.00041 -0.00528
Cs5 -0.00006 -0.00199 0.00189
Cs6 0.00936 0.01839 0.00628
Cs7 -0.00018 0.00002 0.00016
Tl1 -0.00021 0.00021 0.00023
Tl2 -0.00040 -0.00042 -0.00107
Tl3 -0.00016 -0.00017 -0.00028
Tl4 0.00026 0.00017 0.00032
Tl5 -0.00014 -0.00011 -0.00018
Tl6 0.00031 -0.00020 -0.00024
Tl7 0.00132 0.00014 -0.00063

N3 moved by -0.00595 -0.01377 0.00000
N1 0.00593 0.00232 0.00992
N2 0.00163 -0.00286 -0.00077
N3 -0.26671 0.32681 -0.10575
N4 0.27929 -0.30183 0.11012
N5 -0.00270 -0.00025 0.00478
N6 0.00372 0.00514 -0.00193
N7 -0.00837 -0.00047 -0.01109
N8 0.00066 0.00107 -0.00205
N9 -0.00485 -0.00683 0.00295
K1 -0.00013 -0.00015 -0.00062
K2 -0.00011 0.00017 -0.00021
K3 0.00011 -0.00003 -0.00003
K4 0.00006 -0.00003 0.00029
K5 -0.00039 0.00022 -0.00030
K6 0.00038 0.00046 -0.00005
Rb1 -0.00021 -0.00020 -0.00058
Rb2 0.00010 0.00012 -0.00030
Rb3 0.00006 -0.00016 -0.00020
Rb4 0.00000 -0.00023 -0.00003
Rb5 -0.00006 -0.00013 0.00028
Rb6 0.00014 0.00010 0.00019
Rb7 0.00006 0.00016 0.00032
Cs1 0.00430 -0.00375 0.00064
Cs2 -0.00195 -0.00139 0.00020
Cs3 0.00458 -0.00156 -0.00438
Cs4 -0.00635 0.00053 0.00423
Cs5 0.00041 0.00154 -0.00169
Cs6 -0.00959 -0.01902 -0.00672
Cs7 -0.00006 -0.00007 -0.00005
Tl1 -0.00037 0.00026 0.00065
Tl2 0.00045 0.00008 0.00109
Tl3 -0.00010 -0.00009 0.00034
Tl4 -0.00006 0.00038 0.00032
Tl5 0.00000 -0.00004 -0.00021
Tl6 0.00035 -0.00047 0.00014
Tl7 -0.00023 0.00020 0.00052

N3 moved by 0.00010 0.00038 0.01499
N1 0.00794 0.00288 0.00645
N2 0.00246 -0.00159 -0.00202
N3 -0.17827 0.18275 -0.08742
N4 0.17668 -0.18631 0.07224
N5 -0.00295 -0.00047 0.00430
N6 0.00354 0.00667 -0.00248
N7 -0.00641 -0.00156 -0.00720
N8 0.00045 0.00044 0.00001
N9 -0.00501 -0.00603 0.00188
K1 -0.00009 -0.00012 -0.00067
K2 -0.00004 0.00014 -0.00017
K3 0.00008 0.00000 -0.00008
K4 0.00007 0.00000 0.00031
K5 -0.00053 0.00021 -0.00053
K6 0.00067 0.00032 -0.00030
Rb1 -0.00008 0.00012 -0.00054
Rb2 0.00026 0.00004 0.00011
Rb3 0.00006 -0.00022 -0.00016
Rb4 -0.00002 -0.00025 -0.00008
Rb5 -0.00007 -0.00013 0.00021
Rb6 0.00016 0.00012 0.00020
Rb7 0.00011 0.00015 0.00040
Cs1 0.00240 -0.00254 -0.00083
Cs2 0.00080 -0.00039 0.00401
Cs3 0.00254 -0.00109 -0.00253
Cs4 -0.00936 0.00279 0.00941
Cs5 0.00589 0.00274 0.00089
Cs6 -0.00134 0.00118 0.00066
Cs7 -0.00007 -0.00010 -0.00002
Tl1 -0.00048 0.00056 0.00092
Tl2 0.00043 -0.00036 0.00106
Tl3 0.00007 0.00001 0.00043
Tl4 0.00018 0.00036 0.00057
Tl5 -0.00005 0.00000 -0.00013
Tl6 0.00030 -0.00049 0.00030
Tl7 -0.00031 0.00017 0.00080

N3 moved by -0.00010 -0.00038 -0.01499
N1 -0.01151 -0.00351 -0.00996
N2 0.00394 -0.00407 -0.00473
N3 0.18506 -0.18853 0.09687
N4 -0.18326 0.19175 -0.08183
N5 -0.00390 0.00718 0.00560
N6 -0.00498 -0.01129 0.00597
N7 0.00985 0.00194 0.01101
N8 0.00042 -0.00215 -0.00195
N9 0.00574 0.01080 -0.00568
K1 -0.00011 -0.00006 0.00026
K2 -0.00012 0.00010 -0.00004
K3 0.00011 -0.00002 0.00011
K4 -0.00006 -0.00011 0.00051
K5 0.00021 -0.00043 0.00035
K6 -0.00060 -0.00003 -0.00010
Rb1 -0.00026 0.00005 0.00000
Rb2 -0.00012 -0.00004 -0.00053
Rb3 0.00004 -0.00014 -0.00006
Rb4 0.00000 -0.00020 -0.00013
Rb5 0.00002 -0.00010 0.00018
Rb6 0.00011 0.00005 0.00024
Rb7 -0.00007 0.00009 0.00025
Cs1 -0.00315 0.00320 -0.00062
Cs2 -0.00060 0.00067 -0.00389
Cs3 -0.00247 0.00120 0.00279
Cs4 0.00932 -0.00178 -0.01031
Cs5 -0.00594 -0.00338 -0.00074
Cs6 0.00159 -0.00087 -0.00071
Cs7 -0.00017 0.00005 0.00014
Tl1 -0.00008 -0.00009 -0.00003
Tl2 -0.00037 0.00001 -0.00106
Tl3 -0.00034 -0.00028 -0.00037
Tl4 0.00001 0.00018 0.00006
Tl5 -0.00009 -0.00014 -0.00027
Tl6 0.00036 -0.00019 -0.00040
Tl7 0.00142 0.00016 -0.00092

N4 moved by 0.01500 -0.00002 0.00001
N1 -0.02868 -0.00651 -0.02733
N2 0.00480 -0.00487 -0.00801
N3 0.51184 -0.50569 0.18278
N4 -0.53314 0.50586 -0.18849
N5 -0.00434 0.00668 0.00589
N6 -0.00949 -0.01988 0.01139
N7 0.02693 0.00434 0.02742
N8 -0.00102 0.00047 -0.00043
N9 0.01131 0.01738 -0.01433
K1 -0.00010 -0.00013 0.00056
K2 -0.00013 0.00009 0.00000
K3 0.00013 -0.00002 0.00014
K4 -0.00004 -0.00014 0.00060
K5 0.00009 -0.00043 0.00034
K6 -0.00099 -0.00023 -0.00009
Rb1 -0.00042 0.00004 0.00071
Rb2 0.00005 -0.00009 -0.00070
Rb3 0.00004 -0.00024 0.00008
Rb4 0.00001 -0.00023 -0.00014
Rb5 0.00002 -0.00006 0.00007
Rb6 0.00009 0.00006 0.00023
Rb7 -0.00003 0.00012 0.00028
Cs1 -0.00189 0.00167 -0.00038
Cs2 0.00947 -0.00430 0.00647
Cs3 -0.00616 0.00293 0.00658
Cs4 0.01151 -0.00136 -0.01040
Cs5 -0.01076 -0.00666 0.00206
Cs6 0.02000 0.01122 0.00851
Cs7 -0.00019 0.00010 0.00021
Tl1 -0.00004 0.00009 -0.00005
Tl2 -0.00075 0.00024 -0.00208
Tl3 -0.00013 -0.00029 -0.00029
Tl4 0.00007 -0.00001 0.00012
Tl5 0.00012 -0.00023 0.00005
Tl6 0.00023 -0.00018 -0.00049
Tl7 0.00157 0.00025 -0.00129

N4 moved by -0.01500 0.00002 -0.00001
N1 0.02541 0.00597 0.02412
N2 0.00159 -0.00072 0.00134
N3 -0.53224 0.54819 -0.19819
N4 0.55389 -0.54826 0.20396
N5 -0.00251 0.00000 0.00398
N6 0.00814 0.01565 -0.00805
N7 -0.02388 -0.00405 -0.02406
N8 0.00192 -0.00226 -0.00153
N9 -0.01073 -0.01294 0.01077
K1 -0.00009 -0.00006 -0.00097
K2 -0.00003 0.00014 -0.00022
K3 0.00005 -0.00001 -0.00011
K4 0.00006 0.00003 0.00021
K5 -0.00041 0.00021 -0.00053
K6 0.00108 0.00051 -0.00033
Rb1 0.00009 0.00012 -0.00127
Rb2 0.00008 0.00009 0.00025
Rb3 0.00005 -0.00011 -0.00029
Rb4 -0.00003 -0.00022 -0.00007
Rb5 -0.00007 -0.00017 0.00032
Rb6 0.00018 0.00012 0.00021
Rb7 0.00008 0.00012 0.00037
Cs1 0.00130 -0.00123 -0.00099
Cs2 -0.00927 0.00458 -0.00632
Cs3 0.00625 -0.00274 -0.00630
Cs4 -0.01149 0.00242 0.00956
Cs5 0.01096 0.00619 -0.00188
Cs6 -0.02030 -0.01146 -0.00895
Cs7 -0.00005 -0.00015 -0.00010
Tl1 -0.00054 0.00038 0.00094
Tl2 0.00081 -0.00059 0.00215
Tl3 -0.00012 0.00002 0.00034
Tl4 0.00013 0.00056 0.00052
Tl5 -0.00026 0.00008 -0.00046
Tl6 0.00043 -0.00050 0.00040
Tl7 -0.00050 0.00008 0.00120

N4 moved by 0.00595 0.01377 0.00000
N1 0.00591 0.00226 0.01028
N2 0.00250 -0.00055 -0.00125
N3 -0.27853 0.30135 -0.10888
N4 0.27083 -0.31262 0.11093
N5 -0.00372 0.00108 0.00535
N6 0.00505 0.00780 -0.00546
N7 -0.00937 -0.00151 -0.01192
N8 0.00186 -0.00019 -0.00295
N9 -0.00545 -0.00837 0.00583
K1 -0.00013 -0.00012 -0.00053
K2 -0.00007 0.00016 -0.00021
K3 0.00010 -0.00001 -0.00006
K4 0.00009 -0.00001 0.00029
K5 -0.00066 0.00009 -0.00041
K6 0.00056 0.00018 -0.00028
Rb1 -0.00025 -0.00022 -0.00069
Rb2 0.00010 0.00007 -0.00039
Rb3 0.00006 -0.00015 -0.00021
Rb4 0.00000 -0.00024 -0.00006
Rb5 -0.00007 -0.00014 0.00028
Rb6 0.00014 0.00013 0.00018
Rb7 0.00006 0.00014 0.00034
Cs1 0.00196 -0.00024 -0.00028
Cs2 -0.00417 0.00151 -0.00207
Cs3 0.00603 -0.00064 -0.00612
Cs4 -0.00553 0.00088 0.00372
Cs5 0.01119 0.01232 -0.00019
Cs6 0.00155 -0.00284 0.00129
Cs7 -0.00008 -0.00009 -0.00004
Tl1 -0.00035 0.00032 0.00074
Tl2 0.00004 -0.00021 0.00135
Tl3 0.00013 -0.00011 0.00037
Tl4 -0.00006 0.00031 0.00049
Tl5 0.00003 -0.00001 -0.00008
Tl6 0.00040 -0.00055 0.00020
Tl7 -0.00019 0.00022 0.00047

N4 moved by -0.00595 -0.01377 0.00000
N1 -0.00954 -0.00285 -0.01359
N2 0.00390 -0.00514 -0.00548
N3 0.27141 -0.30715 0.10737
N4 -0.26388 0.31797 -0.10935
N5 -0.00311 0.00562 0.00452
N6 -0.00649 -0.01224 0.00894
N7 0.01271 0.00187 0.01542
N8 -0.00101 -0.00154 0.00103
N9 0.00614 0.01304 -0.00956
K1 -0.00007 -0.00006 0.00012
K2 -0.00009 0.00008 0.00000
K3 0.00008 -0.00002 0.00009
K4 -0.00008 -0.00010 0.00052
K5 0.00035 -0.00031 0.00023
K6 -0.00048 0.00010 -0.00013
Rb1 -0.00007 0.00040 0.00013
Rb2 0.00003 -0.00007 -0.00005
Rb3 0.00003 -0.00021 -0.00001
Rb4 -0.00002 -0.00020 -0.00015
Rb5 0.00002 -0.00009 0.00011
Rb6 0.00012 0.00004 0.00027
Rb7 -0.00002 0.00010 0.00032
Cs1 -0.00263 0.00075 -0.00109
Cs2 0.00447 -0.00134 0.00233
Cs3 -0.00608 0.00078 0.00649
Cs4 0.00580 0.00001 -0.00483
Cs5 -0.01075 -0.01229 0.00036
Cs6 -0.00163 0.00289 -0.00159
Cs7 -0.00016 0.00004 0.00016
Tl1 -0.00022 0.00015 0.00013
Tl2 0.00002 -0.00013 -0.00134
Tl3 -0.00040 -0.00015 -0.00031
Tl4 0.00025 0.00024 0.00015
Tl5 -0.00017 -0.00015 -0.00032
Tl6 0.00025 -0.00013 -0.00030
Tl7 0.00129 0.00011 -0.00058

N4 moved by 0.00010 0.00038 0.01499
N1 -0.00860 -0.00328 -0.00610
N2 0.00390 -0.00295 -0.00416
N3 0.18789 -0.19521 0.08192
N4 -0.18917 0.19616 -0.09822
N5 -0.00372 0.00525 0.00488
N6 -0.00180 -0.00795 0.00274
N7 0.00710 0.00131 0.00653
N8 0.00046 -0.00202 -0.00124
N9 0.00366 0.00747 -0.00329
K1 -0.00012 0.00004 -0.00005
K2 -0.00013 0.00012 -0.00012
K3 0.00013 0.00000 0.00002
K4 -0.00006 -0.00005 0.00038
K5 0.00015 -0.00031 0.00007
K6 -0.00030 0.00019 -0.00007
Rb1 -0.00029 0.00026 -0.00012
Rb2 -0.00016 -0.00011 -0.00091
Rb3 0.00007 -0.00016 -0.00004
Rb4 0.00000 -0.00023 -0.00017
Rb5 0.00001 -0.00009 0.00016
Rb6 0.00010 0.00005 0.00033
Rb7 -0.00003 0.00006 0.00033
Cs1 -0.00141 0.00120 0.00109
Cs2 0.00431 -0.00224 0.00175
Cs3 -0.00620 0.00101 0.01341
Cs4 0.00307 -0.00070 -0.00154
Cs5 -0.00430 -0.00212 0.00015
Cs6 0.00528 0.00449 0.00282
Cs7 -0.00015 0.00000 0.00006
Tl1 -0.00023 0.00008 0.00038
Tl2 -0.00021 -0.00017 -0.00045
Tl3 -0.00046 -0.00024 0.00001
Tl4 -0.00003 0.00032 0.00020
Tl5 -0.00007 -0.00018 -0.00036
Tl6 0.00040 -0.00023 -0.00019
Tl7 0.00089 0.00021 -0.00024

N4 moved by -0.00010 -0.00038 -0.01499
N1 0.00505 0.00263 0.00252
N2 0.00253 -0.00271 -0.00264
N3 -0.18160 0.18963 -0.07225
N4 0.18250 -0.19062 0.08877
N5 -0.00314 0.00138 0.00501
N6 0.00041 0.00332 0.00058
N7 -0.00367 -0.00090 -0.00265
N8 0.00035 0.00037 -0.00063
N9 -0.00297 -0.00270 -0.00044
K1 -0.00008 -0.00021 -0.00037
K2 -0.00003 0.00011 -0.00009
K3 0.00005 -0.00002 0.00001
K4 0.00007 -0.00006 0.00043
K5 -0.00048 0.00008 -0.00026
K6 0.00037 0.00010 -0.00033
Rb1 -0.00004 -0.00009 -0.00043
Rb2 0.00028 0.00011 0.00047
Rb3 0.00002 -0.00019 -0.00018
Rb4 -0.00003 -0.00022 -0.00004
Rb5 -0.00006 -0.00015 0.00023
Rb6 0.00016 0.00012 0.00011
Rb7 0.00008 0.00018 0.00033
Cs1 0.00071 -0.00055 -0.00248
Cs2 -0.00394 0.00239 -0.00141
Cs3 0.00646 -0.00091 -0.01348
Cs4 -0.00284 0.00165 0.00036
Cs5 0.00423 0.00145 0.00003
Cs6 -0.00511 -0.00427 -0.00287
Cs7 -0.00009 -0.00005 0.00005
Tl1 -0.00033 0.00040 0.00050
Tl2 0.00029 -0.00017 0.00045
Tl3 0.00019 -0.00003 0.00006
Tl4 0.00022 0.00022 0.00043
Tl5 -0.00007 0.00003 -0.00005
Tl6 0.00027 -0.00046 0.00010
Tl7 0.00021 0.00012 0.00014

N5 moved by 0.01500 -0.00002 0.00001
N1 -0.00122 -0.00080 -0.00158
N2 -0.00567 -0.04500 -0.05769
N3 0.00143 -0.00206 0.00113
N4 -0.00292 0.00143 -0.00091
N5 -0.31447 0.27738 0.38853
N6 -0.00222 -0.00779 0.00456
N7 0.00216 -0.00079 0.00225
N8 0.30950 -0.23419 -0.32170
N9 0.00500 0.00771 -0.00315
K1 0.00094 0.00036 0.00038
K2 -0.00008 0.00015 0.00000
K3 0.00011 -0.00003 0.00016
K4 -0.00003 -0.00010 0.00054
K5 0.00084 -0.00001 -0.00258
K6 0.00726 0.00454 -0.00450
Rb1 -0.00029 0.00011 -0.00058
Rb2 0.00008 -0.00003 -0.00015
Rb3 0.00005 -0.00018 -0.00009
Rb4 -0.00001 -0.00019 -0.00006
Rb5 -0.00001 -0.00012 0.00019
Rb6 0.00014 0.00009 0.00022
Rb7 -0.00014 -0.00006 0.00062
Cs1 -0.00176 0.00182 0.00078
Cs2 -0.00248 -0.00260 -0.00100
Cs3 0.00087 0.00052 -0.00029
Cs4 -0.00001 0.00032 -0.00040
Cs5 0.00032 -0.00007 -0.00274
Cs6 0.00163 -0.00076 -0.00098
Cs7 -0.00013 -0.00002 0.00010
Tl1 0.00017 -0.00007 0.00011
Tl2 -0.00037 0.00020 -0.00036
Tl3 -0.00025 -0.00028 -0.00016
Tl4 0.00044 0.00016 0.00037
Tl5 0.00001 0.00008 -0.00016
Tl6 0.00023 0.00006 -0.00050
Tl7 0.00090 0.00021 -0.00036

N5 moved by -0.01500 0.00002 -0.00001
N1 -0.00210 0.00026 -0.00172
N2 0.01289 0.04082 0.05310
N3 0.00244 -0.00087 0.00014
N4 -0.00109 0.00129 -0.00034
N5 0.30777 -0.28455 -0.39649
N6 0.00084 0.00330 -0.00105
N7 0.00105 0.00107 0.00131
N8 -0.30998 0.24452 0.33577
N9 -0.00435 -0.00306 -0.00057
K1 -0.00115 -0.00051 -0.00072
K2 -0.00009 0.00009 -0.00021
K3 0.00008 0.00001 -0.00012
K4 0.00004 -0.00001 0.00028
K5 -0.00112 -0.00027 0.00243
K6 -0.00677 -0.00392 0.00378
Rb1 -0.00004 0.00006 0.00002
Rb2 0.00006 0.00003 -0.00027
Rb3 0.00005 -0.00018 -0.00012
Rb4 -0.00002 -0.00026 -0.00015
Rb5 -0.00004 -0.00011 0.00020
Rb6 0.00012 0.00008 0.00022
Rb7 0.00018 0.00030 0.00004
Cs1 0.00112 -0.00125 -0.00224
Cs2 0.00271 0.00288 0.00123
Cs3 -0.00083 -0.00031 0.00046
Cs4 0.00012 0.00064 -0.00065
Cs5 -0.00016 -0.00036 0.00286
Cs6 -0.00154 0.00078 0.00081
Cs7 -0.00011 -0.00003 0.00002
Tl1 -0.00074 0.00053 0.00076
Tl2 0.00041 -0.00053 0.00037
Tl3 -0.00003 0.00002 0.00022
Tl4 -0.00024 0.00039 0.00026
Tl5 -0.00016 -0.00024 -0.00024
Tl6 0.00043 -0.00073 0.00040
Tl7 0.00021 0.00011 0.00024

N5 moved by 0.00595 0.01377 0.00000
N1 -0.00058 -0.00010 -0.00048
N2 -0.03448 -0.01982 0.02667
N3 0.00062 0.00239 -0.00276
N4 0.00070 -0.00220 0.00109
N5 0.13262 -0.22742 -0.23724
N6 -0.00254 -0.00230 0.00238
N7 -0.00018 0.00085 0.00017
N8 -0.10526 0.23674 0.21663
N9 0.00209 0.00308 -0.00226
K1 0.00051 0.00032 -0.00187
K2 -0.00008 0.00012 -0.00013
K3 0.00008 0.00003 -0.00003
K4 0.00003 -0.00001 0.00034
K5 0.00054 0.00053 0.00081
K6 0.00956 0.00561 -0.00627
Rb1 -0.00009 0.00009 -0.00016
Rb2 0.00007 0.00001 -0.00024
Rb3 0.00004 -0.00018 -0.00010
Rb4 -0.00001 -0.00023 -0.00012
Rb5 -0.00003 -0.00012 0.00020
Rb6 0.00013 0.00008 0.00022
Rb7 -0.00001 -0.00001 0.00042
Cs1 0.00032 -0.00047 -0.00149
Cs2 -0.00346 -0.00020 0.00155
Cs3 -0.00064 0.00437 0.00159
Cs4 0.00021 0.00038 -0.00028
Cs5 -0.00018 0.00023 0.00065
Cs6 -0.00143 -0.00230 -0.00056
Cs7 -0.00009 -0.00008 0.00001
Tl1 0.00029 0.00036 0.00056
Tl2 0.00061 -0.00002 -0.00001
Tl3 -0.00030 -0.00020 0.00007
Tl4 0.00017 0.00033 0.00049
Tl5 -0.00004 0.00007 -0.00025
Tl6 0.00050 -0.00022 -0.00008
Tl7 0.00031 0.00027 0.00045

N5 moved by -0.00595 -0.01377 0.00000
N1 -0.00270 -0.00042 -0.00274
N2 0.03954 0.01343 -0.03245
N3 0.00321 -0.00535 0.00406
N4 -0.00470 0.00494 -0.00238
N5 -0.13552 0.23902 0.24498
N6 0.00117 -0.00207 0.00109
N7 0.00331 -0.00060 0.00331
N8 0.10307 -0.24236 -0.21701
N9 -0.00148 0.00150 -0.00146
K1 -0.00070 -0.00048 0.00147
K2 -0.00008 0.00011 -0.00008
K3 0.00010 -0.00005 0.00007
K4 -0.00002 -0.00011 0.00047
K5 -0.00081 -0.00080 -0.00099
K6 -0.00916 -0.00522 0.00564
Rb1 -0.00024 0.00008 -0.00039
Rb2 0.00006 -0.00001 -0.00019
Rb3 0.00006 -0.00018 -0.00011
Rb4 -0.00001 -0.00021 -0.00009
Rb5 -0.00002 -0.00012 0.00019
Rb6 0.00014 0.00009 0.00022
Rb7 0.00005 0.00024 0.00024
Cs1 -0.00099 0.00106 0.00006
Cs2 0.00370 0.00040 -0.00132
Cs3 0.00083 -0.00443 -0.00141
Cs4 -0.00010 0.00058 -0.00078
Cs5 0.00036 -0.00071 -0.00055
Cs6 0.00152 0.00229 0.00035
Cs7 -0.00015 0.00003 0.00011
Tl1 -0.00086 0.00011 0.00030
Tl2 -0.00054 -0.00032 0.00002
Tl3 0.00003 -0.00007 -0.00002
Tl4 0.00003 0.00022 0.00015
Tl5 -0.00010 -0.00022 -0.00017
Tl6 0.00015 -0.00045 -0.00003
Tl7 0.00079 0.00006 -0.00056

N5 moved by 0.00010 0.00038 0.01499
N1 -0.00195 0.00028 -0.00231
N2 -0.04609 0.05525 0.03218
N3 0.00185 -0.00115 -0.00012
N4 -0.00101 0.00133 -0.00065
N5 0.41228 -0.45753 -0.66099
N6 -0.00252 -0.00019 0.00112
N7 0.00132 0.00132 0.00180
N8 -0.35809 0.40157 0.62339
N9 -0.00008 0.00084 -0.00311
K1 0.00000 -0.00240 -0.00408
K2 -0.00004 0.00004 -0.00032
K3 0.00005 0.00000 -0.00029
K4 0.00014 0.00006 0.00009
K5 -0.00485 0.00444 0.00217
K6 -0.00042 -0.00199 0.00147
Rb1 -0.00006 0.00005 -0.00002
Rb2 0.00007 0.00002 -0.00018
Rb3 0.00006 -0.00020 -0.00010
Rb4 -0.00002 -0.00028 -0.00021
Rb5 -0.00007 -0.00012 0.00020
Rb6 0.00013 0.00011 0.00023
Rb7 0.00021 0.00035 0.00015
Cs1 0.00142 -0.00181 -0.00274
Cs2 -0.00090 0.00130 0.00407
Cs3 0.00114 -0.00196 0.00087
Cs4 0.00022 0.00077 -0.00075
Cs5 -0.00146 0.00106 0.00269
Cs6 -0.00294 -0.00048 0.00082
Cs7 -0.00004 -0.00006 -0.00020
Tl1 0.00013 0.00083 0.00120
Tl2 0.00100 -0.00048 0.00089
Tl3 0.00025 -0.00023 0.00015
Tl4 -0.00035 0.00046 0.00064
Tl5 0.00013 -0.00039 -0.00014
Tl6 0.00030 -0.00102 0.00099
Tl7 0.00016 0.00021 0.00106

N5 moved by -0.00010 -0.00038 -0.01499
N1 -0.00148 -0.00084 -0.00108
N2 0.04923 -0.05726 -0.03819
N3 0.00216 -0.00181 0.00139
N4 -0.00307 0.00145 -0.00059
N5 -0.38254 0.42299 0.63158
N6 0.00098 -0.00448 0.00252
N7 0.00198 -0.00101 0.00189
N8 0.32553 -0.36570 -0.58651
N9 0.00076 0.00399 -0.00075
K1 -0.00022 0.00219 0.00352
K2 -0.00012 0.00019 0.00011
K3 0.00014 -0.00003 0.00033
K4 -0.00013 -0.00017 0.00072
K5 0.00458 -0.00472 -0.00225
K6 0.00060 0.00234 -0.00185
Rb1 -0.00027 0.00012 -0.00053
Rb2 0.00006 -0.00002 -0.00024
Rb3 0.00004 -0.00016 -0.00012
Rb4 0.00000 -0.00016 0.00000
Rb5 0.00002 -0.00011 0.00019
Rb6 0.00014 0.00007 0.00021
Rb7 -0.00016 -0.00012 0.00051
Cs1 -0.00197 0.00231 0.00119
Cs2 0.00125 -0.00097 -0.00388
Cs3 -0.00109 0.00221 -0.00068
Cs4 -0.00010 0.00019 -0.00030
Cs5 0.00152 -0.00145 -0.00259
Cs6 0.00293 0.00041 -0.00101
Cs7 -0.00019 0.00001 0.00032
Tl1 -0.00071 -0.00035 -0.00034
Tl2 -0.00094 0.00015 -0.00090
Tl3 -0.00053 -0.00003 -0.00010
Tl4 0.00055 0.00009 -0.00001
Tl5 -0.00027 0.00024 -0.00027
Tl6 0.00038 0.00031 -0.00111
Tl7 0.00094 0.00012 -0.00117

N6 moved by 0.01500 -0.00002 0.00001
N1 -0.01044 -0.00321 -0.01115
N2 0.00981 -0.00729 -0.00393
N3 0.01103 -0.01016 0.00503
N4 -0.01075 0.01145 -0.00192
N5 -0.00491 0.00193 0.00319
N6 -0.25723 -0.36625 0.22077
N7 0.01016 0.00342 0.01268
N8 -0.00123 0.00249 0.00219
N9 0.23524 0.36718 -0.22619
K1 -0.00014 0.00030 0.00049
K2 -0.00020 0.00012 0.00031
K3 0.00010 -0.00013 0.00042
K4 -0.00014 -0.00023 0.00090
K5 -0.00344 -0.00080 0.00443
K6 0.00929 0.00390 0.01131
Rb1 -0.00023 -0.00007 0.00015
Rb2 0.00006 -0.00001 -0.00011
Rb3 0.00006 -0.00022 -0.00001
Rb4 -0.00001 -0.00015 0.00001
Rb5 0.00004 -0.00010 0.00012
Rb6 0.00013 0.00008 0.00012
Rb7 0.00006 -0.00031 0.00149
Cs1 -0.00296 -0.00480 -0.00420
Cs2 -0.00226 0.00800 -0.00141
Cs3 0.00260 -0.00440 0.00049
Cs4 0.00007 0.00108 -0.00043
Cs5 0.00306 0.00610 -0.00417
Cs6 0.01033 -0.00761 -0.00424
Cs7 -0.00019 0.00009 0.00040
Tl1 0.00081 -0.00065 -0.00151
Tl2 -0.00090 0.00072 -0.00232
Tl3 -0.00062 -0.00026 -0.00042
Tl4 0.00039 -0.00027 0.00010
Tl5 0.00035 -0.00027 -0.00029
Tl6 0.00026 -0.00004 -0.00121
Tl7 0.00175 0.00035 -0.00110

N6 moved by -0.01500 0.00002 -0.00001
N1 0.00713 0.00272 0.00785
N2 -0.00325 0.00159 -0.00281
N3 -0.00715 0.00723 -0.00377
N4 0.00678 -0.00866 0.00066
N5 -0.00187 0.00466 0.00663
N6 0.25267 0.37750 -0.22695
N7 -0.00697 -0.00313 -0.00906
N8 0.00202 -0.00409 -0.00396
N9 -0.23154 -0.37832 0.23235
K1 -0.00006 -0.00047 -0.00090
K2 0.00004 0.00011 -0.00053
K3 0.00008 0.00010 -0.00038
K4 0.00015 0.00012 -0.00009
K5 0.00332 0.00051 -0.00473
K6 -0.00919 -0.00373 -0.01190
Rb1 -0.00010 0.00023 -0.00070
Rb2 0.00007 0.00000 -0.00032
Rb3 0.00004 -0.00013 -0.00021
Rb4 -0.00002 -0.00030 -0.00021
Rb5 -0.00009 -0.00014 0.00027
Rb6 0.00013 0.00010 0.00032
Rb7 -0.00001 0.00055 -0.00085
Cs1 0.00218 0.00533 0.00264
Cs2 0.00248 -0.00767 0.00165
Cs3 -0.00257 0.00456 -0.00037
Cs4 0.00004 -0.00012 -0.00060
Cs5 -0.00284 -0.00659 0.00436
Cs6 -0.01043 0.00782 0.00422
Cs7 -0.00005 -0.00014 -0.00029
Tl1 -0.00138 0.00113 0.00238
Tl2 0.00096 -0.00104 0.00231
Tl3 0.00034 -0.00001 0.00048
Tl4 -0.00019 0.00081 0.00053
Tl5 -0.00048 0.00012 -0.00011
Tl6 0.00040 -0.00065 0.00110
Tl7 -0.00066 -0.00002 0.00099

N6 moved by 0.00595 0.01377 0.00000
N1 -0.01900 -0.00494 -0.02090
N2 0.01146 -0.00866 -0.00535
N3 0.02274 -0.01966 0.01082
N4 -0.02168 0.02236 -0.00659
N5 -0.00903 0.00484 0.00613
N6 -0.42435 -0.69206 0.42195
N7 0.01805 0.00560 0.02545
N8 0.00012 0.00128 0.00057
N9 0.40908 0.67979 -0.42306
K1 0.00004 0.00042 0.00122
K2 -0.00029 0.00014 0.00062
K3 0.00014 -0.00017 0.00083
K4 -0.00024 -0.00035 0.00132
K5 -0.00887 -0.00125 0.00762
K6 0.01379 0.00657 0.01831
Rb1 -0.00029 -0.00013 0.00067
Rb2 0.00009 -0.00003 -0.00006
Rb3 0.00005 -0.00023 0.00005
Rb4 0.00002 -0.00013 0.00009
Rb5 0.00009 -0.00005 0.00007
Rb6 0.00012 0.00005 0.00001
Rb7 -0.00006 -0.00049 0.00226
Cs1 -0.00918 -0.00749 -0.01286
Cs2 -0.00538 0.01575 -0.00214
Cs3 -0.00165 -0.00193 -0.00079
Cs4 0.00027 0.00157 -0.00025
Cs5 0.00721 0.00926 -0.00673
Cs6 0.01560 -0.01054 -0.00637
Cs7 -0.00030 0.00020 0.00062
Tl1 0.00104 -0.00125 -0.00299
Tl2 -0.00240 0.00179 -0.00473
Tl3 -0.00133 -0.00053 -0.00070
Tl4 0.00075 -0.00071 -0.00001
Tl5 0.00047 -0.00013 -0.00048
Tl6 -0.00004 0.00006 -0.00195
Tl7 0.00292 0.00102 -0.00263

N6 moved by -0.00595 -0.01377 0.00000
N1 0.01584 0.00448 0.01779
N2 -0.00519 0.00313 -0.00123
N3 -0.01901 0.01678 -0.00969
N4 0.01786 -0.01974 0.00544
N5 0.00236 0.00176 0.00360
N6 0.46457 0.74976 -0.47181
N7 -0.01502 -0.00528 -0.02213
N8 0.00069 -0.00296 -0.00244
N9 -0.45008 -0.73769 0.47307
K1 -0.00023 -0.00061 -0.00162
K2 0.00013 0.00009 -0.00084
K3 0.00005 0.00014 -0.00080
K4 0.00025 0.00024 -0.00051
K5 0.00870 0.00103 -0.00787
K6 -0.01408 -0.00640 -0.01923
Rb1 -0.00004 0.00030 -0.00124
Rb2 0.00004 0.00002 -0.00037
Rb3 0.00005 -0.00013 -0.00027
Rb4 -0.00005 -0.00032 -0.00030
Rb5 -0.00014 -0.00018 0.00032
Rb6 0.00015 0.00012 0.00043
Rb7 0.00011 0.00074 -0.00164
Cs1 0.00866 0.00822 0.01148
Cs2 0.00574 -0.01582 0.00241
Cs3 0.00187 0.00265 0.00085
Cs4 -0.00017 -0.00064 -0.00079
Cs5 -0.00719 -0.00987 0.00702
Cs6 -0.01558 0.01073 0.00624
Cs7 0.00006 -0.00025 -0.00050
Tl1 -0.00163 0.00180 0.00394
Tl2 0.00250 -0.00218 0.00482
Tl3 0.00112 0.00028 0.00074
Tl4 -0.00056 0.00127 0.00062
Tl5 -0.00062 0.00000 0.00008
Tl6 0.00073 -0.00076 0.00187
Tl7 -0.00193 -0.00071 0.00257

N6 moved by 0.00010 0.00038 0.01499
N1 0.00640 0.00115 0.00550
N2 -0.00088 -0.00050 -0.00334
N3 -0.00787 0.00647 -0.00346
N4 0.00721 -0.01009 0.00056
N5 -0.00081 0.00286 0.00429
N6 0.21746 0.37623 -0.26438
N7 -0.00494 0.00028 -0.00845
N8 0.00129 -0.00143 -0.00067
N9 -0.22125 -0.37384 0.24655
K1 -0.00026 -0.00056 -0.00108
K2 0.00006 0.00010 -0.00048
K3 0.00007 0.00008 -0.00042
K4 0.00014 0.00009 -0.00005
K5 0.00500 0.00042 -0.00354
K6 -0.00317 -0.00009 -0.00576
Rb1 -0.00007 0.00022 -0.00068
Rb2 0.00003 -0.00003 -0.00027
Rb3 0.00005 -0.00016 -0.00015
Rb4 -0.00001 -0.00029 -0.00018
Rb5 -0.00010 -0.00015 0.00027
Rb6 0.00014 0.00011 0.00034
Rb7 0.00012 0.00066 -0.00126
Cs1 0.00554 0.00532 0.01577
Cs2 0.00328 -0.00842 0.00114
Cs3 0.00138 0.00045 0.00567
Cs4 0.00029 0.00050 -0.00081
Cs5 -0.00497 -0.00622 0.00330
Cs6 -0.00399 0.00707 0.00403
Cs7 -0.00006 -0.00011 -0.00020
Tl1 -0.00135 0.00153 0.00277
Tl2 0.00147 -0.00119 0.00196
Tl3 0.00069 0.00020 0.00039
Tl4 -0.00023 0.00069 0.00046
Tl5 -0.00028 -0.00019 0.00003
Tl6 0.00041 -0.00085 0.00089
Tl7 -0.00080 -0.00034 0.00127

N6 moved by -0.00010 -0.00038 -0.01499
N1 -0.00964 -0.00155 -0.00878
N2 0.00733 -0.00514 -0.00336
N3 0.01170 -0.00944 0.00473
N4 -0.01117 0.01288 -0.00176
N5 -0.00611 0.00378 0.00562
N6 -0.20927 -0.36445 0.27017
N7 0.00820 -0.00009 0.01213
N8 -0.00039 -0.00025 -0.00124
N9 0.21195 0.36214 -0.25264
K1 0.00007 0.00040 0.00067
K2 -0.00022 0.00013 0.00027
K3 0.00012 -0.00010 0.00045
K4 -0.00013 -0.00020 0.00087
K5 -0.00523 -0.00074 0.00324
K6 0.00309 0.00025 0.00523
Rb1 -0.00026 -0.00005 0.00013
Rb2 0.00010 0.00003 -0.00016
Rb3 0.00005 -0.00019 -0.00007
Rb4 -0.00001 -0.00016 -0.00003
Rb5 0.00005 -0.00009 0.00013
Rb6 0.00012 0.00006 0.00010
Rb7 -0.00007 -0.00043 0.00193
Cs1 -0.00600 -0.00459 -0.01699
Cs2 -0.00307 0.00872 -0.00094
Cs3 -0.00135 -0.00024 -0.00548
Cs4 -0.00018 0.00046 -0.00023
Cs5 0.00508 0.00573 -0.00316
Cs6 0.00425 -0.00702 -0.00428
Cs7 -0.00017 0.00006 0.00031
Tl1 0.00080 -0.00104 -0.00191
Tl2 -0.00140 0.00085 -0.00195
Tl3 -0.00096 -0.00047 -0.00035
Tl4 0.00043 -0.00015 0.00017
Tl5 0.00015 0.00005 -0.00043
Tl6 0.00026 0.00017 -0.00099
Tl7 0.00186 0.00067 -0.00139

N7 moved by 0.01500 -0.00002 0.00001
N1 0.42394 0.10654 0.53265
N2 0.00162 0.00052 -0.00158
N3 -0.02308 0.02030 -0.00790
N4 0.02340 -0.02170 0.00519
N5 -0.00288 0.00120 0.00469
N6 0.00791 0.01215 -0.00530
N7 -0.44923 -0.11025 -0.53430
N8 0.00127 -0.00160 -0.00168
N9 -0.00862 -0.01433 0.00738
K1 -0.00018 0.00005 -0.00088
K2 -0.00006 0.00010 -0.00022
K3 0.00012 0.00003 -0.00016
K4 0.00005 0.00002 0.00022
K5 -0.00032 -0.00158 -0.00203
K6 0.00058 0.00083 0.00003
Rb1 -0.00007 -0.00003 -0.00085
Rb2 0.00001 0.00010 -0.00032
Rb3 -0.00001 -0.00021 -0.00031
Rb4 -0.00003 -0.00022 -0.00005
Rb5 -0.00005 -0.00018 0.00031
Rb6 0.00015 0.00014 0.00024
Rb7 -0.00001 0.00016 0.00033
Cs1 -0.00713 -0.00548 -0.00082
Cs2 0.01247 0.00928 -0.00633
Cs3 0.00157 -0.00047 0.00043
Cs4 0.00765 0.00269 0.00737
Cs5 -0.00693 0.00613 -0.00106
Cs6 0.01749 -0.00426 -0.00090
Cs7 -0.00009 -0.00013 -0.00007
Tl1 -0.00037 0.00060 0.00111
Tl2 0.00083 -0.00056 0.00258
Tl3 0.00026 -0.00001 0.00051
Tl4 0.00001 0.00033 0.00044
Tl5 -0.00030 0.00025 -0.00018
Tl6 0.00048 -0.00044 0.00044
Tl7 -0.00046 0.00002 0.00101

N7 moved by -0.01500 0.00002 -0.00001
N1 -0.41438 -0.09932 -0.49751
N2 0.00477 -0.00613 -0.00515
N3 0.02701 -0.02312 0.00913
N4 -0.02734 0.02427 -0.00642
N5 -0.00399 0.00548 0.00524
N6 -0.00926 -0.01646 0.00870
N7 0.43925 0.10270 0.49973
N8 -0.00036 -0.00013 -0.00028
N9 0.00917 0.01884 -0.01103
K1 -0.00002 -0.00024 0.00047
K2 -0.00010 0.00013 0.00000
K3 0.00006 -0.00005 0.00019
K4 -0.00003 -0.00013 0.00059
K5 -0.00002 0.00134 0.00182
K6 -0.00049 -0.00055 -0.00047
Rb1 -0.00026 0.00020 0.00030
Rb2 0.00013 -0.00010 -0.00012
Rb3 0.00011 -0.00015 0.00010
Rb4 0.00001 -0.00023 -0.00016
Rb5 0.00000 -0.00005 0.00008
Rb6 0.00012 0.00004 0.00020
Rb7 0.00006 0.00008 0.00033
Cs1 0.00648 0.00612 -0.00059
Cs2 -0.01212 -0.00881 0.00640
Cs3 -0.00181 0.00063 -0.00054
Cs4 -0.00754 -0.00172 -0.00834
Cs5 0.00715 -0.00663 0.00124
Cs6 -0.01707 0.00418 0.00079
Cs7 -0.00015 0.00008 0.00018
Tl1 -0.00020 -0.00013 -0.00022
Tl2 -0.00076 0.00022 -0.00255
Tl3 -0.00051 -0.00025 -0.00044
Tl4 0.00018 0.00022 0.00022
Tl5 0.00016 -0.00040 -0.00022
Tl6 0.00019 -0.00025 -0.00053
Tl7 0.00156 0.00031 -0.00111

N7 moved by 0.00595 0.01377 0.00000
N1 0.26230 0.07131 0.33397
N2 0.00153 0.00071 -0.00168
N3 -0.01248 0.00972 -0.00437
N4 0.01182 -0.01109 0.00273
N5 -0.00404 0.00356 0.00587
N6 0.00571 0.00762 -0.00098
N7 -0.27337 -0.09502 -0.33127
N8 0.00289 -0.00289 -0.00304
N9 -0.00620 -0.00746 0.00384
K1 -0.00008 -0.00012 -0.00043
K2 -0.00008 0.00013 -0.00014
K3 0.00014 0.00002 -0.00008
K4 -0.00001 -0.00003 0.00035
K5 -0.00055 -0.00143 -0.00188
K6 0.00048 0.00015 -0.00001
Rb1 0.00003 -0.00014 -0.00074
Rb2 -0.00007 0.00011 -0.00015
Rb3 0.00001 -0.00018 -0.00025
Rb4 -0.00002 -0.00022 -0.00006
Rb5 -0.00003 -0.00015 0.00026
Rb6 0.00015 0.00011 0.00022
Rb7 -0.00006 0.00013 0.00025
Cs1 -0.00117 0.00199 -0.00518
Cs2 0.00988 0.00766 -0.00465
Cs3 -0.00191 0.00367 -0.00231
Cs4 0.00502 0.00094 0.00483
Cs5 -0.00882 0.01363 0.00271
Cs6 0.00876 -0.00215 -0.00128
Cs7 -0.00004 -0.00014 -0.00002
Tl1 -0.00025 0.00040 0.00061
Tl2 0.00040 -0.00061 0.00170
Tl3 0.00010 -0.00012 0.00042
Tl4 -0.00002 0.00015 0.00030
Tl5 -0.00023 0.00026 -0.00036
Tl6 0.00038 -0.00045 0.00015
Tl7 -0.00016 -0.00007 0.00066

N7 moved by -0.00595 -0.01377 0.00000
N1 -0.26289 -0.08006 -0.32848
N2 0.00493 -0.00644 -0.00513
N3 0.01653 -0.01265 0.00566
N4 -0.01597 0.01382 -0.00401
N5 -0.00277 0.00307 0.00399
N6 -0.00712 -0.01200 0.00448
N7 0.27400 0.10357 0.32595
N8 -0.00207 0.00127 0.00121
N9 0.00667 0.01189 -0.00760
K1 -0.00012 -0.00006 0.00001
K2 -0.00008 0.00010 -0.00008
K3 0.00005 -0.00005 0.00011
K4 0.00003 -0.00008 0.00046
K5 0.00025 0.00120 0.00169
K6 -0.00040 0.00013 -0.00042
Rb1 -0.00035 0.00030 0.00020
Rb2 0.00021 -0.00011 -0.00029
Rb3 0.00009 -0.00017 0.00003
Rb4 0.00000 -0.00023 -0.00015
Rb5 -0.00003 -0.00009 0.00013
Rb6 0.00012 0.00006 0.00022
Rb7 0.00010 0.00011 0.00040
Cs1 0.00043 -0.00143 0.00387
Cs2 -0.00939 -0.00731 0.00478
Cs3 0.00196 -0.00346 0.00251
Cs4 -0.00495 -0.00001 -0.00590
Cs5 0.00893 -0.01410 -0.00249
Cs6 -0.00882 0.00229 0.00120
Cs7 -0.00020 0.00009 0.00013
Tl1 -0.00031 0.00008 0.00026
Tl2 -0.00033 0.00025 -0.00165
Tl3 -0.00036 -0.00014 -0.00036
Tl4 0.00022 0.00040 0.00034
Tl5 0.00009 -0.00042 -0.00004
Tl6 0.00029 -0.00023 -0.00025
Tl7 0.00124 0.00040 -0.00077

N7 moved by 0.00010 0.00038 0.01499
N1 0.54715 0.14424 0.71115
N2 0.00027 0.00123 -0.00023
N3 -0.02513 0.02445 -0.00904
N4 0.02405 -0.02500 0.00451
N5 -0.00297 0.00143 0.00497
N6 0.01037 0.01925 -0.00918
N7 -0.54895 -0.14446 -0.72782
N8 0.00219 -0.00289 -0.00399
N9 -0.01293 -0.02124 0.01150
K1 -0.00032 0.00013 -0.00103
K2 0.00000 0.00008 -0.00031
K3 0.00000 0.00012 -0.00037
K4 0.00010 0.00010 0.00009
K5 -0.00092 -0.00248 -0.00311
K6 0.00085 0.00106 -0.00009
Rb1 -0.00007 -0.00001 -0.00124
Rb2 -0.00003 0.00007 0.00001
Rb3 -0.00003 -0.00017 -0.00026
Rb4 -0.00004 -0.00028 -0.00008
Rb5 -0.00008 -0.00018 0.00034
Rb6 0.00013 0.00013 0.00026
Rb7 -0.00003 0.00006 0.00032
Cs1 -0.01345 -0.01351 0.00587
Cs2 0.00810 0.00765 -0.00468
Cs3 -0.00294 -0.00089 0.00415
Cs4 0.01168 0.00396 0.00882
Cs5 -0.01441 0.01475 0.00280
Cs6 0.01667 -0.00728 -0.00172
Cs7 -0.00002 -0.00022 -0.00019
Tl1 -0.00041 0.00102 0.00166
Tl2 0.00086 -0.00096 0.00264
Tl3 0.00044 0.00000 0.00122
Tl4 -0.00020 -0.00024 0.00078
Tl5 -0.00032 0.00075 0.00011
Tl6 0.00059 -0.00067 0.00052
Tl7 -0.00024 -0.00001 0.00160

N7 moved by -0.00010 -0.00038 -0.01499
N1 -0.49467 -0.13062 -0.66455
N2 0.00615 -0.00687 -0.00649
N3 0.02881 -0.02714 0.01031
N4 -0.02788 0.02746 -0.00577
N5 -0.00386 0.00521 0.00491
N6 -0.01171 -0.02356 0.01270
N7 0.49685 0.13053 0.68194
N8 -0.00136 0.00123 0.00208
N9 0.01341 0.02560 -0.01516
K1 0.00012 -0.00032 0.00062
K2 -0.00016 0.00016 0.00009
K3 0.00019 -0.00014 0.00040
K4 -0.00009 -0.00021 0.00072
K5 0.00061 0.00228 0.00293
K6 -0.00076 -0.00079 -0.00031
Rb1 -0.00026 0.00018 0.00067
Rb2 0.00016 -0.00007 -0.00045
Rb3 0.00013 -0.00019 0.00005
Rb4 0.00001 -0.00017 -0.00012
Rb5 0.00003 -0.00006 0.00005
Rb6 0.00013 0.00005 0.00018
Rb7 0.00008 0.00018 0.00034
Cs1 0.01258 0.01397 -0.00746
Cs2 -0.00784 -0.00742 0.00483
Cs3 0.00264 0.00109 -0.00440
Cs4 -0.01140 -0.00293 -0.00974
Cs5 0.01444 -0.01502 -0.00272
Cs6 -0.01648 0.00738 0.00153
Cs7 -0.00022 0.00017 0.00031
Tl1 -0.00015 -0.00053 -0.00078
Tl2 -0.00077 0.00061 -0.00255
Tl3 -0.00070 -0.00027 -0.00116
Tl4 0.00039 0.00077 -0.00016
Tl5 0.00018 -0.00089 -0.00052
Tl6 0.00007 -0.00002 -0.00063
Tl7 0.00130 0.00033 -0.00169

N8 moved by 0.01500 -0.00002 0.00001
N1 -0.00412 -0.00130 -0.00318
N2 0.33317 -0.24620 -0.33770
N3 0.00614 -0.00357 0.00072
N4 -0.00353 0.00365 -0.00064
N5 0.30683 -0.25200 -0.34290
N6 -0.00227 -0.00180 0.00260
N7 0.00248 0.00253 0.00353
N8 -0.66053 0.49490 0.67051
N9 -0.00158 0.00240 -0.00396
K1 0.00056 -0.00175 -0.00415
K2 -0.00004 0.00004 -0.00025
K3 0.00001 0.00004 -0.00017
K4 0.00011 0.00006 0.00019
K5 0.00107 -0.00256 0.00923
K6 0.00608 0.00270 -0.00296
Rb1 -0.00005 0.00004 -0.00002
Rb2 0.00003 0.00000 -0.00023
Rb3 0.00005 -0.00017 -0.00011
Rb4 -0.00003 -0.00028 -0.00020
Rb5 -0.00004 -0.00011 0.00020
Rb6 0.00013 0.00008 0.00022
Rb7 0.00019 0.00025 0.00031
Cs1 0.00244 -0.00187 -0.00331
Cs2 0.00924 0.00922 0.00227
Cs3 0.00137 -0.00448 0.00096
Cs4 0.00035 0.00061 -0.00060
Cs5 0.00196 -0.00060 0.00686
Cs6 -0.00221 0.00033 0.00068
Cs7 -0.00002 -0.00007 -0.00014
Tl1 0.00020 0.00091 0.00057
Tl2 0.00118 -0.00040 0.00012
Tl3 -0.00003 -0.00016 0.00001
Tl4 0.00010 0.00055 0.00092
Tl5 0.00000 -0.00022 -0.00037
Tl6 0.00054 -0.00105 0.00033
Tl7 0.00022 0.00027 0.00069

N8 moved by -0.01500 0.00002 -0.00001
N1 0.00065 0.00071 -0.00018
N2 -0.33037 0.25732 0.35338
N3 -0.00210 0.00043 0.00065
N4 -0.00060 -0.00073 -0.00067
N5 -0.31252 0.24358 0.33240
N6 0.00099 -0.00257 0.00090
N7 0.00083 -0.00217 0.00011
N8 0.66430 -0.49817 -0.67449
N9 0.00205 0.00211 0.00022
K1 -0.00078 0.00160 0.00386
K2 -0.00012 0.00020 0.00003
K3 0.00017 -0.00006 0.00021
K4 -0.00010 -0.00018 0.00062
K5 -0.00134 0.00239 -0.00950
K6 -0.00610 -0.00237 0.00257
Rb1 -0.00028 0.00012 -0.00054
Rb2 0.00010 0.00000 -0.00020
Rb3 0.00005 -0.00019 -0.00010
Rb4 0.00001 -0.00017 -0.00001
Rb5 -0.00001 -0.00012 0.00019
Rb6 0.00013 0.00009 0.00022
Rb7 -0.00014 -0.00002 0.00035
Cs1 -0.00303 0.00244 0.00186
Cs2 -0.00932 -0.00925 -0.00207
Cs3 -0.00136 0.00467 -0.00082
Cs4 -0.00023 0.00034 -0.00044
Cs5 -0.00175 0.00016 -0.00659
Cs6 0.00225 -0.00025 -0.00087
Cs7 -0.00021 0.00002 0.00026
Tl1 -0.00078 -0.00042 0.00031
Tl2 -0.00112 0.00006 -0.00012
Tl3 -0.00024 -0.00010 0.00004
Tl4 0.00011 0.00000 -0.00027
Tl5 -0.00015 0.00007 -0.00005
Tl6 0.00012 0.00037 -0.00045
Tl7 0.00087 0.00006 -0.00081

N8 moved by 0.00595 0.01377 0.00000
N1 -0.00085 -0.00025 -0.00063
N2 -0.10654 0.23492 0.21090
N3 -0.00075 -0.00244 0.00189
N4 -0.00137 0.00247 -0.00177
N5 -0.09680 0.24061 0.21297
N6 0.00155 -0.00135 0.00156
N7 0.00129 -0.00073 0.00066
N8 0.19287 -0.49085 -0.41933
N9 -0.00082 0.00186 -0.00102
K1 -0.00009 0.00132 0.00202
K2 -0.00013 0.00016 -0.00005
K3 0.00011 -0.00003 0.00014
K4 -0.00004 -0.00011 0.00056
K5 -0.00157 -0.00021 -0.00511
K6 -0.00184 -0.00091 0.00012
Rb1 -0.00025 0.00010 -0.00040
Rb2 0.00007 -0.00001 -0.00017
Rb3 0.00006 -0.00018 -0.00012
Rb4 -0.00001 -0.00018 -0.00004
Rb5 -0.00001 -0.00012 0.00019
Rb6 0.00015 0.00009 0.00021
Rb7 -0.00012 0.00001 0.00047
Cs1 -0.00130 0.00195 0.00081
Cs2 0.01167 0.00456 -0.00139
Cs3 -0.00052 0.00407 0.00012
Cs4 -0.00009 0.00045 -0.00099
Cs5 0.00057 -0.00192 -0.00163
Cs6 0.00475 0.00615 0.00124
Cs7 -0.00014 0.00002 0.00015
Tl1 -0.00017 0.00002 0.00007
Tl2 -0.00058 -0.00015 -0.00042
Tl3 -0.00037 -0.00007 -0.00003
Tl4 0.00041 0.00005 0.00032
Tl5 -0.00014 0.00014 -0.00033
Tl6 0.00014 0.00045 -0.00055
Tl7 0.00086 0.00009 -0.00044

N8 moved by -0.00595 -0.01377 0.00000
N1 -0.00256 -0.00029 -0.00271
N2 0.10641 -0.24401 -0.21283
N3 0.00467 -0.00065 -0.00059
N4 -0.00271 0.00045 0.00043
N5 0.09607 -0.23168 -0.20874
N6 -0.00320 -0.00328 0.00205
N7 0.00199 0.00099 0.00298
N8 -0.19136 0.49031 0.41827
N9 0.00170 0.00305 -0.00287
K1 -0.00007 -0.00143 -0.00236
K2 -0.00003 0.00008 -0.00017
K3 0.00008 0.00000 -0.00010
K4 0.00005 -0.00001 0.00025
K5 0.00134 -0.00017 0.00505
K6 0.00184 0.00115 -0.00051
Rb1 -0.00008 0.00007 -0.00015
Rb2 0.00006 0.00001 -0.00025
Rb3 0.00004 -0.00017 -0.00009
Rb4 -0.00001 -0.00026 -0.00017
Rb5 -0.00004 -0.00011 0.00020
Rb6 0.00012 0.00008 0.00023
Rb7 0.00016 0.00022 0.00019
Cs1 0.00071 -0.00145 -0.00229
Cs2 -0.01172 -0.00445 0.00159
Cs3 0.00065 -0.00380 0.00010
Cs4 0.00021 0.00053 -0.00009
Cs5 -0.00050 0.00154 0.00168
Cs6 -0.00466 -0.00603 -0.00133
Cs7 -0.00009 -0.00007 -0.00004
Tl1 -0.00040 0.00045 0.00078
Tl2 0.00068 -0.00018 0.00042
Tl3 0.00009 -0.00020 0.00008
Tl4 -0.00020 0.00050 0.00033
Tl5 0.00000 -0.00030 -0.00008
Tl6 0.00053 -0.00113 0.00042
Tl7 0.00023 0.00025 0.00032

N8 moved by 0.00010 0.00038 0.01499
N1 0.00080 -0.00036 0.00144
N2 -0.37380 0.40276 0.62437
N3 -0.00153 0.00112 0.00163
N4 -0.00148 -0.00094 -0.00093
N5 -0.31774 0.36890 0.59022
N6 0.00232 -0.00206 0.00210
N7 0.00097 -0.00188 -0.00112
N8 0.68156 -0.76363 -1.22191
N9 0.00053 0.00111 0.00097
K1 -0.00054 0.00245 0.00563
K2 -0.00013 0.00020 0.00004
K3 0.00018 -0.00001 0.00028
K4 -0.00013 -0.00015 0.00069
K5 0.00897 -0.00897 -0.00173
K6 -0.00849 -0.00371 0.00389
Rb1 -0.00027 0.00019 -0.00054
Rb2 0.00006 -0.00005 -0.00020
Rb3 0.00005 -0.00015 -0.00013
Rb4 0.00000 -0.00017 0.00000
Rb5 0.00001 -0.00012 0.00019
Rb6 0.00014 0.00007 0.00020
Rb7 -0.00020 -0.00010 0.00044
Cs1 -0.00303 0.00376 0.00313
Cs2 0.00080 -0.00273 -0.00529
Cs3 -0.00174 0.00636 -0.00131
Cs4 -0.00041 0.00001 -0.00019
Cs5 0.00734 -0.00558 0.00121
Cs6 0.00724 0.00378 -0.00038
Cs7 -0.00021 -0.00004 0.00030
Tl1 -0.00074 -0.00030 -0.00019
Tl2 -0.00126 -0.00013 -0.00014
Tl3 -0.00034 -0.00025 0.00003
Tl4 0.00043 0.00009 -0.00016
Tl5 -0.00037 0.00046 -0.00034
Tl6 0.00023 0.00007 -0.00104
Tl7 0.00074 -0.00003 -0.00114

N8 moved by -0.00010 -0.00038 -0.01499
N1 -0.00432 -0.00024 -0.00491
N2 0.34232 -0.36812 -0.59506
N3 0.00554 -0.00417 -0.00031
N4 -0.00262 0.00383 -0.00037
N5 0.34757 -0.40347 -0.61928
N6 -0.00397 -0.00273 0.00161
N7 0.00240 0.00222 0.00491
N8 -0.67943 0.76275 1.22321
N9 0.00029 0.00381 -0.00487
K1 0.00034 -0.00270 -0.00617
K2 -0.00003 0.00004 -0.00026
K3 0.00001 -0.00002 -0.00024
K4 0.00014 0.00004 0.00012
K5 -0.00953 0.00900 0.00135
K6 0.00863 0.00401 -0.00424
Rb1 -0.00007 -0.00002 -0.00003
Rb2 0.00007 0.00005 -0.00023
Rb3 0.00005 -0.00020 -0.00008
Rb4 -0.00002 -0.00027 -0.00021
Rb5 -0.00006 -0.00012 0.00020
Rb6 0.00012 0.00010 0.00024
Rb7 0.00025 0.00033 0.00023
Cs1 0.00235 -0.00318 -0.00464
Cs2 -0.00056 0.00300 0.00548
Cs3 0.00185 -0.00618 0.00146
Cs4 0.00053 0.00095 -0.00084
Cs5 -0.00701 0.00504 -0.00095
Cs6 -0.00715 -0.00374 0.00015
Cs7 -0.00003 -0.00001 -0.00019
Tl1 0.00018 0.00077 0.00106
Tl2 0.00133 -0.00019 0.00014
Tl3 0.00007 -0.00002 0.00002
Tl4 -0.00023 0.00045 0.00080
Tl5 0.00023 -0.00061 -0.00006
Tl6 0.00043 -0.00077 0.00094
Tl7 0.00035 0.00036 0.00103

N9 moved by 0.01500 -0.00002 0.00001
N1 0.00749 0.00230 0.00888
N2 0.00024 0.00028 -0.00312
N3 -0.00922 0.00889 -0.00489
N4 0.00893 -0.00961 0.00287
N5 0.00122 0.00325 0.00451
N6 0.23119 0.37060 -0.22984
N7 -0.00726 -0.00303 -0.01116
N8 -0.00138 -0.00144 -0.00084
N9 -0.23980 -0.36541 0.22927
K1 -0.00019 -0.00055 -0.00092
K2 0.00003 0.00011 -0.00048
K3 0.00008 0.00006 -0.00037
K4 0.00017 0.00009 -0.00006
K5 0.00513 0.00136 -0.00521
K6 -0.00371 -0.00185 -0.00680
Rb1 -0.00015 0.00025 -0.00063
Rb2 0.00009 0.00004 -0.00036
Rb3 0.00002 -0.00017 -0.00013
Rb4 -0.00001 -0.00029 -0.00021
Rb5 -0.00009 -0.00014 0.00025
Rb6 0.00013 0.00009 0.00031
Rb7 0.00015 0.00060 -0.00072
Cs1 0.00659 0.00579 0.00794
Cs2 0.00562 -0.01326 0.00093
Cs3 0.00104 0.00549 -0.00125
Cs4 -0.00024 0.00000 -0.00077
Cs5 0.00025 -0.00661 0.00333
Cs6 -0.00584 0.00347 0.00171
Cs7 -0.00008 -0.00011 -0.00020
Tl1 -0.00140 0.00108 0.00249
Tl2 0.00095 -0.00122 0.00258
Tl3 0.00056 0.00015 0.00044
Tl4 -0.00035 0.00081 0.00049
Tl5 -0.00022 -0.00006 -0.00003
Tl6 0.00052 -0.00091 0.00097
Tl7 -0.00049 -0.00010 0.00102

N9 moved by -0.01500 0.00002 -0.00001
N1 -0.01086 -0.00279 -0.01223
N2 0.00620 -0.00592 -0.00358
N3 0.01322 -0.01195 0.00620
N4 -0.01301 0.01244 -0.00415
N5 -0.00811 0.00339 0.00540
N6 -0.23558 -0.35939 0.22373
N7 0.01046 0.00330 0.01482
N8 0.00226 -0.00027 -0.00115
N9 0.24340 0.35430 -0.22341
K1 0.00000 0.00038 0.00052
K2 -0.00019 0.00012 0.00027
K3 0.00011 -0.00009 0.00040
K4 -0.00016 -0.00021 0.00088
K5 -0.00547 -0.00163 0.00504
K6 0.00382 0.00211 0.00641
Rb1 -0.00018 -0.00008 0.00008
Rb2 0.00004 -0.00005 -0.00006
Rb3 0.00008 -0.00019 -0.00008
Rb4 -0.00001 -0.00016 0.00001
Rb5 0.00004 -0.00010 0.00014
Rb6 0.00014 0.00008 0.00013
Rb7 -0.00011 -0.00037 0.00138
Cs1 -0.00730 -0.00515 -0.00941
Cs2 -0.00534 0.01344 -0.00073
Cs3 -0.00102 -0.00529 0.00138
Cs4 0.00037 0.00095 -0.00026
Cs5 -0.00015 0.00614 -0.00310
Cs6 0.00604 -0.00327 -0.00190
Cs7 -0.00016 0.00005 0.00031
Tl1 0.00084 -0.00060 -0.00163
Tl2 -0.00090 0.00089 -0.00260
Tl3 -0.00084 -0.00043 -0.00038
Tl4 0.00055 -0.00028 0.00014
Tl5 0.00008 -0.00009 -0.00037
Tl6 0.00014 0.00023 -0.00108
Tl7 0.00159 0.00043 -0.00113

N9 moved by 0.00595 0.01377 0.00000
N1 0.01567 0.00410 0.01952
N2 -0.00476 0.00207 -0.00104
N3 -0.01750 0.01822 -0.00970
N4 0.01638 -0.01985 0.00589
N5 0.00338 0.00192 0.00329
N6 0.45694 0.73454 -0.47069
N7 -0.01722 -0.00427 -0.02484
N8 -0.00015 -0.00178 -0.00219
N9 -0.44868 -0.75139 0.46819
K1 -0.00017 -0.00090 -0.00136
K2 0.00010 0.00004 -0.00080
K3 0.00008 0.00015 -0.00078
K4 0.00027 0.00022 -0.00046
K5 0.00938 0.00304 -0.00806
K6 -0.01053 -0.00255 -0.01505
Rb1 -0.00007 0.00027 -0.00111
Rb2 0.00004 0.00009 -0.00041
Rb3 0.00002 -0.00016 -0.00024
Rb4 -0.00005 -0.00032 -0.00034
Rb5 -0.00013 -0.00017 0.00031
Rb6 0.00014 0.00011 0.00043
Rb7 0.00023 0.00082 -0.00130
Cs1 0.01284 0.00994 0.01520
Cs2 0.00231 -0.01103 0.00380
Cs3 0.00514 0.01223 -0.00282
Cs4 -0.00023 -0.00105 -0.00080
Cs5 -0.00377 -0.00710 0.00450
Cs6 -0.01911 0.01266 0.00632
Cs7 0.00000 -0.00015 -0.00041
Tl1 -0.00212 0.00190 0.00436
Tl2 0.00207 -0.00215 0.00505
Tl3 0.00153 0.00065 0.00071
Tl4 -0.00064 0.00148 0.00065
Tl5 -0.00058 -0.00002 0.00000
Tl6 0.00078 -0.00100 0.00195
Tl7 -0.00162 -0.00059 0.00222

N9 moved by -0.00595 -0.01377 0.00000
N1 -0.01885 -0.00453 -0.02261
N2 0.01104 -0.00754 -0.00552
N3 0.02118 -0.02111 0.01076
N4 -0.02013 0.02235 -0.00691
N5 -0.01020 0.00467 0.00653
N6 -0.41646 -0.67679 0.42043
N7 0.02026 0.00446 0.02815
N8 0.00103 0.00000 0.00014
N9 0.40761 0.69411 -0.41827
K1 -0.00002 0.00073 0.00095
K2 -0.00026 0.00020 0.00058
K3 0.00011 -0.00017 0.00081
K4 -0.00026 -0.00034 0.00127
K5 -0.00953 -0.00330 0.00775
K6 0.01037 0.00268 0.01440
Rb1 -0.00026 -0.00010 0.00055
Rb2 0.00009 -0.00009 -0.00002
Rb3 0.00008 -0.00019 0.00002
Rb4 0.00002 -0.00013 0.00013
Rb5 0.00008 -0.00006 0.00008
Rb6 0.00013 0.00006 0.00001
Rb7 -0.00017 -0.00058 0.00194
Cs1 -0.01318 -0.00918 -0.01637
Cs2 -0.00201 0.01103 -0.00358
Cs3 -0.00495 -0.01178 0.00292
Cs4 0.00033 0.00198 -0.00025
Cs5 0.00378 0.00648 -0.00417
Cs6 0.01880 -0.01262 -0.00645
Cs7 -0.00023 0.00009 0.00052
Tl1 0.00154 -0.00134 -0.00341
Tl2 -0.00197 0.00175 -0.00495
Tl3 -0.00175 -0.00091 -0.00067
Tl4 0.00083 -0.00093 -0.00002
Tl5 0.00043 -0.00011 -0.00041
Tl6 -0.00010 0.00029 -0.00204
Tl7 0.00261 0.00089 -0.00228

N9 moved by 0.00010 0.00038 0.01499
N1 -0.01183 -0.00288 -0.01205
N2 0.00828 -0.00643 -0.00517
N3 0.01405 -0.01168 0.00435
N4 -0.01411 0.01470 -0.00218
N5 -0.00451 0.00337 0.00368
N6 -0.21477 -0.36362 0.25253
N7 0.01031 0.00229 0.01434
N8 -0.00167 0.00113 0.00201
N9 0.21166 0.35926 -0.26426
K1 -0.00001 0.00022 0.00047
K2 -0.00018 0.00014 0.00009
K3 0.00014 -0.00005 0.00026
K4 -0.00013 -0.00015 0.00068
K5 -0.00583 -0.00110 0.00526
K6 0.00719 0.00188 0.01430
Rb1 -0.00025 -0.00010 0.00017
Rb2 0.00007 0.00002 -0.00015
Rb3 0.00007 -0.00023 0.00005
Rb4 -0.00001 -0.00019 -0.00008
Rb5 0.00002 -0.00007 0.00011
Rb6 0.00012 0.00006 0.00010
Rb7 0.00000 -0.00009 0.00087
Cs1 -0.00159 -0.00288 -0.00547
Cs2 -0.00366 0.01026 -0.00008
Cs3 -0.00238 -0.00427 -0.00113
Cs4 0.00007 0.00085 -0.00013
Cs5 0.00442 0.00525 -0.00038
Cs6 0.00387 -0.00596 -0.00325
Cs7 -0.00013 0.00003 0.00018
Tl1 0.00031 -0.00073 -0.00136
Tl2 -0.00074 0.00073 -0.00153
Tl3 -0.00086 -0.00039 -0.00024
Tl4 0.00019 0.00011 0.00011
Tl5 -0.00001 -0.00005 -0.00041
Tl6 0.00027 0.00010 -0.00067
Tl7 0.00162 0.00043 -0.00102

N9 moved by -0.00010 -0.00038 -0.01499
N1 0.00848 0.00238 0.00875
N2 -0.00179 0.00069 -0.00165
N3 -0.01005 0.00860 -0.00306
N4 0.01003 -0.01181 0.00088
N5 -0.00227 0.00320 0.00612
N6 0.22300 0.37577 -0.24678
N7 -0.00712 -0.00201 -0.01074
N8 0.00251 -0.00265 -0.00369
N9 -0.22080 -0.37113 0.25860
K1 -0.00019 -0.00039 -0.00089
K2 0.00002 0.00009 -0.00030
K3 0.00005 0.00002 -0.00022
K4 0.00014 0.00003 0.00013
K5 0.00552 0.00082 -0.00544
K6 -0.00735 -0.00161 -0.01519
Rb1 -0.00008 0.00027 -0.00072
Rb2 0.00007 -0.00002 -0.00028
Rb3 0.00002 -0.00013 -0.00026
Rb4 -0.00001 -0.00026 -0.00013
Rb5 -0.00007 -0.00016 0.00028
Rb6 0.00014 0.00011 0.00034
Rb7 0.00005 0.00033 -0.00023
Cs1 0.00095 0.00348 0.00403
Cs2 0.00388 -0.00996 0.00034
Cs3 0.00244 0.00438 0.00135
Cs4 0.00004 0.00011 -0.00092
Cs5 -0.00423 -0.00573 0.00066
Cs6 -0.00352 0.00594 0.00299
Cs7 -0.00011 -0.00008 -0.00006
Tl1 -0.00087 0.00123 0.00224
Tl2 0.00080 -0.00107 0.00154
Tl3 0.00058 0.00012 0.00029
Tl4 0.00000 0.00042 0.00053
Tl5 -0.00013 -0.00010 0.00001
Tl6 0.00040 -0.00079 0.00057
Tl7 -0.00053 -0.00009 0.00092

K1 moved by 0.01500 -0.00002 0.00001
N1 -0.00160 -0.00030 -0.00147
N2 0.00309 -0.00294 -0.00349
N3 0.00188 -0.00137 0.00061
N4 -0.00194 0.00127 -0.00063
N5 -0.00238 0.00353 0.00505
N6 -0.00068 -0.00192 0.00151
N7 0.00145 0.00019 0.00147
N8 0.00111 -0.00116 -0.00140
N9 0.00014 0.00213 -0.00172
K1 -0.02094 0.00171 -0.00206
K2 0.00116 -0.00111 0.00201
K3 -0.00013 -0.00002 -0.00005
K4 0.00003 -0.00005 0.00032
K5 0.00006 -0.00125 -0.00096
K6 0.00194 0.00278 0.00205
Rb1 -0.00017 0.00008 -0.00027
Rb2 0.00007 0.00000 -0.00022
Rb3 0.00005 -0.00018 -0.00011
Rb4 -0.00005 -0.00021 -0.00011
Rb5 -0.00002 -0.00012 0.00019
Rb6 0.00013 0.00009 0.00022
Rb7 -0.00013 0.00020 0.00027
Cs1 -0.00034 0.00030 -0.00074
Cs2 0.00037 0.00017 -0.00053
Cs3 -0.00043 -0.00092 0.00146
Cs4 0.00006 0.00047 -0.00051
Cs5 0.00011 -0.00021 0.00009
Cs6 0.00007 0.00003 -0.00008
Cs7 -0.00003 -0.00010 0.00006
Tl1 0.00773 0.00052 0.00080
Tl2 0.00133 0.00163 -0.00053
Tl3 0.00093 0.00133 0.00158
Tl4 -0.00031 0.00004 0.00015
Tl5 0.00250 -0.00067 -0.00270
Tl6 0.00080 -0.00047 -0.00053
Tl7 0.00411 -0.00349 0.00026

K1 moved by -0.01500 0.00002 -0.00001
N1 -0.00161 -0.00019 -0.00169
N2 0.00331 -0.00268 -0.00322
N3 0.00186 -0.00142 0.00059
N4 -0.00193 0.00132 -0.00059
N5 -0.00447 0.00312 0.00485
N6 -0.00060 -0.00225 0.00186
N7 0.00161 0.00008 0.00191
N8 -0.00022 -0.00056 -0.00053
N9 0.00034 0.00222 -0.00190
K1 0.02099 -0.00173 0.00169
K2 -0.00131 0.00136 -0.00225
K3 0.00032 0.00000 0.00010
K4 -0.00002 -0.00007 0.00049
K5 -0.00037 0.00102 0.00077
K6 -0.00185 -0.00247 -0.00244
Rb1 -0.00016 0.00009 -0.00028
Rb2 0.00007 0.00000 -0.00021
Rb3 0.00005 -0.00018 -0.00011
Rb4 0.00003 -0.00023 -0.00010
Rb5 -0.00003 -0.00011 0.00020
Rb6 0.00013 0.00008 0.00022
Rb7 0.00018 0.00005 0.00039
Cs1 -0.00034 0.00030 -0.00069
Cs2 -0.00015 0.00003 0.00078
Cs3 0.00050 0.00107 -0.00128
Cs4 0.00005 0.00048 -0.00054
Cs5 0.00007 -0.00028 0.00007
Cs6 0.00006 0.00007 -0.00006
Cs7 -0.00020 0.00004 0.00005
Tl1 -0.00869 -0.00003 0.00012
Tl2 -0.00130 -0.00202 0.00058
Tl3 -0.00125 -0.00164 -0.00156
Tl4 0.00051 0.00051 0.00048
Tl5 -0.00255 0.00052 0.00222
Tl6 -0.00015 -0.00022 0.00044
Tl7 -0.00288 0.00370 -0.00037

K1 moved by 0.00595 0.01377 0.00000
N1 -0.00150 -0.00019 -0.00153
N2 0.00402 -0.00395 -0.00453
N3 0.00186 -0.00132 0.00058
N4 -0.00197 0.00126 -0.00050
N5 -0.00261 0.00365 0.00288
N6 -0.00030 -0.00166 0.00117
N7 0.00163 0.00007 0.00181
N8 -0.00083 0.00107 0.00119
N9 -0.00023 0.00153 -0.00148
K1 -0.00679 -0.01358 -0.00077
K2 -0.00089 -0.00013 -0.00072
K3 0.00009 -0.00008 0.00097
K4 0.00007 -0.00003 0.00031
K5 -0.00120 0.00102 0.00080
K6 0.00330 0.00244 0.00266
Rb1 -0.00016 0.00008 -0.00028
Rb2 0.00006 0.00000 -0.00021
Rb3 0.00005 -0.00018 -0.00011
Rb4 -0.00004 -0.00025 -0.00016
Rb5 -0.00003 -0.00011 0.00018
Rb6 0.00014 0.00008 0.00022
Rb7 0.00008 0.00287 0.00090
Cs1 -0.00041 0.00037 -0.00073
Cs2 0.00018 -0.00006 -0.00005
Cs3 -0.00112 0.00044 -0.00181
Cs4 0.00004 0.00046 -0.00053
Cs5 0.00019 -0.00036 0.00013
Cs6 0.00014 0.00015 0.00010
Cs7 -0.00004 0.00012 -0.00014
Tl1 0.00260 -0.00036 0.00048
Tl2 0.00189 0.00203 -0.00035
Tl3 0.00187 0.00101 0.00119
Tl4 -0.00013 0.00053 0.00043
Tl5 0.00058 -0.00108 -0.00084
Tl6 0.00013 0.00370 -0.00099
Tl7 -0.00068 0.00043 -0.00026

K1 moved by -0.00595 -0.01377 0.00000
N1 -0.00171 -0.00030 -0.00163
N2 0.00238 -0.00168 -0.00218
N3 0.00188 -0.00146 0.00063
N4 -0.00190 0.00132 -0.00072
N5 -0.00423 0.00302 0.00703
N6 -0.00099 -0.00251 0.00220
N7 0.00143 0.00020 0.00157
N8 0.00171 -0.00277 -0.00310
N9 0.00071 0.00282 -0.00214
K1 0.00672 0.01330 0.00034
K2 0.00073 0.00036 0.00052
K3 0.00010 0.00007 -0.00093
K4 -0.00006 -0.00008 0.00050
K5 0.00087 -0.00125 -0.00098
K6 -0.00316 -0.00215 -0.00302
Rb1 -0.00016 0.00009 -0.00027
Rb2 0.00007 -0.00001 -0.00021
Rb3 0.00005 -0.00018 -0.00011
Rb4 0.00002 -0.00020 -0.00005
Rb5 -0.00002 -0.00012 0.00021
Rb6 0.00013 0.00009 0.00022
Rb7 -0.00003 -0.00266 -0.00026
Cs1 -0.00027 0.00022 -0.00070
Cs2 0.00004 0.00027 0.00029
Cs3 0.00122 -0.00029 0.00200
Cs4 0.00007 0.00049 -0.00052
Cs5 -0.00001 -0.00013 0.00002
Cs6 -0.00001 -0.00005 -0.00025
Cs7 -0.00020 -0.00017 0.00025
Tl1 -0.00317 0.00086 0.00040
Tl2 -0.00194 -0.00246 0.00043
Tl3 -0.00220 -0.00131 -0.00118
Tl4 0.00033 0.00002 0.00021
Tl5 -0.00073 0.00093 0.00043
Tl6 0.00052 -0.00420 0.00085
Tl7 0.00177 -0.00010 0.00015

K1 moved by 0.00010 0.00038 0.01499
N1 -0.00128 -0.00023 -0.00113
N2 0.00604 -0.00566 -0.00689
N3 0.00118 -0.00063 0.00012
N4 -0.00116 0.00060 -0.00043
N5 -0.00286 0.00129 0.00119
N6 0.00007 -0.00082 0.00076
N7 0.00086 0.00018 0.00087
N8 -0.00362 0.00335 0.00497
N9 -0.00049 0.00121 -0.00109
K1 -0.00207 -0.00028 -0.01156
K2 0.00209 -0.00155 0.00195
K3 -0.00007 0.00099 0.00282
K4 -0.00006 -0.00004 0.00048
K5 -0.00106 0.00138 0.00004
K6 0.00234 0.00222 0.00036
Rb1 -0.00017 0.00009 -0.00030
Rb2 0.00007 0.00000 -0.00022
Rb3 0.00005 -0.00018 -0.00011
Rb4 -0.00001 -0.00022 -0.00013
Rb5 -0.00002 -0.00012 0.00018
Rb6 0.00013 0.00009 0.00023
Rb7 0.00006 0.00089 0.00022
Cs1 -0.00052 0.00046 -0.00063
Cs2 -0.00080 -0.00013 0.00092
Cs3 0.00130 -0.00279 0.00334
Cs4 0.00006 0.00044 -0.00057
Cs5 0.00048 -0.00043 0.00034
Cs6 0.00032 0.00040 0.00000
Cs7 -0.00024 -0.00023 0.00034
Tl1 -0.00051 0.00035 0.00019
Tl2 -0.00035 -0.00074 0.00005
Tl3 0.00120 0.00037 0.00158
Tl4 0.00016 0.00037 0.00069
Tl5 -0.00140 0.00013 0.00075
Tl6 0.00050 -0.00121 0.00058
Tl7 -0.00023 0.00042 0.00009

K1 moved by -0.00010 -0.00038 -0.01499
N1 -0.00192 -0.00025 -0.00202
N2 0.00040 -0.00001 0.00012
N3 0.00255 -0.00214 0.00107
N4 -0.00269 0.00197 -0.00078
N5 -0.00399 0.00539 0.00881
N6 -0.00135 -0.00334 0.00261
N7 0.00219 0.00009 0.00250
N8 0.00446 -0.00499 -0.00679
N9 0.00097 0.00314 -0.00252
K1 0.00186 0.00008 0.01106
K2 -0.00228 0.00181 -0.00217
K3 0.00026 -0.00104 -0.00284
K4 0.00007 -0.00007 0.00032
K5 0.00073 -0.00160 -0.00024
K6 -0.00224 -0.00193 -0.00079
Rb1 -0.00016 0.00008 -0.00025
Rb2 0.00007 0.00000 -0.00020
Rb3 0.00005 -0.00018 -0.00011
Rb4 -0.00001 -0.00023 -0.00007
Rb5 -0.00003 -0.00012 0.00021
Rb6 0.00013 0.00009 0.00021
Rb7 -0.00002 -0.00065 0.00044
Cs1 -0.00016 0.00013 -0.00080
Cs2 0.00100 0.00034 -0.00066
Cs3 -0.00119 0.00289 -0.00312
Cs4 0.00005 0.00051 -0.00048
Cs5 -0.00029 -0.00006 -0.00018
Cs6 -0.00019 -0.00030 -0.00014
Cs7 0.00000 0.00018 -0.00023
Tl1 -0.00002 0.00012 0.00068
Tl2 0.00041 0.00040 -0.00003
Tl3 -0.00151 -0.00067 -0.00153
Tl4 0.00003 0.00017 -0.00005
Tl5 0.00132 -0.00029 -0.00118
Tl6 0.00017 0.00052 -0.00067
Tl7 0.00130 -0.00008 -0.00020

K2 moved by 0.01500 -0.00002 0.00001
N1 -0.00162 -0.00021 -0.00164
N2 0.00318 -0.00277 -0.00334
N3 0.00192 -0.00138 0.00064
N4 -0.00198 0.00132 -0.00066
N5 -0.00342 0.00332 0.00498
N6 -0.00076 -0.00226 0.00183
N7 0.00155 0.00012 0.00177
N8 0.00047 -0.00092 -0.00100
N9 0.00035 0.00233 -0.00191
K1 0.00113 -0.00151 0.00202
K2 -0.01862 -0.00617 0.00037
K3 0.00119 -0.00210 -0.00082
K4 0.00030 0.00111 0.00159
K5 -0.00016 -0.00005 -0.00005
K6 0.00004 0.00023 -0.00021
Rb1 -0.00016 0.00009 -0.00028
Rb2 0.00007 0.00000 -0.00021
Rb3 0.00005 -0.00017 -0.00013
Rb4 -0.00021 -0.00039 0.00021
Rb5 -0.00009 -0.00010 0.00026
Rb6 0.00012 0.00007 0.00023
Rb7 0.00190 -0.00268 -0.00161
Cs1 -0.00034 0.00030 -0.00072
Cs2 0.00013 0.00010 0.00004
Cs3 0.00003 0.00004 0.00004
Cs4 0.00005 0.00048 -0.00052
Cs5 0.00008 -0.00024 0.00009
Cs6 0.00007 0.00005 -0.00009
Cs7 0.00349 0.00111 -0.00091
Tl1 0.00033 0.00141 -0.00154
Tl2 0.00027 -0.00054 -0.00025
Tl3 -0.00021 0.00052 -0.00009
Tl4 0.00060 0.00146 -0.00018
Tl5 0.00533 0.00409 -0.00167
Tl6 0.00395 0.00351 0.00375
Tl7 0.00094 -0.00016 0.00002

K2 moved by -0.01500 0.00002 -0.00001
N1 -0.00158 -0.00028 -0.00151
N2 0.00323 -0.00286 -0.00338
N3 0.00181 -0.00140 0.00056
N4 -0.00188 0.00126 -0.00056
N5 -0.00343 0.00333 0.00490
N6 -0.00053 -0.00191 0.00154
N7 0.00151 0.00015 0.00161
N8 0.00040 -0.00078 -0.00091
N9 0.00013 0.00203 -0.00171
K1 -0.00134 0.00132 -0.00241
K2 0.01865 0.00646 -0.00078
K3 -0.00101 0.00205 0.00084
K4 -0.00028 -0.00122 -0.00079
K5 -0.00016 -0.00018 -0.00014
K6 0.00005 0.00005 -0.00021
Rb1 -0.00017 0.00008 -0.00027
Rb2 0.00006 0.00000 -0.00022
Rb3 0.00005 -0.00018 -0.00008
Rb4 0.00019 -0.00006 -0.00042
Rb5 0.00004 -0.00013 0.00013
Rb6 0.00014 0.00010 0.00021
Rb7 -0.00185 0.00295 0.00228
Cs1 -0.00034 0.00030 -0.00071
Cs2 0.00009 0.00011 0.00021
Cs3 0.00006 0.00010 0.00015
Cs4 0.00007 0.00047 -0.00053
Cs5 0.00010 -0.00025 0.00007
Cs6 0.00006 0.00006 -0.00005
Cs7 -0.00372 -0.00113 0.00099
Tl1 -0.00089 -0.00093 0.00244
Tl2 -0.00022 0.00021 0.00029
Tl3 -0.00005 -0.00075 0.00014
Tl4 -0.00043 -0.00094 0.00082
Tl5 -0.00574 -0.00442 0.00134
Tl6 -0.00322 -0.00407 -0.00374
Tl7 0.00015 0.00047 -0.00011

K2 moved by 0.00595 0.01377 0.00000
N1 -0.00155 -0.00023 -0.00159
N2 0.00323 -0.00284 -0.00340
N3 0.00185 -0.00142 0.00064
N4 -0.00198 0.00136 -0.00062
N5 -0.00339 0.00332 0.00489
N6 -0.00069 -0.00213 0.00173
N7 0.00153 0.00015 0.00169
N8 0.00038 -0.00080 -0.00090
N9 0.00028 0.00216 -0.00183
K1 -0.00075 -0.00040 -0.00088
K2 -0.01328 -0.02480 0.00065
K3 -0.00103 0.00074 0.00059
K4 0.00119 0.00156 0.00245
K5 -0.00008 0.00007 0.00020
K6 0.00002 0.00026 -0.00010
Rb1 -0.00017 0.00008 -0.00028
Rb2 0.00007 0.00000 -0.00022
Rb3 0.00005 -0.00018 -0.00013
Rb4 -0.00023 0.00011 -0.00097
Rb5 -0.00001 -0.00009 0.00016
Rb6 0.00012 0.00005 0.00022
Rb7 -0.00196 0.00086 0.00144
Cs1 -0.00034 0.00032 -0.00072
Cs2 0.00018 0.00006 0.00005
Cs3 -0.00009 -0.00001 0.00017
Cs4 0.00005 0.00047 -0.00051
Cs5 0.00009 -0.00025 0.00009
Cs6 0.00007 0.00007 -0.00005
Cs7 0.00229 0.00051 -0.00094
Tl1 0.00098 0.00184 -0.00284
Tl2 0.00028 -0.00080 -0.00031
Tl3 0.00048 0.00461 -0.00150
Tl4 0.00167 0.00865 0.00005
Tl5 0.00567 0.00280 -0.00185
Tl6 0.00483 0.00410 0.00450
Tl7 0.00025 -0.00021 0.00013

K2 moved by -0.00595 -0.01377 0.00000
N1 -0.00165 -0.00025 -0.00156
N2 0.00319 -0.00279 -0.00332
N3 0.00189 -0.00136 0.00056
N4 -0.00189 0.00123 -0.00059
N5 -0.00346 0.00333 0.00500
N6 -0.00061 -0.00204 0.00165
N7 0.00153 0.00012 0.00169
N8 0.00050 -0.00090 -0.00102
N9 0.00021 0.00220 -0.00179
K1 0.00054 0.00024 0.00045
K2 0.01317 0.02494 -0.00111
K3 0.00123 -0.00076 -0.00056
K4 -0.00119 -0.00169 -0.00167
K5 -0.00024 -0.00030 -0.00039
K6 0.00007 0.00002 -0.00032
Rb1 -0.00016 0.00009 -0.00027
Rb2 0.00006 0.00000 -0.00021
Rb3 0.00005 -0.00018 -0.00009
Rb4 0.00021 -0.00056 0.00076
Rb5 -0.00004 -0.00014 0.00023
Rb6 0.00015 0.00012 0.00022
Rb7 0.00200 -0.00064 -0.00079
Cs1 -0.00033 0.00028 -0.00071
Cs2 0.00004 0.00015 0.00020
Cs3 0.00018 0.00015 0.00002
Cs4 0.00006 0.00048 -0.00054
Cs5 0.00010 -0.00024 0.00007
Cs6 0.00006 0.00004 -0.00009
Cs7 -0.00250 -0.00057 0.00105
Tl1 -0.00158 -0.00136 0.00379
Tl2 -0.00021 0.00044 0.00035
Tl3 -0.00079 -0.00511 0.00163
Tl4 -0.00143 -0.00775 0.00057
Tl5 -0.00601 -0.00303 0.00149
Tl6 -0.00401 -0.00468 -0.00444
Tl7 0.00084 0.00052 -0.00024

K2 moved by 0.00010 0.00038 0.01499
N1 -0.00150 -0.00029 -0.00144
N2 0.00325 -0.00286 -0.00346
N3 0.00173 -0.00122 0.00053
N4 -0.00182 0.00113 -0.00062
N5 -0.00332 0.00325 0.00473
N6 -0.00022 -0.00148 0.00130
N7 0.00142 0.00015 0.00149
N8 0.00030 -0.00072 -0.00081
N9 -0.00013 0.00159 -0.00160
K1 0.00202 -0.00170 0.00185
K2 0.00021 0.00019 -0.01416
K3 -0.00071 0.00095 -0.00016
K4 0.00117 0.00179 0.00175
K5 -0.00009 0.00008 0.00072
K6 0.00003 0.00023 -0.00006
Rb1 -0.00017 0.00008 -0.00026
Rb2 0.00007 0.00000 -0.00022
Rb3 0.00003 -0.00019 -0.00019
Rb4 0.00017 -0.00120 0.00157
Rb5 0.00010 -0.00021 -0.00010
Rb6 0.00014 0.00008 0.00019
Rb7 -0.00210 0.00220 0.00072
Cs1 -0.00036 0.00031 -0.00073
Cs2 0.00018 0.00006 0.00036
Cs3 0.00016 0.00002 0.00027
Cs4 0.00005 0.00048 -0.00053
Cs5 0.00011 -0.00024 0.00009
Cs6 0.00014 0.00006 -0.00001
Cs7 -0.00109 -0.00066 0.00014
Tl1 -0.00249 -0.00350 0.00506
Tl2 0.00013 -0.00024 0.00029
Tl3 -0.00019 -0.00146 0.00021
Tl4 -0.00037 0.00016 0.00015
Tl5 -0.00155 -0.00091 -0.00079
Tl6 0.00399 0.00381 0.00313
Tl7 0.00069 0.00023 0.00056

K2 moved by -0.00010 -0.00038 -0.01499
N1 -0.00170 -0.00020 -0.00172
N2 0.00316 -0.00277 -0.00326
N3 0.00201 -0.00156 0.00067
N4 -0.00204 0.00146 -0.00060
N5 -0.00353 0.00340 0.00516
N6 -0.00107 -0.00269 0.00208
N7 0.00164 0.00012 0.00189
N8 0.00058 -0.00098 -0.00111
N9 0.00062 0.00276 -0.00202
K1 -0.00219 0.00150 -0.00226
K2 -0.00039 0.00010 0.01376
K3 0.00089 -0.00097 0.00020
K4 -0.00118 -0.00193 -0.00095
K5 -0.00023 -0.00030 -0.00089
K6 0.00006 0.00005 -0.00035
Rb1 -0.00016 0.00009 -0.00029
Rb2 0.00006 -0.00001 -0.00021
Rb3 0.00007 -0.00017 -0.00002
Rb4 -0.00020 0.00078 -0.00181
Rb5 -0.00015 -0.00002 0.00049
Rb6 0.00012 0.00009 0.00025
Rb7 0.00214 -0.00196 -0.00009
Cs1 -0.00032 0.00028 -0.00071
Cs2 0.00004 0.00015 -0.00011
Cs3 -0.00008 0.00013 -0.00009
Cs4 0.00006 0.00047 -0.00051
Cs5 0.00007 -0.00024 0.00007
Cs6 -0.00001 0.00004 -0.00014
Cs7 0.00085 0.00061 -0.00001
Tl1 0.00182 0.00386 -0.00400
Tl2 -0.00007 -0.00010 -0.00025
Tl3 -0.00008 0.00121 -0.00016
Tl4 0.00056 0.00035 0.00049
Tl5 0.00146 0.00078 0.00037
Tl6 -0.00325 -0.00441 -0.00320
Tl7 0.00040 0.00009 -0.00066

K3 moved by 0.01500 -0.00002 0.00001
N1 -0.00164 -0.00032 -0.00155
N2 0.00325 -0.00286 -0.00341
N3 0.00180 -0.00138 0.00058
N4 -0.00189 0.00129 -0.00057
N5 -0.00341 0.00331 0.00490
N6 -0.00064 -0.00204 0.00167
N7 0.00156 0.00017 0.00159
N8 0.00036 -0.00080 -0.00087
N9 0.00023 0.00217 -0.00176
K1 -0.00032 0.00000 -0.00038
K2 0.00102 -0.00158 -0.00087
K3 -0.02114 0.00236 -0.00099
K4 0.00468 -0.00018 0.00052
K5 -0.00018 -0.00012 -0.00012
K6 -0.00003 0.00020 -0.00028
Rb1 -0.00017 0.00009 -0.00028
Rb2 0.00007 0.00000 -0.00020
Rb3 0.00002 -0.00016 -0.00015
Rb4 0.00007 -0.00084 -0.00077
Rb5 -0.00014 -0.00001 -0.00032
Rb6 0.00007 0.00005 0.00016
Rb7 -0.00034 0.00007 0.00025
Cs1 -0.00033 0.00031 -0.00071
Cs2 0.00010 0.00013 0.00004
Cs3 0.00003 0.00009 0.00024
Cs4 0.00005 0.00045 -0.00049
Cs5 0.00011 -0.00024 0.00010
Cs6 0.00011 0.00001 0.00001
Cs7 0.00035 0.00187 0.00010
Tl1 -0.00054 0.00076 -0.00009
Tl2 -0.00017 -0.00023 0.00031
Tl3 0.00412 0.00038 -0.00312
Tl4 0.00804 -0.00454 0.00360
Tl5 0.00516 0.00183 0.00346
Tl6 0.00008 -0.00034 -0.00073
Tl7 -0.00035 0.00011 0.00013

K3 moved by -0.01500 0.00002 -0.00001
N1 -0.00157 -0.00017 -0.00161
N2 0.00316 -0.00277 -0.00331
N3 0.00194 -0.00141 0.00062
N4 -0.00197 0.00130 -0.00065
N5 -0.00344 0.00334 0.00499
N6 -0.00066 -0.00213 0.00171
N7 0.00150 0.00010 0.00179
N8 0.00052 -0.00090 -0.00105
N9 0.00026 0.00219 -0.00186
K1 0.00013 -0.00018 -0.00005
K2 -0.00118 0.00183 0.00066
K3 0.02110 -0.00226 0.00067
K4 -0.00466 0.00008 0.00024
K5 -0.00014 -0.00010 -0.00007
K6 0.00012 0.00008 -0.00014
Rb1 -0.00016 0.00008 -0.00027
Rb2 0.00006 0.00000 -0.00022
Rb3 0.00008 -0.00020 -0.00007
Rb4 -0.00010 0.00039 0.00056
Rb5 0.00009 -0.00023 0.00072
Rb6 0.00019 0.00013 0.00028
Rb7 0.00039 0.00018 0.00040
Cs1 -0.00035 0.00029 -0.00072
Cs2 0.00012 0.00008 0.00020
Cs3 0.00005 0.00005 -0.00005
Cs4 0.00006 0.00050 -0.00055
Cs5 0.00008 -0.00025 0.00006
Cs6 0.00002 0.00009 -0.00015
Cs7 -0.00059 -0.00194 0.00002
Tl1 -0.00002 -0.00028 0.00096
Tl2 0.00022 -0.00011 -0.00027
Tl3 -0.00454 -0.00068 0.00334
Tl4 -0.00761 0.00490 -0.00285
Tl5 -0.00514 -0.00190 -0.00373
Tl6 0.00058 -0.00034 0.00064
Tl7 0.00143 0.00021 -0.00023

K3 moved by 0.00595 0.01377 0.00000
N1 -0.00168 -0.00028 -0.00164
N2 0.00322 -0.00283 -0.00337
N3 0.00190 -0.00139 0.00060
N4 -0.00192 0.00130 -0.00058
N5 -0.00344 0.00336 0.00494
N6 -0.00075 -0.00218 0.00177
N7 0.00158 0.00017 0.00177
N8 0.00045 -0.00086 -0.00092
N9 0.00031 0.00230 -0.00183
K1 -0.00020 -0.00013 0.00065
K2 -0.00156 0.00101 0.00045
K3 -0.00621 -0.01040 0.00050
K4 0.00194 -0.00043 0.00034
K5 -0.00022 -0.00010 -0.00010
K6 0.00006 0.00014 -0.00029
Rb1 -0.00016 0.00009 -0.00028
Rb2 0.00007 0.00000 -0.00021
Rb3 0.00004 -0.00017 -0.00008
Rb4 -0.00065 0.00035 0.00082
Rb5 -0.00001 0.00005 -0.00091
Rb6 0.00005 0.00005 0.00010
Rb7 -0.00015 0.00150 -0.00154
Cs1 -0.00032 0.00029 -0.00071
Cs2 0.00005 0.00011 0.00004
Cs3 0.00004 0.00009 0.00011
Cs4 0.00005 0.00046 -0.00050
Cs5 0.00009 -0.00024 0.00009
Cs6 0.00008 0.00002 -0.00004
Cs7 0.00189 0.00442 0.00007
Tl1 -0.00035 0.00050 0.00036
Tl2 -0.00007 0.00011 0.00003
Tl3 0.00238 0.00076 -0.00177
Tl4 -0.00133 0.00078 -0.00058
Tl5 0.00444 0.00127 0.00316
Tl6 0.00023 -0.00055 -0.00047
Tl7 0.00008 0.00041 0.00003

K3 moved by -0.00595 -0.01377 0.00000
N1 -0.00153 -0.00020 -0.00151
N2 0.00319 -0.00280 -0.00336
N3 0.00184 -0.00139 0.00060
N4 -0.00194 0.00129 -0.00064
N5 -0.00341 0.00328 0.00495
N6 -0.00055 -0.00200 0.00161
N7 0.00148 0.00010 0.00161
N8 0.00043 -0.00083 -0.00100
N9 0.00018 0.00205 -0.00179
K1 -0.00001 -0.00006 -0.00107
K2 0.00138 -0.00078 -0.00066
K3 0.00633 0.01033 -0.00059
K4 -0.00192 0.00031 0.00047
K5 -0.00011 -0.00012 -0.00009
K6 0.00003 0.00014 -0.00012
Rb1 -0.00017 0.00008 -0.00027
Rb2 0.00006 0.00000 -0.00021
Rb3 0.00006 -0.00018 -0.00014
Rb4 0.00063 -0.00080 -0.00104
Rb5 -0.00004 -0.00030 0.00130
Rb6 0.00021 0.00012 0.00034
Rb7 0.00020 -0.00127 0.00221
Cs1 -0.00036 0.00030 -0.00072
Cs2 0.00017 0.00009 0.00020
Cs3 0.00004 0.00005 0.00008
Cs4 0.00006 0.00049 -0.00054
Cs5 0.00009 -0.00025 0.00007
Cs6 0.00005 0.00008 -0.00010
Cs7 -0.00215 -0.00446 0.00005
Tl1 -0.00021 -0.00004 0.00052
Tl2 0.00013 -0.00045 0.00002
Tl3 -0.00268 -0.00101 0.00187
Tl4 0.00150 -0.00020 0.00120
Tl5 -0.00445 -0.00140 -0.00348
Tl6 0.00044 -0.00012 0.00037
Tl7 0.00100 -0.00008 -0.00013

K3 moved by 0.00010 0.00038 0.01499
N1 -0.00144 -0.00021 -0.00140
N2 0.00329 -0.00291 -0.00352
N3 0.00165 -0.00124 0.00050
N4 -0.00181 0.00116 -0.00060
N5 -0.00329 0.00321 0.00464
N6 -0.00025 -0.00137 0.00124
N7 0.00136 0.00010 0.00131
N8 0.00025 -0.00064 -0.00070
N9 -0.00014 0.00148 -0.00155
K1 -0.00018 0.00099 0.00265
K2 -0.00095 0.00113 -0.00029
K3 -0.00080 0.00063 -0.01183
K4 0.00000 -0.00020 0.00047
K5 -0.00023 -0.00011 0.00010
K6 0.00008 0.00014 -0.00004
Rb1 -0.00017 0.00008 -0.00026
Rb2 0.00009 -0.00001 -0.00024
Rb3 0.00003 -0.00013 -0.00019
Rb4 -0.00071 0.00103 0.00058
Rb5 -0.00033 -0.00098 0.00250
Rb6 0.00007 0.00001 0.00002
Rb7 -0.00005 -0.00194 0.00185
Cs1 -0.00036 0.00031 -0.00075
Cs2 0.00012 0.00009 0.00032
Cs3 0.00011 -0.00004 0.00036
Cs4 0.00005 0.00047 -0.00052
Cs5 0.00013 -0.00023 0.00011
Cs6 0.00019 0.00006 0.00004
Cs7 0.00015 -0.00003 -0.00064
Tl1 -0.00043 0.00045 0.00026
Tl2 0.00020 -0.00030 0.00038
Tl3 -0.00365 -0.00049 0.00213
Tl4 0.00304 -0.00168 0.00123
Tl5 0.00338 0.00148 0.00216
Tl6 0.00017 -0.00053 -0.00022
Tl7 0.00043 0.00022 -0.00006

K3 moved by -0.00010 -0.00038 -0.01499
N1 -0.00176 -0.00027 -0.00176
N2 0.00313 -0.00272 -0.00320
N3 0.00209 -0.00154 0.00070
N4 -0.00206 0.00143 -0.00062
N5 -0.00356 0.00344 0.00525
N6 -0.00104 -0.00280 0.00214
N7 0.00170 0.00017 0.00207
N8 0.00063 -0.00106 -0.00122
N9 0.00063 0.00287 -0.00207
K1 -0.00002 -0.00114 -0.00301
K2 0.00079 -0.00090 0.00007
K3 0.00101 -0.00067 0.01181
K4 0.00001 0.00008 0.00035
K5 -0.00009 -0.00012 -0.00029
K6 0.00001 0.00014 -0.00037
Rb1 -0.00016 0.00009 -0.00029
Rb2 0.00004 0.00001 -0.00018
Rb3 0.00007 -0.00023 -0.00002
Rb4 0.00069 -0.00150 -0.00079
Rb5 0.00029 0.00077 -0.00214
Rb6 0.00019 0.00016 0.00042
Rb7 0.00009 0.00215 -0.00119
Cs1 -0.00032 0.00028 -0.00068
Cs2 0.00009 0.00012 -0.00007
Cs3 -0.00002 0.00018 -0.00018
Cs4 0.00006 0.00048 -0.00053
Cs5 0.00005 -0.00026 0.00005
Cs6 -0.00006 0.00004 -0.00018
Cs7 -0.00038 -0.00002 0.00076
Tl1 -0.00013 0.00003 0.00062
Tl2 -0.00014 -0.00005 -0.00034
Tl3 0.00328 0.00020 -0.00203
Tl4 -0.00285 0.00223 -0.00062
Tl5 -0.00344 -0.00160 -0.00255
Tl6 0.00050 -0.00015 0.00013
Tl7 0.00065 0.00011 -0.00004

K4 moved by 0.01500 -0.00002 0.00001
N1 -0.00170 -0.00022 -0.00164
N2 0.00316 -0.00277 -0.00329
N3 0.00200 -0.00151 0.00067
N4 -0.00198 0.00141 -0.00068
N5 -0.00346 0.00336 0.00508
N6 -0.00079 -0.00229 0.00183
N7 0.00157 0.00009 0.00179
N8 0.00054 -0.00095 -0.00109
N9 0.00041 0.00239 -0.00195
K1 -0.00008 -0.00003 -0.00028
K2 0.00021 0.00129 0.00104
K3 0.00476 0.00007 0.00000
K4 -0.00934 -0.00152 0.00175
K5 -0.00007 -0.00014 -0.00015
K6 0.00005 0.00011 -0.00026
Rb1 -0.00016 0.00009 -0.00028
Rb2 0.00004 -0.00001 -0.00028
Rb3 0.00011 -0.00018 -0.00014
Rb4 0.00047 0.00120 0.00032
Rb5 0.00128 -0.00044 0.00135
Rb6 0.00023 -0.00021 -0.00028
Rb7 0.00009 0.00010 0.00025
Cs1 -0.00032 0.00028 -0.00072
Cs2 0.00008 0.00014 0.00007
Cs3 0.00003 0.00010 0.00001
Cs4 0.00005 0.00050 -0.00054
Cs5 0.00008 -0.00023 0.00008
Cs6 0.00002 0.00003 -0.00010
Cs7 0.00014 -0.00141 0.00003
Tl1 0.00002 0.00013 0.00057
Tl2 0.00017 -0.00021 0.00015
Tl3 0.00007 -0.00030 0.00090
Tl4 0.00036 0.00175 -0.00173
Tl5 0.00037 -0.00046 -0.00234
Tl6 0.00063 -0.00041 0.00022
Tl7 0.00093 0.00023 -0.00033

K4 moved by -0.01500 0.00002 -0.00001
N1 -0.00150 -0.00026 -0.00151
N2 0.00325 -0.00286 -0.00343
N3 0.00174 -0.00128 0.00053
N4 -0.00188 0.00118 -0.00054
N5 -0.00339 0.00329 0.00481
N6 -0.00051 -0.00189 0.00155
N7 0.00149 0.00017 0.00160
N8 0.00033 -0.00075 -0.00082
N9 0.00008 0.00197 -0.00167
K1 -0.00012 -0.00015 -0.00014
K2 -0.00038 -0.00105 -0.00125
K3 -0.00458 -0.00011 0.00007
K4 0.00937 0.00143 -0.00103
K5 -0.00025 -0.00009 -0.00004
K6 0.00004 0.00017 -0.00016
Rb1 -0.00017 0.00008 -0.00027
Rb2 0.00009 0.00001 -0.00015
Rb3 -0.00002 -0.00018 -0.00008
Rb4 -0.00049 -0.00166 -0.00053
Rb5 -0.00134 0.00022 -0.00098
Rb6 0.00004 0.00038 0.00072
Rb7 -0.00004 0.00014 0.00040
Cs1 -0.00035 0.00032 -0.00072
Cs2 0.00013 0.00007 0.00018
Cs3 0.00005 0.00004 0.00018
Cs4 0.00006 0.00045 -0.00051
Cs5 0.00011 -0.00026 0.00008
Cs6 0.00011 0.00007 -0.00004
Cs7 -0.00038 0.00136 0.00009
Tl1 -0.00059 0.00034 0.00031
Tl2 -0.00010 -0.00013 -0.00011
Tl3 -0.00035 0.00003 -0.00083
Tl4 -0.00017 -0.00122 0.00240
Tl5 -0.00051 0.00031 0.00197
Tl6 0.00003 -0.00027 -0.00031
Tl7 0.00017 0.00010 0.00024

K4 moved by 0.00595 0.01377 0.00000
N1 -0.00168 -0.00022 -0.00168
N2 0.00314 -0.00276 -0.00326
N3 0.00200 -0.00150 0.00068
N4 -0.00203 0.00142 -0.00063
N5 -0.00348 0.00340 0.00510
N6 -0.00086 -0.00239 0.00188
N7 0.00162 0.00012 0.00187
N8 0.00059 -0.00098 -0.00110
N9 0.00045 0.00248 -0.00195
K1 -0.00008 -0.00005 -0.00022
K2 0.00111 0.00175 0.00204
K3 0.00182 -0.00029 -0.00012
K4 -0.00505 -0.00924 0.00113
K5 -0.00011 -0.00011 -0.00018
K6 0.00002 0.00012 -0.00026
Rb1 -0.00014 0.00009 -0.00028
Rb2 0.00003 -0.00002 -0.00029
Rb3 0.00007 -0.00009 -0.00016
Rb4 0.00161 0.00267 0.00028
Rb5 0.00016 -0.00021 0.00034
Rb6 -0.00011 0.00027 0.00075
Rb7 0.00012 0.00012 0.00018
Cs1 -0.00033 0.00028 -0.00072
Cs2 0.00007 0.00012 -0.00002
Cs3 0.00000 0.00012 -0.00002
Cs4 0.00005 0.00047 -0.00052
Cs5 0.00008 -0.00024 0.00008
Cs6 0.00002 0.00003 -0.00010
Cs7 -0.00125 0.00127 -0.00021
Tl1 -0.00006 0.00019 0.00056
Tl2 0.00003 0.00008 0.00017
Tl3 -0.00020 -0.00001 -0.00021
Tl4 0.00142 0.00305 -0.00358
Tl5 -0.00021 -0.00017 0.00035
Tl6 0.00055 -0.00037 -0.00001
Tl7 0.00059 0.00060 0.00010

K4 moved by -0.00595 -0.01377 0.00000
N1 -0.00152 -0.00026 -0.00147
N2 0.00327 -0.00287 -0.00346
N3 0.00173 -0.00128 0.00052
N4 -0.00183 0.00117 -0.00058
N5 -0.00337 0.00324 0.00479
N6 -0.00043 -0.00178 0.00149
N7 0.00144 0.00015 0.00151
N8 0.00029 -0.00071 -0.00082
N9 0.00004 0.00188 -0.00166
K1 -0.00012 -0.00013 -0.00019
K2 -0.00126 -0.00150 -0.00222
K3 -0.00164 0.00027 0.00015
K4 0.00512 0.00921 -0.00044
K5 -0.00021 -0.00012 -0.00002
K6 0.00007 0.00016 -0.00016
Rb1 -0.00018 0.00008 -0.00027
Rb2 0.00010 0.00002 -0.00014
Rb3 0.00002 -0.00027 -0.00006
Rb4 -0.00165 -0.00312 -0.00052
Rb5 -0.00020 -0.00002 0.00006
Rb6 0.00037 -0.00009 -0.00031
Rb7 -0.00008 0.00012 0.00048
Cs1 -0.00035 0.00032 -0.00071
Cs2 0.00015 0.00008 0.00027
Cs3 0.00008 0.00003 0.00020
Cs4 0.00006 0.00048 -0.00053
Cs5 0.00010 -0.00025 0.00008
Cs6 0.00011 0.00008 -0.00004
Cs7 0.00101 -0.00133 0.00033
Tl1 -0.00052 0.00028 0.00032
Tl2 0.00004 -0.00043 -0.00014
Tl3 -0.00007 -0.00025 0.00025
Tl4 -0.00128 -0.00258 0.00436
Tl5 0.00008 0.00001 -0.00078
Tl6 0.00011 -0.00031 -0.00008
Tl7 0.00050 -0.00027 -0.00019

K4 moved by 0.00010 0.00038 0.01499
N1 -0.00148 -0.00025 -0.00141
N2 0.00331 -0.00294 -0.00354
N3 0.00163 -0.00116 0.00050
N4 -0.00174 0.00108 -0.00063
N5 -0.00330 0.00319 0.00464
N6 -0.00016 -0.00131 0.00121
N7 0.00135 0.00015 0.00138
N8 0.00022 -0.00059 -0.00068
N9 -0.00022 0.00145 -0.00152
K1 -0.00018 -0.00015 -0.00013
K2 0.00115 0.00190 0.00125
K3 0.00026 -0.00015 0.00007
K4 0.00136 -0.00003 -0.01356
K5 -0.00028 -0.00007 0.00013
K6 0.00006 0.00020 -0.00010
Rb1 -0.00018 0.00008 -0.00024
Rb2 -0.00001 -0.00004 -0.00035
Rb3 0.00003 -0.00025 0.00014
Rb4 0.00044 0.00003 -0.00010
Rb5 0.00085 -0.00045 0.00095
Rb6 -0.00039 0.00093 0.00132
Rb7 -0.00012 0.00007 0.00033
Cs1 -0.00036 0.00031 -0.00073
Cs2 0.00014 0.00008 0.00037
Cs3 0.00016 -0.00005 0.00028
Cs4 0.00005 0.00047 -0.00050
Cs5 0.00013 -0.00023 0.00011
Cs6 0.00017 0.00008 -0.00007
Cs7 -0.00012 -0.00030 -0.00001
Tl1 -0.00053 0.00033 0.00042
Tl2 0.00028 -0.00015 -0.00017
Tl3 0.00064 -0.00068 0.00221
Tl4 -0.00184 -0.00307 0.00368
Tl5 -0.00212 0.00137 0.00509
Tl6 0.00014 -0.00032 -0.00010
Tl7 0.00064 0.00045 -0.00024

K4 moved by -0.00010 -0.00038 -0.01499
N1 -0.00172 -0.00023 -0.00174
N2 0.00310 -0.00269 -0.00318
N3 0.00211 -0.00162 0.00070
N4 -0.00212 0.00150 -0.00059
N5 -0.00355 0.00345 0.00525
N6 -0.00113 -0.00286 0.00217
N7 0.00171 0.00012 0.00200
N8 0.00065 -0.00110 -0.00124
N9 0.00071 0.00291 -0.00210
K1 -0.00002 -0.00003 -0.00029
K2 -0.00130 -0.00164 -0.00146
K3 -0.00007 0.00012 -0.00005
K4 -0.00123 -0.00003 0.01399
K5 -0.00004 -0.00016 -0.00033
K6 0.00004 0.00008 -0.00031
Rb1 -0.00015 0.00009 -0.00031
Rb2 0.00015 0.00004 -0.00008
Rb3 0.00007 -0.00011 -0.00037
Rb4 -0.00046 -0.00048 -0.00010
Rb5 -0.00091 0.00022 -0.00056
Rb6 0.00066 -0.00077 -0.00089
Rb7 0.00016 0.00016 0.00032
Cs1 -0.00032 0.00029 -0.00070
Cs2 0.00008 0.00013 -0.00013
Cs3 -0.00008 0.00020 -0.00010
Cs4 0.00006 0.00048 -0.00055
Cs5 0.00005 -0.00026 0.00005
Cs6 -0.00004 0.00002 -0.00007
Cs7 -0.00012 0.00025 0.00012
Tl1 -0.00005 0.00014 0.00046
Tl2 -0.00021 -0.00020 0.00020
Tl3 -0.00088 0.00037 -0.00203
Tl4 0.00197 0.00352 -0.00297
Tl5 0.00187 -0.00146 -0.00529
Tl6 0.00052 -0.00036 0.00002
Tl7 0.00046 -0.00012 0.00015

K5 moved by 0.01500 -0.00002 0.00001
N1 -0.00080 0.00002 -0.00072
N2 0.00419 -0.00298 -0.00335
N3 0.00144 -0.00095 0.00022
N4 -0.00168 0.00063 -0.00028
N5 -0.00241 0.00362 0.00020
N6 -0.00414 -0.01015 0.00709
N7 0.00139 -0.00024 0.00095
N8 0.00164 -0.00300 0.00845
N9 0.00554 0.01015 -0.00770
K1 0.00011 -0.00131 -0.00108
K2 -0.00008 0.00021 -0.00004
K3 0.00007 -0.00006 -0.00006
K4 0.00010 -0.00004 0.00028
K5 -0.01864 0.00277 0.00011
K6 0.00539 0.00019 -0.00099
Rb1 -0.00017 0.00010 -0.00033
Rb2 0.00007 0.00001 -0.00022
Rb3 0.00004 -0.00018 -0.00011
Rb4 -0.00002 -0.00023 -0.00017
Rb5 -0.00004 -0.00012 0.00020
Rb6 0.00014 0.00009 0.00024
Rb7 0.00126 -0.00033 0.00214
Cs1 -0.00027 0.00076 -0.00051
Cs2 -0.00018 0.00092 -0.00081
Cs3 0.00052 -0.00282 -0.00117
Cs4 0.00005 0.00040 -0.00053
Cs5 0.00021 -0.00076 0.00042
Cs6 0.00145 0.00123 0.00164
Cs7 -0.00004 -0.00014 -0.00020
Tl1 0.00100 0.00137 0.00117
Tl2 0.00039 0.00072 0.00020
Tl3 0.00019 -0.00048 -0.00006
Tl4 0.00010 0.00019 0.00048
Tl5 0.00016 -0.00059 0.00000
Tl6 0.00253 0.00076 -0.00542
Tl7 0.00047 0.00024 -0.00007

K5 moved by -0.01500 0.00002 -0.00001
N1 -0.00242 -0.00051 -0.00245
N2 0.00225 -0.00269 -0.00340
N3 0.00229 -0.00183 0.00098
N4 -0.00218 0.00195 -0.00094
N5 -0.00437 0.00300 0.00967
N6 0.00264 0.00604 -0.00359
N7 0.00169 0.00051 0.00245
N8 -0.00077 0.00122 -0.01018
N9 -0.00507 -0.00584 0.00413
K1 -0.00032 0.00113 0.00066
K2 -0.00008 0.00003 -0.00018
K3 0.00012 0.00004 0.00009
K4 -0.00008 -0.00007 0.00052
K5 0.01838 -0.00286 -0.00049
K6 -0.00530 0.00005 0.00059
Rb1 -0.00016 0.00007 -0.00022
Rb2 0.00007 -0.00001 -0.00021
Rb3 0.00005 -0.00017 -0.00011
Rb4 -0.00001 -0.00022 -0.00004
Rb5 -0.00001 -0.00011 0.00019
Rb6 0.00013 0.00008 0.00020
Rb7 -0.00122 0.00058 -0.00151
Cs1 -0.00041 -0.00017 -0.00094
Cs2 0.00042 -0.00071 0.00105
Cs3 -0.00042 0.00299 0.00136
Cs4 0.00006 0.00055 -0.00052
Cs5 -0.00002 0.00028 -0.00026
Cs6 -0.00132 -0.00113 -0.00177
Cs7 -0.00020 0.00008 0.00031
Tl1 -0.00158 -0.00093 -0.00031
Tl2 -0.00030 -0.00103 -0.00019
Tl3 -0.00046 0.00023 0.00011
Tl4 0.00010 0.00036 0.00016
Tl5 -0.00030 0.00043 -0.00040
Tl6 -0.00185 -0.00142 0.00522
Tl7 0.00062 0.00006 -0.00001

K5 moved by 0.00595 0.01377 0.00000
N1 -0.00065 -0.00009 0.00007
N2 0.00376 -0.00193 -0.00340
N3 0.00224 -0.00178 0.00075
N4 -0.00212 0.00136 -0.00067
N5 -0.00291 0.00404 0.00726
N6 -0.00262 -0.00617 0.00439
N7 0.00012 -0.00076 -0.00079
N8 -0.00135 -0.00070 -0.00551
N9 0.00375 0.00793 -0.00513
K1 -0.00104 0.00101 0.00078
K2 -0.00002 0.00032 0.00009
K3 0.00008 -0.00002 -0.00001
K4 0.00002 -0.00003 0.00040
K5 -0.00491 -0.01440 0.00641
K6 0.00212 -0.00026 -0.00031
Rb1 -0.00016 0.00009 -0.00026
Rb2 0.00006 0.00000 -0.00021
Rb3 0.00005 -0.00018 -0.00011
Rb4 -0.00002 -0.00021 -0.00011
Rb5 -0.00003 -0.00013 0.00021
Rb6 0.00013 0.00009 0.00022
Rb7 0.00003 -0.00028 0.00065
Cs1 -0.00017 0.00007 -0.00052
Cs2 0.00101 0.00297 -0.00225
Cs3 -0.00252 0.00293 0.00177
Cs4 -0.00001 0.00045 -0.00059
Cs5 0.00006 -0.00025 0.00006
Cs6 0.00053 0.00032 0.00121
Cs7 0.00003 -0.00021 -0.00011
Tl1 0.00148 0.00294 0.00196
Tl2 0.00101 0.00088 0.00000
Tl3 -0.00036 -0.00044 0.00026
Tl4 0.00009 0.00006 0.00028
Tl5 -0.00002 -0.00014 -0.00031
Tl6 0.00233 -0.00040 -0.00424
Tl7 0.00000 0.00291 -0.00226

K5 moved by -0.00595 -0.01377 0.00000
N1 -0.00253 -0.00038 -0.00319
N2 0.00268 -0.00372 -0.00335
N3 0.00149 -0.00100 0.00045
N4 -0.00174 0.00122 -0.00055
N5 -0.00393 0.00257 0.00264
N6 0.00128 0.00202 -0.00097
N7 0.00292 0.00102 0.00413
N8 0.00223 -0.00094 0.00363
N9 -0.00323 -0.00357 0.00147
K1 0.00086 -0.00119 -0.00121
K2 -0.00014 -0.00008 -0.00031
K3 0.00011 -0.00001 0.00004
K4 -0.00001 -0.00008 0.00041
K5 0.00465 0.01418 -0.00645
K6 -0.00206 0.00054 -0.00011
Rb1 -0.00017 0.00008 -0.00029
Rb2 0.00007 0.00000 -0.00021
Rb3 0.00005 -0.00018 -0.00011
Rb4 0.00000 -0.00024 -0.00010
Rb5 -0.00002 -0.00011 0.00018
Rb6 0.00013 0.00008 0.00022
Rb7 0.00002 0.00052 0.00001
Cs1 -0.00051 0.00052 -0.00092
Cs2 -0.00079 -0.00281 0.00255
Cs3 0.00257 -0.00277 -0.00157
Cs4 0.00012 0.00050 -0.00046
Cs5 0.00012 -0.00023 0.00010
Cs6 -0.00039 -0.00022 -0.00134
Cs7 -0.00026 0.00016 0.00022
Tl1 -0.00213 -0.00259 -0.00117
Tl2 -0.00090 -0.00118 0.00000
Tl3 0.00008 0.00019 -0.00019
Tl4 0.00010 0.00049 0.00036
Tl5 -0.00011 -0.00002 -0.00009
Tl6 -0.00168 -0.00031 0.00413
Tl7 0.00109 -0.00249 0.00206

K5 moved by 0.00010 0.00038 0.01499
N1 0.00010 0.00016 0.00045
N2 0.00048 0.00005 0.00334
N3 0.00118 -0.00088 0.00016
N4 -0.00150 0.00076 -0.00044
N5 -0.00595 0.00544 0.00723
N6 0.00386 0.00429 -0.00179
N7 -0.00044 -0.00102 -0.00137
N8 0.00982 -0.01050 -0.00244
N9 -0.00483 -0.00409 0.00368
K1 -0.00099 0.00128 -0.00006
K2 -0.00003 0.00042 0.00069
K3 0.00007 -0.00001 0.00021
K4 -0.00005 -0.00012 0.00064
K5 -0.00005 0.00645 -0.02284
K6 0.00069 0.00071 -0.00069
Rb1 -0.00018 0.00008 -0.00028
Rb2 0.00006 -0.00001 -0.00022
Rb3 0.00005 -0.00017 -0.00012
Rb4 0.00000 -0.00020 -0.00004
Rb5 0.00000 -0.00011 0.00018
Rb6 0.00013 0.00008 0.00019
Rb7 0.00160 -0.00065 0.00192
Cs1 -0.00076 0.00026 0.00016
Cs2 -0.00088 -0.00163 0.00063
Cs3 -0.00081 0.00094 -0.00015
Cs4 -0.00005 0.00043 -0.00068
Cs5 0.00077 -0.00039 0.00025
Cs6 0.00135 0.00073 0.00084
Cs7 -0.00025 0.00011 0.00046
Tl1 0.00042 0.00204 0.00187
Tl2 -0.00055 -0.00047 0.00004
Tl3 0.00015 0.00021 0.00016
Tl4 0.00028 0.00042 0.00039
Tl5 0.00009 0.00048 -0.00037
Tl6 -0.00445 -0.00277 0.00701
Tl7 0.00066 -0.00236 0.00098

K5 moved by -0.00010 -0.00038 -0.01499
N1 -0.00328 -0.00063 -0.00358
N2 0.00607 -0.00583 -0.00976
N3 0.00255 -0.00190 0.00104
N4 -0.00236 0.00182 -0.00078
N5 -0.00096 0.00127 0.00271
N6 -0.00524 -0.00845 0.00528
N7 0.00348 0.00126 0.00472
N8 -0.00876 0.00862 0.00060
N9 0.00530 0.00843 -0.00729
K1 0.00080 -0.00147 -0.00035
K2 -0.00013 -0.00019 -0.00092
K3 0.00012 -0.00002 -0.00018
K4 0.00006 0.00001 0.00017
K5 -0.00059 -0.00647 0.02243
K6 -0.00059 -0.00042 0.00028
Rb1 -0.00015 0.00009 -0.00027
Rb2 0.00007 0.00001 -0.00021
Rb3 0.00005 -0.00018 -0.00010
Rb4 -0.00003 -0.00025 -0.00017
Rb5 -0.00005 -0.00012 0.00021
Rb6 0.00014 0.00010 0.00025
Rb7 -0.00158 0.00089 -0.00128
Cs1 0.00008 0.00034 -0.00156
Cs2 0.00110 0.00182 -0.00040
Cs3 0.00091 -0.00080 0.00031
Cs4 0.00016 0.00052 -0.00037
Cs5 -0.00058 -0.00010 -0.00009
Cs6 -0.00120 -0.00062 -0.00097
Cs7 0.00001 -0.00016 -0.00034
Tl1 -0.00101 -0.00161 -0.00103
Tl2 0.00060 0.00012 -0.00001
Tl3 -0.00042 -0.00047 -0.00011
Tl4 -0.00009 0.00013 0.00025
Tl5 -0.00023 -0.00063 -0.00003
Tl6 0.00533 0.00215 -0.00735
Tl7 0.00044 0.00275 -0.00110

K6 moved by 0.01500 -0.00002 0.00001
N1 -0.00219 -0.00034 -0.00225
N2 0.00101 -0.00035 -0.00021
N3 0.00301 -0.00225 0.00125
N4 -0.00297 0.00231 -0.00097
N5 0.00335 0.01030 0.00438
N6 0.00866 0.00913 -0.00170
N7 0.00206 0.00038 0.00248
N8 0.00650 -0.00551 -0.00944
N9 -0.00353 -0.00757 0.00575
K1 0.00180 0.00259 0.00198
K2 -0.00009 0.00009 -0.00012
K3 0.00002 0.00004 0.00005
K4 0.00001 -0.00009 0.00042
K5 0.00519 -0.00013 0.00051
K6 -0.03060 -0.00470 0.00506
Rb1 -0.00016 0.00006 -0.00024
Rb2 0.00007 -0.00001 -0.00020
Rb3 0.00005 -0.00018 -0.00011
Rb4 -0.00001 -0.00022 -0.00012
Rb5 -0.00003 -0.00012 0.00018
Rb6 0.00013 0.00008 0.00021
Rb7 -0.00006 0.00164 -0.00188
Cs1 -0.00081 -0.00015 -0.00133
Cs2 0.00136 -0.00024 0.00125
Cs3 0.00015 0.00120 0.00003
Cs4 0.00006 0.00054 -0.00053
Cs5 -0.00005 0.00036 -0.00052
Cs6 -0.00056 -0.00142 -0.00127
Cs7 -0.00018 -0.00003 0.00010
Tl1 0.00452 -0.00441 -0.00365
Tl2 0.00095 -0.00101 -0.00035
Tl3 -0.00024 -0.00003 0.00007
Tl4 0.00033 0.00077 0.00007
Tl5 -0.00003 0.00013 0.00014
Tl6 0.00168 -0.00095 0.00077
Tl7 0.00058 0.00006 0.00018

K6 moved by -0.01500 0.00002 -0.00001
N1 -0.00101 -0.00014 -0.00090
N2 0.00540 -0.00523 -0.00649
N3 0.00073 -0.00053 -0.00005
N4 -0.00090 0.00028 -0.00026
N5 -0.01070 -0.00400 0.00585
N6 -0.00985 -0.01323 0.00526
N7 0.00099 -0.00012 0.00090
N8 -0.00566 0.00374 0.00753
N9 0.00403 0.01193 -0.00934
K1 -0.00200 -0.00280 -0.00242
K2 -0.00008 0.00014 -0.00009
K3 0.00016 -0.00006 -0.00002
K4 0.00000 -0.00002 0.00039
K5 -0.00550 -0.00007 -0.00070
K6 0.03100 0.00539 -0.00588
Rb1 -0.00017 0.00011 -0.00031
Rb2 0.00006 0.00001 -0.00022
Rb3 0.00004 -0.00018 -0.00011
Rb4 -0.00001 -0.00023 -0.00008
Rb5 -0.00002 -0.00012 0.00021
Rb6 0.00013 0.00009 0.00023
Rb7 0.00008 -0.00141 0.00253
Cs1 0.00013 0.00075 -0.00010
Cs2 -0.00113 0.00043 -0.00098
Cs3 -0.00006 -0.00104 0.00016
Cs4 0.00006 0.00040 -0.00052
Cs5 0.00024 -0.00085 0.00068
Cs6 0.00071 0.00153 0.00114
Cs7 -0.00006 -0.00002 0.00002
Tl1 -0.00494 0.00474 0.00440
Tl2 -0.00089 0.00067 0.00037
Tl3 -0.00003 -0.00025 -0.00001
Tl4 -0.00013 -0.00022 0.00057
Tl5 -0.00011 -0.00027 -0.00054
Tl6 -0.00106 0.00029 -0.00091
Tl7 0.00052 0.00028 -0.00027

K6 moved by 0.00595 0.01377 0.00000
N1 -0.00247 -0.00057 -0.00259
N2 0.00111 -0.00005 0.00047
N3 0.00265 -0.00220 0.00103
N4 -0.00268 0.00188 -0.00071
N5 0.00302 0.00980 0.00269
N6 0.00658 0.00733 0.00011
N7 0.00237 -0.00003 0.00285
N8 0.00516 -0.00475 -0.00783
N9 -0.00307 -0.00349 0.00280
K1 0.00305 0.00223 0.00251
K2 0.00000 0.00019 -0.00003
K3 0.00012 -0.00002 0.00003
K4 -0.00002 -0.00008 0.00047
K5 0.00204 -0.00056 0.00068
K6 -0.01661 -0.01809 0.00312
Rb1 -0.00016 0.00009 -0.00023
Rb2 0.00007 -0.00001 -0.00021
Rb3 0.00006 -0.00018 -0.00010
Rb4 -0.00001 -0.00021 -0.00006
Rb5 -0.00002 -0.00012 0.00018
Rb6 0.00013 0.00009 0.00021
Rb7 0.00135 0.00158 -0.00354
Cs1 -0.00038 -0.00031 -0.00108
Cs2 -0.00043 0.00078 -0.00050
Cs3 0.00149 0.00278 -0.00006
Cs4 0.00005 0.00057 -0.00053
Cs5 0.00005 0.00033 -0.00089
Cs6 -0.00113 -0.00008 0.00133
Cs7 -0.00014 -0.00004 0.00003
Tl1 -0.00258 0.00111 0.00191
Tl2 -0.00101 0.00245 -0.00113
Tl3 -0.00007 -0.00037 -0.00019
Tl4 0.00022 -0.00013 0.00042
Tl5 0.00004 0.00031 -0.00011
Tl6 0.00023 -0.00005 -0.00076
Tl7 0.00099 -0.00019 -0.00027

K6 moved by -0.00595 -0.01377 0.00000
N1 -0.00073 0.00009 -0.00055
N2 0.00531 -0.00556 -0.00720
N3 0.00108 -0.00057 0.00017
N4 -0.00118 0.00070 -0.00051
N5 -0.01035 -0.00334 0.00751
N6 -0.00777 -0.01147 0.00347
N7 0.00068 0.00030 0.00051
N8 -0.00432 0.00300 0.00592
N9 0.00356 0.00789 -0.00649
K1 -0.00329 -0.00242 -0.00296
K2 -0.00017 0.00005 -0.00018
K3 0.00007 -0.00001 0.00000
K4 0.00003 -0.00004 0.00034
K5 -0.00233 0.00032 -0.00087
K6 0.01715 0.01843 -0.00393
Rb1 -0.00017 0.00008 -0.00032
Rb2 0.00006 0.00001 -0.00022
Rb3 0.00004 -0.00018 -0.00011
Rb4 -0.00002 -0.00024 -0.00015
Rb5 -0.00003 -0.00012 0.00021
Rb6 0.00014 0.00008 0.00024
Rb7 -0.00130 -0.00135 0.00414
Cs1 -0.00029 0.00091 -0.00034
Cs2 0.00065 -0.00057 0.00074
Cs3 -0.00139 -0.00263 0.00028
Cs4 0.00006 0.00038 -0.00052
Cs5 0.00014 -0.00081 0.00105
Cs6 0.00126 0.00017 -0.00147
Cs7 -0.00009 -0.00002 0.00008
Tl1 0.00201 -0.00060 -0.00103
Tl2 0.00103 -0.00271 0.00114
Tl3 -0.00020 0.00010 0.00025
Tl4 -0.00002 0.00068 0.00023
Tl5 -0.00018 -0.00046 -0.00029
Tl6 0.00044 -0.00064 0.00068
Tl7 0.00009 0.00052 0.00018

K6 moved by 0.00010 0.00038 0.01499
N1 -0.00163 -0.00035 -0.00198
N2 0.00369 -0.00329 -0.00431
N3 0.00146 -0.00140 0.00051
N4 -0.00183 0.00117 -0.00048
N5 -0.00749 -0.00127 0.00669
N6 0.01122 0.01358 -0.00423
N7 0.00180 0.00025 0.00182
N8 -0.00220 0.00058 0.00292
N9 -0.00635 -0.01109 0.01365
K1 0.00222 0.00208 0.00037
K2 -0.00008 0.00024 0.00004
K3 0.00002 -0.00007 0.00019
K4 -0.00005 -0.00009 0.00051
K5 -0.00092 0.00010 -0.00056
K6 0.00506 0.00110 -0.02374
Rb1 -0.00017 0.00006 -0.00028
Rb2 0.00006 0.00000 -0.00023
Rb3 0.00005 -0.00018 -0.00010
Rb4 0.00000 -0.00019 -0.00005
Rb5 0.00000 -0.00012 0.00020
Rb6 0.00013 0.00008 0.00020
Rb7 -0.00245 -0.00336 0.00416
Cs1 -0.00080 -0.00017 -0.00145
Cs2 0.00051 -0.00012 0.00051
Cs3 -0.00007 -0.00099 0.00000
Cs4 0.00001 0.00056 -0.00059
Cs5 0.00040 -0.00034 0.00073
Cs6 -0.00072 0.00194 0.00195
Cs7 -0.00008 0.00007 0.00023
Tl1 -0.00431 0.00328 0.00222
Tl2 -0.00013 -0.00083 0.00021
Tl3 -0.00021 -0.00014 0.00015
Tl4 0.00001 0.00033 0.00000
Tl5 0.00062 -0.00008 -0.00017
Tl6 0.00127 -0.00175 0.00137
Tl7 0.00094 0.00038 -0.00046

K6 moved by -0.00010 -0.00038 -0.01499
N1 -0.00157 -0.00014 -0.00117
N2 0.00269 -0.00231 -0.00238
N3 0.00227 -0.00138 0.00069
N4 -0.00203 0.00141 -0.00074
N5 0.00049 0.00781 0.00321
N6 -0.01236 -0.01766 0.00776
N7 0.00126 0.00002 0.00155
N8 0.00311 -0.00232 -0.00487
N9 0.00705 0.01547 -0.01680
K1 -0.00244 -0.00227 -0.00077
K2 -0.00008 0.00000 -0.00025
K3 0.00016 0.00005 -0.00015
K4 0.00006 -0.00002 0.00030
K5 0.00059 -0.00034 0.00037
K6 -0.00523 -0.00086 0.02277
Rb1 -0.00016 0.00011 -0.00027
Rb2 0.00007 0.00000 -0.00020
Rb3 0.00005 -0.00018 -0.00011
Rb4 -0.00002 -0.00026 -0.00016
Rb5 -0.00005 -0.00011 0.00020
Rb6 0.00014 0.00009 0.00024
Rb7 0.00254 0.00365 -0.00354
Cs1 0.00012 0.00076 0.00001
Cs2 -0.00028 0.00033 -0.00027
Cs3 0.00015 0.00112 0.00018
Cs4 0.00010 0.00039 -0.00046
Cs5 -0.00022 -0.00016 -0.00056
Cs6 0.00085 -0.00180 -0.00207
Cs7 -0.00016 -0.00012 -0.00012
Tl1 0.00382 -0.00286 -0.00135
Tl2 0.00020 0.00047 -0.00018
Tl3 -0.00006 -0.00013 -0.00010
Tl4 0.00018 0.00022 0.00064
Tl5 -0.00076 -0.00007 -0.00024
Tl6 -0.00066 0.00111 -0.00151
Tl7 0.00015 -0.00005 0.00036

Rb1 moved by 0.01500 -0.00002 0.00001
N1 -0.00170 -0.00037 -0.00170
N2 0.00322 -0.00286 -0.00333
N3 0.00206 -0.00142 0.00069
N4 -0.00219 0.00131 -0.00073
N5 -0.00355 0.00346 0.00505
N6 -0.00070 -0.00219 0.00178
N7 0.00163 0.00030 0.00178
N8 0.00055 -0.00099 -0.00106
N9 0.00026 0.00227 -0.00190
K1 -0.00011 -0.00009 -0.00022
K2 -0.00008 0.00011 -0.00011
K3 0.00008 0.00000 0.00001
K4 0.00001 -0.00004 0.00039
K5 -0.00017 -0.00011 -0.00011
K6 0.00006 0.00015 -0.00021
Rb1 -0.00422 0.00040 -0.00083
Rb2 0.00078 -0.00041 -0.00024
Rb3 0.00289 -0.00029 0.00015
Rb4 -0.00011 -0.00022 -0.00008
Rb5 -0.00007 -0.00011 0.00015
Rb6 -0.00003 0.00013 0.00039
Rb7 0.00002 0.00011 0.00032
Cs1 0.00050 0.00028 -0.00032
Cs2 0.00009 0.00012 0.00011
Cs3 0.00004 0.00007 0.00011
Cs4 0.00023 0.00082 -0.00034
Cs5 -0.00004 -0.00041 -0.00026
Cs6 0.00011 0.00005 -0.00006
Cs7 -0.00011 -0.00004 0.00005
Tl1 -0.00028 0.00023 0.00043
Tl2 0.00002 -0.00017 0.00001
Tl3 -0.00015 -0.00012 0.00004
Tl4 0.00011 0.00029 0.00033
Tl5 -0.00005 -0.00009 -0.00020
Tl6 0.00032 -0.00033 -0.00004
Tl7 0.00057 0.00016 -0.00006

Rb1 moved by -0.01500 0.00002 -0.00001
N1 -0.00150 -0.00012 -0.00145
N2 0.00319 -0.00277 -0.00339
N3 0.00168 -0.00136 0.00051
N4 -0.00167 0.00128 -0.00049
N5 -0.00330 0.00319 0.00484
N6 -0.00058 -0.00198 0.00159
N7 0.00143 -0.00003 0.00160
N8 0.00032 -0.00070 -0.00086
N9 0.00022 0.00208 -0.00172
K1 -0.00009 -0.00009 -0.00020
K2 -0.00009 0.00013 -0.00010
K3 0.00010 -0.00002 0.00002
K4 0.00000 -0.00008 0.00042
K5 -0.00015 -0.00012 -0.00008
K6 0.00004 0.00014 -0.00020
Rb1 0.00390 -0.00022 0.00026
Rb2 -0.00065 0.00043 -0.00019
Rb3 -0.00279 -0.00008 -0.00033
Rb4 0.00009 -0.00023 -0.00013
Rb5 0.00002 -0.00013 0.00024
Rb6 0.00030 0.00004 0.00005
Rb7 0.00002 0.00012 0.00033
Cs1 -0.00118 0.00033 -0.00113
Cs2 0.00013 0.00009 0.00014
Cs3 0.00005 0.00007 0.00008
Cs4 -0.00011 0.00011 -0.00071
Cs5 0.00022 -0.00007 0.00043
Cs6 0.00002 0.00005 -0.00008
Cs7 -0.00013 -0.00001 0.00006
Tl1 -0.00029 0.00024 0.00045
Tl2 0.00004 -0.00017 0.00002
Tl3 -0.00012 -0.00015 0.00002
Tl4 0.00009 0.00026 0.00031
Tl5 -0.00009 -0.00006 -0.00020
Tl6 0.00034 -0.00035 -0.00005
Tl7 0.00052 0.00017 -0.00004

Rb1 moved by 0.00595 0.01377 0.00000
N1 -0.00137 -0.00019 -0.00132
N2 0.00324 -0.00291 -0.00343
N3 0.00185 -0.00108 0.00066
N4 -0.00207 0.00100 -0.00048
N5 -0.00345 0.00337 0.00495
N6 -0.00081 -0.00228 0.00185
N7 0.00146 0.00002 0.00164
N8 0.00044 -0.00087 -0.00090
N9 0.00040 0.00233 -0.00202
K1 -0.00011 -0.00009 -0.00021
K2 -0.00008 0.00011 -0.00011
K3 0.00009 -0.00001 0.00000
K4 0.00001 -0.00005 0.00040
K5 -0.00015 -0.00012 -0.00010
K6 0.00003 0.00015 -0.00023
Rb1 -0.00150 -0.00453 -0.00067
Rb2 -0.00005 0.00178 -0.00036
Rb3 0.00110 -0.00035 -0.00047
Rb4 -0.00005 -0.00023 -0.00014
Rb5 -0.00004 0.00000 -0.00032
Rb6 0.00011 0.00072 0.00154
Rb7 0.00002 0.00012 0.00033
Cs1 -0.00011 0.00025 -0.00079
Cs2 0.00010 0.00009 0.00011
Cs3 0.00001 0.00007 0.00014
Cs4 0.00045 0.00253 -0.00139
Cs5 -0.00005 0.00012 0.00096
Cs6 0.00006 0.00010 -0.00019
Cs7 -0.00012 -0.00003 0.00005
Tl1 -0.00028 0.00023 0.00043
Tl2 0.00006 -0.00017 0.00000
Tl3 -0.00017 -0.00014 0.00004
Tl4 0.00011 0.00029 0.00033
Tl5 -0.00007 -0.00011 -0.00020
Tl6 0.00032 -0.00031 -0.00005
Tl7 0.00057 0.00017 -0.00005

Rb1 moved by -0.00595 -0.01377 0.00000
N1 -0.00183 -0.00029 -0.00183
N2 0.00317 -0.00272 -0.00329
N3 0.00188 -0.00169 0.00054
N4 -0.00179 0.00157 -0.00073
N5 -0.00340 0.00327 0.00493
N6 -0.00048 -0.00189 0.00152
N7 0.00159 0.00025 0.00173
N8 0.00043 -0.00082 -0.00101
N9 0.00009 0.00202 -0.00160
K1 -0.00009 -0.00009 -0.00021
K2 -0.00009 0.00012 -0.00010
K3 0.00009 -0.00002 0.00003
K4 0.00000 -0.00007 0.00041
K5 -0.00017 -0.00011 -0.00009
K6 0.00006 0.00013 -0.00019
Rb1 0.00117 0.00470 0.00011
Rb2 0.00021 -0.00180 -0.00006
Rb3 -0.00101 -0.00001 0.00025
Rb4 0.00002 -0.00022 -0.00006
Rb5 -0.00001 -0.00023 0.00072
Rb6 0.00015 -0.00054 -0.00109
Rb7 0.00002 0.00012 0.00032
Cs1 -0.00057 0.00034 -0.00064
Cs2 0.00012 0.00012 0.00013
Cs3 0.00008 0.00007 0.00004
Cs4 -0.00036 -0.00157 0.00032
Cs5 0.00024 -0.00060 -0.00080
Cs6 0.00007 0.00001 0.00005
Cs7 -0.00012 -0.00002 0.00007
Tl1 -0.00029 0.00024 0.00044
Tl2 0.00001 -0.00018 0.00003
Tl3 -0.00010 -0.00013 0.00003
Tl4 0.00008 0.00026 0.00031
Tl5 -0.00007 -0.00004 -0.00020
Tl6 0.00034 -0.00037 -0.00004
Tl7 0.00052 0.00016 -0.00005

Rb1 moved by 0.00010 0.00038 0.01499
N1 -0.00115 -0.00002 -0.00083
N2 0.00323 -0.00280 -0.00325
N3 0.00096 -0.00066 0.00032
N4 -0.00094 0.00041 -0.00043
N5 -0.00373 0.00358 0.00520
N6 -0.00022 -0.00123 0.00126
N7 0.00095 -0.00013 0.00074
N8 0.00070 -0.00110 -0.00121
N9 -0.00011 0.00143 -0.00134
K1 -0.00009 -0.00010 -0.00023
K2 -0.00008 0.00012 -0.00009
K3 0.00009 -0.00001 0.00003
K4 0.00000 -0.00006 0.00044
K5 -0.00022 -0.00007 -0.00011
K6 0.00008 0.00017 -0.00021
Rb1 -0.00073 -0.00023 -0.00674
Rb2 0.00003 -0.00009 -0.00014
Rb3 0.00030 -0.00067 0.00067
Rb4 0.00002 -0.00029 -0.00031
Rb5 -0.00009 -0.00070 0.00154
Rb6 0.00031 0.00149 0.00165
Rb7 0.00003 0.00012 0.00033
Cs1 -0.00014 0.00012 -0.00015
Cs2 0.00008 0.00002 0.00006
Cs3 0.00011 0.00001 0.00010
Cs4 0.00020 0.00005 -0.00019
Cs5 -0.00012 0.00074 0.00199
Cs6 0.00016 0.00001 0.00037
Cs7 -0.00013 -0.00003 0.00001
Tl1 -0.00027 0.00024 0.00045
Tl2 -0.00002 -0.00019 0.00008
Tl3 -0.00011 -0.00014 0.00003
Tl4 0.00010 0.00027 0.00029
Tl5 -0.00008 -0.00006 -0.00023
Tl6 0.00034 -0.00035 -0.00005
Tl7 0.00053 0.00016 -0.00004

Rb1 moved by -0.00010 -0.00038 -0.01499
N1 -0.00204 -0.00046 -0.00230
N2 0.00319 -0.00283 -0.00347
N3 0.00276 -0.00211 0.00088
N4 -0.00291 0.00216 -0.00078
N5 -0.00312 0.00307 0.00469
N6 -0.00106 -0.00294 0.00211
N7 0.00210 0.00040 0.00263
N8 0.00018 -0.00060 -0.00071
N9 0.00059 0.00292 -0.00227
K1 -0.00010 -0.00008 -0.00019
K2 -0.00008 0.00012 -0.00012
K3 0.00009 -0.00001 0.00000
K4 0.00001 -0.00005 0.00037
K5 -0.00010 -0.00015 -0.00009
K6 0.00001 0.00011 -0.00020
Rb1 0.00040 0.00040 0.00619
Rb2 0.00010 0.00009 -0.00029
Rb3 -0.00020 0.00031 -0.00090
Rb4 -0.00004 -0.00016 0.00010
Rb5 0.00004 0.00045 -0.00112
Rb6 -0.00004 -0.00129 -0.00119
Rb7 0.00001 0.00012 0.00032
Cs1 -0.00054 0.00048 -0.00129
Cs2 0.00014 0.00019 0.00019
Cs3 -0.00003 0.00014 0.00008
Cs4 -0.00009 0.00089 -0.00085
Cs5 0.00031 -0.00125 -0.00186
Cs6 -0.00002 0.00010 -0.00052
Cs7 -0.00011 -0.00002 0.00010
Tl1 -0.00030 0.00023 0.00043
Tl2 0.00008 -0.00015 -0.00005
Tl3 -0.00016 -0.00013 0.00003
Tl4 0.00010 0.00028 0.00035
Tl5 -0.00006 -0.00009 -0.00017
Tl6 0.00033 -0.00033 -0.00004
Tl7 0.00057 0.00017 -0.00006

Rb2 moved by 0.01500 -0.00002 0.00001
N1 -0.00154 -0.00009 -0.00128
N2 0.00321 -0.00282 -0.00338
N3 0.00194 -0.00146 0.00079
N4 -0.00195 0.00133 -0.00083
N5 -0.00341 0.00332 0.00495
N6 -0.00065 -0.00206 0.00165
N7 0.00147 0.00001 0.00160
N8 0.00040 -0.00083 -0.00096
N9 0.00027 0.00214 -0.00181
K1 -0.00010 -0.00009 -0.00021
K2 -0.00008 0.00012 -0.00010
K3 0.00010 -0.00001 0.00004
K4 -0.00002 -0.00008 0.00033
K5 -0.00016 -0.00012 -0.00010
K6 0.00005 0.00014 -0.00021
Rb1 0.00055 -0.00038 -0.00030
Rb2 -0.00446 -0.00017 0.00050
Rb3 0.00025 0.00060 0.00008
Rb4 0.00005 -0.00023 -0.00008
Rb5 -0.00013 -0.00036 -0.00010
Rb6 0.00232 0.00018 -0.00011
Rb7 0.00002 0.00012 0.00033
Cs1 -0.00047 0.00024 -0.00073
Cs2 0.00009 0.00009 0.00013
Cs3 0.00006 0.00009 0.00007
Cs4 0.00173 0.00057 -0.00084
Cs5 0.00006 -0.00025 0.00006
Cs6 0.00002 0.00007 -0.00007
Cs7 -0.00014 -0.00002 0.00008
Tl1 -0.00030 0.00024 0.00046
Tl2 0.00005 -0.00017 0.00001
Tl3 -0.00012 -0.00013 0.00002
Tl4 0.00008 0.00028 0.00032
Tl5 -0.00008 -0.00008 -0.00020
Tl6 0.00032 -0.00035 -0.00004
Tl7 0.00055 0.00017 -0.00005

Rb2 moved by -0.01500 0.00002 -0.00001
N1 -0.00166 -0.00039 -0.00186
N2 0.00320 -0.00281 -0.00335
N3 0.00179 -0.00132 0.00041
N4 -0.00191 0.00125 -0.00039
N5 -0.00344 0.00332 0.00494
N6 -0.00064 -0.00211 0.00173
N7 0.00159 0.00026 0.00178
N8 0.00047 -0.00086 -0.00095
N9 0.00022 0.00221 -0.00181
K1 -0.00010 -0.00009 -0.00021
K2 -0.00009 0.00012 -0.00011
K3 0.00009 -0.00001 -0.00001
K4 0.00004 -0.00003 0.00048
K5 -0.00016 -0.00011 -0.00009
K6 0.00004 0.00014 -0.00020
Rb1 -0.00088 0.00053 -0.00025
Rb2 0.00458 0.00017 -0.00093
Rb3 -0.00015 -0.00093 -0.00030
Rb4 -0.00007 -0.00021 -0.00013
Rb5 0.00008 0.00012 0.00049
Rb6 -0.00206 -0.00001 0.00059
Rb7 0.00003 0.00011 0.00032
Cs1 -0.00021 0.00036 -0.00070
Cs2 0.00013 0.00012 0.00012
Cs3 0.00003 0.00005 0.00012
Cs4 -0.00162 0.00039 -0.00024
Cs5 0.00013 -0.00024 0.00010
Cs6 0.00011 0.00004 -0.00007
Cs7 -0.00010 -0.00004 0.00004
Tl1 -0.00027 0.00023 0.00042
Tl2 0.00002 -0.00018 0.00003
Tl3 -0.00015 -0.00013 0.00004
Tl4 0.00011 0.00028 0.00032
Tl5 -0.00006 -0.00007 -0.00020
Tl6 0.00034 -0.00033 -0.00005
Tl7 0.00055 0.00016 -0.00005

Rb2 moved by 0.00595 0.01377 0.00000
N1 -0.00169 -0.00028 -0.00151
N2 0.00319 -0.00280 -0.00337
N3 0.00196 -0.00157 0.00072
N4 -0.00202 0.00142 -0.00080
N5 -0.00345 0.00335 0.00497
N6 -0.00065 -0.00210 0.00165
N7 0.00160 0.00015 0.00172
N8 0.00042 -0.00085 -0.00101
N9 0.00029 0.00224 -0.00180
K1 -0.00010 -0.00009 -0.00021
K2 -0.00008 0.00012 -0.00010
K3 0.00009 -0.00001 0.00001
K4 -0.00002 -0.00008 0.00033
K5 -0.00015 -0.00012 -0.00010
K6 0.00004 0.00013 -0.00021
Rb1 -0.00027 0.00187 -0.00042
Rb2 -0.00189 -0.00505 0.00013
Rb3 0.00085 0.00259 -0.00049
Rb4 0.00002 -0.00015 -0.00023
Rb5 -0.00028 0.00031 0.00108
Rb6 0.00105 0.00001 -0.00015
Rb7 0.00002 0.00012 0.00032
Cs1 -0.00040 0.00040 -0.00004
Cs2 0.00010 0.00010 0.00012
Cs3 0.00005 0.00010 0.00007
Cs4 0.00083 0.00041 -0.00100
Cs5 0.00006 -0.00021 -0.00013
Cs6 0.00004 0.00004 -0.00012
Cs7 -0.00013 -0.00002 0.00008
Tl1 -0.00030 0.00024 0.00045
Tl2 0.00002 -0.00017 0.00002
Tl3 -0.00011 -0.00013 0.00002
Tl4 0.00008 0.00027 0.00031
Tl5 -0.00007 -0.00007 -0.00020
Tl6 0.00033 -0.00036 -0.00004
Tl7 0.00055 0.00017 -0.00005

Rb2 moved by -0.00595 -0.01377 0.00000
N1 -0.00151 -0.00021 -0.00164
N2 0.00322 -0.00283 -0.00335
N3 0.00177 -0.00121 0.00049
N4 -0.00184 0.00117 -0.00042
N5 -0.00340 0.00330 0.00492
N6 -0.00064 -0.00207 0.00173
N7 0.00146 0.00012 0.00166
N8 0.00045 -0.00084 -0.00091
N9 0.00019 0.00212 -0.00182
K1 -0.00010 -0.00009 -0.00021
K2 -0.00008 0.00012 -0.00011
K3 0.00009 -0.00001 0.00002
K4 0.00003 -0.00003 0.00047
K5 -0.00017 -0.00011 -0.00009
K6 0.00005 0.00015 -0.00020
Rb1 -0.00007 -0.00168 -0.00014
Rb2 0.00202 0.00505 -0.00057
Rb3 -0.00073 -0.00296 0.00030
Rb4 -0.00004 -0.00030 0.00002
Rb5 0.00023 -0.00055 -0.00069
Rb6 -0.00079 0.00016 0.00059
Rb7 0.00003 0.00012 0.00034
Cs1 -0.00028 0.00020 -0.00139
Cs2 0.00012 0.00010 0.00012
Cs3 0.00004 0.00004 0.00011
Cs4 -0.00071 0.00054 -0.00005
Cs5 0.00012 -0.00028 0.00028
Cs6 0.00009 0.00007 -0.00002
Cs7 -0.00010 -0.00003 0.00003
Tl1 -0.00027 0.00023 0.00043
Tl2 0.00004 -0.00018 0.00001
Tl3 -0.00016 -0.00014 0.00004
Tl4 0.00011 0.00028 0.00033
Tl5 -0.00007 -0.00008 -0.00020
Tl6 0.00033 -0.00032 -0.00005
Tl7 0.00055 0.00016 -0.00005

Rb2 moved by 0.00010 0.00038 0.01499
N1 -0.00131 -0.00018 -0.00196
N2 0.00318 -0.00281 -0.00335
N3 0.00215 -0.00142 0.00092
N4 -0.00240 0.00131 -0.00129
N5 -0.00337 0.00327 0.00497
N6 -0.00054 -0.00197 0.00163
N7 0.00143 0.00025 0.00191
N8 0.00043 -0.00080 -0.00095
N9 0.00010 0.00203 -0.00174
K1 -0.00010 -0.00009 -0.00022
K2 -0.00007 0.00011 -0.00011
K3 0.00010 -0.00001 -0.00002
K4 -0.00006 -0.00011 0.00027
K5 -0.00016 -0.00011 -0.00010
K6 0.00006 0.00014 -0.00022
Rb1 -0.00020 -0.00002 -0.00020
Rb2 0.00075 -0.00007 -0.00442
Rb3 0.00026 -0.00062 0.00003
Rb4 0.00001 -0.00040 0.00040
Rb5 -0.00035 0.00106 0.00126
Rb6 -0.00020 -0.00020 0.00114
Rb7 0.00002 0.00012 0.00034
Cs1 -0.00026 0.00084 0.00050
Cs2 0.00012 0.00012 0.00009
Cs3 0.00008 0.00005 0.00002
Cs4 -0.00025 -0.00003 0.00040
Cs5 0.00012 -0.00048 0.00026
Cs6 0.00003 0.00004 -0.00014
Cs7 -0.00012 -0.00001 0.00005
Tl1 -0.00027 0.00024 0.00045
Tl2 0.00004 -0.00017 0.00003
Tl3 -0.00012 -0.00013 0.00003
Tl4 0.00010 0.00027 0.00035
Tl5 -0.00010 -0.00007 -0.00020
Tl6 0.00031 -0.00034 -0.00006
Tl7 0.00058 0.00017 -0.00008

Rb2 moved by -0.00010 -0.00038 -0.01499
N1 -0.00188 -0.00030 -0.00116
N2 0.00324 -0.00282 -0.00337
N3 0.00157 -0.00134 0.00027
N4 -0.00144 0.00126 0.00010
N5 -0.00348 0.00337 0.00491
N6 -0.00075 -0.00221 0.00175
N7 0.00162 0.00001 0.00145
N8 0.00045 -0.00090 -0.00097
N9 0.00039 0.00232 -0.00188
K1 -0.00010 -0.00009 -0.00020
K2 -0.00009 0.00012 -0.00011
K3 0.00008 -0.00001 0.00005
K4 0.00007 0.00000 0.00054
K5 -0.00016 -0.00011 -0.00009
K6 0.00004 0.00014 -0.00019
Rb1 -0.00013 0.00018 -0.00035
Rb2 -0.00061 0.00006 0.00399
Rb3 -0.00017 0.00027 -0.00025
Rb4 -0.00004 -0.00006 -0.00059
Rb5 0.00029 -0.00128 -0.00086
Rb6 0.00046 0.00037 -0.00070
Rb7 0.00003 0.00012 0.00032
Cs1 -0.00042 -0.00026 -0.00196
Cs2 0.00009 0.00009 0.00016
Cs3 0.00001 0.00009 0.00016
Cs4 0.00037 0.00099 -0.00145
Cs5 0.00006 0.00000 -0.00011
Cs6 0.00010 0.00007 0.00000
Cs7 -0.00012 -0.00004 0.00006
Tl1 -0.00030 0.00023 0.00043
Tl2 0.00002 -0.00018 0.00001
Tl3 -0.00015 -0.00014 0.00003
Tl4 0.00009 0.00029 0.00029
Tl5 -0.00004 -0.00008 -0.00020
Tl6 0.00035 -0.00034 -0.00003
Tl7 0.00052 0.00016 -0.00002

Rb3 moved by 0.01500 -0.00002 0.00001
N1 -0.00158 -0.00020 -0.00150
N2 0.00322 -0.00282 -0.00336
N3 0.00187 -0.00141 0.00061
N4 -0.00194 0.00131 -0.00059
N5 -0.00343 0.00332 0.00495
N6 -0.00063 -0.00209 0.00169
N7 0.00147 0.00011 0.00162
N8 0.00044 -0.00084 -0.00096
N9 0.00021 0.00216 -0.00179
K1 -0.00010 -0.00009 -0.00021
K2 -0.00008 0.00012 -0.00013
K3 0.00006 -0.00001 -0.00001
K4 0.00007 -0.00006 0.00038
K5 -0.00017 -0.00011 -0.00009
K6 0.00005 0.00015 -0.00021
Rb1 0.00268 0.00001 -0.00006
Rb2 0.00026 0.00076 -0.00002
Rb3 -0.00575 -0.00006 -0.00066
Rb4 -0.00010 -0.00012 0.00014
Rb5 0.00291 -0.00015 0.00033
Rb6 0.00019 -0.00069 0.00026
Rb7 0.00002 0.00012 0.00033
Cs1 -0.00029 0.00029 -0.00073
Cs2 0.00011 0.00010 0.00012
Cs3 0.00005 0.00007 0.00009
Cs4 0.00000 0.00036 -0.00073
Cs5 0.00004 -0.00026 0.00004
Cs6 0.00005 0.00007 -0.00008
Cs7 -0.00019 0.00000 0.00008
Tl1 -0.00028 0.00024 0.00044
Tl2 0.00004 -0.00018 0.00002
Tl3 -0.00014 -0.00014 0.00003
Tl4 0.00011 0.00028 0.00032
Tl5 -0.00007 -0.00007 -0.00022
Tl6 0.00033 -0.00034 -0.00005
Tl7 0.00054 0.00017 -0.00005

Rb3 moved by -0.01500 0.00002 -0.00001
N1 -0.00162 -0.00028 -0.00166
N2 0.00320 -0.00281 -0.00336
N3 0.00187 -0.00137 0.00059
N4 -0.00193 0.00127 -0.00063
N5 -0.00342 0.00333 0.00494
N6 -0.00066 -0.00208 0.00169
N7 0.00159 0.00015 0.00177
N8 0.00044 -0.00086 -0.00096
N9 0.00027 0.00219 -0.00183
K1 -0.00010 -0.00009 -0.00021
K2 -0.00008 0.00011 -0.00009
K3 0.00012 -0.00002 0.00004
K4 -0.00006 -0.00006 0.00043
K5 -0.00016 -0.00012 -0.00010
K6 0.00004 0.00013 -0.00021
Rb1 -0.00301 0.00017 -0.00052
Rb2 -0.00014 -0.00078 -0.00041
Rb3 0.00586 -0.00030 0.00045
Rb4 0.00007 -0.00033 -0.00036
Rb5 -0.00296 -0.00009 0.00010
Rb6 0.00007 0.00088 0.00018
Rb7 0.00002 0.00012 0.00033
Cs1 -0.00039 0.00031 -0.00070
Cs2 0.00011 0.00011 0.00013
Cs3 0.00004 0.00008 0.00010
Cs4 0.00011 0.00059 -0.00031
Cs5 0.00015 -0.00023 0.00012
Cs6 0.00008 0.00004 -0.00006
Cs7 -0.00004 -0.00005 0.00003
Tl1 -0.00029 0.00023 0.00044
Tl2 0.00002 -0.00017 0.00002
Tl3 -0.00013 -0.00013 0.00003
Tl4 0.00009 0.00027 0.00032
Tl5 -0.00007 -0.00008 -0.00018
Tl6 0.00033 -0.00034 -0.00005
Tl7 0.00056 0.00016 -0.00005

Rb3 moved by 0.00595 0.01377 0.00000
N1 -0.00149 -0.00019 -0.00159
N2 0.00322 -0.00282 -0.00337
N3 0.00188 -0.00142 0.00057
N4 -0.00199 0.00135 -0.00059
N5 -0.00343 0.00332 0.00493
N6 -0.00068 -0.00212 0.00170
N7 0.00148 0.00013 0.00167
N8 0.00045 -0.00085 -0.00094
N9 0.00024 0.00218 -0.00184
K1 -0.00010 -0.00009 -0.00021
K2 -0.00008 0.00012 -0.00013
K3 0.00010 -0.00001 0.00005
K4 0.00003 0.00003 0.00033
K5 -0.00017 -0.00011 -0.00009
K6 0.00005 0.00014 -0.00020
Rb1 0.00087 -0.00008 -0.00063
Rb2 0.00084 0.00278 -0.00062
Rb3 -0.00215 -0.00516 0.00000
Rb4 0.00003 0.00023 0.00097
Rb5 0.00108 -0.00036 -0.00010
Rb6 -0.00051 0.00191 -0.00035
Rb7 0.00003 0.00012 0.00033
Cs1 -0.00032 0.00033 -0.00071
Cs2 0.00010 0.00011 0.00012
Cs3 0.00005 0.00007 0.00009
Cs4 -0.00010 0.00067 0.00017
Cs5 0.00006 -0.00027 0.00004
Cs6 0.00007 0.00006 -0.00008
Cs7 -0.00013 -0.00005 0.00001
Tl1 -0.00027 0.00025 0.00043
Tl2 0.00003 -0.00019 0.00003
Tl3 -0.00012 -0.00013 0.00003
Tl4 0.00009 0.00027 0.00032
Tl5 -0.00008 -0.00005 -0.00020
Tl6 0.00033 -0.00034 -0.00004
Tl7 0.00054 0.00016 -0.00008

Rb3 moved by -0.00595 -0.01377 0.00000
N1 -0.00171 -0.00029 -0.00156
N2 0.00319 -0.00281 -0.00335
N3 0.00186 -0.00136 0.00063
N4 -0.00187 0.00123 -0.00063
N5 -0.00342 0.00333 0.00496
N6 -0.00061 -0.00205 0.00167
N7 0.00158 0.00014 0.00171
N8 0.00043 -0.00084 -0.00098
N9 0.00025 0.00217 -0.00178
K1 -0.00010 -0.00009 -0.00021
K2 -0.00009 0.00012 -0.00009
K3 0.00009 -0.00001 -0.00002
K4 -0.00002 -0.00015 0.00048
K5 -0.00016 -0.00012 -0.00010
K6 0.00005 0.00014 -0.00021
Rb1 -0.00119 0.00025 0.00008
Rb2 -0.00073 -0.00277 0.00017
Rb3 0.00225 0.00480 -0.00021
Rb4 -0.00006 -0.00068 -0.00117
Rb5 -0.00114 0.00012 0.00050
Rb6 0.00079 -0.00175 0.00080
Rb7 0.00002 0.00012 0.00033
Cs1 -0.00036 0.00027 -0.00072
Cs2 0.00012 0.00009 0.00013
Cs3 0.00003 0.00008 0.00009
Cs4 0.00021 0.00028 -0.00122
Cs5 0.00013 -0.00022 0.00011
Cs6 0.00006 0.00005 -0.00006
Cs7 -0.00011 0.00000 0.00010
Tl1 -0.00030 0.00023 0.00045
Tl2 0.00003 -0.00016 0.00000
Tl3 -0.00015 -0.00014 0.00003
Tl4 0.00010 0.00028 0.00032
Tl5 -0.00006 -0.00010 -0.00020
Tl6 0.00033 -0.00034 -0.00005
Tl7 0.00055 0.00017 -0.00002

Rb3 moved by 0.00010 0.00038 0.01499
N1 -0.00140 -0.00020 -0.00137
N2 0.00315 -0.00279 -0.00330
N3 0.00171 -0.00122 0.00055
N4 -0.00175 0.00111 -0.00053
N5 -0.00341 0.00332 0.00495
N6 -0.00055 -0.00196 0.00164
N7 0.00132 0.00007 0.00154
N8 0.00043 -0.00086 -0.00098
N9 0.00022 0.00205 -0.00165
K1 -0.00010 -0.00009 -0.00021
K2 -0.00011 0.00010 -0.00019
K3 0.00006 0.00004 -0.00007
K4 -0.00002 -0.00010 0.00066
K5 -0.00016 -0.00012 -0.00010
K6 0.00005 0.00015 -0.00020
Rb1 0.00009 -0.00041 0.00051
Rb2 0.00028 -0.00044 -0.00007
Rb3 -0.00054 0.00004 -0.00392
Rb4 0.00022 0.00087 0.00110
Rb5 0.00017 -0.00048 0.00097
Rb6 0.00018 -0.00057 0.00033
Rb7 0.00002 0.00012 0.00034
Cs1 -0.00037 0.00033 -0.00073
Cs2 0.00011 0.00009 0.00007
Cs3 0.00003 0.00007 0.00008
Cs4 -0.00014 0.00129 0.00044
Cs5 0.00005 -0.00034 -0.00016
Cs6 0.00006 0.00006 -0.00011
Cs7 -0.00007 -0.00011 -0.00015
Tl1 -0.00029 0.00022 0.00044
Tl2 0.00004 -0.00017 -0.00002
Tl3 -0.00016 -0.00013 0.00004
Tl4 0.00010 0.00030 0.00035
Tl5 -0.00010 -0.00010 -0.00016
Tl6 0.00032 -0.00032 -0.00004
Tl7 0.00055 0.00015 -0.00003

Rb3 moved by -0.00010 -0.00038 -0.01499
N1 -0.00180 -0.00028 -0.00178
N2 0.00326 -0.00284 -0.00342
N3 0.00203 -0.00157 0.00066
N4 -0.00212 0.00148 -0.00069
N5 -0.00344 0.00333 0.00493
N6 -0.00075 -0.00222 0.00174
N7 0.00174 0.00019 0.00185
N8 0.00044 -0.00083 -0.00093
N9 0.00027 0.00231 -0.00197
K1 -0.00010 -0.00009 -0.00021
K2 -0.00006 0.00013 -0.00002
K3 0.00013 -0.00006 0.00010
K4 0.00003 -0.00002 0.00016
K5 -0.00016 -0.00011 -0.00009
K6 0.00004 0.00013 -0.00021
Rb1 -0.00042 0.00059 -0.00106
Rb2 -0.00014 0.00044 -0.00035
Rb3 0.00064 -0.00040 0.00369
Rb4 -0.00024 -0.00130 -0.00130
Rb5 -0.00021 0.00024 -0.00058
Rb6 0.00009 0.00074 0.00011
Rb7 0.00003 0.00012 0.00032
Cs1 -0.00030 0.00027 -0.00071
Cs2 0.00011 0.00012 0.00018
Cs3 0.00006 0.00007 0.00010
Cs4 0.00025 -0.00036 -0.00150
Cs5 0.00013 -0.00015 0.00032
Cs6 0.00008 0.00004 -0.00003
Cs7 -0.00016 0.00006 0.00026
Tl1 -0.00028 0.00025 0.00044
Tl2 0.00002 -0.00018 0.00006
Tl3 -0.00011 -0.00014 0.00002
Tl4 0.00009 0.00025 0.00029
Tl5 -0.00004 -0.00005 -0.00024
Tl6 0.00034 -0.00036 -0.00005
Tl7 0.00054 0.00018 -0.00007

Rb4 moved by 0.01500 -0.00002 0.00001
N1 -0.00160 -0.00024 -0.00157
N2 0.00322 -0.00283 -0.00337
N3 0.00184 -0.00139 0.00059
N4 -0.00191 0.00129 -0.00059
N5 -0.00342 0.00332 0.00493
N6 -0.00064 -0.00205 0.00169
N7 0.00151 0.00013 0.00166
N8 0.00042 -0.00084 -0.00095
N9 0.00024 0.00214 -0.00181
K1 -0.00014 -0.00011 -0.00021
K2 -0.00029 -0.00003 0.00009
K3 0.00018 -0.00074 -0.00067
K4 0.00049 0.00151 0.00082
K5 -0.00017 -0.00012 -0.00008
K6 0.00005 0.00014 -0.00020
Rb1 -0.00026 0.00009 -0.00024
Rb2 0.00013 0.00001 -0.00019
Rb3 -0.00004 -0.00009 0.00012
Rb4 -0.00649 -0.00028 0.00026
Rb5 0.00047 -0.00095 0.00006
Rb6 0.00236 0.00027 -0.00020
Rb7 0.00001 0.00013 0.00028
Cs1 -0.00033 0.00030 -0.00072
Cs2 0.00012 0.00012 0.00016
Cs3 0.00004 0.00007 0.00012
Cs4 0.00006 0.00048 -0.00052
Cs5 0.00009 -0.00025 0.00008
Cs6 0.00007 0.00005 -0.00006
Cs7 0.00268 -0.00012 -0.00009
Tl1 -0.00030 0.00025 0.00042
Tl2 0.00005 -0.00019 0.00004
Tl3 -0.00014 -0.00011 0.00012
Tl4 0.00086 0.00048 0.00045
Tl5 -0.00005 -0.00028 -0.00007
Tl6 0.00030 -0.00024 -0.00004
Tl7 0.00054 0.00008 -0.00030

Rb4 moved by -0.01500 0.00002 -0.00001
N1 -0.00161 -0.00024 -0.00158
N2 0.00319 -0.00280 -0.00335
N3 0.00190 -0.00139 0.00061
N4 -0.00195 0.00129 -0.00062
N5 -0.00343 0.00333 0.00495
N6 -0.00065 -0.00212 0.00169
N7 0.00155 0.00014 0.00172
N8 0.00046 -0.00086 -0.00097
N9 0.00025 0.00221 -0.00181
K1 -0.00006 -0.00007 -0.00021
K2 0.00012 0.00027 -0.00031
K3 0.00001 0.00072 0.00070
K4 -0.00047 -0.00161 0.00000
K5 -0.00015 -0.00011 -0.00011
K6 0.00005 0.00014 -0.00021
Rb1 -0.00007 0.00008 -0.00031
Rb2 0.00001 -0.00001 -0.00024
Rb3 0.00014 -0.00027 -0.00034
Rb4 0.00645 -0.00018 -0.00047
Rb5 -0.00052 0.00070 0.00033
Rb6 -0.00210 -0.00008 0.00061
Rb7 0.00004 0.00011 0.00038
Cs1 -0.00035 0.00029 -0.00071
Cs2 0.00009 0.00008 0.00009
Cs3 0.00005 0.00007 0.00007
Cs4 0.00006 0.00047 -0.00053
Cs5 0.00009 -0.00024 0.00008
Cs6 0.00006 0.00005 -0.00008
Cs7 -0.00292 0.00006 0.00024
Tl1 -0.00027 0.00022 0.00046
Tl2 0.00001 -0.00015 -0.00001
Tl3 -0.00013 -0.00016 -0.00006
Tl4 -0.00067 0.00007 0.00019
Tl5 -0.00009 0.00013 -0.00033
Tl6 0.00036 -0.00044 -0.00006
Tl7 0.00056 0.00025 0.00019

Rb4 moved by 0.00595 0.01377 0.00000
N1 -0.00158 -0.00024 -0.00156
N2 0.00322 -0.00284 -0.00340
N3 0.00183 -0.00137 0.00057
N4 -0.00193 0.00127 -0.00061
N5 -0.00339 0.00330 0.00488
N6 -0.00057 -0.00200 0.00163
N7 0.00152 0.00013 0.00163
N8 0.00038 -0.00078 -0.00091
N9 0.00018 0.00209 -0.00177
K1 -0.00011 -0.00012 -0.00021
K2 -0.00031 0.00046 -0.00095
K3 -0.00044 0.00052 0.00089
K4 0.00152 0.00289 0.00075
K5 -0.00017 -0.00010 -0.00007
K6 0.00005 0.00015 -0.00017
Rb1 -0.00020 0.00008 -0.00033
Rb2 0.00008 0.00008 -0.00036
Rb3 0.00011 0.00027 0.00097
Rb4 -0.00264 -0.00590 -0.00046
Rb5 -0.00061 0.00102 -0.00007
Rb6 0.00119 0.00012 -0.00031
Rb7 0.00004 0.00015 0.00033
Cs1 -0.00033 0.00030 -0.00070
Cs2 0.00013 0.00010 0.00018
Cs3 0.00006 0.00006 0.00014
Cs4 0.00005 0.00046 -0.00051
Cs5 0.00009 -0.00025 0.00008
Cs6 0.00008 0.00005 -0.00005
Cs7 0.00106 -0.00032 -0.00036
Tl1 -0.00030 0.00022 0.00044
Tl2 0.00002 -0.00017 0.00008
Tl3 -0.00019 -0.00017 0.00001
Tl4 0.00049 0.00091 0.00066
Tl5 -0.00012 -0.00026 -0.00004
Tl6 0.00024 -0.00020 -0.00012
Tl7 0.00053 0.00009 -0.00029

Rb4 moved by -0.00595 -0.01377 0.00000
N1 -0.00162 -0.00024 -0.00159
N2 0.00319 -0.00279 -0.00332
N3 0.00191 -0.00141 0.00063
N4 -0.00194 0.00131 -0.00061
N5 -0.00346 0.00335 0.00500
N6 -0.00072 -0.00217 0.00175
N7 0.00154 0.00014 0.00175
N8 0.00050 -0.00091 -0.00101
N9 0.00031 0.00226 -0.00185
K1 -0.00009 -0.00006 -0.00021
K2 0.00015 -0.00022 0.00074
K3 0.00062 -0.00054 -0.00085
K4 -0.00149 -0.00300 0.00009
K5 -0.00015 -0.00013 -0.00012
K6 0.00004 0.00013 -0.00024
Rb1 -0.00013 0.00009 -0.00023
Rb2 0.00005 -0.00008 -0.00007
Rb3 -0.00001 -0.00063 -0.00119
Rb4 0.00260 0.00543 0.00023
Rb5 0.00055 -0.00125 0.00045
Rb6 -0.00092 0.00005 0.00075
Rb7 0.00001 0.00009 0.00032
Cs1 -0.00034 0.00030 -0.00073
Cs2 0.00009 0.00010 0.00007
Cs3 0.00002 0.00008 0.00005
Cs4 0.00006 0.00049 -0.00054
Cs5 0.00009 -0.00024 0.00007
Cs6 0.00005 0.00005 -0.00009
Cs7 -0.00130 0.00027 0.00047
Tl1 -0.00027 0.00025 0.00044
Tl2 0.00004 -0.00018 -0.00005
Tl3 -0.00008 -0.00009 0.00005
Tl4 -0.00030 -0.00035 0.00000
Tl5 -0.00001 0.00011 -0.00037
Tl6 0.00042 -0.00048 0.00003
Tl7 0.00056 0.00024 0.00019

Rb4 moved by 0.00010 0.00038 0.01499
N1 -0.00163 -0.00026 -0.00168
N2 0.00324 -0.00287 -0.00343
N3 0.00183 -0.00145 0.00063
N4 -0.00197 0.00135 -0.00067
N5 -0.00338 0.00329 0.00484
N6 -0.00053 -0.00192 0.00161
N7 0.00159 0.00016 0.00171
N8 0.00034 -0.00073 -0.00085
N9 0.00013 0.00197 -0.00178
K1 -0.00010 -0.00015 -0.00024
K2 0.00023 -0.00096 0.00160
K3 -0.00059 0.00131 0.00070
K4 0.00047 0.00027 0.00040
K5 -0.00023 -0.00009 -0.00003
K6 0.00003 0.00020 -0.00015
Rb1 -0.00014 0.00003 -0.00048
Rb2 0.00009 -0.00015 0.00028
Rb3 0.00030 0.00088 0.00108
Rb4 0.00030 -0.00093 -0.00690
Rb5 -0.00027 -0.00025 0.00046
Rb6 -0.00023 -0.00035 0.00100
Rb7 0.00007 0.00015 0.00041
Cs1 -0.00035 0.00030 -0.00070
Cs2 0.00012 0.00010 0.00017
Cs3 0.00007 0.00004 0.00015
Cs4 0.00007 0.00049 -0.00047
Cs5 0.00010 -0.00024 0.00011
Cs6 0.00013 0.00005 -0.00004
Cs7 -0.00026 -0.00033 0.00081
Tl1 -0.00035 0.00017 0.00044
Tl2 0.00006 -0.00031 0.00017
Tl3 -0.00021 -0.00033 -0.00015
Tl4 0.00041 0.00080 0.00183
Tl5 -0.00012 -0.00006 -0.00049
Tl6 0.00027 -0.00027 -0.00009
Tl7 0.00048 0.00007 -0.00023

Rb4 moved by -0.00010 -0.00038 -0.01499
N1 -0.00158 -0.00022 -0.00148
N2 0.00317 -0.00276 -0.00329
N3 0.00191 -0.00133 0.00058
N4 -0.00190 0.00123 -0.00055
N5 -0.00347 0.00336 0.00505
N6 -0.00076 -0.00225 0.00177
N7 0.00147 0.00011 0.00168
N8 0.00054 -0.00096 -0.00107
N9 0.00036 0.00239 -0.00184
K1 -0.00010 -0.00003 -0.00018
K2 -0.00039 0.00117 -0.00178
K3 0.00077 -0.00132 -0.00067
K4 -0.00046 -0.00038 0.00040
K5 -0.00009 -0.00014 -0.00016
K6 0.00007 0.00008 -0.00026
Rb1 -0.00019 0.00014 -0.00007
Rb2 0.00004 0.00015 -0.00072
Rb3 -0.00021 -0.00125 -0.00132
Rb4 -0.00034 0.00046 0.00659
Rb5 0.00022 0.00002 -0.00006
Rb6 0.00050 0.00053 -0.00055
Rb7 -0.00003 0.00009 0.00025
Cs1 -0.00033 0.00029 -0.00073
Cs2 0.00010 0.00011 0.00008
Cs3 0.00002 0.00010 0.00003
Cs4 0.00004 0.00046 -0.00058
Cs5 0.00008 -0.00025 0.00005
Cs6 0.00000 0.00005 -0.00010
Cs7 0.00002 0.00027 -0.00070
Tl1 -0.00022 0.00031 0.00044
Tl2 0.00001 -0.00004 -0.00013
Tl3 -0.00007 0.00006 0.00021
Tl4 -0.00020 -0.00021 -0.00109
Tl5 -0.00002 -0.00009 0.00009
Tl6 0.00039 -0.00041 0.00000
Tl7 0.00061 0.00027 0.00013

Rb5 moved by 0.01500 -0.00002 0.00001
N1 -0.00157 -0.00025 -0.00154
N2 0.00321 -0.00282 -0.00338
N3 0.00181 -0.00132 0.00055
N4 -0.00188 0.00122 -0.00057
N5 -0.00341 0.00331 0.00490
N6 -0.00058 -0.00199 0.00161
N7 0.00151 0.00014 0.00164
N8 0.00042 -0.00083 -0.00092
N9 0.00018 0.00209 -0.00176
K1 -0.00009 -0.00009 -0.00020
K2 -0.00015 0.00016 0.00002
K3 -0.00002 0.00005 -0.00029
K4 0.00132 -0.00043 0.00130
K5 -0.00017 -0.00011 -0.00007
K6 0.00004 0.00014 -0.00018
Rb1 -0.00021 0.00008 -0.00033
Rb2 -0.00004 -0.00023 -0.00053
Rb3 0.00299 -0.00023 0.00005
Rb4 0.00048 -0.00107 -0.00033
Rb5 -0.00485 -0.00024 -0.00029
Rb6 0.00072 0.00143 0.00047
Rb7 0.00002 0.00012 0.00033
Cs1 -0.00035 0.00031 -0.00071
Cs2 0.00011 0.00010 0.00015
Cs3 0.00006 0.00007 0.00011
Cs4 -0.00002 0.00045 -0.00057
Cs5 0.00009 -0.00024 0.00009
Cs6 0.00008 0.00005 -0.00008
Cs7 -0.00018 0.00009 0.00032
Tl1 -0.00026 0.00026 0.00046
Tl2 0.00001 -0.00017 0.00002
Tl3 -0.00006 -0.00013 -0.00006
Tl4 0.00003 0.00026 0.00024
Tl5 -0.00016 0.00000 -0.00033
Tl6 0.00036 -0.00038 -0.00004
Tl7 0.00054 0.00016 -0.00007

Rb5 moved by -0.01500 0.00002 -0.00001
N1 -0.00164 -0.00023 -0.00161
N2 0.00320 -0.00281 -0.00334
N3 0.00193 -0.00146 0.00065
N4 -0.00198 0.00136 -0.00065
N5 -0.00344 0.00334 0.00499
N6 -0.00071 -0.00219 0.00176
N7 0.00155 0.00012 0.00174
N8 0.00045 -0.00087 -0.00100
N9 0.00031 0.00226 -0.00186
K1 -0.00010 -0.00009 -0.00022
K2 -0.00001 0.00008 -0.00023
K3 0.00021 -0.00008 0.00032
K4 -0.00130 0.00030 -0.00046
K5 -0.00015 -0.00012 -0.00012
K6 0.00005 0.00014 -0.00024
Rb1 -0.00012 0.00009 -0.00021
Rb2 0.00017 0.00023 0.00010
Rb3 -0.00289 -0.00012 -0.00030
Rb4 -0.00051 0.00063 0.00012
Rb5 0.00481 0.00000 0.00069
Rb6 -0.00046 -0.00128 -0.00004
Rb7 0.00002 0.00012 0.00033
Cs1 -0.00033 0.00029 -0.00072
Cs2 0.00011 0.00011 0.00010
Cs3 0.00003 0.00007 0.00007
Cs4 0.00013 0.00050 -0.00047
Cs5 0.00009 -0.00024 0.00007
Cs6 0.00005 0.00005 -0.00007
Cs7 -0.00006 -0.00014 -0.00021
Tl1 -0.00031 0.00022 0.00041
Tl2 0.00005 -0.00018 0.00001
Tl3 -0.00021 -0.00013 0.00012
Tl4 0.00016 0.00029 0.00041
Tl5 0.00002 -0.00016 -0.00007
Tl6 0.00030 -0.00030 -0.00005
Tl7 0.00055 0.00017 -0.00003

Rb5 moved by 0.00595 0.01377 0.00000
N1 -0.00153 -0.00025 -0.00151
N2 0.00321 -0.00281 -0.00336
N3 0.00179 -0.00133 0.00057
N4 -0.00186 0.00122 -0.00057
N5 -0.00342 0.00332 0.00492
N6 -0.00060 -0.00199 0.00163
N7 0.00146 0.00013 0.00161
N8 0.00043 -0.00085 -0.00095
N9 0.00020 0.00210 -0.00175
K1 -0.00010 -0.00008 -0.00021
K2 -0.00010 0.00015 -0.00015
K3 0.00015 0.00015 -0.00091
K4 0.00022 -0.00017 0.00045
K5 -0.00017 -0.00012 -0.00008
K6 0.00005 0.00014 -0.00020
Rb1 -0.00017 0.00020 -0.00084
Rb2 -0.00019 0.00043 0.00072
Rb3 0.00119 -0.00043 -0.00036
Rb4 -0.00057 0.00089 -0.00034
Rb5 -0.00206 -0.00531 0.00052
Rb6 0.00157 0.00340 0.00012
Rb7 0.00001 0.00010 0.00032
Cs1 -0.00034 0.00032 -0.00073
Cs2 0.00010 0.00011 0.00013
Cs3 0.00005 0.00006 0.00010
Cs4 0.00002 0.00045 -0.00062
Cs5 0.00009 -0.00025 0.00007
Cs6 0.00008 0.00006 -0.00008
Cs7 -0.00007 0.00038 0.00112
Tl1 -0.00028 0.00027 0.00045
Tl2 0.00002 -0.00018 -0.00001
Tl3 -0.00010 -0.00014 -0.00002
Tl4 0.00009 0.00024 0.00038
Tl5 -0.00013 0.00000 -0.00025
Tl6 0.00034 -0.00038 -0.00006
Tl7 0.00058 0.00016 -0.00012

Rb5 moved by -0.00595 -0.01377 0.00000
N1 -0.00168 -0.00023 -0.00164
N2 0.00321 -0.00282 -0.00336
N3 0.00194 -0.00145 0.00063
N4 -0.00200 0.00137 -0.00065
N5 -0.00343 0.00333 0.00497
N6 -0.00069 -0.00218 0.00175
N7 0.00160 0.00013 0.00177
N8 0.00044 -0.00085 -0.00097
N9 0.00029 0.00226 -0.00187
K1 -0.00010 -0.00010 -0.00021
K2 -0.00007 0.00008 -0.00007
K3 0.00004 -0.00017 0.00095
K4 -0.00021 0.00005 0.00036
K5 -0.00015 -0.00011 -0.00011
K6 0.00005 0.00014 -0.00021
Rb1 -0.00015 -0.00003 0.00028
Rb2 0.00033 -0.00043 -0.00115
Rb3 -0.00108 0.00007 0.00015
Rb4 0.00055 -0.00136 0.00014
Rb5 0.00202 0.00507 -0.00012
Rb6 -0.00133 -0.00322 0.00031
Rb7 0.00003 0.00014 0.00033
Cs1 -0.00033 0.00028 -0.00070
Cs2 0.00012 0.00010 0.00011
Cs3 0.00004 0.00008 0.00008
Cs4 0.00009 0.00050 -0.00043
Cs5 0.00009 -0.00024 0.00008
Cs6 0.00005 0.00004 -0.00006
Cs7 -0.00017 -0.00043 -0.00099
Tl1 -0.00029 0.00021 0.00043
Tl2 0.00005 -0.00017 0.00005
Tl3 -0.00017 -0.00013 0.00008
Tl4 0.00010 0.00031 0.00027
Tl5 -0.00001 -0.00015 -0.00016
Tl6 0.00032 -0.00030 -0.00003
Tl7 0.00051 0.00018 0.00002

Rb5 moved by 0.00010 0.00038 0.01499
N1 -0.00170 -0.00029 -0.00172
N2 0.00320 -0.00282 -0.00337
N3 0.00199 -0.00153 0.00061
N4 -0.00205 0.00143 -0.00064
N5 -0.00343 0.00333 0.00495
N6 -0.00071 -0.00218 0.00176
N7 0.00165 0.00016 0.00183
N8 0.00044 -0.00085 -0.00096
N9 0.00030 0.00228 -0.00190
K1 -0.00010 -0.00010 -0.00023
K2 -0.00002 0.00005 -0.00040
K3 -0.00043 -0.00100 0.00236
K4 0.00118 -0.00041 0.00116
K5 -0.00016 -0.00010 -0.00011
K6 0.00003 0.00013 -0.00021
Rb1 -0.00021 -0.00045 0.00104
Rb2 -0.00023 0.00109 0.00084
Rb3 0.00018 -0.00056 0.00067
Rb4 -0.00016 -0.00041 0.00016
Rb5 -0.00055 0.00030 -0.00663
Rb6 0.00042 0.00006 0.00019
Rb7 0.00003 0.00014 0.00031
Cs1 -0.00034 0.00029 -0.00069
Cs2 0.00010 0.00012 0.00011
Cs3 0.00004 0.00010 0.00009
Cs4 0.00001 0.00046 -0.00070
Cs5 0.00009 -0.00024 0.00005
Cs6 0.00006 0.00003 -0.00007
Cs7 0.00004 0.00095 0.00112
Tl1 -0.00023 0.00026 0.00053
Tl2 -0.00008 -0.00017 -0.00009
Tl3 -0.00015 -0.00014 0.00004
Tl4 0.00006 0.00032 0.00027
Tl5 -0.00012 -0.00004 -0.00042
Tl6 0.00039 -0.00031 0.00002
Tl7 0.00044 0.00011 0.00004

Rb5 moved by -0.00010 -0.00038 -0.01499
N1 -0.00150 -0.00020 -0.00143
N2 0.00321 -0.00281 -0.00336
N3 0.00175 -0.00125 0.00059
N4 -0.00181 0.00115 -0.00058
N5 -0.00342 0.00331 0.00494
N6 -0.00057 -0.00199 0.00162
N7 0.00141 0.00011 0.00155
N8 0.00044 -0.00084 -0.00095
N9 0.00019 0.00207 -0.00172
K1 -0.00010 -0.00008 -0.00019
K2 -0.00014 0.00019 0.00019
K3 0.00061 0.00095 -0.00229
K4 -0.00115 0.00029 -0.00035
K5 -0.00016 -0.00013 -0.00008
K6 0.00006 0.00015 -0.00021
Rb1 -0.00012 0.00064 -0.00162
Rb2 0.00037 -0.00111 -0.00128
Rb3 -0.00009 0.00021 -0.00088
Rb4 0.00014 -0.00004 -0.00037
Rb5 0.00049 -0.00053 0.00701
Rb6 -0.00016 0.00011 0.00026
Rb7 0.00001 0.00010 0.00035
Cs1 -0.00034 0.00031 -0.00074
Cs2 0.00012 0.00009 0.00014
Cs3 0.00005 0.00004 0.00010
Cs4 0.00010 0.00049 -0.00035
Cs5 0.00009 -0.00024 0.00011
Cs6 0.00008 0.00008 -0.00007
Cs7 -0.00027 -0.00098 -0.00099
Tl1 -0.00034 0.00022 0.00035
Tl2 0.00014 -0.00018 0.00012
Tl3 -0.00012 -0.00013 0.00001
Tl4 0.00013 0.00023 0.00036
Tl5 -0.00002 -0.00011 0.00001
Tl6 0.00027 -0.00037 -0.00011
Tl7 0.00065 0.00022 -0.00014

Rb6 moved by 0.01500 -0.00002 0.00001
N1 -0.00161 -0.00024 -0.00157
N2 0.00321 -0.00282 -0.00337
N3 0.00190 -0.00141 0.00062
N4 -0.00198 0.00133 -0.00064
N5 -0.00342 0.00331 0.00494
N6 -0.00065 -0.00210 0.00170
N7 0.00154 0.00014 0.00169
N8 0.00044 -0.00083 -0.00095
N9 0.00024 0.00219 -0.00182
K1 -0.00010 -0.00009 -0.00021
K2 -0.00009 0.00011 -0.00010
K3 0.00003 -0.00007 -0.00005
K4 0.00010 -0.00036 -0.00011
K5 -0.00016 -0.00011 -0.00010
K6 0.00005 0.00014 -0.00021
Rb1 -0.00033 0.00014 -0.00010
Rb2 0.00225 0.00005 -0.00058
Rb3 0.00011 -0.00092 -0.00005
Rb4 0.00222 -0.00004 -0.00047
Rb5 0.00056 0.00122 0.00045
Rb6 -0.00478 -0.00043 0.00092
Rb7 0.00003 0.00012 0.00033
Cs1 -0.00037 0.00030 -0.00070
Cs2 0.00011 0.00010 0.00013
Cs3 0.00004 0.00006 0.00010
Cs4 0.00010 0.00048 -0.00052
Cs5 0.00008 -0.00024 0.00009
Cs6 0.00006 0.00005 -0.00007
Cs7 -0.00017 -0.00006 0.00009
Tl1 -0.00027 0.00023 0.00040
Tl2 0.00002 -0.00016 0.00002
Tl3 -0.00017 -0.00013 0.00008
Tl4 0.00015 0.00030 0.00040
Tl5 -0.00005 -0.00008 -0.00019
Tl6 0.00033 -0.00032 -0.00006
Tl7 0.00055 0.00015 -0.00009

Rb6 moved by -0.01500 0.00002 -0.00001
N1 -0.00159 -0.00024 -0.00159
N2 0.00321 -0.00281 -0.00335
N3 0.00184 -0.00137 0.00058
N4 -0.00189 0.00126 -0.00058
N5 -0.00343 0.00333 0.00495
N6 -0.00064 -0.00207 0.00168
N7 0.00152 0.00012 0.00169
N8 0.00044 -0.00086 -0.00097
N9 0.00025 0.00217 -0.00180
K1 -0.00010 -0.00009 -0.00021
K2 -0.00007 0.00013 -0.00012
K3 0.00015 0.00005 0.00008
K4 -0.00009 0.00025 0.00092
K5 -0.00017 -0.00011 -0.00009
K6 0.00005 0.00014 -0.00020
Rb1 0.00000 0.00003 -0.00045
Rb2 -0.00212 -0.00005 0.00012
Rb3 0.00000 0.00055 -0.00017
Rb4 -0.00224 -0.00042 0.00029
Rb5 -0.00061 -0.00143 -0.00006
Rb6 0.00503 0.00060 -0.00048
Rb7 0.00002 0.00012 0.00032
Cs1 -0.00031 0.00030 -0.00073
Cs2 0.00011 0.00010 0.00012
Cs3 0.00005 0.00008 0.00009
Cs4 0.00001 0.00047 -0.00053
Cs5 0.00011 -0.00025 0.00007
Cs6 0.00007 0.00006 -0.00007
Cs7 -0.00007 0.00000 0.00002
Tl1 -0.00030 0.00024 0.00047
Tl2 0.00004 -0.00018 0.00001
Tl3 -0.00010 -0.00014 -0.00002
Tl4 0.00004 0.00025 0.00024
Tl5 -0.00009 -0.00007 -0.00021
Tl6 0.00033 -0.00036 -0.00003
Tl7 0.00055 0.00018 -0.00001

Rb6 moved by 0.00595 0.01377 0.00000
N1 -0.00170 -0.00024 -0.00161
N2 0.00321 -0.00282 -0.00336
N3 0.00194 -0.00144 0.00064
N4 -0.00198 0.00136 -0.00066
N5 -0.00342 0.00331 0.00496
N6 -0.00066 -0.00213 0.00172
N7 0.00158 0.00014 0.00173
N8 0.00043 -0.00083 -0.00097
N9 0.00025 0.00220 -0.00184
K1 -0.00010 -0.00009 -0.00021
K2 -0.00010 0.00008 -0.00011
K3 0.00003 -0.00006 -0.00008
K4 -0.00023 0.00012 0.00097
K5 -0.00016 -0.00011 -0.00011
K6 0.00004 0.00014 -0.00021
Rb1 -0.00018 0.00071 0.00105
Rb2 0.00102 -0.00009 -0.00061
Rb3 -0.00065 0.00168 -0.00074
Rb4 0.00103 -0.00019 -0.00066
Rb5 0.00147 0.00317 0.00021
Rb6 -0.00230 -0.00582 0.00040
Rb7 0.00003 0.00013 0.00034
Cs1 -0.00035 0.00027 -0.00074
Cs2 0.00012 0.00009 0.00012
Cs3 0.00004 0.00007 0.00009
Cs4 0.00009 0.00055 -0.00059
Cs5 0.00010 -0.00023 0.00009
Cs6 0.00006 0.00005 -0.00006
Cs7 -0.00018 0.00003 -0.00034
Tl1 -0.00028 0.00022 0.00042
Tl2 0.00004 -0.00017 0.00002
Tl3 -0.00018 -0.00014 0.00006
Tl4 0.00016 0.00029 0.00035
Tl5 -0.00004 -0.00012 -0.00022
Tl6 0.00033 -0.00031 -0.00005
Tl7 0.00052 0.00014 -0.00001

Rb6 moved by -0.00595 -0.01377 0.00000
N1 -0.00150 -0.00024 -0.00154
N2 0.00321 -0.00281 -0.00336
N3 0.00180 -0.00134 0.00056
N4 -0.00189 0.00122 -0.00056
N5 -0.00343 0.00333 0.00493
N6 -0.00064 -0.00205 0.00166
N7 0.00148 0.00012 0.00166
N8 0.00044 -0.00086 -0.00095
N9 0.00024 0.00215 -0.00178
K1 -0.00010 -0.00009 -0.00021
K2 -0.00006 0.00015 -0.00011
K3 0.00015 0.00003 0.00011
K4 0.00024 -0.00024 -0.00016
K5 -0.00017 -0.00012 -0.00009
K6 0.00005 0.00014 -0.00020
Rb1 -0.00014 -0.00055 -0.00161
Rb2 -0.00089 0.00009 0.00019
Rb3 0.00074 -0.00202 0.00051
Rb4 -0.00106 -0.00026 0.00045
Rb5 -0.00150 -0.00342 0.00020
Rb6 0.00256 0.00599 0.00004
Rb7 0.00001 0.00011 0.00031
Cs1 -0.00033 0.00032 -0.00070
Cs2 0.00010 0.00011 0.00013
Cs3 0.00005 0.00007 0.00010
Cs4 0.00002 0.00040 -0.00046
Cs5 0.00009 -0.00026 0.00007
Cs6 0.00008 0.00005 -0.00008
Cs7 -0.00006 -0.00008 0.00045
Tl1 -0.00029 0.00025 0.00046
Tl2 0.00003 -0.00018 0.00001
Tl3 -0.00009 -0.00012 0.00000
Tl4 0.00004 0.00026 0.00030
Tl5 -0.00010 -0.00004 -0.00018
Tl6 0.00033 -0.00037 -0.00004
Tl7 0.00058 0.00019 -0.00009

Rb6 moved by 0.00010 0.00038 0.01499
N1 -0.00151 -0.00022 -0.00154
N2 0.00320 -0.00281 -0.00336
N3 0.00179 -0.00132 0.00058
N4 -0.00192 0.00124 -0.00050
N5 -0.00342 0.00332 0.00496
N6 -0.00075 -0.00227 0.00182
N7 0.00155 0.00013 0.00174
N8 0.00044 -0.00086 -0.00097
N9 0.00033 0.00237 -0.00194
K1 -0.00010 -0.00009 -0.00020
K2 -0.00007 0.00011 -0.00014
K3 0.00003 -0.00012 -0.00019
K4 -0.00050 0.00075 0.00152
K5 -0.00014 -0.00012 -0.00012
K6 0.00004 0.00013 -0.00023
Rb1 0.00001 0.00144 0.00114
Rb2 -0.00027 -0.00026 0.00071
Rb3 0.00007 -0.00077 0.00000
Rb4 -0.00040 -0.00063 0.00067
Rb5 0.00027 -0.00025 0.00016
Rb6 0.00079 -0.00018 -0.00530
Rb7 0.00001 0.00013 0.00030
Cs1 -0.00032 0.00029 -0.00079
Cs2 0.00011 0.00011 0.00008
Cs3 0.00002 0.00010 0.00009
Cs4 0.00006 0.00031 -0.00024
Cs5 0.00007 -0.00022 0.00007
Cs6 0.00006 0.00003 -0.00010
Cs7 -0.00007 -0.00033 0.00114
Tl1 -0.00030 0.00022 0.00047
Tl2 0.00006 -0.00013 0.00004
Tl3 -0.00018 -0.00014 0.00005
Tl4 0.00013 0.00026 0.00026
Tl5 0.00001 -0.00015 -0.00016
Tl6 0.00035 -0.00031 -0.00004
Tl7 0.00054 0.00019 0.00002

Rb6 moved by -0.00010 -0.00038 -0.01499
N1 -0.00169 -0.00027 -0.00162
N2 0.00321 -0.00282 -0.00336
N3 0.00195 -0.00147 0.00062
N4 -0.00194 0.00135 -0.00072
N5 -0.00343 0.00332 0.00493
N6 -0.00054 -0.00190 0.00156
N7 0.00151 0.00014 0.00164
N8 0.00044 -0.00084 -0.00094
N9 0.00015 0.00199 -0.00168
K1 -0.00010 -0.00009 -0.00022
K2 -0.00009 0.00012 -0.00008
K3 0.00015 0.00010 0.00022
K4 0.00050 -0.00085 -0.00069
K5 -0.00018 -0.00011 -0.00007
K6 0.00005 0.00015 -0.00019
Rb1 -0.00034 -0.00130 -0.00171
Rb2 0.00040 0.00026 -0.00113
Rb3 0.00003 0.00041 -0.00021
Rb4 0.00038 0.00018 -0.00088
Rb5 -0.00032 0.00001 0.00023
Rb6 -0.00052 0.00036 0.00574
Rb7 0.00004 0.00011 0.00035
Cs1 -0.00035 0.00031 -0.00064
Cs2 0.00011 0.00009 0.00017
Cs3 0.00006 0.00005 0.00010
Cs4 0.00006 0.00065 -0.00082
Cs5 0.00011 -0.00027 0.00008
Cs6 0.00008 0.00007 -0.00004
Cs7 -0.00017 0.00027 -0.00100
Tl1 -0.00027 0.00025 0.00040
Tl2 0.00000 -0.00022 -0.00001
Tl3 -0.00009 -0.00013 0.00001
Tl4 0.00006 0.00029 0.00038
Tl5 -0.00015 0.00000 -0.00024
Tl6 0.00031 -0.00037 -0.00005
Tl7 0.00056 0.00014 -0.00012

Rb7 moved by 0.01500 -0.00002 0.00001
N1 -0.00157 -0.00021 -0.00148
N2 0.00309 -0.00267 -0.00325
N3 0.00193 -0.00145 0.00069
N4 -0.00199 0.00136 -0.00066
N5 -0.00359 0.00336 0.00513
N6 -0.00061 -0.00219 0.00179
N7 0.00149 0.00006 0.00164
N8 0.00060 -0.00107 -0.00118
N9 0.00037 0.00234 -0.00184
K1 -0.00025 0.00003 -0.00017
K2 0.00179 -0.00287 -0.00218
K3 -0.00027 -0.00005 -0.00004
K4 0.00007 0.00002 0.00026
K5 0.00108 -0.00064 0.00151
K6 -0.00001 0.00161 -0.00274
Rb1 -0.00016 0.00008 -0.00027
Rb2 0.00006 0.00000 -0.00022
Rb3 0.00005 -0.00017 -0.00011
Rb4 -0.00003 -0.00020 -0.00005
Rb5 -0.00003 -0.00013 0.00020
Rb6 0.00014 0.00010 0.00020
Rb7 -0.02283 -0.00043 0.00261
Cs1 -0.00034 0.00030 -0.00071
Cs2 0.00015 0.00009 -0.00004
Cs3 -0.00011 0.00027 0.00041
Cs4 0.00005 0.00048 -0.00052
Cs5 0.00007 -0.00026 0.00007
Cs6 0.00005 0.00001 0.00001
Cs7 0.00079 0.00071 0.00263
Tl1 0.00025 -0.00027 0.00013
Tl2 0.00236 -0.00158 -0.00205
Tl3 0.00218 -0.00283 0.00103
Tl4 0.00448 0.00231 -0.00288
Tl5 -0.00027 0.00035 -0.00028
Tl6 0.00615 -0.00058 0.00035
Tl7 0.00483 0.00411 0.00201

Rb7 moved by -0.01500 0.00002 -0.00001
N1 -0.00163 -0.00027 -0.00167
N2 0.00333 -0.00296 -0.00347
N3 0.00181 -0.00133 0.00051
N4 -0.00188 0.00123 -0.00055
N5 -0.00327 0.00329 0.00476
N6 -0.00068 -0.00198 0.00160
N7 0.00157 0.00020 0.00174
N8 0.00028 -0.00063 -0.00074
N9 0.00012 0.00202 -0.00178
K1 0.00005 -0.00022 -0.00025
K2 -0.00196 0.00307 0.00194
K3 0.00046 0.00002 0.00008
K4 -0.00006 -0.00013 0.00055
K5 -0.00139 0.00041 -0.00168
K6 0.00013 -0.00133 0.00232
Rb1 -0.00016 0.00009 -0.00028
Rb2 0.00007 0.00000 -0.00021
Rb3 0.00005 -0.00018 -0.00011
Rb4 0.00000 -0.00025 -0.00015
Rb5 -0.00002 -0.00011 0.00019
Rb6 0.00013 0.00008 0.00024
Rb7 0.02297 0.00039 -0.00194
Cs1 -0.00033 0.00029 -0.00073
Cs2 0.00007 0.00011 0.00028
Cs3 0.00019 -0.00013 -0.00023
Cs4 0.00006 0.00047 -0.00053
Cs5 0.00011 -0.00023 0.00009
Cs6 0.00008 0.00009 -0.00015
Cs7 -0.00102 -0.00077 -0.00255
Tl1 -0.00082 0.00074 0.00075
Tl2 -0.00235 0.00128 0.00215
Tl3 -0.00252 0.00267 -0.00098
Tl4 -0.00417 -0.00169 0.00340
Tl5 0.00013 -0.00050 -0.00013
Tl6 -0.00575 -0.00011 -0.00041
Tl7 -0.00360 -0.00364 -0.00205

Rb7 moved by 0.00595 0.01377 0.00000
N1 -0.00164 -0.00021 -0.00156
N2 0.00310 -0.00268 -0.00322
N3 0.00187 -0.00145 0.00066
N4 -0.00195 0.00134 -0.00069
N5 -0.00365 0.00328 0.00523
N6 -0.00103 -0.00257 0.00224
N7 0.00155 0.00010 0.00161
N8 0.00063 -0.00109 -0.00124
N9 0.00074 0.00275 -0.00203
K1 -0.00009 0.00271 0.00045
K2 -0.00192 0.00082 0.00096
K3 -0.00010 0.00139 -0.00194
K4 0.00002 -0.00002 0.00030
K5 -0.00009 -0.00054 -0.00017
K6 0.00142 0.00159 -0.00444
Rb1 -0.00017 0.00009 -0.00027
Rb2 0.00007 -0.00001 -0.00021
Rb3 0.00005 -0.00018 -0.00011
Rb4 -0.00001 -0.00019 -0.00006
Rb5 -0.00002 -0.00014 0.00021
Rb6 0.00014 0.00010 0.00022
Rb7 -0.00957 -0.01286 0.00207
Cs1 -0.00031 0.00029 -0.00067
Cs2 0.00016 0.00011 0.00003
Cs3 0.00029 0.00028 0.00091
Cs4 0.00006 0.00047 -0.00052
Cs5 0.00007 -0.00023 0.00008
Cs6 0.00007 0.00005 -0.00016
Cs7 0.00104 -0.00036 0.00204
Tl1 -0.00034 0.00159 0.00026
Tl2 -0.00044 -0.00013 0.00005
Tl3 -0.00213 0.00060 -0.00004
Tl4 0.00376 0.00094 -0.00208
Tl5 -0.00033 0.00130 0.00004
Tl6 0.00285 -0.00109 -0.00001
Tl7 0.00591 0.00392 0.00204

Rb7 moved by -0.00595 -0.01377 0.00000
N1 -0.00157 -0.00027 -0.00159
N2 0.00331 -0.00296 -0.00351
N3 0.00187 -0.00133 0.00054
N4 -0.00191 0.00125 -0.00053
N5 -0.00319 0.00336 0.00465
N6 -0.00026 -0.00160 0.00114
N7 0.00151 0.00016 0.00177
N8 0.00025 -0.00060 -0.00068
N9 -0.00025 0.00160 -0.00159
K1 -0.00012 -0.00286 -0.00085
K2 0.00176 -0.00056 -0.00117
K3 0.00028 -0.00141 0.00195
K4 -0.00001 -0.00009 0.00050
K5 -0.00024 0.00031 -0.00003
K6 -0.00133 -0.00130 0.00407
Rb1 -0.00016 0.00008 -0.00028
Rb2 0.00006 0.00000 -0.00021
Rb3 0.00005 -0.00018 -0.00011
Rb4 -0.00001 -0.00026 -0.00015
Rb5 -0.00003 -0.00009 0.00018
Rb6 0.00013 0.00007 0.00022
Rb7 0.00939 0.01300 -0.00146
Cs1 -0.00037 0.00030 -0.00076
Cs2 0.00007 0.00010 0.00022
Cs3 -0.00020 -0.00014 -0.00072
Cs4 0.00005 0.00048 -0.00053
Cs5 0.00011 -0.00025 0.00008
Cs6 0.00006 0.00006 0.00002
Cs7 -0.00127 0.00032 -0.00193
Tl1 -0.00020 -0.00117 0.00064
Tl2 0.00052 -0.00022 -0.00002
Tl3 0.00186 -0.00087 0.00011
Tl4 -0.00349 -0.00038 0.00266
Tl5 0.00018 -0.00152 -0.00045
Tl6 -0.00223 0.00042 -0.00008
Tl7 -0.00462 -0.00348 -0.00208

Rb7 moved by 0.00010 0.00038 0.01499
N1 -0.00168 -0.00021 -0.00163
N2 0.00318 -0.00284 -0.00342
N3 0.00191 -0.00140 0.00068
N4 -0.00198 0.00133 -0.00061
N5 -0.00314 0.00329 0.00476
N6 0.00053 -0.00046 0.00004
N7 0.00153 0.00005 0.00168
N8 0.00042 -0.00069 -0.00086
N9 -0.00081 0.00087 -0.00121
K1 -0.00016 0.00064 -0.00033
K2 -0.00208 0.00220 0.00031
K3 0.00001 -0.00197 0.00153
K4 -0.00007 -0.00018 0.00041
K5 0.00167 -0.00057 0.00150
K6 -0.00214 -0.00308 0.00365
Rb1 -0.00017 0.00009 -0.00027
Rb2 0.00007 -0.00001 -0.00020
Rb3 0.00005 -0.00018 -0.00010
Rb4 -0.00006 -0.00020 -0.00002
Rb5 -0.00003 -0.00013 0.00017
Rb6 0.00013 0.00010 0.00019
Rb7 0.00214 0.00070 -0.01495
Cs1 -0.00045 0.00024 -0.00088
Cs2 0.00005 0.00022 0.00017
Cs3 0.00056 0.00060 0.00158
Cs4 0.00005 0.00047 -0.00055
Cs5 0.00016 -0.00019 0.00004
Cs6 -0.00003 0.00005 -0.00010
Cs7 0.00227 0.00089 0.00275
Tl1 -0.00037 0.00004 0.00094
Tl2 -0.00207 0.00122 0.00134
Tl3 0.00051 -0.00099 0.00072
Tl4 -0.00259 -0.00090 0.00195
Tl5 -0.00004 0.00002 0.00029
Tl6 0.00040 -0.00037 -0.00032
Tl7 0.00220 0.00136 0.00074

Rb7 moved by -0.00010 -0.00038 -0.01499
N1 -0.00152 -0.00027 -0.00152
N2 0.00323 -0.00279 -0.00331
N3 0.00183 -0.00137 0.00052
N4 -0.00188 0.00126 -0.00061
N5 -0.00371 0.00335 0.00512
N6 -0.00180 -0.00367 0.00330
N7 0.00153 0.00022 0.00170
N8 0.00045 -0.00100 -0.00105
N9 0.00127 0.00345 -0.00239
K1 -0.00004 -0.00082 -0.00010
K2 0.00192 -0.00197 -0.00050
K3 0.00017 0.00197 -0.00151
K4 0.00008 0.00007 0.00040
K5 -0.00197 0.00033 -0.00168
K6 0.00220 0.00331 -0.00403
Rb1 -0.00016 0.00008 -0.00028
Rb2 0.00006 0.00001 -0.00022
Rb3 0.00005 -0.00018 -0.00012
Rb4 0.00004 -0.00025 -0.00019
Rb5 -0.00002 -0.00011 0.00022
Rb6 0.00013 0.00007 0.00025
Rb7 -0.00210 -0.00046 0.01561
Cs1 -0.00023 0.00036 -0.00056
Cs2 0.00017 -0.00001 0.00007
Cs3 -0.00047 -0.00045 -0.00137
Cs4 0.00006 0.00048 -0.00050
Cs5 0.00002 -0.00029 0.00012
Cs6 0.00016 0.00005 -0.00004
Cs7 -0.00256 -0.00096 -0.00267
Tl1 -0.00020 0.00043 -0.00006
Tl2 0.00207 -0.00153 -0.00128
Tl3 -0.00077 0.00072 -0.00064
Tl4 0.00286 0.00148 -0.00133
Tl5 -0.00009 -0.00017 -0.00070
Tl6 0.00029 -0.00032 0.00022
Tl7 -0.00111 -0.00102 -0.00087

Cs1 moved by 0.01500 -0.00002 0.00001
N1 0.00785 0.00248 0.00852
N2 0.00351 -0.00260 -0.00286
N3 0.00829 -0.00922 0.00352
N4 -0.00358 0.00456 -0.00178
N5 -0.00488 0.00467 0.00663
N6 -0.00326 -0.01068 0.00768
N7 -0.00527 0.00220 -0.01133
N8 0.00319 -0.00314 -0.00363
N9 0.00720 0.01330 -0.00346
K1 -0.00010 -0.00017 -0.00039
K2 -0.00008 0.00011 -0.00013
K3 0.00010 0.00001 0.00000
K4 0.00002 -0.00005 0.00038
K5 -0.00009 0.00004 -0.00052
K6 -0.00042 0.00030 -0.00067
Rb1 0.00067 -0.00003 -0.00006
Rb2 -0.00007 -0.00001 -0.00014
Rb3 0.00010 -0.00018 -0.00015
Rb4 0.00000 -0.00022 -0.00011
Rb5 -0.00003 -0.00012 0.00019
Rb6 0.00010 0.00009 0.00024
Rb7 0.00002 0.00016 0.00022
Cs1 -0.01751 -0.00126 -0.00350
Cs2 -0.00069 -0.00042 0.00048
Cs3 0.00085 -0.00027 0.00059
Cs4 -0.00022 0.00046 -0.00044
Cs5 0.00162 0.00004 0.00034
Cs6 0.00244 -0.00005 -0.00059
Cs7 -0.00011 -0.00003 0.00004
Tl1 -0.00038 0.00027 0.00052
Tl2 0.00004 -0.00023 0.00019
Tl3 -0.00005 -0.00011 0.00005
Tl4 0.00002 0.00032 0.00032
Tl5 -0.00011 -0.00002 -0.00025
Tl6 0.00039 -0.00040 0.00004
Tl7 0.00042 0.00019 0.00006

Cs1 moved by -0.01500 0.00002 -0.00001
N1 -0.01099 -0.00286 -0.01169
N2 0.00296 -0.00308 -0.00392
N3 -0.00461 0.00652 -0.00234
N4 -0.00039 -0.00182 0.00048
N5 -0.00199 0.00199 0.00328
N6 0.00190 0.00651 -0.00433
N7 0.00831 -0.00189 0.01468
N8 -0.00228 0.00142 0.00167
N9 -0.00672 -0.00902 -0.00027
K1 -0.00010 -0.00001 -0.00003
K2 -0.00008 0.00012 -0.00008
K3 0.00008 -0.00003 0.00003
K4 -0.00001 -0.00006 0.00043
K5 -0.00023 -0.00027 0.00033
K6 0.00052 -0.00002 0.00025
Rb1 -0.00100 0.00019 -0.00046
Rb2 0.00020 0.00000 -0.00029
Rb3 0.00000 -0.00018 -0.00007
Rb4 -0.00002 -0.00022 -0.00010
Rb5 -0.00002 -0.00011 0.00020
Rb6 0.00016 0.00009 0.00020
Rb7 0.00003 0.00008 0.00043
Cs1 0.01689 0.00160 0.00243
Cs2 0.00091 0.00063 -0.00023
Cs3 -0.00076 0.00040 -0.00039
Cs4 0.00033 0.00051 -0.00061
Cs5 -0.00142 -0.00057 -0.00018
Cs6 -0.00228 0.00019 0.00042
Cs7 -0.00013 -0.00002 0.00007
Tl1 -0.00019 0.00020 0.00036
Tl2 0.00002 -0.00011 -0.00016
Tl3 -0.00022 -0.00016 0.00001
Tl4 0.00017 0.00023 0.00032
Tl5 -0.00002 -0.00013 -0.00015
Tl6 0.00027 -0.00028 -0.00013
Tl7 0.00068 0.00014 -0.00016

Cs1 moved by 0.00595 0.01377 0.00000
N1 0.01270 0.00453 0.01131
N2 0.00397 -0.00269 -0.00408
N3 -0.00160 0.00214 -0.00100
N4 -0.00126 0.00155 -0.00026
N5 -0.00258 0.00248 0.00373
N6 -0.00634 -0.01135 0.00882
N7 -0.00647 0.00511 -0.01635
N8 -0.00046 0.00081 0.00113
N9 0.00799 0.01395 -0.00566
K1 -0.00010 -0.00005 -0.00013
K2 -0.00008 0.00013 -0.00011
K3 0.00011 -0.00001 0.00002
K4 -0.00001 -0.00007 0.00041
K5 0.00030 -0.00046 -0.00029
K6 -0.00056 -0.00023 -0.00080
Rb1 0.00014 0.00000 -0.00036
Rb2 -0.00004 0.00012 0.00032
Rb3 0.00006 -0.00015 -0.00010
Rb4 0.00000 -0.00023 -0.00010
Rb5 -0.00002 -0.00010 0.00019
Rb6 0.00012 0.00006 0.00022
Rb7 0.00003 0.00013 0.00023
Cs1 -0.00859 -0.01943 0.00233
Cs2 0.00007 0.00037 0.00148
Cs3 0.00008 0.00098 0.00011
Cs4 0.00025 0.00174 -0.00136
Cs5 0.00032 0.00045 0.00025
Cs6 0.00157 0.00044 -0.00002
Cs7 -0.00012 -0.00003 0.00006
Tl1 -0.00026 0.00026 0.00032
Tl2 0.00004 -0.00023 -0.00022
Tl3 -0.00019 -0.00018 -0.00003
Tl4 0.00010 0.00022 0.00028
Tl5 -0.00007 -0.00012 -0.00018
Tl6 0.00036 -0.00032 -0.00009
Tl7 0.00051 0.00016 -0.00007

Cs1 moved by -0.00595 -0.01377 0.00000
N1 -0.01555 -0.00476 -0.01438
N2 0.00246 -0.00296 -0.00265
N3 0.00531 -0.00493 0.00221
N4 -0.00266 0.00115 -0.00101
N5 -0.00426 0.00416 0.00615
N6 0.00504 0.00715 -0.00540
N7 0.00955 -0.00453 0.01936
N8 0.00133 -0.00250 -0.00304
N9 -0.00761 -0.00966 0.00189
K1 -0.00010 -0.00013 -0.00029
K2 -0.00008 0.00010 -0.00011
K3 0.00008 -0.00001 0.00001
K4 0.00002 -0.00005 0.00040
K5 -0.00061 0.00023 0.00010
K6 0.00064 0.00051 0.00038
Rb1 -0.00048 0.00016 -0.00019
Rb2 0.00017 -0.00012 -0.00075
Rb3 0.00004 -0.00021 -0.00012
Rb4 -0.00002 -0.00022 -0.00011
Rb5 -0.00003 -0.00013 0.00020
Rb6 0.00014 0.00011 0.00022
Rb7 0.00002 0.00011 0.00042
Cs1 0.00774 0.01950 -0.00331
Cs2 0.00015 -0.00018 -0.00124
Cs3 0.00002 -0.00084 0.00009
Cs4 -0.00014 -0.00080 0.00031
Cs5 -0.00015 -0.00095 -0.00011
Cs6 -0.00144 -0.00033 -0.00012
Cs7 -0.00012 -0.00003 0.00005
Tl1 -0.00031 0.00021 0.00056
Tl2 0.00002 -0.00012 0.00025
Tl3 -0.00008 -0.00009 0.00009
Tl4 0.00009 0.00033 0.00036
Tl5 -0.00007 -0.00003 -0.00022
Tl6 0.00030 -0.00035 -0.00001
Tl7 0.00058 0.00017 -0.00003

Cs1 moved by 0.00010 0.00038 0.01499
N1 -0.00447 -0.00048 -0.00351
N2 0.00334 -0.00303 -0.00313
N3 0.00351 -0.00352 0.00051
N4 -0.00165 0.00163 0.00116
N5 -0.00189 0.00180 0.00298
N6 -0.00432 -0.01407 0.01836
N7 0.00131 -0.00457 0.00814
N8 -0.00216 0.00199 0.00292
N9 0.00900 0.01576 -0.00712
K1 -0.00013 -0.00010 -0.00012
K2 -0.00008 0.00012 -0.00012
K3 0.00010 -0.00001 -0.00002
K4 0.00001 -0.00007 0.00039
K5 0.00007 0.00000 0.00074
K6 -0.00058 -0.00001 -0.00094
Rb1 0.00025 -0.00017 0.00030
Rb2 0.00005 0.00075 0.00103
Rb3 0.00003 -0.00017 -0.00012
Rb4 -0.00002 -0.00020 -0.00009
Rb5 -0.00002 -0.00013 0.00022
Rb6 0.00015 0.00006 0.00014
Rb7 0.00003 0.00016 0.00016
Cs1 -0.00336 0.00416 -0.02447
Cs2 0.00039 0.00048 0.00054
Cs3 0.00057 -0.00017 0.00081
Cs4 0.00009 0.00021 -0.00033
Cs5 -0.00027 -0.00001 0.00043
Cs6 -0.00043 -0.00033 0.00042
Cs7 -0.00011 -0.00003 0.00005
Tl1 -0.00036 0.00021 0.00045
Tl2 0.00015 -0.00022 0.00004
Tl3 -0.00007 -0.00010 0.00007
Tl4 0.00001 0.00030 0.00029
Tl5 -0.00010 -0.00003 -0.00021
Tl6 0.00037 -0.00031 0.00000
Tl7 0.00058 0.00009 0.00004

Cs1 moved by -0.00010 -0.00038 -0.01499
N1 0.00125 0.00007 0.00022
N2 0.00313 -0.00265 -0.00367
N3 0.00028 0.00068 0.00074
N4 -0.00230 0.00103 -0.00242
N5 -0.00498 0.00486 0.00694
N6 0.00285 0.00989 -0.01538
N7 0.00194 0.00492 -0.00457
N8 0.00308 -0.00373 -0.00489
N9 -0.00876 -0.01166 0.00337
K1 -0.00007 -0.00008 -0.00030
K2 -0.00008 0.00012 -0.00010
K3 0.00009 -0.00001 0.00005
K4 0.00001 -0.00005 0.00042
K5 -0.00038 -0.00024 -0.00097
K6 0.00067 0.00029 0.00053
Rb1 -0.00057 0.00034 -0.00084
Rb2 0.00008 -0.00073 -0.00143
Rb3 0.00007 -0.00019 -0.00009
Rb4 -0.00001 -0.00024 -0.00012
Rb5 -0.00003 -0.00010 0.00017
Rb6 0.00012 0.00012 0.00030
Rb7 0.00001 0.00008 0.00049
Cs1 0.00284 -0.00343 0.02366
Cs2 -0.00016 -0.00027 -0.00030
Cs3 -0.00052 0.00035 -0.00065
Cs4 0.00002 0.00075 -0.00071
Cs5 0.00044 -0.00047 -0.00027
Cs6 0.00059 0.00042 -0.00057
Cs7 -0.00012 -0.00003 0.00006
Tl1 -0.00021 0.00026 0.00042
Tl2 -0.00008 -0.00012 0.00000
Tl3 -0.00020 -0.00017 -0.00001
Tl4 0.00019 0.00025 0.00036
Tl5 -0.00003 -0.00013 -0.00019
Tl6 0.00029 -0.00037 -0.00010
Tl7 0.00051 0.00024 -0.00014

Cs2 moved by 0.01500 -0.00002 0.00001
N1 -0.00654 0.00140 -0.01463
N2 0.00464 -0.00063 -0.00265
N3 -0.00056 0.00196 0.00136
N4 0.00747 -0.00752 0.00370
N5 -0.00600 0.00054 0.00395
N6 -0.00304 -0.00715 0.00503
N7 0.01376 0.00522 0.00950
N8 0.00990 0.00807 -0.00053
N9 0.00572 0.00230 -0.00563
K1 0.00016 -0.00013 -0.00111
K2 -0.00006 0.00018 -0.00004
K3 0.00008 -0.00007 0.00003
K4 -0.00002 -0.00009 0.00044
K5 -0.00047 0.00098 -0.00111
K6 0.00129 -0.00098 0.00021
Rb1 -0.00019 0.00008 -0.00030
Rb2 0.00004 0.00000 -0.00020
Rb3 0.00005 -0.00019 -0.00011
Rb4 0.00000 -0.00021 -0.00010
Rb5 -0.00003 -0.00012 0.00018
Rb6 0.00013 0.00010 0.00022
Rb7 0.00006 0.00015 0.00026
Cs1 -0.00114 0.00059 -0.00044
Cs2 -0.03143 -0.00199 0.00141
Cs3 0.00236 -0.00014 0.00055
Cs4 0.00047 0.00033 -0.00004
Cs5 0.00239 -0.00122 -0.00110
Cs6 0.00046 -0.00039 0.00048
Cs7 -0.00011 -0.00005 0.00009
Tl1 -0.00019 0.00034 0.00166
Tl2 -0.00015 -0.00074 -0.00096
Tl3 -0.00018 -0.00039 -0.00007
Tl4 0.00013 0.00005 0.00025
Tl5 0.00003 -0.00021 -0.00013
Tl6 0.00034 -0.00040 -0.00014
Tl7 0.00060 0.00031 -0.00002

Cs2 moved by -0.01500 0.00002 -0.00001
N1 0.00328 -0.00198 0.01153
N2 0.00190 -0.00496 -0.00412
N3 0.00452 -0.00483 0.00009
N4 -0.01127 0.01000 -0.00488
N5 -0.00080 0.00609 0.00592
N6 0.00175 0.00295 -0.00164
N7 -0.01081 -0.00514 -0.00599
N8 -0.00867 -0.00938 -0.00133
N9 -0.00528 0.00231 0.00202
K1 -0.00036 -0.00005 0.00068
K2 -0.00010 0.00006 -0.00017
K3 0.00011 0.00004 0.00000
K4 0.00003 -0.00002 0.00037
K5 0.00013 -0.00122 0.00092
K6 -0.00120 0.00128 -0.00063
Rb1 -0.00014 0.00009 -0.00025
Rb2 0.00009 0.00000 -0.00023
Rb3 0.00005 -0.00017 -0.00011
Rb4 -0.00003 -0.00024 -0.00011
Rb5 -0.00002 -0.00011 0.00021
Rb6 0.00013 0.00008 0.00022
Rb7 -0.00002 0.00009 0.00039
Cs1 0.00046 -0.00001 -0.00099
Cs2 0.03114 0.00202 -0.00168
Cs3 -0.00226 0.00025 -0.00037
Cs4 -0.00036 0.00063 -0.00102
Cs5 -0.00225 0.00074 0.00130
Cs6 -0.00035 0.00052 -0.00062
Cs7 -0.00013 0.00000 0.00003
Tl1 -0.00036 0.00014 -0.00077
Tl2 0.00021 0.00042 0.00102
Tl3 -0.00010 0.00012 0.00013
Tl4 0.00006 0.00049 0.00039
Tl5 -0.00017 0.00006 -0.00027
Tl6 0.00032 -0.00028 0.00004
Tl7 0.00049 0.00002 -0.00008

Cs2 moved by 0.00595 0.01377 0.00000
N1 -0.00753 0.00280 -0.01903
N2 0.00432 0.00218 -0.00032
N3 0.00275 0.00063 0.00034
N4 -0.00233 0.00107 -0.00110
N5 -0.00700 0.00301 0.00560
N6 0.00563 0.00860 -0.00523
N7 0.01458 0.00597 0.01159
N8 0.01282 0.00358 -0.00351
N9 -0.00994 -0.00349 0.00621
K1 0.00007 -0.00030 -0.00078
K2 -0.00008 0.00010 -0.00012
K3 0.00011 -0.00003 0.00001
K4 0.00003 -0.00006 0.00039
K5 0.00048 0.00291 -0.00217
K6 0.00024 0.00050 -0.00027
Rb1 -0.00016 0.00006 -0.00037
Rb2 0.00004 0.00001 -0.00020
Rb3 0.00005 -0.00017 -0.00012
Rb4 0.00001 -0.00023 -0.00011
Rb5 -0.00003 -0.00011 0.00020
Rb6 0.00013 0.00008 0.00023
Rb7 0.00003 0.00014 0.00040
Cs1 -0.00113 0.00090 -0.00027
Cs2 -0.01427 -0.03397 0.00644
Cs3 0.00001 -0.00072 0.00022
Cs4 0.00044 0.00047 -0.00023
Cs5 0.00096 -0.00050 -0.00019
Cs6 0.00024 0.00386 -0.00176
Cs7 -0.00016 0.00002 0.00003
Tl1 -0.00034 -0.00013 0.00036
Tl2 -0.00033 0.00266 0.00385
Tl3 -0.00004 0.00004 0.00005
Tl4 0.00001 0.00043 0.00012
Tl5 -0.00025 -0.00027 -0.00014
Tl6 0.00025 -0.00029 0.00015
Tl7 0.00039 0.00023 -0.00030

Cs2 moved by -0.00595 -0.01377 0.00000
N1 0.00419 -0.00342 0.01619
N2 0.00240 -0.00757 -0.00634
N3 0.00102 -0.00353 0.00086
N4 -0.00161 0.00164 -0.00014
N5 0.00010 0.00364 0.00431
N6 -0.00691 -0.01275 0.00861
N7 -0.01179 -0.00594 -0.00809
N8 -0.01150 -0.00503 0.00159
N9 0.01024 0.00799 -0.00979
K1 -0.00027 0.00012 0.00036
K2 -0.00009 0.00014 -0.00009
K3 0.00008 0.00001 0.00002
K4 -0.00002 -0.00005 0.00042
K5 -0.00078 -0.00311 0.00194
K6 -0.00013 -0.00023 -0.00015
Rb1 -0.00017 0.00011 -0.00019
Rb2 0.00009 -0.00001 -0.00023
Rb3 0.00005 -0.00019 -0.00009
Rb4 -0.00004 -0.00022 -0.00010
Rb5 -0.00002 -0.00012 0.00019
Rb6 0.00013 0.00009 0.00021
Rb7 0.00002 0.00009 0.00025
Cs1 0.00046 -0.00030 -0.00116
Cs2 0.01434 0.03403 -0.00665
Cs3 0.00006 0.00088 -0.00004
Cs4 -0.00034 0.00048 -0.00082
Cs5 -0.00075 0.00001 0.00033
Cs6 -0.00007 -0.00388 0.00166
Cs7 -0.00007 -0.00007 0.00008
Tl1 -0.00022 0.00061 0.00054
Tl2 0.00042 -0.00305 -0.00390
Tl3 -0.00024 -0.00031 0.00001
Tl4 0.00018 0.00011 0.00053
Tl5 0.00011 0.00011 -0.00027
Tl6 0.00041 -0.00040 -0.00025
Tl7 0.00071 0.00010 0.00019

Cs2 moved by 0.00010 0.00038 0.01499
N1 0.00018 -0.00406 0.00956
N2 0.00364 -0.00057 -0.00133
N3 -0.00047 -0.00046 0.00464
N4 0.00444 -0.00385 0.00102
N5 -0.00461 0.00537 0.00889
N6 -0.00201 -0.00362 0.00260
N7 -0.00451 -0.00212 -0.00272
N8 0.00285 -0.00333 -0.00634
N9 0.00080 0.00573 -0.00191
K1 -0.00074 0.00001 0.00056
K2 -0.00017 0.00007 0.00013
K3 0.00001 -0.00007 0.00021
K4 -0.00005 -0.00019 0.00066
K5 -0.00107 -0.00224 0.00044
K6 0.00115 -0.00100 0.00021
Rb1 -0.00018 0.00008 -0.00034
Rb2 0.00007 0.00000 -0.00025
Rb3 0.00005 -0.00018 -0.00016
Rb4 0.00002 -0.00018 -0.00006
Rb5 0.00000 -0.00012 0.00018
Rb6 0.00014 0.00008 0.00018
Rb7 -0.00013 0.00009 0.00038
Cs1 0.00000 0.00164 -0.00032
Cs2 0.00139 0.00588 -0.02823
Cs3 0.00023 0.00072 0.00016
Cs4 0.00009 -0.00038 0.00051
Cs5 -0.00182 -0.00060 0.00018
Cs6 0.00005 0.00000 -0.00054
Cs7 -0.00023 0.00012 0.00024
Tl1 0.00086 0.00003 0.00809
Tl2 -0.00072 0.00428 0.00494
Tl3 -0.00005 -0.00023 -0.00002
Tl4 0.00042 0.00005 0.00005
Tl5 -0.00030 -0.00037 -0.00012
Tl6 -0.00027 -0.00061 -0.00053
Tl7 0.00090 0.00000 -0.00095

Cs2 moved by -0.00010 -0.00038 -0.01499
N1 -0.00359 0.00337 -0.01256
N2 0.00283 -0.00508 -0.00544
N3 0.00438 -0.00248 -0.00322
N4 -0.00823 0.00640 -0.00226
N5 -0.00221 0.00127 0.00098
N6 0.00068 -0.00063 0.00082
N7 0.00760 0.00236 0.00612
N8 -0.00207 0.00163 0.00448
N9 -0.00027 -0.00127 -0.00177
K1 0.00056 -0.00018 -0.00099
K2 0.00001 0.00017 -0.00034
K3 0.00017 0.00004 -0.00018
K4 0.00006 0.00007 0.00015
K5 0.00076 0.00203 -0.00061
K6 -0.00108 0.00129 -0.00061
Rb1 -0.00015 0.00009 -0.00021
Rb2 0.00006 0.00000 -0.00018
Rb3 0.00005 -0.00017 -0.00006
Rb4 -0.00005 -0.00027 -0.00015
Rb5 -0.00005 -0.00012 0.00021
Rb6 0.00013 0.00009 0.00026
Rb7 0.00018 0.00015 0.00027
Cs1 -0.00068 -0.00105 -0.00111
Cs2 -0.00121 -0.00516 0.02865
Cs3 -0.00015 -0.00059 0.00002
Cs4 0.00004 0.00132 -0.00155
Cs5 0.00199 0.00011 -0.00002
Cs6 0.00007 0.00012 0.00039
Cs7 -0.00001 -0.00017 -0.00012
Tl1 -0.00146 0.00048 -0.00756
Tl2 0.00081 -0.00477 -0.00505
Tl3 -0.00023 -0.00004 0.00006
Tl4 -0.00025 0.00050 0.00059
Tl5 0.00016 0.00022 -0.00030
Tl6 0.00095 -0.00007 0.00043
Tl7 0.00018 0.00033 0.00086

Cs3 moved by 0.01500 -0.00002 0.00001
N1 0.00711 0.00236 0.01076
N2 0.00231 -0.00266 -0.00275
N3 0.01069 -0.01020 0.00330
N4 -0.00812 0.01056 -0.00711
N5 -0.00257 0.00216 0.00609
N6 0.00193 -0.00514 0.00315
N7 0.00341 -0.00275 -0.00087
N8 0.00181 -0.00209 -0.00276
N9 0.00129 0.00723 -0.00437
K1 -0.00056 -0.00117 0.00108
K2 -0.00010 -0.00002 0.00002
K3 0.00009 -0.00001 0.00008
K4 0.00000 -0.00010 0.00053
K5 0.00030 -0.00310 -0.00089
K6 0.00015 0.00165 -0.00036
Rb1 -0.00017 0.00005 -0.00020
Rb2 0.00008 0.00000 -0.00018
Rb3 0.00005 -0.00017 -0.00012
Rb4 -0.00002 -0.00020 -0.00008
Rb5 -0.00001 -0.00012 0.00019
Rb6 0.00013 0.00008 0.00020
Rb7 -0.00013 0.00045 0.00084
Cs1 0.00047 -0.00001 -0.00017
Cs2 0.00242 -0.00091 0.00033
Cs3 -0.02458 0.00230 -0.00332
Cs4 -0.00091 0.00038 -0.00091
Cs5 0.00039 -0.00042 0.00061
Cs6 0.00012 0.00142 -0.00101
Cs7 -0.00009 0.00007 0.00023
Tl1 -0.00072 0.00020 0.00051
Tl2 0.00235 0.00007 0.00179
Tl3 0.00028 0.00000 -0.00064
Tl4 0.00013 0.00021 0.00019
Tl5 -0.00013 0.00014 -0.00022
Tl6 0.00037 -0.00056 0.00008
Tl7 0.00222 0.00027 -0.00400

Cs3 moved by -0.01500 0.00002 -0.00001
N1 -0.01024 -0.00278 -0.01374
N2 0.00410 -0.00295 -0.00395
N3 -0.00697 0.00743 -0.00205
N4 0.00426 -0.00798 0.00593
N5 -0.00427 0.00451 0.00380
N6 -0.00324 0.00092 0.00029
N7 0.00004 0.00293 0.00458
N8 -0.00093 0.00038 0.00081
N9 -0.00077 -0.00283 0.00071
K1 0.00037 0.00098 -0.00149
K2 -0.00006 0.00026 -0.00023
K3 0.00010 -0.00001 -0.00005
K4 0.00002 -0.00002 0.00028
K5 -0.00063 0.00285 0.00069
K6 -0.00006 -0.00138 -0.00007
Rb1 -0.00016 0.00012 -0.00035
Rb2 0.00005 0.00000 -0.00025
Rb3 0.00004 -0.00019 -0.00009
Rb4 -0.00001 -0.00025 -0.00013
Rb5 -0.00004 -0.00011 0.00020
Rb6 0.00014 0.00009 0.00024
Rb7 0.00017 -0.00021 -0.00018
Cs1 -0.00115 0.00062 -0.00126
Cs2 -0.00220 0.00114 -0.00006
Cs3 0.02433 -0.00210 0.00302
Cs4 0.00102 0.00057 -0.00014
Cs5 -0.00022 -0.00009 -0.00046
Cs6 -0.00001 -0.00134 0.00091
Cs7 -0.00015 -0.00012 -0.00012
Tl1 0.00016 0.00027 0.00037
Tl2 -0.00242 -0.00043 -0.00182
Tl3 -0.00053 -0.00027 0.00070
Tl4 0.00006 0.00033 0.00044
Tl5 -0.00001 -0.00030 -0.00017
Tl6 0.00028 -0.00011 -0.00018
Tl7 -0.00110 0.00005 0.00381

Cs3 moved by 0.00595 0.01377 0.00000
N1 0.00249 -0.00029 0.00414
N2 0.00501 -0.00557 -0.00668
N3 0.00256 -0.00200 0.00056
N4 -0.00181 0.00318 -0.00232
N5 -0.00276 0.00726 0.00337
N6 -0.00373 -0.00409 0.00264
N7 0.00175 0.00277 -0.00034
N8 -0.00323 0.00445 0.00398
N9 0.00555 0.01391 -0.00698
K1 -0.00120 0.00023 -0.00233
K2 -0.00012 -0.00001 -0.00011
K3 0.00011 0.00000 -0.00006
K4 0.00003 -0.00004 0.00034
K5 -0.00262 0.00271 0.00030
K6 0.00113 0.00300 -0.00130
Rb1 -0.00016 0.00007 -0.00031
Rb2 0.00009 0.00002 -0.00022
Rb3 0.00005 -0.00018 -0.00011
Rb4 -0.00002 -0.00023 -0.00012
Rb5 -0.00002 -0.00013 0.00022
Rb6 0.00012 0.00009 0.00023
Rb7 0.00015 0.00038 0.00100
Cs1 -0.00033 0.00121 -0.00076
Cs2 0.00085 -0.00102 0.00082
Cs3 -0.00758 -0.02819 0.00086
Cs4 -0.00019 0.00029 -0.00052
Cs5 0.00085 0.00061 0.00341
Cs6 0.00079 0.00142 -0.00048
Cs7 -0.00010 0.00000 0.00005
Tl1 -0.00030 0.00052 0.00081
Tl2 0.00126 -0.00006 0.00129
Tl3 0.00006 -0.00002 0.00000
Tl4 -0.00009 0.00031 0.00032
Tl5 -0.00023 0.00002 -0.00022
Tl6 0.00060 -0.00060 0.00005
Tl7 0.00102 -0.00005 -0.00155

Cs3 moved by -0.00595 -0.01377 0.00000
N1 -0.00576 -0.00019 -0.00737
N2 0.00141 -0.00009 -0.00004
N3 0.00126 -0.00086 0.00065
N4 -0.00210 -0.00051 0.00105
N5 -0.00421 -0.00027 0.00651
N6 0.00245 -0.00066 0.00081
N7 0.00141 -0.00255 0.00384
N8 0.00408 -0.00608 -0.00590
N9 -0.00521 -0.00981 0.00354
K1 0.00100 -0.00043 0.00191
K2 -0.00004 0.00024 -0.00011
K3 0.00008 -0.00002 0.00010
K4 -0.00001 -0.00008 0.00047
K5 0.00233 -0.00294 -0.00051
K6 -0.00102 -0.00272 0.00088
Rb1 -0.00016 0.00010 -0.00024
Rb2 0.00004 -0.00003 -0.00021
Rb3 0.00005 -0.00018 -0.00011
Rb4 -0.00001 -0.00022 -0.00009
Rb5 -0.00003 -0.00011 0.00017
Rb6 0.00014 0.00009 0.00021
Rb7 -0.00010 -0.00014 -0.00035
Cs1 -0.00036 -0.00062 -0.00067
Cs2 -0.00062 0.00123 -0.00058
Cs3 0.00787 0.02881 -0.00096
Cs4 0.00029 0.00067 -0.00052
Cs5 -0.00066 -0.00107 -0.00320
Cs6 -0.00068 -0.00132 0.00037
Cs7 -0.00014 -0.00005 0.00006
Tl1 -0.00027 -0.00005 0.00007
Tl2 -0.00122 -0.00027 -0.00127
Tl3 -0.00032 -0.00025 0.00005
Tl4 0.00028 0.00025 0.00032
Tl5 0.00009 -0.00017 -0.00018
Tl6 0.00006 -0.00008 -0.00015
Tl7 0.00006 0.00036 0.00146

Cs3 moved by 0.00010 0.00038 0.01499
N1 0.00689 0.00171 0.00651
N2 0.00269 -0.00276 -0.00221
N3 -0.00809 0.00788 -0.00216
N4 0.00443 -0.00836 0.01328
N5 -0.00378 0.00522 0.00562
N6 -0.00034 -0.00326 0.00733
N7 0.00218 -0.00262 0.00621
N8 0.00124 -0.00109 -0.00223
N9 -0.00092 -0.00004 -0.00314
K1 0.00122 -0.00271 0.00299
K2 -0.00014 0.00022 0.00007
K3 0.00024 -0.00006 0.00029
K4 -0.00008 -0.00014 0.00060
K5 -0.00149 0.00234 -0.00035
K6 0.00000 0.00005 -0.00032
Rb1 -0.00015 0.00013 -0.00027
Rb2 0.00004 -0.00001 -0.00028
Rb3 0.00004 -0.00018 -0.00012
Rb4 0.00001 -0.00019 -0.00005
Rb5 -0.00001 -0.00011 0.00019
Rb6 0.00014 0.00008 0.00022
Rb7 0.00034 0.00087 0.00178
Cs1 0.00016 0.00012 0.00002
Cs2 0.00059 0.00002 0.00021
Cs3 -0.00339 0.00163 -0.04001
Cs4 0.00021 0.00016 -0.00105
Cs5 0.00116 0.00106 0.00170
Cs6 -0.00082 -0.00015 -0.00021
Cs7 -0.00019 0.00006 0.00018
Tl1 -0.00036 0.00015 0.00006
Tl2 0.00072 0.00022 0.00047
Tl3 -0.00005 -0.00015 0.00003
Tl4 0.00020 0.00031 0.00055
Tl5 0.00009 -0.00030 -0.00009
Tl6 0.00022 -0.00042 -0.00056
Tl7 -0.00306 0.00031 0.00477

Cs3 moved by -0.00010 -0.00038 -0.01499
N1 -0.00994 -0.00219 -0.00963
N2 0.00370 -0.00285 -0.00447
N3 0.01168 -0.01059 0.00352
N4 -0.00846 0.01089 -0.01398
N5 -0.00307 0.00142 0.00426
N6 -0.00100 -0.00104 -0.00392
N7 0.00123 0.00288 -0.00239
N8 -0.00033 -0.00064 0.00025
N9 0.00143 0.00446 -0.00053
K1 -0.00145 0.00259 -0.00345
K2 -0.00003 0.00001 -0.00028
K3 -0.00005 0.00003 -0.00025
K4 0.00009 0.00003 0.00021
K5 0.00117 -0.00257 0.00019
K6 0.00007 0.00022 -0.00009
Rb1 -0.00018 0.00004 -0.00028
Rb2 0.00009 0.00001 -0.00014
Rb3 0.00005 -0.00018 -0.00010
Rb4 -0.00004 -0.00026 -0.00016
Rb5 -0.00004 -0.00012 0.00020
Rb6 0.00013 0.00009 0.00022
Rb7 -0.00031 -0.00065 -0.00116
Cs1 -0.00082 0.00047 -0.00144
Cs2 -0.00034 0.00018 0.00003
Cs3 0.00312 -0.00146 0.03938
Cs4 -0.00010 0.00079 -0.00001
Cs5 -0.00097 -0.00151 -0.00152
Cs6 0.00095 0.00026 0.00008
Cs7 -0.00005 -0.00011 -0.00007
Tl1 -0.00021 0.00033 0.00081
Tl2 -0.00070 -0.00056 -0.00044
Tl3 -0.00019 -0.00012 0.00001
Tl4 -0.00001 0.00023 0.00009
Tl5 -0.00024 0.00015 -0.00030
Tl6 0.00044 -0.00026 0.00046
Tl7 0.00433 0.00002 -0.00510

Cs4 moved by 0.01500 -0.00002 0.00001
N1 -0.00257 -0.00078 -0.00651
N2 0.00302 -0.00272 -0.00301
N3 -0.00435 0.00839 -0.00905
N4 0.00961 -0.00988 0.00254
N5 -0.00349 0.00352 0.00510
N6 -0.00063 -0.00186 0.00192
N7 0.00910 0.00228 0.01308
N8 0.00073 -0.00114 -0.00142
N9 -0.00006 0.00201 -0.00179
K1 -0.00010 -0.00011 -0.00020
K2 -0.00009 0.00011 -0.00012
K3 0.00009 -0.00001 0.00001
K4 0.00000 -0.00006 0.00039
K5 -0.00017 -0.00019 -0.00020
K6 0.00005 0.00014 -0.00026
Rb1 0.00001 0.00046 -0.00014
Rb2 0.00174 0.00011 -0.00053
Rb3 0.00000 -0.00032 -0.00030
Rb4 -0.00001 -0.00023 -0.00009
Rb5 -0.00010 -0.00013 0.00015
Rb6 0.00018 0.00011 0.00022
Rb7 0.00002 0.00012 0.00033
Cs1 -0.00062 0.00063 -0.00069
Cs2 0.00053 0.00035 0.00014
Cs3 -0.00093 0.00023 0.00025
Cs4 -0.01414 -0.00106 -0.00044
Cs5 0.00104 0.00020 0.00028
Cs6 0.00067 -0.00009 -0.00027
Cs7 -0.00013 -0.00002 0.00005
Tl1 -0.00028 0.00025 0.00044
Tl2 0.00007 -0.00019 0.00001
Tl3 -0.00014 -0.00014 0.00006
Tl4 0.00009 0.00027 0.00032
Tl5 -0.00005 -0.00009 -0.00018
Tl6 0.00032 -0.00034 -0.00005
Tl7 0.00055 0.00017 -0.00006

Cs4 moved by -0.01500 0.00002 -0.00001
N1 -0.00081 0.00022 0.00316
N2 0.00340 -0.00291 -0.00371
N3 0.00811 -0.01113 0.01005
N4 -0.01335 0.01238 -0.00379
N5 -0.00336 0.00313 0.00479
N6 -0.00067 -0.00232 0.00146
N7 -0.00608 -0.00203 -0.00980
N8 0.00015 -0.00056 -0.00050
N9 0.00055 0.00235 -0.00183
K1 -0.00010 -0.00007 -0.00022
K2 -0.00007 0.00012 -0.00010
K3 0.00009 -0.00001 0.00002
K4 0.00001 -0.00005 0.00041
K5 -0.00015 -0.00004 0.00000
K6 0.00005 0.00015 -0.00016
Rb1 -0.00033 -0.00027 -0.00041
Rb2 -0.00161 -0.00012 0.00012
Rb3 0.00010 -0.00003 0.00008
Rb4 -0.00001 -0.00022 -0.00012
Rb5 0.00005 -0.00011 0.00024
Rb6 0.00009 0.00007 0.00022
Rb7 0.00003 0.00012 0.00033
Cs1 -0.00007 -0.00004 -0.00075
Cs2 -0.00030 -0.00014 0.00011
Cs3 0.00101 -0.00009 -0.00006
Cs4 0.01432 0.00215 -0.00008
Cs5 -0.00085 -0.00069 -0.00015
Cs6 -0.00054 0.00020 0.00013
Cs7 -0.00011 -0.00003 0.00006
Tl1 -0.00029 0.00022 0.00044
Tl2 -0.00001 -0.00016 0.00002
Tl3 -0.00013 -0.00013 0.00000
Tl4 0.00010 0.00029 0.00032
Tl5 -0.00009 -0.00006 -0.00022
Tl6 0.00034 -0.00034 -0.00004
Tl7 0.00054 0.00016 -0.00004

Cs4 moved by 0.00595 0.01377 0.00000
N1 -0.00209 0.00167 -0.00437
N2 0.00284 -0.00272 -0.00272
N3 0.00060 0.00189 -0.00107
N4 0.00086 -0.00191 -0.00045
N5 -0.00360 0.00336 0.00528
N6 -0.00008 -0.00113 0.00177
N7 0.00656 0.00060 0.00936
N8 0.00068 -0.00106 -0.00157
N9 -0.00032 0.00078 -0.00142
K1 -0.00011 -0.00011 -0.00024
K2 -0.00008 0.00011 -0.00011
K3 0.00007 -0.00001 0.00001
K4 0.00003 -0.00007 0.00040
K5 -0.00023 -0.00014 -0.00017
K6 0.00011 0.00021 -0.00015
Rb1 0.00024 0.00213 -0.00065
Rb2 0.00081 -0.00005 -0.00081
Rb3 -0.00008 0.00000 0.00057
Rb4 -0.00001 -0.00024 -0.00009
Rb5 -0.00008 -0.00013 0.00016
Rb6 0.00016 0.00017 0.00006
Rb7 0.00002 0.00012 0.00032
Cs1 -0.00048 0.00171 -0.00100
Cs2 0.00014 0.00025 -0.00065
Cs3 -0.00042 -0.00002 -0.00013
Cs4 -0.00700 -0.00579 -0.00378
Cs5 0.00020 -0.00016 -0.00038
Cs6 0.00088 0.00052 0.00111
Cs7 -0.00013 -0.00001 0.00004
Tl1 -0.00030 0.00024 0.00049
Tl2 0.00002 -0.00014 0.00001
Tl3 -0.00010 -0.00011 0.00007
Tl4 0.00010 0.00027 0.00033
Tl5 -0.00006 -0.00003 -0.00021
Tl6 0.00033 -0.00035 -0.00001
Tl7 0.00050 0.00015 0.00000

Cs4 moved by -0.00595 -0.01377 0.00000
N1 -0.00121 -0.00219 0.00111
N2 0.00356 -0.00290 -0.00399
N3 0.00317 -0.00472 0.00230
N4 -0.00479 0.00455 -0.00076
N5 -0.00326 0.00328 0.00461
N6 -0.00120 -0.00304 0.00160
N7 -0.00351 -0.00031 -0.00602
N8 0.00020 -0.00064 -0.00035
N9 0.00080 0.00357 -0.00219
K1 -0.00009 -0.00007 -0.00018
K2 -0.00008 0.00013 -0.00011
K3 0.00011 -0.00001 0.00002
K4 -0.00002 -0.00004 0.00041
K5 -0.00009 -0.00009 -0.00002
K6 -0.00002 0.00007 -0.00026
Rb1 -0.00055 -0.00197 0.00012
Rb2 -0.00068 0.00006 0.00038
Rb3 0.00018 -0.00036 -0.00078
Rb4 -0.00001 -0.00021 -0.00012
Rb5 0.00003 -0.00010 0.00023
Rb6 0.00011 0.00001 0.00038
Rb7 0.00002 0.00012 0.00033
Cs1 -0.00021 -0.00111 -0.00045
Cs2 0.00008 -0.00005 0.00090
Cs3 0.00051 0.00016 0.00031
Cs4 0.00724 0.00676 0.00283
Cs5 -0.00001 -0.00033 0.00053
Cs6 -0.00075 -0.00042 -0.00126
Cs7 -0.00011 -0.00004 0.00007
Tl1 -0.00027 0.00023 0.00039
Tl2 0.00004 -0.00021 0.00003
Tl3 -0.00017 -0.00016 -0.00001
Tl4 0.00010 0.00028 0.00031
Tl5 -0.00008 -0.00012 -0.00019
Tl6 0.00033 -0.00033 -0.00008
Tl7 0.00060 0.00018 -0.00010

Cs4 moved by 0.00010 0.00038 0.01499
N1 -0.00341 -0.00046 -0.00110
N2 0.00337 -0.00262 -0.00358
N3 0.00611 -0.00832 0.01042
N4 -0.01182 0.01018 -0.00177
N5 -0.00331 0.00353 0.00472
N6 -0.00054 -0.00180 0.00139
N7 0.00942 0.00259 0.01098
N8 0.00036 -0.00130 -0.00064
N9 -0.00003 0.00195 -0.00140
K1 -0.00009 -0.00010 -0.00026
K2 -0.00007 0.00013 -0.00012
K3 0.00012 0.00000 0.00002
K4 -0.00001 -0.00004 0.00043
K5 -0.00016 -0.00019 -0.00025
K6 0.00005 0.00013 -0.00027
Rb1 0.00003 -0.00087 0.00007
Rb2 -0.00022 -0.00039 0.00071
Rb3 -0.00016 0.00068 0.00087
Rb4 -0.00001 -0.00021 -0.00005
Rb5 -0.00008 -0.00020 0.00002
Rb6 0.00014 0.00002 0.00052
Rb7 0.00003 0.00012 0.00030
Cs1 -0.00026 -0.00061 -0.00051
Cs2 0.00059 0.00023 0.00112
Cs3 -0.00035 0.00023 -0.00044
Cs4 -0.00024 -0.00308 -0.02278
Cs5 0.00021 0.00058 0.00038
Cs6 0.00002 0.00002 0.00052
Cs7 -0.00011 -0.00006 0.00005
Tl1 -0.00031 0.00022 0.00032
Tl2 0.00003 -0.00026 0.00012
Tl3 -0.00009 -0.00013 0.00007
Tl4 0.00009 0.00025 0.00029
Tl5 -0.00009 0.00000 -0.00022
Tl6 0.00036 -0.00034 -0.00003
Tl7 0.00042 0.00012 0.00007

Cs4 moved by -0.00010 -0.00038 -0.01499
N1 -0.00004 -0.00018 -0.00242
N2 0.00305 -0.00302 -0.00314
N3 -0.00209 0.00548 -0.00958
N4 0.00804 -0.00764 0.00047
N5 -0.00355 0.00310 0.00517
N6 -0.00074 -0.00237 0.00198
N7 -0.00649 -0.00233 -0.00768
N8 0.00051 -0.00038 -0.00128
N9 0.00051 0.00241 -0.00222
K1 -0.00011 -0.00008 -0.00016
K2 -0.00009 0.00011 -0.00010
K3 0.00006 -0.00002 0.00001
K4 0.00002 -0.00007 0.00038
K5 -0.00016 -0.00004 0.00006
K6 0.00005 0.00015 -0.00014
Rb1 -0.00036 0.00104 -0.00062
Rb2 0.00035 0.00039 -0.00113
Rb3 0.00026 -0.00102 -0.00107
Rb4 -0.00002 -0.00024 -0.00016
Rb5 0.00003 -0.00004 0.00037
Rb6 0.00013 0.00015 -0.00006
Rb7 0.00002 0.00012 0.00035
Cs1 -0.00042 0.00121 -0.00092
Cs2 -0.00039 0.00000 -0.00089
Cs3 0.00044 -0.00010 0.00062
Cs4 0.00038 0.00430 0.02260
Cs5 -0.00003 -0.00108 -0.00021
Cs6 0.00012 0.00008 -0.00067
Cs7 -0.00013 0.00001 0.00006
Tl1 -0.00026 0.00026 0.00056
Tl2 0.00003 -0.00008 -0.00008
Tl3 -0.00018 -0.00014 -0.00001
Tl4 0.00011 0.00030 0.00035
Tl5 -0.00005 -0.00015 -0.00018
Tl6 0.00030 -0.00034 -0.00006
Tl7 0.00067 0.00022 -0.00017

Cs5 moved by 0.01500 -0.00002 0.00001
N1 0.01094 -0.00027 0.01101
N2 0.00488 -0.00457 -0.00565
N3 0.02195 -0.01049 0.00655
N4 -0.01274 0.01780 -0.00520
N5 -0.00319 0.00293 0.00347
N6 0.00230 0.00447 -0.00353
N7 -0.00551 -0.00657 -0.01259
N8 0.00226 -0.00104 0.00613
N9 0.00052 -0.00195 0.00255
K1 -0.00008 0.00001 0.00017
K2 -0.00009 0.00012 -0.00009
K3 0.00011 -0.00002 0.00005
K4 -0.00001 -0.00006 0.00044
K5 -0.00005 -0.00019 0.00058
K6 -0.00010 0.00015 0.00010
Rb1 -0.00030 -0.00002 -0.00049
Rb2 0.00003 -0.00002 -0.00018
Rb3 -0.00001 -0.00019 -0.00015
Rb4 -0.00001 -0.00023 -0.00009
Rb5 -0.00002 -0.00012 0.00020
Rb6 0.00012 0.00010 0.00020
Rb7 0.00001 0.00011 0.00040
Cs1 0.00118 -0.00009 -0.00108
Cs2 0.00245 0.00002 -0.00182
Cs3 0.00036 0.00076 0.00115
Cs4 0.00100 0.00017 -0.00039
Cs5 -0.02416 0.00080 -0.00130
Cs6 -0.00212 -0.00174 -0.00059
Cs7 -0.00012 -0.00001 0.00008
Tl1 -0.00035 0.00013 0.00042
Tl2 -0.00014 -0.00005 -0.00004
Tl3 -0.00014 -0.00009 -0.00002
Tl4 0.00013 0.00032 0.00028
Tl5 -0.00007 -0.00012 -0.00023
Tl6 0.00028 -0.00025 -0.00015
Tl7 0.00068 0.00019 -0.00021

Cs5 moved by -0.01500 0.00002 -0.00001
N1 -0.01405 -0.00040 -0.01414
N2 0.00143 -0.00101 -0.00110
N3 -0.01862 0.00753 -0.00545
N4 0.00890 -0.01539 0.00403
N5 -0.00367 0.00374 0.00644
N6 -0.00360 -0.00862 0.00688
N7 0.00860 0.00673 0.01590
N8 -0.00145 -0.00061 -0.00823
N9 0.00011 0.00643 -0.00629
K1 -0.00012 -0.00019 -0.00059
K2 -0.00007 0.00012 -0.00013
K3 0.00008 0.00000 -0.00002
K4 0.00002 -0.00005 0.00037
K5 -0.00028 -0.00003 -0.00077
K6 0.00019 0.00013 -0.00051
Rb1 -0.00003 0.00018 -0.00007
Rb2 0.00010 0.00002 -0.00024
Rb3 0.00010 -0.00016 -0.00007
Rb4 -0.00002 -0.00022 -0.00012
Rb5 -0.00003 -0.00012 0.00019
Rb6 0.00015 0.00007 0.00024
Rb7 0.00004 0.00013 0.00026
Cs1 -0.00186 0.00071 -0.00036
Cs2 -0.00220 0.00017 0.00202
Cs3 -0.00025 -0.00062 -0.00094
Cs4 -0.00089 0.00076 -0.00064
Cs5 0.02462 -0.00088 0.00189
Cs6 0.00226 0.00182 0.00046
Cs7 -0.00012 -0.00004 0.00004
Tl1 -0.00022 0.00035 0.00046
Tl2 0.00020 -0.00029 0.00007
Tl3 -0.00012 -0.00018 0.00008
Tl4 0.00006 0.00024 0.00037
Tl5 -0.00007 -0.00003 -0.00017
Tl6 0.00038 -0.00043 0.00006
Tl7 0.00041 0.00014 0.00011

Cs5 moved by 0.00595 0.01377 0.00000
N1 -0.00818 -0.00191 -0.00760
N2 0.00262 -0.00102 -0.00162
N3 0.02159 -0.01190 0.00583
N4 -0.01221 0.02241 -0.00437
N5 -0.00321 0.00359 0.00550
N6 0.00640 0.00761 -0.00613
N7 0.00471 0.00875 0.00938
N8 0.00084 -0.00253 -0.00293
N9 -0.00547 -0.00368 0.00510
K1 -0.00006 -0.00018 -0.00022
K2 -0.00008 0.00011 -0.00010
K3 0.00011 -0.00002 0.00004
K4 0.00001 -0.00006 0.00043
K5 -0.00059 0.00005 0.00004
K6 0.00055 0.00047 -0.00018
Rb1 -0.00037 0.00047 0.00055
Rb2 0.00005 0.00003 -0.00042
Rb3 0.00001 -0.00020 -0.00021
Rb4 -0.00002 -0.00023 -0.00010
Rb5 -0.00002 -0.00012 0.00020
Rb6 0.00013 0.00010 0.00024
Rb7 0.00000 0.00013 0.00040
Cs1 0.00055 0.00072 -0.00067
Cs2 0.00013 0.00021 -0.00096
Cs3 0.00001 0.00124 0.00164
Cs4 0.00084 0.00027 0.00028
Cs5 -0.00870 -0.02571 -0.00284
Cs6 0.00004 0.00150 -0.00195
Cs7 -0.00010 -0.00001 0.00006
Tl1 -0.00031 0.00014 0.00042
Tl2 -0.00006 -0.00025 0.00039
Tl3 -0.00002 -0.00009 -0.00005
Tl4 0.00012 0.00033 0.00027
Tl5 -0.00009 -0.00006 -0.00029
Tl6 0.00031 -0.00033 -0.00002
Tl7 0.00046 0.00015 -0.00010

Cs5 moved by -0.00595 -0.01377 0.00000
N1 0.00487 0.00137 0.00438
N2 0.00378 -0.00462 -0.00512
N3 -0.01825 0.00904 -0.00475
N4 0.00813 -0.02048 0.00324
N5 -0.00366 0.00308 0.00439
N6 -0.00763 -0.01168 0.00941
N7 -0.00143 -0.00866 -0.00604
N8 0.00007 0.00079 0.00105
N9 0.00610 0.00816 -0.00880
K1 -0.00014 0.00000 -0.00019
K2 -0.00008 0.00013 -0.00012
K3 0.00008 -0.00001 -0.00001
K4 0.00000 -0.00005 0.00038
K5 0.00027 -0.00028 -0.00023
K6 -0.00046 -0.00019 -0.00023
Rb1 0.00004 -0.00031 -0.00110
Rb2 0.00009 -0.00003 0.00000
Rb3 0.00009 -0.00015 -0.00001
Rb4 -0.00001 -0.00022 -0.00011
Rb5 -0.00003 -0.00011 0.00019
Rb6 0.00014 0.00007 0.00020
Rb7 0.00004 0.00011 0.00025
Cs1 -0.00122 -0.00012 -0.00077
Cs2 0.00009 0.00000 0.00121
Cs3 0.00007 -0.00111 -0.00150
Cs4 -0.00073 0.00068 -0.00133
Cs5 0.00919 0.02597 0.00338
Cs6 0.00009 -0.00135 0.00179
Cs7 -0.00013 -0.00004 0.00005
Tl1 -0.00026 0.00033 0.00046
Tl2 0.00012 -0.00010 -0.00036
Tl3 -0.00025 -0.00017 0.00011
Tl4 0.00007 0.00022 0.00037
Tl5 -0.00005 -0.00009 -0.00011
Tl6 0.00035 -0.00035 -0.00007
Tl7 0.00063 0.00018 -0.00001

Cs5 moved by 0.00010 0.00038 0.01499
N1 -0.00227 -0.00011 -0.00205
N2 0.00278 -0.00214 -0.00262
N3 0.00193 0.00047 0.00151
N4 -0.00023 0.00072 -0.00064
N5 -0.00624 0.00521 0.00750
N6 -0.00473 -0.00746 0.00491
N7 0.00054 0.00371 0.00470
N8 0.00704 -0.00553 0.00005
N9 0.00332 0.00538 -0.00231
K1 -0.00009 -0.00004 0.00005
K2 -0.00007 0.00013 -0.00010
K3 0.00011 -0.00001 0.00004
K4 0.00000 -0.00006 0.00044
K5 0.00017 -0.00028 0.00008
K6 -0.00054 -0.00064 0.00045
Rb1 -0.00052 0.00121 0.00166
Rb2 0.00005 -0.00022 -0.00002
Rb3 0.00001 -0.00020 -0.00036
Rb4 -0.00001 -0.00022 -0.00008
Rb5 -0.00002 -0.00013 0.00017
Rb6 0.00014 0.00009 0.00022
Rb7 0.00001 0.00012 0.00029
Cs1 -0.00007 0.00039 -0.00037
Cs2 -0.00109 0.00035 0.00020
Cs3 0.00057 0.00343 0.00163
Cs4 0.00029 -0.00012 -0.00020
Cs5 -0.00158 -0.00373 -0.01483
Cs6 -0.00003 -0.00020 -0.00044
Cs7 -0.00013 -0.00004 0.00007
Tl1 -0.00023 0.00018 0.00027
Tl2 -0.00008 -0.00017 -0.00007
Tl3 -0.00010 -0.00014 -0.00003
Tl4 0.00015 0.00027 0.00029
Tl5 -0.00006 -0.00004 -0.00015
Tl6 0.00032 -0.00027 -0.00009
Tl7 0.00061 0.00007 -0.00018

Cs5 moved by -0.00010 -0.00038 -0.01499
N1 -0.00103 -0.00036 -0.00120
N2 0.00368 -0.00354 -0.00413
N3 0.00192 -0.00333 -0.00025
N4 -0.00370 0.00198 -0.00063
N5 -0.00065 0.00146 0.00224
N6 0.00346 0.00335 -0.00151
N7 0.00260 -0.00348 -0.00122
N8 -0.00639 0.00396 -0.00208
N9 -0.00280 -0.00100 -0.00141
K1 -0.00011 -0.00014 -0.00047
K2 -0.00009 0.00011 -0.00012
K3 0.00007 -0.00002 -0.00001
K4 0.00001 -0.00006 0.00037
K5 -0.00049 0.00005 -0.00027
K6 0.00064 0.00094 -0.00089
Rb1 0.00018 -0.00102 -0.00218
Rb2 0.00008 0.00021 -0.00039
Rb3 0.00009 -0.00016 0.00014
Rb4 -0.00001 -0.00023 -0.00013
Rb5 -0.00003 -0.00011 0.00022
Rb6 0.00012 0.00008 0.00022
Rb7 0.00003 0.00012 0.00036
Cs1 -0.00062 0.00020 -0.00106
Cs2 0.00133 -0.00013 0.00004
Cs3 -0.00051 -0.00336 -0.00149
Cs4 -0.00017 0.00107 -0.00085
Cs5 0.00189 0.00310 0.01536
Cs6 0.00017 0.00029 0.00030
Cs7 -0.00011 -0.00001 0.00004
Tl1 -0.00034 0.00030 0.00061
Tl2 0.00015 -0.00018 0.00010
Tl3 -0.00017 -0.00012 0.00009
Tl4 0.00004 0.00028 0.00035
Tl5 -0.00008 -0.00011 -0.00025
Tl6 0.00034 -0.00041 0.00000
Tl7 0.00048 0.00026 0.00009

Cs6 moved by 0.01500 -0.00002 0.00001
N1 -0.01056 -0.01000 -0.02049
N2 0.01014 0.00025 -0.00590
N3 -0.00910 0.01363 -0.00121
N4 0.01834 -0.00550 0.00476
N5 -0.00183 0.00103 0.00206
N6 0.00994 0.01040 -0.00290
N7 0.01867 0.00232 0.01810
N8 -0.00181 0.00522 0.00609
N9 -0.00569 -0.01600 0.00240
K1 -0.00010 -0.00001 0.00004
K2 -0.00008 0.00012 -0.00003
K3 0.00014 -0.00002 0.00014
K4 -0.00004 -0.00009 0.00051
K5 0.00122 -0.00021 0.00117
K6 -0.00059 -0.00089 -0.00096
Rb1 -0.00012 0.00006 -0.00019
Rb2 0.00002 -0.00001 -0.00025
Rb3 0.00003 -0.00017 -0.00012
Rb4 0.00000 -0.00021 -0.00004
Rb5 -0.00001 -0.00011 0.00019
Rb6 0.00013 0.00008 0.00021
Rb7 0.00001 0.00013 0.00023
Cs1 0.00201 0.00091 -0.00125
Cs2 0.00053 0.00008 0.00011
Cs3 0.00011 0.00085 -0.00082
Cs4 0.00067 0.00110 -0.00060
Cs5 -0.00208 0.00069 -0.00003
Cs6 -0.03070 -0.00345 -0.00037
Cs7 -0.00010 -0.00002 0.00015
Tl1 -0.00023 0.00013 0.00004
Tl2 0.00059 -0.00030 -0.00035
Tl3 -0.00029 -0.00005 -0.00019
Tl4 0.00020 0.00024 0.00008
Tl5 -0.00017 -0.00015 -0.00029
Tl6 0.00037 -0.00022 -0.00020
Tl7 0.00038 0.00012 -0.00010

Cs6 moved by -0.01500 0.00002 -0.00001
N1 0.00723 0.00971 0.01752
N2 -0.00389 -0.00618 -0.00087
N3 0.01294 -0.01646 0.00235
N4 -0.02191 0.00841 -0.00572
N5 -0.00500 0.00562 0.00784
N6 -0.01090 -0.01460 0.00613
N7 -0.01590 -0.00192 -0.01476
N8 0.00264 -0.00695 -0.00801
N9 0.00627 0.02017 -0.00601
K1 -0.00010 -0.00017 -0.00046
K2 -0.00009 0.00011 -0.00019
K3 0.00005 -0.00001 -0.00011
K4 0.00005 -0.00003 0.00030
K5 -0.00154 -0.00003 -0.00137
K6 0.00068 0.00117 0.00055
Rb1 -0.00021 0.00011 -0.00037
Rb2 0.00011 0.00001 -0.00018
Rb3 0.00006 -0.00019 -0.00010
Rb4 -0.00002 -0.00023 -0.00017
Rb5 -0.00004 -0.00013 0.00020
Rb6 0.00014 0.00009 0.00023
Rb7 0.00004 0.00011 0.00042
Cs1 -0.00271 -0.00032 -0.00016
Cs2 -0.00029 0.00011 0.00013
Cs3 -0.00002 -0.00069 0.00100
Cs4 -0.00055 -0.00016 -0.00045
Cs5 0.00229 -0.00114 0.00018
Cs6 0.03059 0.00346 0.00009
Cs7 -0.00014 -0.00003 -0.00003
Tl1 -0.00034 0.00034 0.00083
Tl2 -0.00052 -0.00004 0.00036
Tl3 0.00002 -0.00022 0.00025
Tl4 -0.00001 0.00031 0.00057
Tl5 0.00004 0.00000 -0.00011
Tl6 0.00029 -0.00046 0.00010
Tl7 0.00072 0.00021 -0.00001

Cs6 moved by 0.00595 0.01377 0.00000
N1 -0.00534 0.00332 0.00158
N2 0.01225 0.00149 -0.00672
N3 -0.00629 0.02540 0.00041
N4 0.01665 -0.00877 0.00576
N5 -0.00347 0.00045 0.00345
N6 -0.00365 -0.00478 0.00662
N7 0.00458 0.00045 0.00156
N8 -0.00026 0.00744 0.00511
N9 0.00104 0.00640 -0.00592
K1 -0.00012 0.00005 0.00021
K2 -0.00008 0.00014 -0.00007
K3 0.00007 -0.00003 0.00007
K4 -0.00003 -0.00009 0.00047
K5 0.00147 -0.00035 0.00101
K6 -0.00155 0.00020 0.00120
Rb1 -0.00015 0.00012 -0.00028
Rb2 0.00006 -0.00002 -0.00024
Rb3 0.00006 -0.00017 -0.00010
Rb4 -0.00001 -0.00022 -0.00008
Rb5 -0.00002 -0.00011 0.00017
Rb6 0.00013 0.00008 0.00020
Rb7 -0.00002 0.00013 0.00029
Cs1 0.00047 0.00098 -0.00128
Cs2 -0.00015 0.00420 -0.00005
Cs3 0.00135 0.00120 -0.00049
Cs4 0.00017 0.00125 -0.00058
Cs5 -0.00240 0.00223 -0.00022
Cs6 -0.01537 -0.04180 -0.01031
Cs7 -0.00009 0.00000 0.00009
Tl1 -0.00020 0.00010 0.00017
Tl2 0.00020 0.00056 -0.00159
Tl3 -0.00041 -0.00012 -0.00010
Tl4 0.00014 0.00036 0.00019
Tl5 -0.00008 -0.00017 -0.00031
Tl6 0.00037 -0.00010 -0.00014
Tl7 0.00067 0.00015 -0.00006

Cs6 moved by -0.00595 -0.01377 0.00000
N1 0.00194 -0.00388 -0.00475
N2 -0.00628 -0.00755 -0.00007
N3 0.01033 -0.02739 0.00091
N4 -0.02012 0.01146 -0.00668
N5 -0.00331 0.00625 0.00645
N6 0.00229 0.00046 -0.00322
N7 -0.00138 -0.00012 0.00192
N8 0.00095 -0.00934 -0.00709
N9 -0.00045 -0.00186 0.00228
K1 -0.00008 -0.00023 -0.00063
K2 -0.00008 0.00010 -0.00015
K3 0.00011 0.00000 -0.00004
K4 0.00004 -0.00003 0.00034
K5 -0.00179 0.00013 -0.00122
K6 0.00166 0.00009 -0.00162
Rb1 -0.00018 0.00005 -0.00027
Rb2 0.00007 0.00002 -0.00019
Rb3 0.00004 -0.00018 -0.00011
Rb4 -0.00001 -0.00023 -0.00013
Rb5 -0.00003 -0.00013 0.00022
Rb6 0.00014 0.00009 0.00025
Rb7 0.00007 0.00010 0.00037
Cs1 -0.00118 -0.00037 -0.00015
Cs2 0.00035 -0.00389 0.00027
Cs3 -0.00124 -0.00105 0.00067
Cs4 -0.00005 -0.00030 -0.00044
Cs5 0.00259 -0.00277 0.00040
Cs6 0.01541 0.04148 0.00982
Cs7 -0.00015 -0.00005 0.00002
Tl1 -0.00037 0.00037 0.00071
Tl2 -0.00014 -0.00091 0.00162
Tl3 0.00014 -0.00014 0.00017
Tl4 0.00005 0.00019 0.00045
Tl5 -0.00006 0.00001 -0.00010
Tl6 0.00029 -0.00058 0.00004
Tl7 0.00042 0.00018 -0.00004

Cs6 moved by 0.00010 0.00038 0.01499
N1 -0.00333 0.00491 0.00416
N2 0.00428 -0.00313 -0.00407
N3 -0.00184 0.00788 0.00107
N4 0.00724 -0.00110 0.00238
N5 -0.00433 0.00314 0.00583
N6 -0.00503 -0.00724 0.00613
N7 0.00071 -0.00083 0.00005
N8 0.00120 0.00043 -0.00110
N9 0.00211 0.00855 -0.00520
K1 -0.00011 0.00010 -0.00013
K2 -0.00010 0.00015 -0.00004
K3 0.00017 -0.00001 0.00013
K4 -0.00003 -0.00007 0.00040
K5 0.00157 0.00052 0.00081
K6 -0.00118 0.00217 0.00179
Rb1 -0.00016 -0.00005 0.00018
Rb2 0.00007 -0.00006 -0.00029
Rb3 0.00004 -0.00018 -0.00015
Rb4 0.00000 -0.00020 -0.00008
Rb5 -0.00003 -0.00012 0.00020
Rb6 0.00013 0.00010 0.00019
Rb7 0.00010 -0.00001 0.00030
Cs1 -0.00083 0.00058 -0.00024
Cs2 0.00065 -0.00188 -0.00029
Cs3 -0.00088 0.00006 -0.00005
Cs4 -0.00014 0.00189 0.00005
Cs5 -0.00049 -0.00198 -0.00025
Cs6 -0.00049 -0.01207 -0.01522
Cs7 -0.00018 -0.00004 0.00010
Tl1 -0.00012 0.00036 0.00053
Tl2 0.00021 -0.00141 0.00352
Tl3 -0.00024 -0.00021 -0.00011
Tl4 0.00017 0.00004 0.00028
Tl5 -0.00002 -0.00009 -0.00001
Tl6 0.00027 -0.00035 -0.00044
Tl7 0.00057 0.00016 -0.00043

Cs6 moved by -0.00010 -0.00038 -0.01499
N1 0.00003 -0.00540 -0.00739
N2 0.00219 -0.00246 -0.00266
N3 0.00563 -0.01067 0.00009
N4 -0.01104 0.00380 -0.00360
N5 -0.00251 0.00350 0.00404
N6 0.00370 0.00308 -0.00279
N7 0.00238 0.00113 0.00338
N8 -0.00034 -0.00212 -0.00078
N9 -0.00161 -0.00417 0.00164
K1 -0.00009 -0.00029 -0.00029
K2 -0.00006 0.00009 -0.00017
K3 0.00001 -0.00001 -0.00009
K4 0.00004 -0.00004 0.00041
K5 -0.00192 -0.00076 -0.00101
K6 0.00130 -0.00193 -0.00223
Rb1 -0.00017 0.00022 -0.00071
Rb2 0.00007 0.00005 -0.00014
Rb3 0.00005 -0.00017 -0.00007
Rb4 -0.00003 -0.00024 -0.00013
Rb5 -0.00002 -0.00011 0.00019
Rb6 0.00013 0.00007 0.00025
Rb7 -0.00006 0.00025 0.00036
Cs1 0.00015 0.00001 -0.00119
Cs2 -0.00043 0.00210 0.00055
Cs3 0.00097 0.00009 0.00025
Cs4 0.00025 -0.00091 -0.00107
Cs5 0.00067 0.00150 0.00040
Cs6 0.00057 0.01190 0.01529
Cs7 -0.00006 -0.00001 0.00001
Tl1 -0.00046 0.00011 0.00034
Tl2 -0.00014 0.00114 -0.00368
Tl3 -0.00004 -0.00006 0.00017
Tl4 0.00002 0.00052 0.00036
Tl5 -0.00013 -0.00006 -0.00040
Tl6 0.00040 -0.00032 0.00035
Tl7 0.00052 0.00017 0.00033

Cs7 moved by 0.01500 -0.00002 0.00001
N1 -0.00159 -0.00029 -0.00164
N2 0.00315 -0.00278 -0.00329
N3 0.00192 -0.00148 0.00065
N4 -0.00200 0.00137 -0.00064
N5 -0.00343 0.00336 0.00502
N6 -0.00072 -0.00225 0.00175
N7 0.00156 0.00021 0.00179
N8 0.00053 -0.00092 -0.00105
N9 0.00029 0.00229 -0.00182
K1 -0.00001 -0.00004 -0.00033
K2 0.00352 0.00115 -0.00111
K3 0.00056 0.00198 0.00023
K4 0.00027 -0.00141 0.00043
K5 -0.00008 0.00001 -0.00023
K6 -0.00001 0.00014 -0.00017
Rb1 -0.00015 0.00008 -0.00029
Rb2 0.00005 -0.00001 -0.00022
Rb3 -0.00003 -0.00016 -0.00006
Rb4 0.00279 -0.00015 -0.00028
Rb5 -0.00009 -0.00004 0.00035
Rb6 0.00008 0.00004 0.00028
Rb7 0.00092 0.00099 0.00272
Cs1 -0.00033 0.00029 -0.00071
Cs2 0.00012 0.00005 0.00002
Cs3 0.00007 0.00008 0.00002
Cs4 0.00005 0.00047 -0.00051
Cs5 0.00009 -0.00023 0.00007
Cs6 0.00008 0.00007 -0.00013
Cs7 -0.01102 0.00126 0.00198
Tl1 -0.00050 0.00029 0.00057
Tl2 0.00025 -0.00006 0.00001
Tl3 -0.00031 -0.00048 -0.00024
Tl4 0.00109 -0.00201 -0.00079
Tl5 0.00107 -0.00088 0.00029
Tl6 0.00122 -0.00100 -0.00267
Tl7 0.00059 0.00000 0.00000

Cs7 moved by -0.01500 0.00002 -0.00001
N1 -0.00161 -0.00020 -0.00151
N2 0.00326 -0.00286 -0.00343
N3 0.00182 -0.00130 0.00055
N4 -0.00186 0.00121 -0.00057
N5 -0.00341 0.00329 0.00487
N6 -0.00057 -0.00192 0.00163
N7 0.00150 0.00006 0.00159
N8 0.00034 -0.00078 -0.00087
N9 0.00020 0.00207 -0.00180
K1 -0.00019 -0.00014 -0.00009
K2 -0.00369 -0.00095 0.00093
K3 -0.00037 -0.00200 -0.00020
K4 -0.00025 0.00129 0.00037
K5 -0.00024 -0.00024 0.00004
K6 0.00011 0.00014 -0.00024
Rb1 -0.00017 0.00009 -0.00027
Rb2 0.00009 0.00001 -0.00021
Rb3 0.00012 -0.00020 -0.00015
Rb4 -0.00281 -0.00029 0.00004
Rb5 0.00004 -0.00019 0.00005
Rb6 0.00018 0.00013 0.00017
Rb7 -0.00088 -0.00075 -0.00205
Cs1 -0.00035 0.00030 -0.00072
Cs2 0.00010 0.00016 0.00023
Cs3 0.00002 0.00006 0.00016
Cs4 0.00006 0.00048 -0.00054
Cs5 0.00009 -0.00026 0.00009
Cs6 0.00005 0.00003 -0.00001
Cs7 0.01089 -0.00135 -0.00197
Tl1 -0.00006 0.00019 0.00030
Tl2 -0.00020 -0.00029 0.00003
Tl3 0.00005 0.00019 0.00029
Tl4 -0.00099 0.00263 0.00149
Tl5 -0.00122 0.00071 -0.00068
Tl6 -0.00056 0.00032 0.00260
Tl7 0.00050 0.00033 -0.00010

Cs7 moved by 0.00595 0.01377 0.00000
N1 -0.00156 -0.00024 -0.00149
N2 0.00320 -0.00279 -0.00334
N3 0.00180 -0.00135 0.00055
N4 -0.00185 0.00121 -0.00060
N5 -0.00343 0.00328 0.00494
N6 -0.00057 -0.00197 0.00163
N7 0.00145 0.00009 0.00155
N8 0.00043 -0.00081 -0.00101
N9 0.00019 0.00214 -0.00176
K1 -0.00013 0.00010 -0.00045
K2 0.00236 0.00063 -0.00110
K3 0.00204 0.00446 -0.00001
K4 -0.00116 0.00127 0.00012
K5 -0.00023 -0.00021 -0.00002
K6 0.00002 0.00013 -0.00010
Rb1 -0.00017 0.00009 -0.00028
Rb2 0.00007 0.00000 -0.00020
Rb3 0.00004 -0.00021 -0.00017
Rb4 0.00102 -0.00046 -0.00044
Rb5 0.00005 0.00027 0.00113
Rb6 0.00008 0.00014 -0.00003
Rb7 0.00105 -0.00017 0.00213
Cs1 -0.00034 0.00030 -0.00071
Cs2 0.00009 0.00014 0.00021
Cs3 0.00014 0.00006 0.00014
Cs4 0.00006 0.00049 -0.00055
Cs5 0.00010 -0.00023 0.00006
Cs6 0.00008 0.00008 -0.00011
Cs7 -0.00329 -0.00974 -0.00020
Tl1 -0.00027 0.00039 0.00043
Tl2 0.00010 0.00005 0.00005
Tl3 -0.00036 0.00095 0.00103
Tl4 -0.00139 0.00038 0.00040
Tl5 -0.00066 0.00236 -0.00136
Tl6 0.00030 -0.00100 -0.00023
Tl7 0.00070 0.00017 -0.00022

Cs7 moved by -0.00595 -0.01377 0.00000
N1 -0.00165 -0.00025 -0.00167
N2 0.00322 -0.00284 -0.00338
N3 0.00194 -0.00144 0.00065
N4 -0.00202 0.00138 -0.00062
N5 -0.00342 0.00337 0.00495
N6 -0.00072 -0.00221 0.00175
N7 0.00162 0.00018 0.00183
N8 0.00044 -0.00088 -0.00091
N9 0.00030 0.00223 -0.00186
K1 -0.00007 -0.00028 0.00003
K2 -0.00255 -0.00039 0.00090
K3 -0.00184 -0.00449 0.00005
K4 0.00117 -0.00137 0.00068
K5 -0.00009 -0.00002 -0.00017
K6 0.00007 0.00015 -0.00031
Rb1 -0.00015 0.00008 -0.00027
Rb2 0.00007 0.00000 -0.00022
Rb3 0.00006 -0.00015 -0.00005
Rb4 -0.00104 0.00001 0.00023
Rb5 -0.00010 -0.00051 -0.00075
Rb6 0.00018 0.00003 0.00048
Rb7 -0.00101 0.00040 -0.00147
Cs1 -0.00034 0.00030 -0.00072
Cs2 0.00013 0.00007 0.00003
Cs3 -0.00006 0.00008 0.00005
Cs4 0.00005 0.00046 -0.00050
Cs5 0.00008 -0.00026 0.00009
Cs6 0.00005 0.00002 -0.00004
Cs7 0.00303 0.00970 0.00025
Tl1 -0.00031 0.00009 0.00046
Tl2 -0.00003 -0.00040 -0.00001
Tl3 0.00007 -0.00117 -0.00092
Tl4 0.00158 0.00016 0.00023
Tl5 0.00055 -0.00255 0.00100
Tl6 0.00037 0.00031 0.00010
Tl7 0.00040 0.00017 0.00012

Cs7 moved by 0.00010 0.00038 0.01499
N1 -0.00150 -0.00023 -0.00143
N2 0.00330 -0.00290 -0.00351
N3 0.00167 -0.00119 0.00052
N4 -0.00177 0.00111 -0.00060
N5 -0.00339 0.00325 0.00468
N6 -0.00030 -0.00162 0.00142
N7 0.00140 0.00010 0.00144
N8 0.00024 -0.00066 -0.00072
N9 -0.00001 0.00179 -0.00168
K1 -0.00010 -0.00030 0.00008
K2 -0.00098 -0.00054 -0.00004
K3 0.00018 0.00010 -0.00069
K4 -0.00006 -0.00029 0.00034
K5 -0.00042 -0.00019 0.00031
K6 0.00009 0.00010 -0.00003
Rb1 -0.00017 0.00008 -0.00032
Rb2 0.00009 0.00002 -0.00022
Rb3 0.00007 -0.00024 -0.00031
Rb4 -0.00016 -0.00061 0.00065
Rb5 0.00024 0.00092 0.00124
Rb6 0.00016 -0.00035 0.00128
Rb7 0.00266 0.00116 0.00305
Cs1 -0.00035 0.00031 -0.00072
Cs2 0.00014 0.00007 0.00031
Cs3 0.00022 -0.00001 0.00022
Cs4 0.00005 0.00046 -0.00053
Cs5 0.00011 -0.00024 0.00009
Cs6 0.00016 0.00005 -0.00002
Cs7 0.00187 -0.00143 -0.01443
Tl1 -0.00027 -0.00006 0.00020
Tl2 0.00007 -0.00066 0.00040
Tl3 -0.00051 0.00117 0.00056
Tl4 -0.00150 0.00137 0.00098
Tl5 0.00043 -0.00235 0.00130
Tl6 -0.00259 0.00150 0.00603
Tl7 0.00090 0.00033 0.00014

Cs7 moved by -0.00010 -0.00038 -0.01499
N1 -0.00170 -0.00025 -0.00173
N2 0.00311 -0.00273 -0.00321
N3 0.00207 -0.00159 0.00068
N4 -0.00209 0.00148 -0.00062
N5 -0.00347 0.00340 0.00520
N6 -0.00100 -0.00255 0.00196
N7 0.00166 0.00017 0.00194
N8 0.00064 -0.00104 -0.00119
N9 0.00050 0.00258 -0.00194
K1 -0.00010 0.00011 -0.00049
K2 0.00082 0.00078 -0.00019
K3 0.00000 -0.00012 0.00072
K4 0.00007 0.00018 0.00047
K5 0.00010 -0.00005 -0.00050
K6 0.00001 0.00018 -0.00039
Rb1 -0.00016 0.00009 -0.00023
Rb2 0.00005 -0.00002 -0.00021
Rb3 0.00002 -0.00011 0.00010
Rb4 0.00014 0.00016 -0.00086
Rb5 -0.00030 -0.00117 -0.00086
Rb6 0.00010 0.00053 -0.00086
Rb7 -0.00257 -0.00090 -0.00237
Cs1 -0.00032 0.00028 -0.00071
Cs2 0.00008 0.00014 -0.00006
Cs3 -0.00013 0.00015 -0.00003
Cs4 0.00006 0.00049 -0.00052
Cs5 0.00007 -0.00024 0.00007
Cs6 -0.00002 0.00005 -0.00012
Cs7 -0.00201 0.00132 0.01427
Tl1 -0.00030 0.00054 0.00067
Tl2 -0.00001 0.00032 -0.00037
Tl3 0.00022 -0.00140 -0.00048
Tl4 0.00170 -0.00082 -0.00035
Tl5 -0.00055 0.00216 -0.00167
Tl6 0.00311 -0.00214 -0.00589
Tl7 0.00019 0.00000 -0.00023

Tl1 moved by 0.01500 -0.00002 0.00001
N1 -0.00133 -0.00033 -0.00143
N2 0.00287 -0.00279 -0.00318
N3 0.00143 -0.00112 0.00040
N4 -0.00169 0.00111 -0.00056
N5 -0.00297 0.00376 0.00535
N6 0.00045 -0.00111 0.00058
N7 0.00144 0.00020 0.00156
N8 0.00093 -0.00094 -0.00142
N9 -0.00088 0.00067 -0.00117
K1 0.00830 -0.00051 -0.00052
K2 0.00052 0.00125 -0.00230
K3 -0.00017 0.00002 -0.00014
K4 0.00031 0.00006 0.00016
K5 0.00113 0.00131 0.00058
K6 0.00471 -0.00433 -0.00413
Rb1 -0.00016 0.00009 -0.00026
Rb2 0.00006 -0.00001 -0.00020
Rb3 0.00006 -0.00017 -0.00011
Rb4 -0.00003 -0.00023 -0.00017
Rb5 0.00000 -0.00012 0.00025
Rb6 0.00014 0.00008 0.00021
Rb7 0.00055 -0.00019 0.00025
Cs1 -0.00044 0.00037 -0.00079
Cs2 0.00019 0.00000 0.00128
Cs3 -0.00040 0.00025 0.00002
Cs4 0.00006 0.00045 -0.00055
Cs5 0.00003 -0.00025 0.00013
Cs6 0.00012 0.00012 0.00010
Cs7 -0.00034 0.00009 0.00006
Tl1 -0.03373 -0.00644 -0.00491
Tl2 0.00208 -0.00380 0.00190
Tl3 0.00051 -0.00144 -0.00266
Tl4 0.00031 0.00075 0.00089
Tl5 0.00760 -0.00036 0.01035
Tl6 0.00067 0.00005 -0.00048
Tl7 0.00763 0.01346 0.00092

Tl1 moved by -0.01500 0.00002 -0.00001
N1 -0.00187 -0.00015 -0.00172
N2 0.00353 -0.00284 -0.00353
N3 0.00231 -0.00167 0.00080
N4 -0.00218 0.00148 -0.00066
N5 -0.00388 0.00289 0.00454
N6 -0.00175 -0.00307 0.00280
N7 0.00162 0.00007 0.00182
N8 -0.00005 -0.00076 -0.00050
N9 0.00137 0.00369 -0.00244
K1 -0.00812 0.00030 0.00006
K2 -0.00069 -0.00100 0.00206
K3 0.00035 -0.00005 0.00016
K4 -0.00030 -0.00018 0.00065
K5 -0.00145 -0.00150 -0.00076
K6 -0.00475 0.00476 0.00385
Rb1 -0.00017 0.00008 -0.00029
Rb2 0.00008 0.00001 -0.00022
Rb3 0.00004 -0.00019 -0.00011
Rb4 0.00000 -0.00022 -0.00004
Rb5 -0.00005 -0.00011 0.00014
Rb6 0.00012 0.00009 0.00024
Rb7 -0.00051 0.00043 0.00041
Cs1 -0.00024 0.00023 -0.00064
Cs2 0.00002 0.00021 -0.00105
Cs3 0.00048 -0.00011 0.00017
Cs4 0.00006 0.00050 -0.00050
Cs5 0.00015 -0.00024 0.00002
Cs6 0.00001 -0.00002 -0.00024
Cs7 0.00010 -0.00014 0.00004
Tl1 0.03325 0.00724 0.00607
Tl2 -0.00203 0.00340 -0.00185
Tl3 -0.00081 0.00119 0.00272
Tl4 -0.00011 -0.00020 -0.00026
Tl5 -0.00786 0.00018 -0.01107
Tl6 -0.00002 -0.00075 0.00038
Tl7 -0.00668 -0.01354 -0.00105

Tl1 moved by 0.00595 0.01377 0.00000
N1 -0.00172 -0.00040 -0.00184
N2 0.00276 -0.00252 -0.00291
N3 0.00185 -0.00137 0.00082
N4 -0.00197 0.00137 -0.00074
N5 -0.00352 0.00374 0.00564
N6 -0.00104 -0.00288 0.00247
N7 0.00183 0.00018 0.00234
N8 0.00125 -0.00137 -0.00162
N9 0.00058 0.00288 -0.00249
K1 0.00341 -0.00098 -0.00020
K2 0.00125 0.00171 -0.00443
K3 0.00047 0.00007 0.00014
K4 0.00003 -0.00001 0.00039
K5 0.00145 0.00281 0.00183
K6 -0.00228 0.00100 0.00099
Rb1 -0.00017 0.00008 -0.00027
Rb2 0.00006 0.00000 -0.00021
Rb3 0.00006 -0.00017 -0.00012
Rb4 -0.00001 -0.00025 -0.00019
Rb5 0.00000 -0.00010 0.00023
Rb6 0.00013 0.00007 0.00020
Rb7 -0.00024 0.00160 0.00006
Cs1 -0.00034 0.00034 -0.00077
Cs2 0.00023 -0.00035 0.00038
Cs3 -0.00017 0.00044 -0.00003
Cs4 0.00007 0.00046 -0.00055
Cs5 -0.00004 -0.00030 0.00005
Cs6 -0.00001 -0.00001 0.00011
Cs7 -0.00015 0.00015 -0.00022
Tl1 -0.01967 -0.04919 -0.01383
Tl2 -0.00455 0.01153 -0.00448
Tl3 -0.00140 0.00708 0.00657
Tl4 0.00087 0.00100 0.00130
Tl5 0.00450 0.00074 0.00685
Tl6 0.00022 0.00055 0.00061
Tl7 0.01625 0.02206 0.00390

Tl1 moved by -0.00595 -0.01377 0.00000
N1 -0.00148 -0.00008 -0.00131
N2 0.00366 -0.00311 -0.00381
N3 0.00189 -0.00141 0.00038
N4 -0.00190 0.00122 -0.00048
N5 -0.00333 0.00291 0.00425
N6 -0.00026 -0.00132 0.00091
N7 0.00123 0.00009 0.00103
N8 -0.00036 -0.00034 -0.00029
N9 -0.00008 0.00150 -0.00112
K1 -0.00360 0.00077 -0.00022
K2 -0.00139 -0.00147 0.00414
K3 -0.00029 -0.00009 -0.00011
K4 -0.00002 -0.00010 0.00042
K5 -0.00169 -0.00292 -0.00193
K6 0.00237 -0.00074 -0.00141
Rb1 -0.00016 0.00009 -0.00028
Rb2 0.00007 0.00000 -0.00022
Rb3 0.00004 -0.00019 -0.00010
Rb4 -0.00002 -0.00020 -0.00001
Rb5 -0.00005 -0.00014 0.00016
Rb6 0.00014 0.00010 0.00024
Rb7 0.00026 -0.00131 0.00057
Cs1 -0.00033 0.00026 -0.00066
Cs2 -0.00002 0.00056 -0.00015
Cs3 0.00025 -0.00030 0.00021
Cs4 0.00004 0.00049 -0.00050
Cs5 0.00022 -0.00019 0.00011
Cs6 0.00014 0.00011 -0.00025
Cs7 -0.00007 -0.00020 0.00033
Tl1 0.01960 0.05111 0.01502
Tl2 0.00486 -0.01228 0.00469
Tl3 0.00123 -0.00744 -0.00670
Tl4 -0.00069 -0.00048 -0.00067
Tl5 -0.00464 -0.00078 -0.00731
Tl6 0.00043 -0.00128 -0.00070
Tl7 -0.01605 -0.02283 -0.00422

Tl1 moved by 0.00010 0.00038 0.01499
N1 -0.00256 -0.00030 -0.00250
N2 0.00333 -0.00260 -0.00312
N3 0.00293 -0.00208 0.00110
N4 -0.00244 0.00184 -0.00069
N5 -0.00375 0.00361 0.00572
N6 -0.00261 -0.00505 0.00414
N7 0.00221 0.00004 0.00293
N8 0.00059 -0.00131 -0.00159
N9 0.00233 0.00554 -0.00374
K1 0.00029 -0.00022 -0.00045
K2 -0.00199 -0.00253 0.00431
K3 -0.00042 0.00013 -0.00016
K4 0.00014 0.00002 0.00038
K5 0.00063 0.00136 0.00137
K6 -0.00409 0.00354 0.00157
Rb1 -0.00017 0.00008 -0.00026
Rb2 0.00009 0.00000 -0.00020
Rb3 0.00005 -0.00019 -0.00011
Rb4 -0.00003 -0.00022 -0.00011
Rb5 0.00000 -0.00011 0.00029
Rb6 0.00010 0.00008 0.00025
Rb7 -0.00030 0.00009 0.00083
Cs1 -0.00026 0.00013 -0.00070
Cs2 0.00135 -0.00055 0.00813
Cs3 0.00011 0.00045 -0.00030
Cs4 0.00006 0.00053 -0.00065
Cs5 0.00007 -0.00026 -0.00009
Cs6 -0.00033 -0.00008 0.00004
Cs7 0.00002 -0.00010 -0.00019
Tl1 -0.00605 -0.01438 -0.03820
Tl2 0.00112 -0.00240 0.00150
Tl3 -0.00338 0.00785 0.00700
Tl4 0.00037 0.00004 0.00047
Tl5 0.00936 -0.00018 0.01415
Tl6 0.00029 0.00084 -0.00003
Tl7 0.00294 0.00634 -0.00110

Tl1 moved by -0.00010 -0.00038 -0.01499
N1 -0.00065 -0.00018 -0.00068
N2 0.00308 -0.00303 -0.00360
N3 0.00082 -0.00071 0.00011
N4 -0.00144 0.00075 -0.00054
N5 -0.00310 0.00303 0.00416
N6 0.00132 0.00087 -0.00076
N7 0.00086 0.00023 0.00047
N8 0.00029 -0.00039 -0.00032
N9 -0.00184 -0.00118 0.00011
K1 -0.00051 0.00004 0.00004
K2 0.00194 0.00288 -0.00470
K3 0.00061 -0.00016 0.00019
K4 -0.00013 -0.00013 0.00043
K5 -0.00092 -0.00154 -0.00155
K6 0.00412 -0.00321 -0.00198
Rb1 -0.00015 0.00009 -0.00029
Rb2 0.00004 -0.00001 -0.00022
Rb3 0.00005 -0.00017 -0.00011
Rb4 0.00000 -0.00023 -0.00010
Rb5 -0.00005 -0.00012 0.00010
Rb6 0.00017 0.00009 0.00019
Rb7 0.00034 0.00016 -0.00017
Cs1 -0.00042 0.00046 -0.00074
Cs2 -0.00108 0.00071 -0.00754
Cs3 -0.00002 -0.00031 0.00048
Cs4 0.00005 0.00043 -0.00040
Cs5 0.00012 -0.00023 0.00025
Cs6 0.00047 0.00018 -0.00018
Cs7 -0.00025 0.00004 0.00029
Tl1 0.00574 0.01502 0.03968
Tl2 -0.00108 0.00207 -0.00149
Tl3 0.00325 -0.00844 -0.00716
Tl4 -0.00019 0.00049 0.00015
Tl5 -0.01001 -0.00002 -0.01512
Tl6 0.00038 -0.00153 -0.00009
Tl7 -0.00182 -0.00595 0.00109

Tl2 moved by 0.01500 -0.00002 0.00001
N1 -0.00126 -0.00021 -0.00202
N2 0.00247 -0.00208 -0.00250
N3 0.00207 -0.00194 0.00101
N4 -0.00271 0.00164 -0.00087
N5 -0.00382 0.00411 0.00589
N6 -0.00158 -0.00434 0.00319
N7 0.00232 0.00019 0.00251
N8 0.00159 -0.00203 -0.00223
N9 0.00117 0.00397 -0.00263
K1 0.00124 0.00145 -0.00065
K2 0.00017 0.00028 -0.00002
K3 -0.00010 -0.00004 0.00019
K4 0.00014 -0.00012 0.00064
K5 0.00017 0.00076 -0.00068
K6 0.00096 -0.00139 -0.00033
Rb1 -0.00018 0.00012 -0.00033
Rb2 0.00008 -0.00002 -0.00020
Rb3 0.00006 -0.00018 -0.00010
Rb4 0.00001 -0.00024 -0.00008
Rb5 -0.00004 -0.00013 0.00009
Rb6 0.00012 0.00010 0.00025
Rb7 0.00240 -0.00144 -0.00176
Cs1 -0.00033 0.00031 -0.00060
Cs2 -0.00007 -0.00023 -0.00064
Cs3 0.00248 0.00040 0.00082
Cs4 0.00010 0.00045 -0.00052
Cs5 -0.00008 -0.00027 -0.00003
Cs6 0.00062 -0.00001 0.00010
Cs7 0.00010 -0.00005 0.00010
Tl1 0.00179 -0.00576 0.00167
Tl2 -0.03287 0.00343 -0.01748
Tl3 0.00084 -0.00065 0.00223
Tl4 0.00056 0.00089 0.00113
Tl5 0.00037 -0.00037 -0.00045
Tl6 0.00389 0.00619 0.00607
Tl7 0.01728 -0.00281 0.00825

Tl2 moved by -0.01500 0.00002 -0.00001
N1 -0.00195 -0.00027 -0.00114
N2 0.00394 -0.00355 -0.00421
N3 0.00166 -0.00084 0.00018
N4 -0.00114 0.00094 -0.00036
N5 -0.00304 0.00253 0.00399
N6 0.00029 0.00019 0.00019
N7 0.00074 0.00007 0.00089
N8 -0.00071 0.00034 0.00031
N9 -0.00069 0.00037 -0.00099
K1 -0.00139 -0.00157 0.00020
K2 -0.00033 -0.00005 -0.00021
K3 0.00029 0.00001 -0.00016
K4 -0.00013 0.00001 0.00016
K5 -0.00052 -0.00102 0.00052
K6 -0.00088 0.00164 -0.00007
Rb1 -0.00015 0.00005 -0.00022
Rb2 0.00005 0.00002 -0.00022
Rb3 0.00004 -0.00018 -0.00012
Rb4 -0.00003 -0.00020 -0.00013
Rb5 -0.00001 -0.00011 0.00030
Rb6 0.00014 0.00008 0.00019
Rb7 -0.00230 0.00163 0.00234
Cs1 -0.00035 0.00029 -0.00083
Cs2 0.00029 0.00044 0.00088
Cs3 -0.00229 -0.00024 -0.00055
Cs4 0.00002 0.00050 -0.00053
Cs5 0.00026 -0.00022 0.00019
Cs6 -0.00049 0.00011 -0.00025
Cs7 -0.00035 0.00000 0.00001
Tl1 -0.00230 0.00630 -0.00082
Tl2 0.03343 -0.00387 0.01804
Tl3 -0.00108 0.00037 -0.00211
Tl4 -0.00038 -0.00034 -0.00050
Tl5 -0.00053 0.00021 0.00005
Tl6 -0.00318 -0.00696 -0.00624
Tl7 -0.01697 0.00330 -0.00880

Tl2 moved by 0.00595 0.01377 0.00000
N1 -0.00092 -0.00003 -0.00114
N2 0.00295 -0.00228 -0.00293
N3 0.00145 -0.00164 0.00060
N4 -0.00186 0.00123 -0.00071
N5 -0.00324 0.00364 0.00503
N6 -0.00021 -0.00136 0.00131
N7 0.00149 -0.00011 0.00131
N8 0.00069 -0.00121 -0.00144
N9 -0.00036 0.00137 -0.00127
K1 0.00216 0.00208 -0.00098
K2 -0.00033 -0.00029 -0.00012
K3 -0.00004 0.00028 -0.00003
K4 0.00002 0.00019 0.00052
K5 0.00074 0.00090 -0.00061
K6 -0.00034 0.00242 -0.00092
Rb1 -0.00017 0.00010 -0.00031
Rb2 0.00007 -0.00001 -0.00021
Rb3 0.00005 -0.00019 -0.00010
Rb4 -0.00002 -0.00022 -0.00022
Rb5 -0.00003 -0.00013 0.00016
Rb6 0.00013 0.00009 0.00027
Rb7 -0.00036 0.00013 0.00077
Cs1 -0.00039 0.00027 -0.00071
Cs2 -0.00050 0.00307 0.00394
Cs3 0.00123 0.00020 0.00073
Cs4 0.00006 0.00050 -0.00061
Cs5 0.00013 -0.00038 0.00004
Cs6 0.00017 0.00081 -0.00118
Cs7 0.00008 0.00014 -0.00038
Tl1 -0.00286 0.01137 -0.00151
Tl2 -0.00966 -0.02951 -0.00920
Tl3 -0.00072 -0.00089 -0.00239
Tl4 0.00047 0.00049 0.00082
Tl5 0.00004 -0.00076 -0.00051
Tl6 0.00592 0.01270 0.01049
Tl7 0.00412 -0.00300 0.00150

Tl2 moved by -0.00595 -0.01377 0.00000
N1 -0.00230 -0.00046 -0.00203
N2 0.00346 -0.00335 -0.00379
N3 0.00229 -0.00114 0.00060
N4 -0.00200 0.00136 -0.00051
N5 -0.00361 0.00301 0.00486
N6 -0.00109 -0.00283 0.00209
N7 0.00158 0.00039 0.00209
N8 0.00019 -0.00049 -0.00048
N9 0.00086 0.00300 -0.00236
K1 -0.00224 -0.00216 0.00050
K2 0.00017 0.00052 -0.00010
K3 0.00023 -0.00031 0.00007
K4 -0.00001 -0.00030 0.00029
K5 -0.00114 -0.00118 0.00045
K6 0.00047 -0.00221 0.00052
Rb1 -0.00016 0.00007 -0.00024
Rb2 0.00006 0.00001 -0.00022
Rb3 0.00005 -0.00016 -0.00012
Rb4 0.00000 -0.00023 0.00001
Rb5 -0.00002 -0.00011 0.00023
Rb6 0.00013 0.00008 0.00017
Rb7 0.00040 0.00012 -0.00011
Cs1 -0.00029 0.00033 -0.00072
Cs2 0.00070 -0.00284 -0.00362
Cs3 -0.00112 -0.00007 -0.00053
Cs4 0.00005 0.00045 -0.00044
Cs5 0.00005 -0.00011 0.00012
Cs6 -0.00004 -0.00072 0.00106
Cs7 -0.00031 -0.00020 0.00050
Tl1 0.00209 -0.01053 0.00224
Tl2 0.01001 0.02915 0.00973
Tl3 0.00047 0.00059 0.00247
Tl4 -0.00027 0.00006 -0.00018
Tl5 -0.00020 0.00062 0.00010
Tl6 -0.00548 -0.01377 -0.01108
Tl7 -0.00300 0.00338 -0.00157

Tl2 moved by 0.00010 0.00038 0.01499
N1 -0.00427 -0.00110 -0.00396
N2 0.00343 -0.00297 -0.00345
N3 0.00437 -0.00366 0.00170
N4 -0.00405 0.00367 -0.00110
N5 -0.00378 0.00347 0.00583
N6 -0.00296 -0.00626 0.00375
N7 0.00410 0.00084 0.00424
N8 0.00055 -0.00135 -0.00109
N9 0.00282 0.00648 -0.00345
K1 -0.00059 -0.00023 -0.00018
K2 -0.00036 -0.00014 0.00017
K3 0.00037 -0.00012 0.00037
K4 0.00014 0.00007 0.00022
K5 0.00006 -0.00017 -0.00008
K6 -0.00033 -0.00087 0.00000
Rb1 -0.00017 0.00007 -0.00021
Rb2 0.00006 0.00000 -0.00020
Rb3 0.00005 -0.00016 -0.00015
Rb4 0.00001 -0.00017 0.00004
Rb5 -0.00002 -0.00015 0.00009
Rb6 0.00014 0.00009 0.00025
Rb7 -0.00207 0.00106 0.00163
Cs1 -0.00017 -0.00003 -0.00069
Cs2 -0.00091 0.00491 0.00519
Cs3 0.00189 0.00070 0.00054
Cs4 0.00005 0.00047 -0.00043
Cs5 0.00004 0.00019 -0.00001
Cs6 -0.00029 -0.00155 0.00362
Cs7 -0.00012 0.00001 0.00042
Tl1 0.00150 -0.00522 0.00204
Tl2 -0.01763 -0.00361 -0.04214
Tl3 0.00191 -0.00371 0.01279
Tl4 0.00014 0.00137 0.00012
Tl5 0.00001 -0.00051 -0.00009
Tl6 0.00565 0.01071 0.01034
Tl7 0.01038 -0.00213 0.00390

Tl2 moved by -0.00010 -0.00038 -0.01499
N1 0.00106 0.00061 0.00080
N2 0.00299 -0.00266 -0.00328
N3 -0.00062 0.00086 -0.00050
N4 0.00017 -0.00107 -0.00011
N5 -0.00307 0.00317 0.00405
N6 0.00165 0.00208 -0.00037
N7 -0.00102 -0.00057 -0.00085
N8 0.00032 -0.00033 -0.00082
N9 -0.00232 -0.00211 -0.00017
K1 0.00040 0.00004 -0.00024
K2 0.00020 0.00038 -0.00039
K3 -0.00019 0.00010 -0.00035
K4 -0.00013 -0.00018 0.00059
K5 -0.00039 -0.00005 -0.00010
K6 0.00043 0.00115 -0.00041
Rb1 -0.00016 0.00010 -0.00034
Rb2 0.00008 -0.00001 -0.00022
Rb3 0.00005 -0.00019 -0.00007
Rb4 -0.00004 -0.00028 -0.00025
Rb5 -0.00003 -0.00008 0.00030
Rb6 0.00012 0.00009 0.00019
Rb7 0.00217 -0.00085 -0.00101
Cs1 -0.00051 0.00063 -0.00075
Cs2 0.00109 -0.00455 -0.00479
Cs3 -0.00176 -0.00054 -0.00035
Cs4 0.00006 0.00048 -0.00062
Cs5 0.00015 -0.00067 0.00017
Cs6 0.00043 0.00159 -0.00359
Cs7 -0.00011 -0.00007 -0.00032
Tl1 -0.00208 0.00572 -0.00110
Tl2 0.01810 0.00334 0.04280
Tl3 -0.00224 0.00366 -0.01343
Tl4 0.00005 -0.00083 0.00050
Tl5 -0.00016 0.00037 -0.00035
Tl6 -0.00522 -0.01183 -0.01067
Tl7 -0.00948 0.00250 -0.00396

Tl3 moved by 0.01500 -0.00002 0.00001
N1 -0.00248 -0.00049 -0.00215
N2 0.00322 -0.00277 -0.00338
N3 0.00224 -0.00159 0.00081
N4 -0.00194 0.00159 -0.00094
N5 -0.00353 0.00319 0.00534
N6 -0.00112 -0.00321 0.00255
N7 0.00192 0.00022 0.00226
N8 0.00055 -0.00114 -0.00116
N9 0.00095 0.00365 -0.00257
K1 0.00103 0.00168 0.00112
K2 -0.00016 0.00083 -0.00018
K3 0.00450 0.00089 -0.00358
K4 0.00022 -0.00021 0.00116
K5 0.00016 -0.00048 0.00019
K6 -0.00006 0.00026 -0.00029
Rb1 -0.00018 0.00005 -0.00025
Rb2 0.00008 0.00002 -0.00019
Rb3 0.00004 -0.00016 -0.00014
Rb4 -0.00002 -0.00028 -0.00017
Rb5 0.00005 -0.00011 0.00018
Rb6 0.00009 0.00005 0.00018
Rb7 0.00243 -0.00312 0.00105
Cs1 -0.00025 0.00020 -0.00065
Cs2 0.00007 0.00023 0.00021
Cs3 0.00045 0.00010 0.00015
Cs4 0.00005 0.00052 -0.00048
Cs5 0.00008 -0.00011 0.00011
Cs6 -0.00009 -0.00018 -0.00016
Cs7 -0.00030 -0.00019 -0.00031
Tl1 0.00041 -0.00148 -0.00284
Tl2 0.00099 -0.00122 0.00209
Tl3 -0.04920 -0.00389 0.00864
Tl4 0.01364 0.00748 0.00705
Tl5 0.00760 -0.00606 0.00096
Tl6 0.00158 0.00308 -0.00250
Tl7 0.01696 0.00263 -0.01212

Tl3 moved by -0.01500 0.00002 -0.00001
N1 -0.00073 0.00001 -0.00101
N2 0.00319 -0.00286 -0.00334
N3 0.00150 -0.00120 0.00039
N4 -0.00193 0.00100 -0.00028
N5 -0.00332 0.00346 0.00455
N6 -0.00016 -0.00096 0.00083
N7 0.00115 0.00004 0.00113
N8 0.00033 -0.00055 -0.00076
N9 -0.00046 0.00069 -0.00105
K1 -0.00116 -0.00181 -0.00148
K2 0.00000 -0.00060 -0.00004
K3 -0.00416 -0.00087 0.00346
K4 -0.00020 0.00010 -0.00037
K5 -0.00049 0.00027 -0.00039
K6 0.00016 0.00002 -0.00013
Rb1 -0.00015 0.00012 -0.00030
Rb2 0.00005 -0.00002 -0.00023
Rb3 0.00005 -0.00020 -0.00008
Rb4 0.00000 -0.00016 -0.00004
Rb5 -0.00010 -0.00013 0.00021
Rb6 0.00017 0.00012 0.00026
Rb7 -0.00228 0.00326 -0.00036
Cs1 -0.00043 0.00039 -0.00078
Cs2 0.00015 -0.00002 0.00004
Cs3 -0.00036 0.00004 0.00002
Cs4 0.00006 0.00043 -0.00057
Cs5 0.00010 -0.00038 0.00004
Cs6 0.00022 0.00028 0.00002
Cs7 0.00006 0.00012 0.00042
Tl1 -0.00091 0.00196 0.00373
Tl2 -0.00092 0.00089 -0.00212
Tl3 0.04990 0.00379 -0.00847
Tl4 -0.01406 -0.00736 -0.00677
Tl5 -0.00806 0.00625 -0.00142
Tl6 -0.00084 -0.00378 0.00241
Tl7 -0.01638 -0.00238 0.01247

Tl3 moved by 0.00595 0.01377 0.00000
N1 -0.00211 -0.00044 -0.00192
N2 0.00309 -0.00262 -0.00321
N3 0.00221 -0.00159 0.00081
N4 -0.00207 0.00149 -0.00084
N5 -0.00361 0.00326 0.00501
N6 -0.00095 -0.00290 0.00235
N7 0.00179 0.00013 0.00204
N8 0.00046 -0.00089 -0.00114
N9 0.00080 0.00344 -0.00237
K1 0.00173 0.00119 0.00079
K2 0.00049 0.00513 -0.00151
K3 0.00232 0.00100 -0.00174
K4 -0.00006 0.00006 0.00022
K5 -0.00036 -0.00044 0.00034
K6 0.00011 -0.00010 -0.00024
Rb1 -0.00015 0.00006 -0.00027
Rb2 0.00007 0.00001 -0.00020
Rb3 0.00004 -0.00016 -0.00012
Rb4 0.00001 -0.00030 -0.00031
Rb5 0.00000 -0.00012 0.00018
Rb6 0.00012 0.00006 0.00020
Rb7 -0.00156 0.00068 -0.00021
Cs1 -0.00028 0.00021 -0.00065
Cs2 -0.00014 0.00043 0.00006
Cs3 0.00033 0.00015 0.00010
Cs4 0.00005 0.00052 -0.00050
Cs5 0.00013 -0.00017 0.00008
Cs6 0.00008 -0.00006 -0.00018
Cs7 -0.00049 0.00108 0.00104
Tl1 -0.00125 0.00738 0.00651
Tl2 -0.00004 -0.00111 -0.00253
Tl3 -0.02304 -0.03706 0.00440
Tl4 0.01288 0.00551 0.00734
Tl5 -0.00317 0.00183 -0.00180
Tl6 0.00324 0.01405 -0.00525
Tl7 0.00931 0.00027 -0.00650

Tl3 moved by -0.00595 -0.01377 0.00000
N1 -0.00109 -0.00004 -0.00123
N2 0.00332 -0.00301 -0.00351
N3 0.00152 -0.00119 0.00038
N4 -0.00179 0.00109 -0.00038
N5 -0.00325 0.00338 0.00488
N6 -0.00034 -0.00128 0.00104
N7 0.00127 0.00013 0.00134
N8 0.00042 -0.00081 -0.00077
N9 -0.00030 0.00093 -0.00125
K1 -0.00186 -0.00134 -0.00115
K2 -0.00063 -0.00465 0.00123
K3 -0.00209 -0.00105 0.00173
K4 0.00007 -0.00018 0.00059
K5 0.00003 0.00021 -0.00053
K6 -0.00001 0.00038 -0.00017
Rb1 -0.00017 0.00011 -0.00028
Rb2 0.00006 -0.00001 -0.00022
Rb3 0.00006 -0.00019 -0.00010
Rb4 -0.00003 -0.00015 0.00010
Rb5 -0.00005 -0.00011 0.00021
Rb6 0.00014 0.00011 0.00024
Rb7 0.00162 -0.00044 0.00087
Cs1 -0.00040 0.00039 -0.00078
Cs2 0.00036 -0.00022 0.00018
Cs3 -0.00024 0.00000 0.00008
Cs4 0.00006 0.00043 -0.00055
Cs5 0.00005 -0.00032 0.00007
Cs6 0.00005 0.00016 0.00004
Cs7 0.00027 -0.00118 -0.00098
Tl1 0.00062 -0.00682 -0.00547
Tl2 0.00013 0.00081 0.00254
Tl3 0.02342 0.03725 -0.00454
Tl4 -0.01320 -0.00504 -0.00697
Tl5 0.00303 -0.00201 0.00137
Tl6 -0.00275 -0.01545 0.00551
Tl7 -0.00833 0.00010 0.00649

Tl3 moved by 0.00010 0.00038 0.01499
N1 -0.00215 -0.00046 -0.00219
N2 0.00329 -0.00285 -0.00341
N3 0.00233 -0.00193 0.00102
N4 -0.00226 0.00181 -0.00065
N5 -0.00362 0.00345 0.00506
N6 -0.00110 -0.00269 0.00209
N7 0.00201 0.00036 0.00288
N8 0.00042 -0.00090 -0.00095
N9 0.00067 0.00277 -0.00210
K1 0.00154 0.00056 0.00134
K2 -0.00018 -0.00140 0.00008
K3 -0.00304 -0.00057 0.00208
K4 0.00084 -0.00065 0.00246
K5 -0.00025 0.00017 0.00005
K6 0.00009 -0.00012 -0.00007
Rb1 -0.00016 0.00009 -0.00027
Rb2 0.00005 0.00000 -0.00021
Rb3 0.00005 -0.00018 -0.00010
Rb4 0.00008 -0.00029 -0.00029
Rb5 -0.00011 -0.00014 0.00021
Rb6 0.00018 0.00010 0.00024
Rb7 0.00098 -0.00037 0.00099
Cs1 -0.00032 0.00022 -0.00067
Cs2 0.00000 0.00018 0.00008
Cs3 -0.00062 0.00033 0.00010
Cs4 0.00008 0.00051 -0.00049
Cs5 0.00004 -0.00031 0.00002
Cs6 -0.00015 0.00000 -0.00021
Cs7 -0.00039 0.00115 0.00056
Tl1 -0.00306 0.00901 0.00760
Tl2 0.00222 -0.00389 0.01349
Tl3 0.00815 0.00001 -0.03916
Tl4 0.00706 0.00435 0.00408
Tl5 0.00147 -0.00204 -0.00022
Tl6 -0.00202 -0.00451 -0.00005
Tl7 -0.01214 -0.00178 0.00660

Tl3 moved by -0.00010 -0.00038 -0.01499
N1 -0.00105 -0.00003 -0.00097
N2 0.00312 -0.00278 -0.00331
N3 0.00142 -0.00086 0.00019
N4 -0.00162 0.00079 -0.00057
N5 -0.00323 0.00319 0.00481
N6 -0.00018 -0.00148 0.00129
N7 0.00105 -0.00009 0.00051
N8 0.00045 -0.00079 -0.00096
N9 -0.00018 0.00158 -0.00152
K1 -0.00169 -0.00072 -0.00175
K2 0.00002 0.00164 -0.00030
K3 0.00333 0.00056 -0.00209
K4 -0.00088 0.00058 -0.00178
K5 -0.00007 -0.00039 -0.00023
K6 0.00001 0.00040 -0.00034
Rb1 -0.00017 0.00008 -0.00028
Rb2 0.00008 0.00000 -0.00021
Rb3 0.00005 -0.00018 -0.00012
Rb4 -0.00011 -0.00016 0.00008
Rb5 0.00006 -0.00010 0.00018
Rb6 0.00008 0.00007 0.00020
Rb7 -0.00092 0.00061 -0.00035
Cs1 -0.00036 0.00037 -0.00076
Cs2 0.00022 0.00003 0.00017
Cs3 0.00071 -0.00019 0.00009
Cs4 0.00003 0.00044 -0.00056
Cs5 0.00014 -0.00018 0.00014
Cs6 0.00029 0.00010 0.00007
Cs7 0.00016 -0.00126 -0.00048
Tl1 0.00235 -0.00816 -0.00652
Tl2 -0.00208 0.00331 -0.01273
Tl3 -0.00814 -0.00029 0.03842
Tl4 -0.00693 -0.00385 -0.00342
Tl5 -0.00157 0.00186 -0.00018
Tl6 0.00265 0.00378 -0.00011
Tl7 0.01293 0.00208 -0.00660

Tl4 moved by 0.01500 -0.00002 0.00001
N1 -0.00149 -0.00015 -0.00134
N2 0.00321 -0.00292 -0.00345
N3 0.00190 -0.00123 0.00068
N4 -0.00197 0.00114 -0.00073
N5 -0.00309 0.00325 0.00449
N6 -0.00035 -0.00149 0.00134
N7 0.00144 0.00004 0.00140
N8 0.00043 -0.00051 -0.00063
N9 -0.00020 0.00157 -0.00170
K1 -0.00050 -0.00017 -0.00014
K2 0.00045 0.00158 -0.00062
K3 0.00780 -0.00483 0.00298
K4 0.00027 0.00130 -0.00154
K5 -0.00016 -0.00011 0.00009
K6 0.00028 0.00017 -0.00030
Rb1 -0.00015 0.00010 -0.00028
Rb2 0.00005 -0.00001 -0.00021
Rb3 0.00006 -0.00019 -0.00010
Rb4 0.00076 -0.00013 0.00019
Rb5 -0.00009 -0.00009 0.00016
Rb6 0.00018 0.00013 0.00026
Rb7 0.00428 0.00217 -0.00242
Cs1 -0.00042 0.00033 -0.00081
Cs2 0.00014 0.00000 0.00046
Cs3 0.00008 -0.00014 0.00020
Cs4 0.00005 0.00048 -0.00053
Cs5 0.00013 -0.00023 0.00014
Cs6 0.00017 0.00006 0.00000
Cs7 0.00097 -0.00213 -0.00153
Tl1 -0.00006 0.00099 0.00070
Tl2 0.00051 0.00003 0.00005
Tl3 0.01401 0.00828 0.00689
Tl4 -0.03526 -0.00414 -0.01245
Tl5 0.00082 0.00117 0.00024
Tl6 0.00600 -0.00581 0.00687
Tl7 -0.00028 0.00150 0.00163

Tl4 moved by -0.01500 0.00002 -0.00001
N1 -0.00172 -0.00033 -0.00182
N2 0.00321 -0.00271 -0.00327
N3 0.00184 -0.00155 0.00052
N4 -0.00190 0.00145 -0.00049
N5 -0.00376 0.00339 0.00539
N6 -0.00094 -0.00267 0.00204
N7 0.00162 0.00023 0.00198
N8 0.00044 -0.00118 -0.00128
N9 0.00069 0.00278 -0.00192
K1 0.00031 -0.00001 -0.00028
K2 -0.00059 -0.00133 0.00040
K3 -0.00785 0.00501 -0.00306
K4 -0.00026 -0.00139 0.00232
K5 -0.00016 -0.00011 -0.00028
K6 -0.00018 0.00011 -0.00012
Rb1 -0.00017 0.00007 -0.00028
Rb2 0.00008 0.00001 -0.00022
Rb3 0.00004 -0.00017 -0.00011
Rb4 -0.00078 -0.00033 -0.00040
Rb5 0.00004 -0.00014 0.00023
Rb6 0.00008 0.00004 0.00018
Rb7 -0.00437 -0.00199 0.00319
Cs1 -0.00026 0.00026 -0.00063
Cs2 0.00008 0.00021 -0.00021
Cs3 0.00001 0.00029 -0.00002
Cs4 0.00006 0.00047 -0.00051
Cs5 0.00006 -0.00025 0.00002
Cs6 -0.00004 0.00005 -0.00014
Cs7 -0.00111 0.00201 0.00159
Tl1 -0.00048 -0.00052 0.00018
Tl2 -0.00044 -0.00037 -0.00001
Tl3 -0.01368 -0.00815 -0.00650
Tl4 0.03509 0.00442 0.01273
Tl5 -0.00100 -0.00135 -0.00065
Tl6 -0.00528 0.00498 -0.00676
Tl7 0.00132 -0.00122 -0.00182

Tl4 moved by 0.00595 0.01377 0.00000
N1 -0.00157 -0.00020 -0.00123
N2 0.00315 -0.00272 -0.00327
N3 0.00215 -0.00155 0.00072
N4 -0.00221 0.00138 -0.00062
N5 -0.00340 0.00339 0.00493
N6 -0.00103 -0.00263 0.00196
N7 0.00154 -0.00005 0.00111
N8 0.00069 -0.00105 -0.00099
N9 0.00057 0.00293 -0.00194
K1 -0.00047 0.00023 -0.00010
K2 0.00122 0.00824 -0.00058
K3 -0.00112 0.00038 -0.00061
K4 0.00151 0.00274 -0.00352
K5 -0.00024 -0.00030 0.00011
K6 0.00059 -0.00045 -0.00018
Rb1 -0.00015 0.00010 -0.00028
Rb2 0.00006 -0.00001 -0.00022
Rb3 0.00006 -0.00019 -0.00008
Rb4 0.00048 0.00037 0.00045
Rb5 -0.00006 -0.00014 0.00023
Rb6 0.00018 0.00011 0.00022
Rb7 0.00354 0.00080 -0.00186
Cs1 -0.00033 0.00024 -0.00073
Cs2 -0.00008 0.00031 0.00005
Cs3 0.00001 0.00004 0.00017
Cs4 0.00005 0.00047 -0.00056
Cs5 0.00014 -0.00020 0.00009
Cs6 0.00008 0.00015 -0.00027
Cs7 -0.00183 0.00019 0.00043
Tl1 0.00023 0.00109 0.00032
Tl2 0.00079 -0.00012 0.00104
Tl3 0.01242 0.00552 0.00646
Tl4 -0.01802 -0.03397 -0.00905
Tl5 0.00054 0.01217 0.00081
Tl6 -0.00048 0.00183 -0.00129
Tl7 0.00099 0.00086 0.00824

Tl4 moved by -0.00595 -0.01377 0.00000
N1 -0.00163 -0.00028 -0.00193
N2 0.00326 -0.00291 -0.00345
N3 0.00160 -0.00123 0.00048
N4 -0.00166 0.00121 -0.00060
N5 -0.00346 0.00325 0.00495
N6 -0.00027 -0.00155 0.00142
N7 0.00152 0.00032 0.00227
N8 0.00019 -0.00065 -0.00093
N9 -0.00008 0.00143 -0.00168
K1 0.00028 -0.00041 -0.00032
K2 -0.00142 -0.00836 0.00040
K3 0.00133 -0.00044 0.00066
K4 -0.00144 -0.00278 0.00420
K5 -0.00008 0.00007 -0.00030
K6 -0.00049 0.00073 -0.00024
Rb1 -0.00018 0.00007 -0.00027
Rb2 0.00007 0.00000 -0.00021
Rb3 0.00004 -0.00017 -0.00014
Rb4 -0.00050 -0.00082 -0.00068
Rb5 0.00001 -0.00010 0.00016
Rb6 0.00009 0.00006 0.00022
Rb7 -0.00357 -0.00057 0.00257
Cs1 -0.00035 0.00035 -0.00070
Cs2 0.00030 -0.00010 0.00020
Cs3 0.00009 0.00010 0.00001
Cs4 0.00007 0.00048 -0.00049
Cs5 0.00004 -0.00029 0.00006
Cs6 0.00006 -0.00005 0.00012
Cs7 0.00160 -0.00023 -0.00031
Tl1 -0.00081 -0.00061 0.00056
Tl2 -0.00071 -0.00022 -0.00100
Tl3 -0.01219 -0.00566 -0.00617
Tl4 0.01783 0.03417 0.00929
Tl5 -0.00072 -0.01176 -0.00107
Tl6 0.00112 -0.00248 0.00118
Tl7 0.00005 -0.00060 -0.00827

Tl4 moved by 0.00010 0.00038 0.01499
N1 -0.00172 -0.00013 -0.00169
N2 0.00289 -0.00269 -0.00310
N3 0.00223 -0.00154 0.00086
N4 -0.00214 0.00157 -0.00073
N5 -0.00337 0.00349 0.00527
N6 -0.00088 -0.00236 0.00185
N7 0.00165 0.00006 0.00216
N8 0.00104 -0.00112 -0.00144
N9 0.00044 0.00250 -0.00204
K1 -0.00027 0.00011 0.00016
K2 -0.00055 0.00029 -0.00029
K3 0.00324 -0.00234 0.00096
K4 -0.00199 -0.00336 0.00369
K5 0.00000 -0.00023 -0.00001
K6 -0.00020 0.00034 -0.00053
Rb1 -0.00015 0.00009 -0.00030
Rb2 0.00007 -0.00002 -0.00018
Rb3 0.00005 -0.00018 -0.00008
Rb4 0.00011 0.00008 0.00132
Rb5 -0.00011 -0.00002 0.00015
Rb6 0.00021 0.00008 0.00017
Rb7 -0.00308 -0.00110 0.00198
Cs1 -0.00034 0.00026 -0.00075
Cs2 0.00004 -0.00009 -0.00015
Cs3 -0.00008 0.00013 0.00032
Cs4 0.00005 0.00049 -0.00056
Cs5 0.00005 -0.00028 0.00005
Cs6 -0.00018 0.00002 -0.00012
Cs7 -0.00130 0.00057 0.00073
Tl1 0.00031 0.00108 0.00059
Tl2 0.00086 0.00002 -0.00015
Tl3 0.00712 0.00482 0.00373
Tl4 -0.01302 -0.00537 -0.04244
Tl5 -0.00009 0.00452 0.00137
Tl6 0.00736 -0.00785 0.00922
Tl7 0.00173 0.00817 0.01995

Tl4 moved by -0.00010 -0.00038 -0.01499
N1 -0.00150 -0.00035 -0.00149
N2 0.00351 -0.00293 -0.00362
N3 0.00152 -0.00125 0.00034
N4 -0.00173 0.00102 -0.00049
N5 -0.00348 0.00316 0.00462
N6 -0.00043 -0.00183 0.00154
N7 0.00143 0.00020 0.00125
N8 -0.00016 -0.00058 -0.00048
N9 0.00006 0.00188 -0.00159
K1 0.00007 -0.00029 -0.00057
K2 0.00039 -0.00003 0.00007
K3 -0.00307 0.00231 -0.00091
K4 0.00207 0.00335 -0.00296
K5 -0.00032 0.00001 -0.00017
K6 0.00028 -0.00006 0.00012
Rb1 -0.00017 0.00008 -0.00025
Rb2 0.00006 0.00001 -0.00025
Rb3 0.00005 -0.00018 -0.00014
Rb4 -0.00016 -0.00056 -0.00162
Rb5 0.00006 -0.00021 0.00024
Rb6 0.00005 0.00009 0.00028
Rb7 0.00305 0.00132 -0.00130
Cs1 -0.00034 0.00034 -0.00068
Cs2 0.00018 0.00029 0.00039
Cs3 0.00017 0.00002 -0.00014
Cs4 0.00006 0.00046 -0.00049
Cs5 0.00014 -0.00021 0.00011
Cs6 0.00031 0.00008 -0.00003
Cs7 0.00108 -0.00062 -0.00061
Tl1 -0.00087 -0.00060 0.00032
Tl2 -0.00080 -0.00037 0.00020
Tl3 -0.00727 -0.00503 -0.00372
Tl4 0.01282 0.00559 0.04194
Tl5 -0.00004 -0.00463 -0.00181
Tl6 -0.00640 0.00691 -0.00908
Tl7 -0.00066 -0.00743 -0.01904

Tl5 moved by 0.01500 -0.00002 0.00001
N1 -0.00135 -0.00012 -0.00130
N2 0.00316 -0.00280 -0.00337
N3 0.00171 -0.00140 0.00062
N4 -0.00174 0.00132 -0.00061
N5 -0.00334 0.00331 0.00514
N6 -0.00023 -0.00167 0.00146
N7 0.00129 0.00006 0.00145
N8 0.00052 -0.00096 -0.00125
N9 0.00009 0.00169 -0.00174
K1 0.00238 -0.00047 -0.00153
K2 0.00558 0.00416 -0.00178
K3 0.00516 0.00256 0.00325
K4 0.00045 -0.00041 -0.00160
K5 0.00007 -0.00017 0.00007
K6 0.00009 0.00025 0.00048
Rb1 -0.00014 0.00008 -0.00028
Rb2 0.00006 0.00000 -0.00024
Rb3 0.00005 -0.00019 -0.00014
Rb4 0.00001 -0.00029 -0.00015
Rb5 -0.00012 -0.00014 0.00014
Rb6 0.00016 0.00011 0.00030
Rb7 -0.00017 -0.00007 0.00035
Cs1 -0.00038 0.00032 -0.00075
Cs2 0.00021 -0.00014 -0.00010
Cs3 -0.00002 -0.00008 0.00026
Cs4 0.00008 0.00047 -0.00054
Cs5 0.00010 -0.00027 0.00009
Cs6 -0.00004 0.00009 -0.00001
Cs7 0.00103 -0.00118 0.00056
Tl1 0.00751 0.00190 0.01021
Tl2 0.00048 -0.00023 0.00011
Tl3 0.00784 -0.00703 0.00169
Tl4 0.00100 0.00056 0.00029
Tl5 -0.03136 0.00226 -0.01137
Tl6 0.00056 0.00003 -0.00029
Tl7 -0.00068 -0.00157 0.00058

Tl5 moved by -0.01500 0.00002 -0.00001
N1 -0.00185 -0.00036 -0.00185
N2 0.00325 -0.00283 -0.00336
N3 0.00203 -0.00138 0.00058
N4 -0.00212 0.00127 -0.00061
N5 -0.00351 0.00333 0.00474
N6 -0.00106 -0.00250 0.00191
N7 0.00176 0.00021 0.00194
N8 0.00036 -0.00074 -0.00066
N9 0.00039 0.00266 -0.00188
K1 -0.00266 0.00028 0.00120
K2 -0.00549 -0.00377 0.00151
K3 -0.00514 -0.00269 -0.00336
K4 -0.00043 0.00028 0.00237
K5 -0.00039 -0.00006 -0.00025
K6 0.00000 0.00003 -0.00089
Rb1 -0.00018 0.00009 -0.00027
Rb2 0.00007 -0.00001 -0.00019
Rb3 0.00005 -0.00017 -0.00008
Rb4 -0.00003 -0.00016 -0.00006
Rb5 0.00007 -0.00009 0.00025
Rb6 0.00011 0.00006 0.00014
Rb7 0.00023 0.00031 0.00030
Cs1 -0.00029 0.00027 -0.00068
Cs2 0.00001 0.00034 0.00035
Cs3 0.00011 0.00022 -0.00008
Cs4 0.00003 0.00048 -0.00050
Cs5 0.00009 -0.00022 0.00007
Cs6 0.00017 0.00001 -0.00012
Cs7 -0.00126 0.00114 -0.00047
Tl1 -0.00796 -0.00139 -0.00899
Tl2 -0.00042 -0.00012 -0.00007
Tl3 -0.00781 0.00649 -0.00160
Tl4 -0.00082 0.00002 0.00038
Tl5 0.03084 -0.00231 0.01079
Tl6 0.00012 -0.00071 0.00019
Tl7 0.00173 0.00196 -0.00074

Tl5 moved by 0.00595 0.01377 0.00000
N1 -0.00189 -0.00039 -0.00208
N2 0.00335 -0.00301 -0.00366
N3 0.00209 -0.00155 0.00068
N4 -0.00200 0.00144 -0.00071
N5 -0.00325 0.00340 0.00473
N6 -0.00066 -0.00192 0.00149
N7 0.00174 0.00032 0.00234
N8 0.00034 -0.00061 -0.00059
N9 0.00020 0.00203 -0.00176
K1 0.00036 -0.00100 -0.00054
K2 0.00614 0.00295 -0.00161
K3 0.00379 0.00161 0.00268
K4 -0.00018 -0.00012 0.00092
K5 -0.00054 0.00001 0.00048
K6 0.00025 0.00049 0.00005
Rb1 -0.00017 0.00006 -0.00026
Rb2 0.00006 0.00001 -0.00022
Rb3 0.00005 -0.00016 -0.00014
Rb4 -0.00020 -0.00036 -0.00010
Rb5 0.00001 -0.00008 0.00020
Rb6 0.00013 0.00006 0.00019
Rb7 0.00035 0.00131 0.00040
Cs1 -0.00031 0.00024 -0.00068
Cs2 0.00003 -0.00013 -0.00023
Cs3 0.00022 0.00002 -0.00005
Cs4 0.00005 0.00052 -0.00046
Cs5 0.00005 -0.00022 0.00011
Cs6 -0.00005 0.00001 -0.00006
Cs7 -0.00041 0.00230 -0.00189
Tl1 0.00253 0.00174 0.00415
Tl2 -0.00006 -0.00079 -0.00033
Tl3 -0.00266 0.00157 -0.00117
Tl4 0.00164 0.01157 0.00411
Tl5 -0.01045 -0.03131 0.00509
Tl6 0.00111 0.00037 -0.00013
Tl7 -0.00167 0.00962 -0.01095

Tl5 moved by -0.00595 -0.01377 0.00000
N1 -0.00132 -0.00009 -0.00108
N2 0.00306 -0.00262 -0.00306
N3 0.00165 -0.00123 0.00053
N4 -0.00187 0.00115 -0.00051
N5 -0.00361 0.00325 0.00515
N6 -0.00064 -0.00227 0.00189
N7 0.00133 -0.00005 0.00105
N8 0.00054 -0.00108 -0.00133
N9 0.00029 0.00234 -0.00186
K1 -0.00055 0.00083 0.00012
K2 -0.00608 -0.00264 0.00136
K3 -0.00371 -0.00166 -0.00273
K4 0.00018 0.00002 -0.00009
K5 0.00022 -0.00024 -0.00067
K6 -0.00015 -0.00021 -0.00047
Rb1 -0.00016 0.00011 -0.00029
Rb2 0.00007 -0.00001 -0.00021
Rb3 0.00005 -0.00020 -0.00007
Rb4 0.00017 -0.00009 -0.00010
Rb5 -0.00006 -0.00015 0.00018
Rb6 0.00013 0.00011 0.00025
Rb7 -0.00028 -0.00102 0.00027
Cs1 -0.00037 0.00035 -0.00075
Cs2 0.00019 0.00033 0.00048
Cs3 -0.00013 0.00012 0.00023
Cs4 0.00006 0.00043 -0.00058
Cs5 0.00013 -0.00027 0.00005
Cs6 0.00018 0.00010 -0.00008
Cs7 0.00013 -0.00231 0.00197
Tl1 -0.00310 -0.00130 -0.00327
Tl2 0.00011 0.00042 0.00038
Tl3 0.00242 -0.00179 0.00125
Tl4 -0.00142 -0.01158 -0.00366
Tl5 0.01011 0.03179 -0.00566
Tl6 -0.00043 -0.00105 0.00003
Tl7 0.00283 -0.00952 0.01127

Tl5 moved by 0.00010 0.00038 0.01499
N1 -0.00173 -0.00009 -0.00163
N2 0.00330 -0.00281 -0.00347
N3 0.00178 -0.00134 0.00067
N4 -0.00168 0.00132 -0.00077
N5 -0.00338 0.00327 0.00501
N6 -0.00074 -0.00236 0.00192
N7 0.00156 -0.00004 0.00204
N8 0.00028 -0.00091 -0.00109
N9 0.00041 0.00233 -0.00203
K1 -0.00259 0.00026 0.00077
K2 -0.00145 -0.00099 -0.00068
K3 0.00373 0.00206 0.00235
K4 -0.00209 0.00146 0.00549
K5 0.00003 -0.00032 -0.00024
K6 0.00039 0.00011 -0.00016
Rb1 -0.00016 0.00008 -0.00030
Rb2 0.00006 0.00000 -0.00021
Rb3 0.00003 -0.00017 -0.00007
Rb4 0.00011 -0.00010 -0.00040
Rb5 -0.00015 -0.00011 -0.00002
Rb6 0.00014 0.00006 0.00026
Rb7 -0.00004 0.00045 0.00081
Cs1 -0.00039 0.00034 -0.00072
Cs2 0.00018 0.00014 0.00021
Cs3 0.00003 0.00006 0.00019
Cs4 0.00008 0.00046 -0.00054
Cs5 0.00006 -0.00033 0.00013
Cs6 -0.00003 -0.00003 0.00012
Cs7 0.00035 -0.00143 0.00151
Tl1 0.01073 0.00340 0.01527
Tl2 -0.00022 -0.00041 0.00014
Tl3 0.00094 -0.00228 0.00000
Tl4 0.00058 0.00144 0.00198
Tl5 -0.01148 0.00988 -0.03552
Tl6 0.00006 -0.00050 0.00039
Tl7 0.00130 -0.01289 0.00857

Tl5 moved by -0.00010 -0.00038 -0.01499
N1 -0.00147 -0.00039 -0.00154
N2 0.00311 -0.00282 -0.00325
N3 0.00196 -0.00144 0.00053
N4 -0.00218 0.00127 -0.00045
N5 -0.00347 0.00338 0.00488
N6 -0.00056 -0.00182 0.00146
N7 0.00150 0.00031 0.00136
N8 0.00061 -0.00079 -0.00083
N9 0.00008 0.00203 -0.00160
K1 0.00233 -0.00044 -0.00117
K2 0.00127 0.00121 0.00047
K3 -0.00362 -0.00212 -0.00233
K4 0.00222 -0.00164 -0.00489
K5 -0.00035 0.00008 0.00006
K6 -0.00030 0.00018 -0.00024
Rb1 -0.00017 0.00009 -0.00025
Rb2 0.00007 0.00000 -0.00022
Rb3 0.00007 -0.00018 -0.00015
Rb4 -0.00014 -0.00035 0.00019
Rb5 0.00011 -0.00013 0.00041
Rb6 0.00012 0.00011 0.00018
Rb7 0.00009 -0.00021 -0.00017
Cs1 -0.00029 0.00025 -0.00071
Cs2 0.00004 0.00007 0.00004
Cs3 0.00006 0.00009 -0.00001
Cs4 0.00003 0.00049 -0.00051
Cs5 0.00012 -0.00016 0.00003
Cs6 0.00016 0.00013 -0.00027
Cs7 -0.00060 0.00142 -0.00141
Tl1 -0.01077 -0.00286 -0.01382
Tl2 0.00029 0.00006 -0.00011
Tl3 -0.00123 0.00205 0.00002
Tl4 -0.00038 -0.00087 -0.00136
Tl5 0.01091 -0.00959 0.03448
Tl6 0.00060 -0.00019 -0.00045
Tl7 -0.00023 0.01276 -0.00840

Tl6 moved by 0.01500 -0.00002 0.00001
N1 -0.00173 -0.00032 -0.00164
N2 0.00298 -0.00257 -0.00328
N3 0.00200 -0.00147 0.00057
N4 -0.00203 0.00142 -0.00055
N5 -0.00353 0.00356 0.00489
N6 -0.00072 -0.00248 0.00177
N7 0.00167 0.00012 0.00195
N8 0.00065 -0.00115 -0.00105
N9 0.00044 0.00258 -0.00189
K1 0.00038 -0.00051 -0.00003
K2 0.00347 0.00333 0.00335
K3 -0.00016 -0.00002 -0.00015
K4 0.00031 0.00006 0.00021
K5 0.00202 0.00111 -0.00497
K6 0.00143 -0.00058 0.00080
Rb1 -0.00017 0.00007 -0.00027
Rb2 0.00006 0.00001 -0.00023
Rb3 0.00005 -0.00018 -0.00012
Rb4 -0.00004 -0.00031 -0.00016
Rb5 0.00001 -0.00012 0.00026
Rb6 0.00013 0.00008 0.00024
Rb7 0.00610 0.00033 0.00032
Cs1 -0.00028 0.00031 -0.00067
Cs2 0.00012 0.00001 -0.00048
Cs3 0.00009 0.00035 -0.00002
Cs4 0.00005 0.00048 -0.00049
Cs5 0.00004 -0.00025 0.00007
Cs6 0.00011 0.00008 -0.00014
Cs7 0.00077 -0.00045 -0.00281
Tl1 0.00006 -0.00002 0.00040
Tl2 0.00355 0.00453 0.00533
Tl3 0.00106 0.00258 -0.00239
Tl4 0.00571 -0.00298 0.00717
Tl5 0.00016 0.00067 -0.00050
Tl6 -0.02872 -0.00015 -0.00266
Tl7 0.00396 -0.00812 -0.00283

Tl6 moved by -0.01500 0.00002 -0.00001
N1 -0.00147 -0.00016 -0.00151
N2 0.00343 -0.00306 -0.00344
N3 0.00174 -0.00131 0.00063
N4 -0.00183 0.00117 -0.00067
N5 -0.00332 0.00309 0.00498
N6 -0.00058 -0.00170 0.00161
N7 0.00138 0.00015 0.00142
N8 0.00022 -0.00054 -0.00086
N9 0.00005 0.00178 -0.00173
K1 -0.00058 0.00034 -0.00038
K2 -0.00370 -0.00319 -0.00367
K3 0.00034 0.00000 0.00018
K4 -0.00029 -0.00017 0.00060
K5 -0.00237 -0.00136 0.00489
K6 -0.00131 0.00083 -0.00116
Rb1 -0.00016 0.00010 -0.00028
Rb2 0.00007 -0.00001 -0.00020
Rb3 0.00005 -0.00018 -0.00010
Rb4 0.00002 -0.00014 -0.00005
Rb5 -0.00006 -0.00012 0.00013
Rb6 0.00013 0.00009 0.00020
Rb7 -0.00580 -0.00007 0.00030
Cs1 -0.00040 0.00029 -0.00076
Cs2 0.00010 0.00020 0.00074
Cs3 0.00000 -0.00021 0.00021
Cs4 0.00006 0.00047 -0.00056
Cs5 0.00015 -0.00024 0.00009
Cs6 0.00003 0.00003 0.00000
Cs7 -0.00100 0.00039 0.00287
Tl1 -0.00063 0.00050 0.00049
Tl2 -0.00351 -0.00480 -0.00524
Tl3 -0.00136 -0.00285 0.00243
Tl4 -0.00558 0.00365 -0.00672
Tl5 -0.00029 -0.00081 0.00008
Tl6 0.02935 -0.00084 0.00264
Tl7 -0.00291 0.00865 0.00282

Tl6 moved by 0.00595 0.01377 0.00000
N1 -0.00157 -0.00024 -0.00144
N2 0.00349 -0.00328 -0.00357
N3 0.00172 -0.00120 0.00045
N4 -0.00183 0.00107 -0.00047
N5 -0.00310 0.00338 0.00432
N6 -0.00040 -0.00196 0.00125
N7 0.00150 0.00006 0.00150
N8 -0.00012 0.00009 -0.00064
N9 -0.00020 0.00193 -0.00142
K1 -0.00001 0.00366 -0.00101
K2 0.00474 0.00425 0.00488
K3 -0.00001 -0.00023 -0.00022
K4 0.00006 -0.00001 0.00035
K5 0.00171 -0.00008 -0.00430
K6 0.00002 0.00040 -0.00115
Rb1 -0.00016 0.00011 -0.00028
Rb2 0.00006 -0.00002 -0.00022
Rb3 0.00005 -0.00018 -0.00009
Rb4 0.00007 -0.00015 -0.00007
Rb5 -0.00005 -0.00014 0.00025
Rb6 0.00015 0.00011 0.00025
Rb7 0.00218 -0.00048 0.00032
Cs1 -0.00037 0.00034 -0.00067
Cs2 0.00006 0.00015 -0.00037
Cs3 -0.00015 0.00001 -0.00003
Cs4 0.00006 0.00047 -0.00052
Cs5 0.00015 -0.00027 0.00013
Cs6 0.00019 0.00025 -0.00012
Cs7 -0.00038 -0.00058 0.00062
Tl1 0.00023 0.00091 0.00149
Tl2 0.00760 0.01250 0.01244
Tl3 0.00361 0.01468 -0.00526
Tl4 -0.00263 0.00323 -0.00379
Tl5 0.00036 0.00081 -0.00048
Tl6 -0.01098 -0.05032 -0.00413
Tl7 -0.00610 0.01073 0.00198

Tl6 moved by -0.00595 -0.01377 0.00000
N1 -0.00163 -0.00025 -0.00172
N2 0.00292 -0.00234 -0.00314
N3 0.00202 -0.00158 0.00076
N4 -0.00205 0.00152 -0.00075
N5 -0.00375 0.00327 0.00558
N6 -0.00091 -0.00224 0.00214
N7 0.00156 0.00021 0.00188
N8 0.00101 -0.00181 -0.00129
N9 0.00070 0.00245 -0.00221
K1 -0.00017 -0.00401 0.00064
K2 -0.00507 -0.00411 -0.00526
K3 0.00019 0.00021 0.00025
K4 -0.00005 -0.00009 0.00047
K5 -0.00203 -0.00011 0.00413
K6 0.00007 -0.00012 0.00073
Rb1 -0.00017 0.00006 -0.00027
Rb2 0.00008 0.00001 -0.00021
Rb3 0.00005 -0.00018 -0.00013
Rb4 -0.00009 -0.00030 -0.00014
Rb5 0.00000 -0.00010 0.00014
Rb6 0.00011 0.00006 0.00019
Rb7 -0.00210 0.00069 0.00032
Cs1 -0.00031 0.00025 -0.00076
Cs2 0.00015 0.00006 0.00061
Cs3 0.00023 0.00013 0.00020
Cs4 0.00006 0.00048 -0.00053
Cs5 0.00003 -0.00022 0.00002
Cs6 -0.00006 -0.00014 -0.00003
Cs7 0.00013 0.00054 -0.00049
Tl1 -0.00078 -0.00039 -0.00062
Tl2 -0.00729 -0.01245 -0.01184
Tl3 -0.00369 -0.01425 0.00499
Tl4 0.00279 -0.00273 0.00442
Tl5 -0.00050 -0.00090 0.00007
Tl6 0.01157 0.04856 0.00383
Tl7 0.00694 -0.01024 -0.00200

Tl6 moved by 0.00010 0.00038 0.01499
N1 -0.00208 -0.00034 -0.00194
N2 0.00314 -0.00253 -0.00295
N3 0.00250 -0.00186 0.00095
N4 -0.00237 0.00175 -0.00076
N5 -0.00386 0.00349 0.00598
N6 -0.00180 -0.00366 0.00266
N7 0.00201 0.00014 0.00226
N8 0.00082 -0.00152 -0.00193
N9 0.00125 0.00389 -0.00247
K1 -0.00059 -0.00078 0.00041
K2 0.00375 0.00344 0.00307
K3 -0.00060 -0.00018 -0.00015
K4 0.00027 -0.00013 0.00034
K5 -0.00555 -0.00241 0.00721
K6 0.00090 -0.00101 0.00124
Rb1 -0.00016 0.00008 -0.00028
Rb2 0.00007 0.00000 -0.00023
Rb3 0.00005 -0.00017 -0.00010
Rb4 0.00000 -0.00031 -0.00015
Rb5 -0.00002 -0.00014 0.00027
Rb6 0.00012 0.00009 0.00023
Rb7 0.00043 -0.00002 0.00005
Cs1 -0.00025 0.00022 -0.00066
Cs2 0.00002 0.00036 -0.00037
Cs3 0.00017 0.00012 -0.00042
Cs4 0.00005 0.00052 -0.00051
Cs5 -0.00001 -0.00017 0.00003
Cs6 -0.00008 0.00003 -0.00047
Cs7 -0.00270 0.00090 0.00592
Tl1 -0.00070 0.00115 0.00048
Tl2 0.00648 0.00943 0.01068
Tl3 -0.00247 -0.00452 0.00008
Tl4 0.00667 -0.00380 0.00927
Tl5 -0.00030 -0.00004 0.00022
Tl6 -0.00242 -0.00511 -0.03694
Tl7 -0.00276 0.00304 -0.00102

Tl6 moved by -0.00010 -0.00038 -0.01499
N1 -0.00113 -0.00015 -0.00122
N2 0.00327 -0.00310 -0.00376
N3 0.00124 -0.00092 0.00025
N4 -0.00150 0.00084 -0.00046
N5 -0.00299 0.00315 0.00391
N6 0.00051 -0.00052 0.00071
N7 0.00105 0.00013 0.00113
N8 0.00007 -0.00018 0.00000
N9 -0.00077 0.00046 -0.00115
K1 0.00038 0.00059 -0.00084
K2 -0.00398 -0.00326 -0.00330
K3 0.00077 0.00015 0.00019
K4 -0.00026 0.00002 0.00047
K5 0.00502 0.00211 -0.00715
K6 -0.00076 0.00126 -0.00162
Rb1 -0.00017 0.00009 -0.00027
Rb2 0.00006 0.00000 -0.00020
Rb3 0.00005 -0.00019 -0.00012
Rb4 -0.00002 -0.00014 -0.00006
Rb5 -0.00003 -0.00010 0.00013
Rb6 0.00014 0.00008 0.00021
Rb7 -0.00040 0.00026 0.00060
Cs1 -0.00042 0.00038 -0.00077
Cs2 0.00020 -0.00015 0.00062
Cs3 -0.00008 0.00002 0.00060
Cs4 0.00006 0.00044 -0.00054
Cs5 0.00019 -0.00031 0.00013
Cs6 0.00022 0.00008 0.00033
Cs7 0.00260 -0.00100 -0.00604
Tl1 0.00013 -0.00068 0.00040
Tl2 -0.00622 -0.00939 -0.01041
Tl3 0.00225 0.00430 0.00001
Tl4 -0.00673 0.00457 -0.00887
Tl5 0.00016 -0.00011 -0.00062
Tl6 0.00324 0.00401 0.03683
Tl7 0.00383 -0.00274 0.00089

Tl7 moved by 0.01500 -0.00002 0.00001
N1 -0.00081 0.00030 -0.00086
N2 0.00327 -0.00294 -0.00363
N3 0.00115 -0.00024 -0.00028
N4 -0.00090 0.00005 -0.00025
N5 -0.00309 0.00292 0.00458
N6 0.00055 0.00000 0.00032
N7 0.00054 -0.00019 0.00095
N8 0.00013 -0.00037 -0.00079
N9 -0.00078 0.00035 -0.00070
K1 0.00333 -0.00288 -0.00093
K2 0.00032 -0.00037 0.00005
K3 -0.00079 -0.00013 -0.00008
K4 0.00039 -0.00018 0.00050
K5 -0.00024 -0.00068 0.00002
K6 0.00008 0.00062 0.00016
Rb1 -0.00014 0.00010 -0.00029
Rb2 0.00007 0.00000 -0.00019
Rb3 0.00004 -0.00018 -0.00010
Rb4 -0.00002 -0.00024 -0.00016
Rb5 -0.00003 -0.00008 0.00009
Rb6 0.00013 0.00005 0.00021
Rb7 0.00417 0.00396 0.00182
Cs1 -0.00047 0.00032 -0.00068
Cs2 0.00016 -0.00009 0.00048
Cs3 0.00169 -0.00012 -0.00356
Cs4 0.00006 0.00042 -0.00065
Cs5 0.00022 -0.00039 0.00015
Cs6 -0.00010 0.00026 -0.00005
Cs7 -0.00007 0.00012 0.00042
Tl1 0.00693 0.01494 0.00243
Tl2 0.01756 -0.00377 0.01019
Tl3 0.01678 0.00230 -0.01290
Tl4 -0.00070 0.00114 0.00153
Tl5 -0.00128 -0.00206 0.00068
Tl6 0.00378 -0.00909 -0.00321
Tl7 -0.05194 -0.00389 0.00472

Tl7 moved by -0.01500 0.00002 -0.00001
N1 -0.00241 -0.00079 -0.00232
N2 0.00313 -0.00268 -0.00308
N3 0.00261 -0.00256 0.00150
N4 -0.00298 0.00256 -0.00098
N5 -0.00378 0.00373 0.00534
N6 -0.00187 -0.00424 0.00310
N7 0.00255 0.00046 0.00246
N8 0.00077 -0.00134 -0.00116
N9 0.00130 0.00406 -0.00295
K1 -0.00366 0.00282 0.00051
K2 -0.00047 0.00061 -0.00026
K3 0.00099 0.00010 0.00012
K4 -0.00037 0.00006 0.00032
K5 -0.00009 0.00046 -0.00024
K6 0.00001 -0.00033 -0.00060
Rb1 -0.00019 0.00007 -0.00026
Rb2 0.00006 0.00000 -0.00024
Rb3 0.00006 -0.00018 -0.00012
Rb4 0.00000 -0.00021 -0.00004
Rb5 -0.00002 -0.00016 0.00030
Rb6 0.00013 0.00012 0.00023
Rb7 -0.00426 -0.00386 -0.00123
Cs1 -0.00021 0.00028 -0.00075
Cs2 0.00006 0.00030 -0.00025
Cs3 -0.00163 0.00027 0.00383
Cs4 0.00005 0.00053 -0.00040
Cs5 -0.00004 -0.00010 0.00001
Cs6 0.00023 -0.00016 -0.00009
Cs7 -0.00016 -0.00016 -0.00029
Tl1 -0.00737 -0.01398 -0.00149
Tl2 -0.01668 0.00324 -0.00965
Tl3 -0.01657 -0.00250 0.01252
Tl4 0.00089 -0.00057 -0.00082
Tl5 0.00113 0.00184 -0.00102
Tl6 -0.00308 0.00812 0.00301
Tl7 0.05184 0.00416 -0.00504

Tl7 moved by 0.00595 0.01377 0.00000
N1 -0.00121 0.00010 -0.00108
N2 0.00311 -0.00279 -0.00332
N3 0.00153 -0.00094 0.00026
N4 -0.00145 0.00082 -0.00043
N5 -0.00324 0.00325 0.00483
N6 0.00000 -0.00046 0.00066
N7 0.00100 -0.00017 0.00125
N8 0.00041 -0.00078 -0.00106
N9 -0.00041 0.00082 -0.00111
K1 -0.00202 0.00047 -0.00028
K2 -0.00021 -0.00031 0.00003
K3 -0.00030 0.00021 0.00002
K4 0.00021 0.00031 0.00070
K5 -0.00010 0.00228 -0.00241
K6 -0.00004 0.00003 0.00015
Rb1 -0.00016 0.00009 -0.00029
Rb2 0.00007 0.00001 -0.00020
Rb3 0.00005 -0.00019 -0.00012
Rb4 -0.00010 -0.00027 -0.00022
Rb5 -0.00003 -0.00011 0.00010
Rb6 0.00012 0.00005 0.00024
Rb7 0.00516 0.00378 0.00191
Cs1 -0.00036 0.00029 -0.00077
Cs2 0.00027 0.00003 0.00012
Cs3 0.00081 -0.00025 -0.00124
Cs4 0.00006 0.00044 -0.00062
Cs5 0.00017 -0.00032 0.00002
Cs6 -0.00004 0.00014 -0.00007
Cs7 -0.00026 0.00009 0.00035
Tl1 0.01543 0.02362 0.00648
Tl2 0.00398 -0.00358 0.00189
Tl3 0.00884 -0.00012 -0.00682
Tl4 0.00103 0.00084 0.00792
Tl5 -0.00220 0.00954 -0.01213
Tl6 -0.00588 0.00997 0.00105
Tl7 -0.02424 -0.04688 0.00419

Tl7 moved by -0.00595 -0.01377 0.00000
N1 -0.00200 -0.00059 -0.00208
N2 0.00331 -0.00284 -0.00340
N3 0.00222 -0.00185 0.00096
N4 -0.00243 0.00178 -0.00080
N5 -0.00361 0.00340 0.00506
N6 -0.00130 -0.00373 0.00273
N7 0.00207 0.00044 0.00214
N8 0.00047 -0.00092 -0.00086
N9 0.00090 0.00356 -0.00252
K1 0.00181 -0.00066 -0.00013
K2 0.00005 0.00056 -0.00024
K3 0.00050 -0.00023 0.00001
K4 -0.00020 -0.00042 0.00011
K5 -0.00021 -0.00260 0.00231
K6 0.00013 0.00027 -0.00057
Rb1 -0.00017 0.00008 -0.00026
Rb2 0.00006 -0.00001 -0.00023
Rb3 0.00005 -0.00017 -0.00010
Rb4 0.00007 -0.00018 0.00001
Rb5 -0.00002 -0.00013 0.00029
Rb6 0.00015 0.00012 0.00020
Rb7 -0.00530 -0.00365 -0.00133
Cs1 -0.00031 0.00031 -0.00066
Cs2 -0.00005 0.00018 0.00013
Cs3 -0.00071 0.00040 0.00143
Cs4 0.00005 0.00051 -0.00043
Cs5 0.00002 -0.00016 0.00014
Cs6 0.00017 -0.00004 -0.00007
Cs7 0.00002 -0.00014 -0.00023
Tl1 -0.01511 -0.02203 -0.00534
Tl2 -0.00397 0.00316 -0.00186
Tl3 -0.00900 -0.00021 0.00680
Tl4 -0.00083 -0.00022 -0.00730
Tl5 0.00196 -0.00945 0.01128
Tl6 0.00676 -0.01082 -0.00120
Tl7 0.02445 0.04627 -0.00400

Tl7 moved by 0.00010 0.00038 0.01499
N1 -0.00247 -0.00055 -0.00288
N2 0.00286 -0.00240 -0.00264
N3 0.00288 -0.00245 0.00148
N4 -0.00317 0.00240 -0.00082
N5 -0.00372 0.00401 0.00604
N6 -0.00169 -0.00444 0.00307
N7 0.00258 0.00045 0.00332
N8 0.00119 -0.00159 -0.00203
N9 0.00132 0.00414 -0.00283
K1 0.00015 -0.00043 -0.00005
K2 -0.00002 0.00028 0.00050
K3 0.00026 0.00001 0.00000
K4 -0.00027 0.00023 0.00021
K5 -0.00020 -0.00241 0.00095
K6 0.00027 -0.00021 -0.00060
Rb1 -0.00017 0.00009 -0.00027
Rb2 0.00007 -0.00001 -0.00024
Rb3 0.00005 -0.00021 -0.00009
Rb4 -0.00026 -0.00038 -0.00028
Rb5 -0.00004 -0.00019 0.00028
Rb6 0.00009 0.00015 0.00029
Rb7 0.00217 0.00157 0.00113
Cs1 -0.00023 0.00022 -0.00063
Cs2 0.00015 -0.00018 -0.00078
Cs3 -0.00392 0.00011 0.00513
Cs4 0.00005 0.00053 -0.00041
Cs5 -0.00007 -0.00022 -0.00006
Cs6 0.00002 0.00006 -0.00045
Cs7 -0.00007 -0.00023 0.00025
Tl1 0.00106 0.00476 -0.00063
Tl2 0.00865 -0.00228 0.00394
Tl3 -0.01211 -0.00188 0.00658
Tl4 0.00184 0.00832 0.01928
Tl5 0.00051 -0.01193 0.00814
Tl6 -0.00267 0.00336 -0.00099
Tl7 0.00491 0.00128 -0.04392

Tl7 moved by -0.00010 -0.00038 -0.01499
N1 -0.00075 0.00006 -0.00030
N2 0.00356 -0.00323 -0.00408
N3 0.00088 -0.00035 -0.00027
N4 -0.00071 0.00020 -0.00040
N5 -0.00313 0.00264 0.00384
N6 0.00039 0.00024 0.00032
N7 0.00049 -0.00018 0.00009
N8 -0.00032 -0.00010 0.00012
N9 -0.00082 0.00024 -0.00080
K1 -0.00034 0.00023 -0.00036
K2 -0.00014 -0.00005 -0.00072
K3 -0.00008 -0.00003 0.00002
K4 0.00028 -0.00035 0.00060
K5 -0.00013 0.00212 -0.00111
K6 -0.00018 0.00049 0.00019
Rb1 -0.00016 0.00008 -0.00028
Rb2 0.00006 0.00000 -0.00019
Rb3 0.00005 -0.00015 -0.00013
Rb4 0.00024 -0.00007 0.00008
Rb5 0.00000 -0.00005 0.00011
Rb6 0.00018 0.00002 0.00015
Rb7 -0.00214 -0.00134 -0.00046
Cs1 -0.00045 0.00037 -0.00080
Cs2 0.00008 0.00039 0.00103
Cs3 0.00386 0.00003 -0.00474
Cs4 0.00006 0.00042 -0.00064
Cs5 0.00025 -0.00026 0.00021
Cs6 0.00011 0.00004 0.00031
Cs7 -0.00017 0.00018 -0.00014
Tl1 -0.00170 -0.00435 0.00146
Tl2 -0.00845 0.00188 -0.00392
Tl3 0.01213 0.00166 -0.00660
Tl4 -0.00167 -0.00821 -0.01968
Tl5 -0.00065 0.01228 -0.00880
Tl6 0.00335 -0.00405 0.00097
Tl7 -0.00400 -0.00085 0.04494
```

### The modes' shifts

Each relaxed mode's eigenvector was applied to the two cells' dynamical matrices, which gives its frequency in each to first order and keeps the modes paired. The bulk modulus from the two cells is 0.1129/0.02400 = 4.7 GPa. For the highest mode the slope is (2074.36 − 2073.26)/0.1129 = 9.72 cm⁻¹ per GPa, and its Grüneisen parameter, the modulus times the slope over the frequency, is 4.7 × 9.72/2074.4 = 0.02. An error bar is half the difference between the slopes from squeezing and from stretching, so it holds both the noise and the curvature.

| cm⁻¹ | Symmetry | Squeezed | Stretched | Slope (cm⁻¹ per GPa) | Grüneisen parameter | Kinetic energy and motion |
| --- | --- | --- | --- | --- | --- | --- |
| 9.63 | A | 9.87 | 9.43 | 3.87 ± 0.34 | 1.89 | Rb 73% |
| 12.56 | A | 12.70 | 12.41 | 2.51 ± 0.09 | 0.94 | Rb 80% |
| 14.63 | A | 14.85 | 14.43 | 3.73 ± 0.25 | 1.20 | Cs 55%, Rb 24% |
| 16.73 | A | 16.88 | 16.60 | 2.54 ± 0.22 | 0.71 | Cs 47%, Rb 23%, Tl 22% |
| 17.22 | A | 17.39 | 17.07 | 2.82 ± 0.20 | 0.77 | Rb 67%, Cs 19% |
| 20.18 | A | 20.45 | 19.97 | 4.31 ± 0.45 | 1.00 | Cs 42%, Rb 41% |
| 21.05 | A | 21.31 | 20.84 | 4.19 ± 0.33 | 0.94 | Tl 41%, Rb 41% |
| 22.29 | A | 22.66 | 21.93 | 6.47 ± 0.04 | 1.36 | Rb 82% |
| 24.08 | A | 24.39 | 23.79 | 5.34 ± 0.06 | 1.04 | Rb 57%, Tl 24%, Cs 16% |
| 25.35 | A | 25.62 | 25.10 | 4.66 ± 0.08 | 0.87 | Rb 70%, Tl 16% |
| 25.72 | A | 26.23 | 25.23 | 8.92 ± 0.10 | 1.63 | Rb 75% |
| 26.96 | A | 27.39 | 26.56 | 7.41 ± 0.23 | 1.29 | Cs 47%, Rb 28%, Tl 19% |
| 27.48 | A | 27.79 | 27.19 | 5.28 ± 0.13 | 0.90 | Tl 41%, Cs 30%, Rb 22% |
| 27.96 | A | 28.22 | 27.72 | 4.43 ± 0.10 | 0.75 | Cs 38%, Tl 28%, Rb 25% |
| 30.30 | A | 30.58 | 30.04 | 4.80 ± 0.05 | 0.74 | Rb 49%, Cs 23%, Tl 23% |
| 30.36 | A | 30.61 | 30.10 | 4.48 ± 0.09 | 0.69 | Rb 61%, Cs 22% |
| 31.57 | A | 31.85 | 31.29 | 4.96 ± 0.12 | 0.74 | Rb 54%, Cs 33% |
| 32.15 | A | 32.42 | 31.90 | 4.58 ± 0.05 | 0.67 | Rb 48%, Tl 33%, Cs 15% |
| 33.64 | A | 33.94 | 33.33 | 5.33 ± 0.09 | 0.75 | Rb 54%, Cs 33% |
| 34.96 | A | 35.37 | 34.56 | 7.12 ± 0.06 | 0.96 | Cs 59%, Rb 21%, Tl 15% |
| 35.86 | A | 36.19 | 35.54 | 5.75 ± 0.04 | 0.75 | Cs 52%, Rb 32% |
| 36.23 | A | 36.76 | 35.77 | 8.79 ± 0.48 | 1.14 | Cs 56%, Rb 22% |
| 37.37 | A | 37.91 | 36.86 | 9.31 ± 0.28 | 1.17 | Rb 67%, Cs 17% |
| 37.69 | A | 38.26 | 37.15 | 9.83 ± 0.13 | 1.23 | Rb 36%, Cs 28%, Tl 28% |
| 38.02 | A | 38.80 | 37.27 | 13.52 ± 0.12 | 1.67 | Rb 70%, Cs 20% |
| 39.36 | A | 39.53 | 39.22 | 2.72 ± 0.25 | 0.33 | Tl 38%, Cs 33%, Rb 20% |
| 39.88 | A | 40.35 | 39.43 | 8.11 ± 0.10 | 0.96 | Rb 38%, Cs 27%, Tl 26% |
| 40.99 | A | 41.25 | 40.79 | 4.09 ± 0.49 | 0.47 | Cs 40%, Tl 39% |
| 41.54 | A | 41.84 | 41.28 | 4.93 ± 0.19 | 0.56 | Tl 56%, Cs 27% |
| 41.63 | A | 42.02 | 41.26 | 6.79 ± 0.04 | 0.77 | Tl 60%, Cs 20% |
| 42.16 | A | 42.79 | 41.57 | 10.82 ± 0.11 | 1.21 | Rb 38%, Cs 33%, Tl 25% |
| 43.29 | A | 44.02 | 42.57 | 12.84 ± 0.01 | 1.40 | Rb 73% |
| 44.73 | A | 45.29 | 44.21 | 9.58 ± 0.19 | 1.01 | Cs 54%, Rb 26% |
| 45.28 | A | 45.87 | 44.71 | 10.27 ± 0.13 | 1.07 | Cs 35%, Rb 28%, Tl 24% |
| 45.36 | A | 46.23 | 44.53 | 15.05 ± 0.20 | 1.56 | Cs 46%, Rb 25%, Tl 16% |
| 46.04 | A | 46.90 | 45.21 | 14.99 ± 0.01 | 1.53 | Rb 67%, Cs 19% |
| 47.20 | A | 48.10 | 46.36 | 15.44 ± 0.27 | 1.54 | Rb 49%, Cs 28% |
| 48.07 | A | 48.89 | 47.28 | 14.31 ± 0.06 | 1.40 | Cs 51%, Rb 41% |
| 48.47 | A | 48.90 | 48.08 | 7.24 ± 0.22 | 0.70 | Tl 48%, Cs 38% |
| 49.43 | A | 49.82 | 49.04 | 6.93 ± 0.01 | 0.66 | Tl 44%, Cs 27%, Rb 20% |
| 49.94 | A | 50.46 | 49.46 | 8.86 ± 0.27 | 0.83 | Cs 40%, Rb 28%, Tl 19% |
| 50.40 | A | 51.18 | 49.64 | 13.60 ± 0.01 | 1.27 | Rb 74% |
| 51.14 | A | 51.64 | 50.66 | 8.70 ± 0.11 | 0.80 | Tl 51%, Cs 23% |
| 51.94 | A | 52.65 | 51.25 | 12.35 ± 0.05 | 1.12 | Rb 40%, Cs 34%, Tl 19% |
| 52.62 | A | 53.34 | 51.94 | 12.42 ± 0.27 | 1.11 | Cs 40%, Tl 25%, K 21% |
| 54.14 | A | 54.62 | 53.68 | 8.39 ± 0.02 | 0.73 | Cs 37%, Tl 28%, Rb 24% |
| 55.22 | A | 55.69 | 54.77 | 8.22 ± 0.06 | 0.70 | Cs 59%, Tl 30% |
| 56.55 | A | 57.06 | 56.05 | 9.01 ± 0.04 | 0.75 | Cs 53%, Tl 26% |
| 56.90 | A | 57.31 | 56.50 | 7.17 ± 0.06 | 0.59 | Tl 42%, K 37% |
| 59.09 | A | 59.52 | 58.68 | 7.46 ± 0.03 | 0.59 | Tl 39%, Cs 35%, K 20% |
| 60.44 | A | 61.05 | 59.84 | 10.72 ± 0.04 | 0.83 | Tl 36%, K 33%, Cs 19% |
| 61.11 | A | 61.75 | 60.50 | 11.12 ± 0.10 | 0.86 | Cs 62%, Tl 16% |
| 61.36 | A | 61.84 | 60.90 | 8.38 ± 0.03 | 0.64 | Cs 42%, Tl 33%, K 17% |
| 63.90 | A | 64.24 | 63.57 | 5.87 ± 0.09 | 0.43 | Tl 74% |
| 65.55 | A | 66.06 | 65.07 | 8.78 ± 0.05 | 0.63 | Tl 52%, Cs 22%, K 20% |
| 65.81 | A | 66.52 | 65.15 | 12.14 ± 0.31 | 0.87 | Tl 38%, Cs 28%, K 23% |
| 67.55 | A | 68.09 | 67.04 | 9.32 ± 0.09 | 0.65 | Tl 36%, K 33% |
| 68.17 | A | 68.68 | 67.67 | 8.91 ± 0.03 | 0.61 | K 58%, Tl 26% |
| 69.50 | A | 70.12 | 68.94 | 10.46 ± 0.45 | 0.71 | Cs 36%, N 30%, K 23% |
| 71.97 | A | 72.57 | 71.39 | 10.44 ± 0.07 | 0.68 | Cs 55%, K 17% |
| 73.48 | A | 74.18 | 72.81 | 12.13 ± 0.12 | 0.78 | Tl 31%, K 25%, Cs 22% |
| 74.60 | A | 75.14 | 74.07 | 9.47 ± 0.08 | 0.60 | K 48%, Tl 31% |
| 75.81 | A | 76.50 | 75.14 | 12.05 ± 0.08 | 0.75 | K 56%, Tl 25% |
| 77.60 | A | 78.21 | 77.00 | 10.72 ± 0.01 | 0.65 | K 62% |
| 80.27 | A | 81.09 | 79.52 | 13.91 ± 0.31 | 0.81 | K 67%, Tl 18% |
| 82.13 | A | 82.91 | 81.38 | 13.60 ± 0.02 | 0.78 | K 71%, Tl 20% |
| 84.71 | A | 86.09 | 83.84 | 19.94 ± 4.35 | 1.11 | K 59%, N 17%, Tl 16% |
| 86.77 | A | 87.87 | 86.03 | 16.31 ± 3.03 | 0.88 | K 63%, Tl 20% |
| 88.63 | A | 89.76 | 88.02 | 15.46 ± 4.43 | 0.82 | K 47%, N 24%, Tl 24% |
| 90.16 | A | 90.93 | 89.57 | 12.04 ± 1.43 | 0.63 | K 52%, Tl 24% |
| 92.12 | A | 92.68 | 91.64 | 9.22 ± 0.60 | 0.47 | Tl 65%, K 24% |
| 94.71 | A | 95.25 | 94.18 | 9.49 ± 0.01 | 0.47 | K 64%, Tl 23% |
| 96.78 | A | 97.47 | 96.12 | 11.90 ± 0.09 | 0.58 | Tl 55%, K 40% |
| 97.81 | A | 98.51 | 97.14 | 12.10 ± 0.12 | 0.58 | Tl 47%, K 38% |
| 99.38 | A | 100.00 | 98.82 | 10.47 ± 0.45 | 0.50 | Tl 49%, K 41% |
| 103.75 | A | 104.68 | 102.92 | 15.56 ± 0.61 | 0.71 | K 58%, N 28% |
| 110.28 | A | 111.28 | 109.28 | 17.76 ± 0.16 | 0.76 | K 86% |
| 110.97 | A | 111.85 | 110.11 | 15.44 ± 0.14 | 0.65 | K 89% |
| 118.95 | A | 120.20 | 118.25 | 17.27 ± 4.67 | 0.68 | N 55%, K 37% |
| 121.27 | A | 123.29 | 119.65 | 32.27 ± 3.12 | 1.25 | N 54%, K 39% |
| 121.75 | A | 123.29 | 120.40 | 25.65 ± 1.31 | 0.99 | K 67%, N 25% |
| 136.65 | A | 138.57 | 135.32 | 28.80 ± 4.85 | 0.99 | N 93%; shifts N₂ groups |
| 139.44 | A | 140.47 | 138.65 | 16.10 ± 1.97 | 0.54 | N 59%, K 37% |
| 146.56 | A | 147.28 | 145.91 | 12.16 ± 0.44 | 0.39 | N 89%; shifts N₂ groups |
| 148.24 | A | 150.09 | 146.54 | 31.44 ± 0.89 | 1.00 | N 91%; shifts N₂ groups |
| 155.81 | A | 157.23 | 154.56 | 23.70 ± 1.21 | 0.72 | N 89%; shifts N₂ groups |
| 158.27 | A | 158.89 | 157.62 | 11.29 ± 0.40 | 0.34 | N 89%; shifts N₂ groups |
| 160.80 | A | 162.95 | 158.74 | 37.37 ± 0.32 | 1.09 | N 81%; shifts N₂ groups |
| 169.91 | A | 170.75 | 169.23 | 13.47 ± 1.32 | 0.37 | N 92%; shifts N₂ groups |
| 171.29 | A | 172.66 | 170.00 | 23.62 ± 0.42 | 0.65 | N 82% |
| 179.56 | A | 181.30 | 177.85 | 30.51 ± 0.08 | 0.80 | N 91%; shifts N₂ groups |
| 182.44 | A | 184.00 | 181.32 | 23.74 ± 3.60 | 0.61 | N 80%, K 18%; turns N₃ groups |
| 191.76 | A | 192.62 | 191.60 | 9.07 ± 6.11 | 0.22 | N 95% |
| 208.68 | A | 211.70 | 207.00 | 41.63 ± 11.33 | 0.94 | N 98%; turns N₂ groups |
| 234.97 | A | 239.60 | 230.79 | 78.10 ± 3.04 | 1.56 | N 99%; turns N₂ groups |
| 254.58 | A | 254.76 | 254.71 | 0.47 ± 2.82 | 0.01 | N 100%; turns N₂ groups |
| 275.16 | A | 278.65 | 271.99 | 59.05 ± 2.13 | 1.01 | N 99%; turns N₂ groups |
| 277.81 | A | 278.99 | 276.91 | 18.41 ± 2.29 | 0.31 | N 99%; turns N₂ groups |
| 600.95 | A | 600.70 | 602.07 | -12.07 ± 7.85 | -0.09 | N 100%; bends N₃ groups |
| 624.78 | A | 624.69 | 625.08 | -3.50 ± 1.81 | -0.03 | N 100%; bends N₃ groups |
| 1315.21 | A | 1314.79 | 1314.85 | -0.47 ± 6.91 | 0.00 | N 100%; stretches N–N symmetrically |
| 1661.45 | A | 1658.60 | 1663.84 | -46.38 ± 3.46 | -0.13 | N 100%; stretches N–N |
| 1673.44 | A | 1671.82 | 1674.52 | -23.96 ± 4.57 | -0.07 | N 100%; stretches N–N |
| 1765.07 | A | 1763.82 | 1765.77 | -17.27 ± 4.64 | -0.05 | N 100%; stretches N–N |
| 2074.42 | A | 2074.36 | 2073.26 | 9.72 ± 11.00 | 0.02 | N 100%; stretches N–N out of phase |

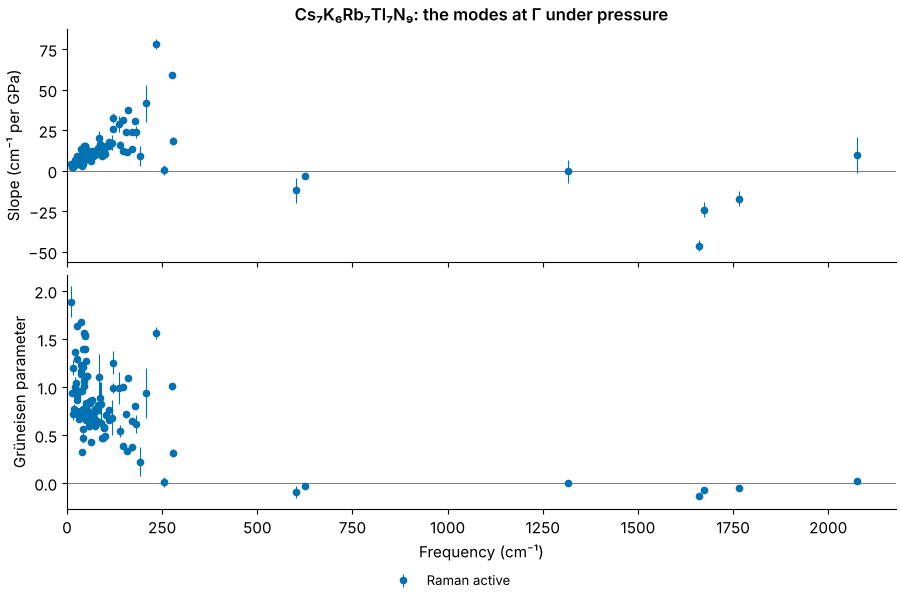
The slope with pressure (top) and the Grüneisen parameter (bottom) of each mode at Γ of polymorph S354 of Cs7K6Rb7Tl7N9. An error bar is half the difference between the slopes from squeezing and from stretching.

The error bars are numerical, and rounded up. They leave out the functional's own error, which is usually the larger, and all effects of temperature.

```
Our DFT code, r²SCAN+rVV10, the stress and forces of a strained cell: 36 atoms (P1 at rest), 5×5×2 k-points, 500 eV, 22 s (median of 12 runs) on one NVIDIA H100 GPU
Our DFT code, r²SCAN+rVV10, the forces in the squeezed cell: 36 atoms (P1 at rest), 5×4×2 k-points, 500 eV, 7 s (median of 217 runs) on one NVIDIA H100 GPU
Our DFT code, r²SCAN+rVV10, the forces in the stretched cell: 36 atoms (P1 at rest), 5×4×2 k-points, 500 eV, 7 s (median of 217 runs) on one NVIDIA H100 GPU
```

## Adsorption of small molecules on Cs₇K₆Rb₇Tl₇N₉, polymorph S354

### Set-up

The slabs are cut from polymorph S354, as DFT relaxed it. Its indices are those of the surface energies.

The adsorption energy is E = E_both − E_slab − E_molecule, which is negative where the molecule binds. It bears on how the crystal takes to air, and on its use as a sensor or a catalyst.

The face is (001), on its best cut. It is the upper side of the (001) slab, whose other side differs and isn't searched. It is in a slab of 36 atoms whose surface cell is 8.40 by 9.21 Å at 66.6°, with one molecule in it. The sites are searched in PET-MAD, an open machine-learned potential trained on r²SCAN, with the D3 dispersion correction added. In each try the molecule is turned at random, lowered at a random place until it touches, and relaxed together with 4 of the slab's atoms. Those over 4 Å under the top are held. Water is also started split, as OH and H. A molecule counts as split if its own bonds have changed. After each try the molecule is taken away and the face relaxed again. If that lies over 0.05 eV under the clean face, the molecule has also set off a change of the face, and E_slab is the changed face's energy. A try doesn't count if it gains over 6 eV, if it only swaps an H with the slab, or if the molecule or a piece of it ends over 4.5 Å from the slab.

### The search

PET-MAD returned −126.2509 eV for the clean slab, and the following for the molecules alone.

| Molecule | Energy (eV) | Bonds (Å) |
| --- | --- | --- |
| H₂O | −15.3019 | O–H 0.96, O–H 0.96 |
| CO₂ | −24.7570 | C–O 1.16, C–O 1.16 |
| CO | −16.0395 | O–C 1.13 |
| NH₃ | −20.7768 | N–H 1.01, N–H 1.01, N–H 1.01 |

#### H₂O

The contacts are the shortest distance from each of the molecule's elements to the slab, and name the molecule's atom first. The height is its mean above the face's outermost atom.

| Started | Ended | Energy (eV) | E_slab (eV) | Adsorption energy (eV) | Its bonds (Å) | Closest contacts (Å) | Height (Å) | Face's largest move (Å) | Counts |
| --- | --- | --- | --- | --- | --- | --- | --- | --- | --- |
| split | split | −143.2268 | −126.2509 | −1.674 | O–H 0.97 | H–Rb 2.73, O–Rb 2.81 | −0.81 | 1.45 | yes |
| split | split | −143.0862 | −126.2509 | −1.533 | O–H 0.97 | O–Rb 2.76, H–Rb 2.84 | −0.28 | 0.92 | yes |
| split | split | −143.0778 | −126.2509 | −1.525 | O–H 0.96 | O–Rb 2.64, H–Rb 2.78 | −0.64 | 0.71 | yes |
| split | split | −143.0726 | −126.2509 | −1.520 | O–H 0.96 | O–Rb 2.67, H–Rb 2.81 | 0.17 | 0.64 | yes |
| split | split | −143.0715 | −126.2509 | −1.519 | O–H 0.97 | O–Rb 2.64, H–Rb 2.69 | −0.77 | 0.93 | yes |
| split | split | −143.0620 | −126.2509 | −1.509 | O–H 0.96 | O–Rb 2.62, H–Rb 2.79 | −0.69 | 1.43 | yes |
| split | split | −143.0607 | −126.2509 | −1.508 | O–H 0.97 | O–Rb 2.78, H–Rb 2.79 | −0.29 | 0.88 | yes |
| split | split | −143.0561 | −126.2509 | −1.503 | O–H 0.96 | O–Rb 2.68, H–Rb 2.81 | −1.43 | 3.80 | yes |
| split | split | −143.0121 | −126.2509 | −1.459 | O–H 0.97 | H–Rb 2.81, O–Rb 2.81 | −0.41 | 0.89 | yes, though still falling |
| split | split | −143.0024 | −126.2509 | −1.450 | O–H 0.96 | O–Rb 2.62, H–Rb 2.80 | −0.32 | 1.48 | yes, though still falling |
| split | split | −142.7898 | −126.2509 | −1.237 | O–H 0.97 | H–Rb 2.68, O–Rb 2.74 | −1.41 | 0.62 | yes, though still falling |
| split | split | −142.4699 | −126.2509 | −0.917 | O–H 0.96 | O–Rb 2.58, H–Rb 2.80 | 0.49 | 0.96 | yes, though still falling |
| split | split | −142.3783 | −126.2509 | −0.825 | O–H 0.96 | O–Rb 2.58, H–Rb 2.89 | −2.95 | 2.37 | yes, though still falling |
| whole | whole | −142.0442 | −126.2509 | −0.491 | O–H 0.97, O–H 0.98 | O–Rb 2.83, H–Cs 3.41 | 1.11 | 0.20 | yes |
| whole | whole | −142.0318 | −126.2509 | −0.479 | O–H 0.97, O–H 0.98 | O–Rb 2.96, H–Rb 3.43 | 0.33 | 0.17 | yes |
| whole | whole | −142.0165 | −126.2509 | −0.464 | O–H 0.97, O–H 0.98 | O–Rb 2.98, H–Rb 3.35 | 0.61 | 0.27 | yes |
| whole | whole | −142.0137 | −126.2509 | −0.461 | O–H 0.97, O–H 0.97 | O–Rb 3.02, H–Rb 3.37 | 1.88 | 0.33 | yes |
| split | split | −142.0094 | −126.2509 | −0.457 | O–H 0.98 | H–Rb 2.54, O–Rb 2.72 | −1.25 | 3.11 | yes, though still falling |
| whole | whole | −141.9815 | −126.2509 | −0.429 | O–H 0.97, O–H 0.97 | O–Rb 2.98, H–Rb 3.42 | 2.02 | 0.46 | yes |
| whole | whole | −141.9575 | −126.2509 | −0.405 | O–H 0.97, O–H 0.97 | O–Rb 2.89, H–Rb 3.51 | 2.22 | 0.32 | yes |
| whole | whole | −141.9448 | −126.2509 | −0.392 | O–H 0.96, O–H 0.96 | O–Rb 2.82, H–Rb 3.43 | 3.11 | 0.54 | yes |
| whole | whole | −141.9439 | −126.2509 | −0.391 | O–H 0.96, O–H 0.96 | O–Rb 2.80, H–Rb 3.39 | 2.80 | 0.21 | yes |
| whole | whole | −141.9353 | −126.2509 | −0.382 | O–H 0.96, O–H 0.96 | O–Rb 2.83, H–Rb 3.42 | 2.76 | 0.44 | yes |
| whole | whole | −141.9244 | −126.2509 | −0.372 | O–H 0.96, O–H 0.96 | O–Rb 2.84, H–Rb 3.44 | 2.97 | 0.39 | yes |
| whole | whole | −141.9153 | −126.2509 | −0.362 | O–H 0.96, O–H 0.96 | O–Rb 2.84, H–Rb 3.42 | 2.93 | 0.45 | yes |
| whole | whole | −141.8990 | −126.2509 | −0.346 | O–H 0.96, O–H 0.96 | O–Rb 2.85, H–Rb 3.48 | 2.76 | 0.18 | yes |
| whole | whole | −141.8877 | −126.2509 | −0.335 | O–H 0.96, O–H 0.96 | O–Rb 2.84, H–Rb 3.42 | 2.88 | 0.12 | yes |
| whole | whole | −141.8780 | −126.2509 | −0.325 | O–H 0.96, O–H 0.96 | O–Rb 2.89, H–Rb 3.50 | 3.04 | 0.17 | yes |

#### CO₂

| Started | Ended | Energy (eV) | E_slab (eV) | Adsorption energy (eV) | Its bonds (Å) | Closest contacts (Å) | Height (Å) | Face's largest move (Å) | Counts |
| --- | --- | --- | --- | --- | --- | --- | --- | --- | --- |
| whole | whole | −153.0405 | −126.2509 | −2.033 | C–O 1.29, C–O 1.30 | O–Rb 2.79, C–Rb 3.05 | −1.69 | 3.32 | yes, though still falling |
| whole | whole | −151.4749 | −126.2509 | −0.467 | C–O 1.16, C–O 1.17 | O–Rb 5.82, C–Rb 6.56 | 5.72 | 0.65 | no: it left the face |
| whole | whole | −151.4726 | −126.2509 | −0.465 | C–O 1.16, C–O 1.17 | O–Rb 4.65, C–Rb 5.39 | 5.12 | 0.62 | no: it left the face |
| whole | whole | −151.4567 | −126.2509 | −0.449 | C–O 1.16, C–O 1.17 | O–Rb 4.55, C–Rb 4.70 | 4.70 | 0.74 | no: it left the face |
| whole | whole | −151.4340 | −126.2509 | −0.426 | C–O 1.16, C–O 1.17 | O–Rb 5.24, C–Rb 5.89 | 5.35 | 0.73 | no: it left the face |
| whole | whole | −151.4284 | −126.2509 | −0.421 | C–O 1.16, C–O 1.17 | O–Rb 5.89, C–Rb 6.46 | 5.35 | 0.51 | no: it left the face |
| whole | whole | −151.4157 | −126.2509 | −0.408 | C–O 1.16, C–O 1.17 | O–Rb 5.11, C–Rb 5.87 | 5.15 | 0.23 | no: it left the face |
| whole | whole | −151.3683 | −126.2509 | −0.360 | C–O 1.17, C–O 1.17 | O–Rb 4.30, C–Rb 4.81 | 4.63 | 0.21 | yes |
| whole | whole | −151.2587 | −126.2509 | −0.251 | C–O 1.16, C–O 1.19 | O–Rb 5.57, C–Rb 6.00 | 5.44 | 0.98 | no: it left the face |
| whole | whole | −151.2120 | −126.2509 | −0.204 | C–O 1.17, C–O 1.17 | O–Rb 3.88, C–Rb 4.51 | 4.35 | 0.40 | yes, though still falling |
| whole | whole | −151.1433 | −126.2509 | −0.135 | C–O 1.16, C–O 1.17 | O–Rb 3.55, C–Rb 4.35 | 3.27 | 0.18 | yes |
| whole | whole | −151.1303 | −126.2509 | −0.122 | C–O 1.16, C–O 1.17 | O–Rb 3.50, C–Rb 4.29 | 3.34 | 0.36 | yes |
| whole | whole | −151.1234 | −126.2509 | −0.115 | C–O 1.16, C–O 1.17 | O–Cs 3.28, C–Rb 4.23 | 2.21 | 0.20 | yes |
| whole | whole | −151.0817 | −126.2509 | −0.074 | C–O 1.16, C–O 1.17 | O–Rb 4.00, C–Rb 4.13 | 3.43 | 0.17 | yes |

#### CO

| Started | Ended | Energy (eV) | E_slab (eV) | Adsorption energy (eV) | Its bonds (Å) | Closest contacts (Å) | Height (Å) | Face's largest move (Å) | Counts |
| --- | --- | --- | --- | --- | --- | --- | --- | --- | --- |
| whole | whole | −142.4280 | −126.2509 | −0.138 | O–C 1.15 | C–Cs 3.15, O–Rb 3.87 | 1.58 | 0.24 | yes |
| whole | whole | −142.3949 | −126.2509 | −0.105 | O–C 1.13 | C–Rb 3.10, O–Rb 4.22 | 3.66 | 0.80 | yes |
| whole | whole | −142.3739 | −126.2509 | −0.084 | O–C 1.14 | C–Cs 3.29, O–Cs 4.26 | 0.62 | 0.76 | yes |
| whole | whole | −142.3469 | −126.2509 | −0.057 | O–C 1.13 | O–Rb 6.07, C–Rb 6.08 | 5.99 | 0.58 | no: it left the face |
| whole | whole | −142.2990 | −126.2509 | −0.009 | O–C 1.14 | C–Rb 3.07, O–Rb 4.18 | 3.32 | 0.36 | yes |
| whole | whole | −142.2963 | −126.2509 | −0.006 | O–C 1.14 | C–Rb 3.00, O–Rb 4.00 | 2.27 | 0.37 | yes |
| whole | whole | −142.2941 | −126.2509 | −0.004 | O–C 1.13 | C–Rb 3.16, O–Rb 4.17 | 3.56 | 0.81 | yes |
| whole | whole | −142.2653 | −126.2509 | 0.025 | O–C 1.14 | C–Rb 3.08, O–Rb 4.21 | 1.94 | 0.61 | yes |
| whole | whole | −142.2634 | −126.2509 | 0.027 | O–C 1.14 | C–Rb 3.04, O–Rb 4.18 | 3.21 | 0.83 | yes |
| whole | whole | −142.2494 | −126.2509 | 0.041 | O–C 1.14 | C–Rb 3.07, O–Rb 4.20 | 2.67 | 0.30 | yes |
| whole | whole | −142.2342 | −126.2509 | 0.056 | O–C 1.14 | C–Rb 3.14, O–Rb 4.23 | 3.23 | 0.20 | yes |
| whole | whole | −142.2129 | −126.2509 | 0.077 | O–C 1.14 | C–Rb 3.42, O–Rb 4.28 | 2.72 | 0.67 | yes |
| whole | whole | −142.1994 | −126.2509 | 0.091 | O–C 1.13 | O–Rb 4.53, C–Rb 5.51 | 4.67 | 0.22 | no: it left the face |
| whole | whole | −142.1532 | −126.2509 | 0.137 | O–C 1.14 | C–Rb 3.83, O–Rb 4.31 | 2.92 | 0.31 | yes |

#### NH₃

| Started | Ended | Energy (eV) | E_slab (eV) | Adsorption energy (eV) | Its bonds (Å) | Closest contacts (Å) | Height (Å) | Face's largest move (Å) | Counts |
| --- | --- | --- | --- | --- | --- | --- | --- | --- | --- |
| whole | whole | −147.5213 | −126.2509 | −0.494 | N–H 1.01, N–H 1.01, N–H 1.01 | N–Rb 3.03, H–Rb 3.51 | 3.31 | 0.49 | yes |
| whole | whole | −147.4869 | −126.2509 | −0.459 | N–H 1.01, N–H 1.01, N–H 1.01 | N–Rb 2.98, H–Rb 3.45 | 3.09 | 0.62 | yes |
| whole | whole | −147.4776 | −126.2509 | −0.450 | N–H 1.01, N–H 1.01, N–H 1.01 | N–Rb 2.99, H–Rb 3.49 | 3.14 | 0.41 | yes |
| whole | whole | −147.4769 | −126.2509 | −0.449 | N–H 1.01, N–H 1.01, N–H 1.01 | N–Rb 3.05, H–Rb 3.48 | 3.16 | 0.50 | yes |
| whole | whole | −147.4758 | −126.2509 | −0.448 | N–H 1.01, N–H 1.01, N–H 1.01 | N–Rb 3.00, H–Rb 3.51 | 2.95 | 0.63 | yes |
| whole | whole | −147.4736 | −126.2509 | −0.446 | N–H 1.01, N–H 1.01, N–H 1.01 | N–Rb 3.01, H–Rb 3.51 | 3.21 | 0.30 | yes |
| whole | whole | −147.4674 | −126.2509 | −0.440 | N–H 1.01, N–H 1.01, N–H 1.01 | N–Rb 3.01, H–Rb 3.48 | 3.05 | 0.43 | yes |
| whole | whole | −147.4375 | −126.2509 | −0.410 | N–H 1.01, N–H 1.01, N–H 1.01 | N–Rb 3.02, H–Rb 3.47 | 3.27 | 0.62 | yes |
| whole | whole | −147.4266 | −126.2509 | −0.399 | N–H 1.01, N–H 1.01, N–H 1.01 | N–Rb 3.03, H–Rb 3.50 | 3.19 | 0.56 | yes |
| whole | whole | −147.4254 | −126.2509 | −0.398 | N–H 1.01, N–H 1.01, N–H 1.01 | N–Rb 3.02, H–Rb 3.50 | 2.96 | 0.64 | yes |
| whole | whole | −147.3951 | −126.2509 | −0.367 | N–H 1.01, N–H 1.01, N–H 1.01 | N–Rb 3.02, H–Rb 3.50 | 2.58 | 0.45 | yes |
| whole | whole | −147.3847 | −126.2509 | −0.357 | N–H 1.01, N–H 1.01, N–H 1.02 | N–Rb 3.02, H–Rb 3.50 | 2.16 | 0.40 | yes |
| whole | whole | −147.3244 | −126.2509 | −0.297 | N–H 1.01, N–H 1.02, N–H 1.02 | N–Rb 3.53, H–Rb 3.58 | 1.94 | 0.29 | yes |
| whole | whole | −147.0735 | −126.2509 | −0.046 | N–H 1.01, N–H 1.01, N–H 1.01 | H–Rb 3.43, N–Rb 3.86 | 2.89 | 0.16 | yes |

For the most strongly bound try, CO₂, E = −153.0405 − (−126.2509) − (−24.7570) = −2.033 eV.

### The check in DFT

These lowest tries are run as they are in r²SCAN+rVV10, with a dipole correction, a 600 eV cutoff and a 5×5×1 mesh. Forces remain, since DFT relaxes nothing here and the held atoms never moved. For the clean slab VASP printed:

```
       N       E                     dE             d eps       ncg     rms          rms(c)
DAV:   1     0.478846708416E+04    0.47885E+04   -0.13834E+05  5985   0.143E+03
DAV:   2     0.488945760260E+03   -0.42995E+04   -0.39737E+04  6960   0.551E+02
DAV:   3    -0.789749141053E+03   -0.12787E+04   -0.12530E+04  9585   0.349E+02
DAV:   4    -0.929356399279E+03   -0.13961E+03   -0.13382E+03  9105   0.126E+02
DAV:   5    -0.942048960612E+03   -0.12693E+02   -0.11780E+02  9480   0.388E+01
DAV:   6    -0.944386138201E+03   -0.23372E+01   -0.22791E+01  9360   0.130E+01    0.155E+02
DAV:   7    -0.820103746783E+03    0.12428E+03   -0.23526E+01  7665   0.270E+01    0.108E+02
DAV:   8    -0.809821264692E+03    0.10282E+02   -0.25435E+01  9420   0.142E+01    0.461E+01
DAV:   9    -0.802965112018E+03    0.68562E+01   -0.11704E+01  9480   0.822E+00    0.432E+01
DAV:  10    -0.799052125445E+03    0.39130E+01   -0.11761E+01  9015   0.833E+00    0.340E+01
DAV:  11    -0.799068465287E+03   -0.16340E-01   -0.32305E+00  9150   0.400E+00    0.282E+01
DAV:  12    -0.797941057128E+03    0.11274E+01   -0.19429E+00  8835   0.414E+00    0.201E+01
DAV:  13    -0.798359549354E+03   -0.41849E+00   -0.35874E+00  8865   0.428E+00    0.161E+01
DAV:  14    -0.797220388044E+03    0.11392E+01   -0.17126E+00  8880   0.238E+00    0.145E+01
DAV:  15    -0.796989618674E+03    0.23077E+00   -0.17495E+00  8400   0.472E+00    0.109E+01
DAV:  16    -0.797257196819E+03   -0.26758E+00   -0.20880E+00  9150   0.348E+00    0.108E+01
DAV:  17    -0.797166265054E+03    0.90932E-01   -0.51859E+00  9210   0.449E+00    0.958E+00
DAV:  18    -0.797079225195E+03    0.87040E-01   -0.57034E-01  8190   0.315E+00    0.650E+00
DAV:  19    -0.796571576921E+03    0.50765E+00   -0.84325E-01  9090   0.333E+00    0.366E+00
DAV:  20    -0.796546256156E+03    0.25321E-01   -0.29979E-01  8955   0.195E+00    0.317E+00
DAV:  21    -0.796529626349E+03    0.16630E-01   -0.56325E-02  9345   0.105E+00    0.314E+00
DAV:  22    -0.796529615671E+03    0.10678E-04   -0.10861E-01  9255   0.587E-01    0.386E+00
DAV:  23    -0.796508364556E+03    0.21251E-01   -0.31173E-02  7950   0.420E-01    0.343E+00
DAV:  24    -0.796523610317E+03   -0.15246E-01   -0.25522E-01  8760   0.959E-01    0.225E+00
DAV:  25    -0.796462989217E+03    0.60621E-01   -0.12355E-01  9210   0.108E+00    0.128E+00
DAV:  26    -0.796462492865E+03    0.49635E-03   -0.21827E-02  7935   0.393E-01    0.130E+00
DAV:  27    -0.796456243425E+03    0.62494E-02   -0.62990E-03  8775   0.319E-01    0.116E+00
DAV:  28    -0.796451711551E+03    0.45319E-02   -0.47717E-03  8595   0.208E-01    0.108E+00
DAV:  29    -0.796440352244E+03    0.11359E-01   -0.60974E-03  7275   0.231E-01    0.101E+00
DAV:  30    -0.796433476921E+03    0.68753E-02   -0.52270E-03  7635   0.245E-01    0.583E-01
DAV:  31    -0.796428646744E+03    0.48302E-02   -0.96047E-03  8940   0.205E-01    0.904E-01
DAV:  32    -0.796429365334E+03   -0.71859E-03   -0.14289E-03  7185   0.932E-02    0.968E-01
DAV:  33    -0.796429927069E+03   -0.56173E-03   -0.42210E-04  6435   0.470E-02    0.963E-01
DAV:  34    -0.796429409671E+03    0.51740E-03   -0.18589E-04  5130   0.443E-02    0.942E-01
DAV:  35    -0.796424281667E+03    0.51280E-02   -0.38730E-03  7095   0.194E-01    0.343E-01
DAV:  36    -0.796421767466E+03    0.25142E-02   -0.75660E-03  8775   0.233E-01    0.267E+00
DAV:  37    -0.796420005317E+03    0.17621E-02   -0.10536E-03  7380   0.118E-01    0.228E+00
DAV:  38    -0.796418113965E+03    0.18914E-02   -0.10314E-03  8295   0.872E-02    0.148E+00
DAV:  39    -0.796414738968E+03    0.33750E-02   -0.21228E-03  7545   0.113E-01    0.502E-01
DAV:  40    -0.796413492160E+03    0.12468E-02   -0.17409E-03  8640   0.104E-01    0.269E-01
DAV:  41    -0.796412613763E+03    0.87840E-03   -0.43293E-04  6570   0.595E-02    0.397E-01
DAV:  42    -0.796410796514E+03    0.18172E-02   -0.21875E-03  7140   0.110E-01    0.414E-01
DAV:  43    -0.796408120678E+03    0.26758E-02   -0.75812E-03  7260   0.137E-01    0.572E-01
DAV:  44    -0.796407413179E+03    0.70750E-03   -0.15119E-03  7545   0.773E-02    0.645E-01
DAV:  45    -0.796407495661E+03   -0.82481E-04   -0.24880E-04  5805   0.478E-02    0.555E-01
DAV:  46    -0.796407687226E+03   -0.19157E-03   -0.59448E-04  6150   0.617E-02    0.363E-01
DAV:  47    -0.796408659900E+03   -0.97267E-03   -0.43307E-04  5640   0.601E-02    0.388E-01
DAV:  48    -0.796409684231E+03   -0.10243E-02   -0.58184E-04  5985   0.590E-02    0.209E-01
DAV:  49    -0.796410744280E+03   -0.10600E-02   -0.31364E-04  5760   0.618E-02    0.165E-01
DAV:  50    -0.796411575230E+03   -0.83095E-03   -0.18717E-04  4875   0.371E-02    0.191E-01
DAV:  51    -0.796412428087E+03   -0.85286E-03   -0.16784E-04  4680   0.428E-02    0.148E-01
DAV:  52    -0.796413155542E+03   -0.72746E-03   -0.24420E-04  6330   0.476E-02    0.412E-01
DAV:  53    -0.796413340475E+03   -0.18493E-03   -0.44841E-05  4830   0.294E-02    0.415E-01
DAV:  54    -0.796413335545E+03    0.49299E-05   -0.11323E-05  4305   0.173E-02
   1 F= -.79641334E+03 E0= -.79634521E+03  d E =-.136249E+00

  FREE ENERGIE OF THE ION-ELECTRON SYSTEM (eV)
  ---------------------------------------------------
  free  energy   TOTEN  =      -796.41333555 eV

  energy  without entropy=     -796.27708636  energy(sigma->0) =     -796.34521095

 dipolmoment           0.000000      0.000000      0.000782 electrons x Angstroem
```

With CO₂:

```
       N       E                     dE             d eps       ncg     rms          rms(c)
DAV:   1    -0.824529621349E+03   -0.82453E+03   -0.90497E+00  9345   0.298E+00    0.754E+00
DAV:   2    -0.823566709957E+03    0.96291E+00   -0.75541E+00  8460   0.309E+00    0.188E+00
DAV:   3    -0.823570467954E+03   -0.37580E-02   -0.44151E-01  7335   0.106E+00    0.958E-01
DAV:   4    -0.823563972316E+03    0.64956E-02   -0.76727E-02  8085   0.495E-01    0.106E+00
DAV:   5    -0.823564333693E+03   -0.36138E-03   -0.58664E-03  7905   0.191E-01    0.110E+00
DAV:   6    -0.823573202329E+03   -0.88686E-02   -0.43732E-02  9000   0.248E-01    0.166E+00
DAV:   7    -0.823564007772E+03    0.91946E-02   -0.14975E-02  8130   0.284E-01    0.121E+00
DAV:   8    -0.823560791786E+03    0.32160E-02   -0.13856E-02  8805   0.311E-01    0.494E-01
DAV:   9    -0.823561326665E+03   -0.53488E-03   -0.22723E-03  8430   0.134E-01    0.510E-01
DAV:  10    -0.823561214129E+03    0.11254E-03   -0.31470E-04  6525   0.433E-02    0.460E-01
DAV:  11    -0.823560509155E+03    0.70497E-03   -0.18215E-03  6240   0.634E-02    0.299E-01
DAV:  12    -0.823560655735E+03   -0.14658E-03   -0.17996E-04  5310   0.402E-02    0.234E-01
DAV:  13    -0.823560464968E+03    0.19077E-03   -0.78084E-04  7995   0.529E-02    0.168E-01
DAV:  14    -0.823560582176E+03   -0.11721E-03   -0.60827E-05  4440   0.290E-02    0.160E-01
DAV:  15    -0.823560574733E+03    0.74428E-05   -0.14822E-05  4140   0.239E-02
   1 F= -.82356057E+03 E0= -.82349341E+03  d E =-.134323E+00

  FREE ENERGIE OF THE ION-ELECTRON SYSTEM (eV)
  ---------------------------------------------------
  free  energy   TOTEN  =      -823.56057473 eV

  energy  without entropy=     -823.42625211  energy(sigma->0) =     -823.49341342

 dipolmoment           0.000000      0.000000     -0.021305 electrons x Angstroem

 POSITION                                       TOTAL-FORCE (eV/Angst)
 -----------------------------------------------------------------------------------
      8.30080      7.70703     27.80354        -0.014826     -0.472045      0.154687
      8.45714      6.41622     22.64545         0.023164     -0.029994     -0.040322
      7.89960      7.00992     23.50322        -0.104731      0.074214      0.085069
      0.37303      0.30636     23.54908        -0.098639      0.000907     -0.249192
      3.47926      7.90694     24.13742         0.031757     -0.061982     -0.085133
      7.32177      7.60393     24.34308         0.002971     -0.074763     -0.137740
      2.97013      3.25304     24.90911         0.268590      0.281584      0.146637
      7.35131      4.00108     25.53989        -0.001877      0.016201     -0.063345
      3.66393      3.42435     25.83905        -0.076537     -0.249563     -0.054032
      8.11916      3.20286     25.89876        -0.082482      0.139482     -0.185122
      5.55935      0.13516     27.57033         0.059692      0.320943     -0.134272
      7.11878      8.10306     28.13395        -0.026038      0.237773     -0.037409
      4.24588      4.57462     14.12758         0.005446      0.007180     -0.050783
      8.41869      4.13503     15.51347        -0.003234      0.022801     -0.017248
      5.94620      7.17772     16.84118         0.009738     -0.008784      0.032249
      8.19465      5.45599     19.64363        -0.004145      0.000880      0.001535
     10.60782      7.72466     21.45638        -0.002261      0.001550      0.025754
      2.70348      0.21448     21.69741        -0.005030     -0.014495     -0.011179
      4.82707      7.11219      9.07171        -0.018962      0.013120     -0.022288
      5.49062      2.08323     10.08729         0.016575     -0.026595     -0.010935
      9.05530      5.39714     10.97682        -0.009099      0.009903      0.003910
      1.78496      0.85816     12.96311        -0.010023     -0.000647      0.019410
      8.29661      1.12192     18.55441        -0.007985      0.004009      0.005019
     10.79263      7.35133     29.52951        -0.105450      0.023917      0.046433
      4.11058      2.25558     28.86288        -0.039253     -0.106896     -0.019949
      6.00480      0.22010     15.23942         0.006149     -0.025195     -0.048224
      9.22581      3.28873     22.79979        -0.025001      0.046078      0.005821
      5.15475      5.28274     23.71256         0.026775      0.015063     -0.000499
      5.77670      1.45581     24.60956        -0.003990     -0.118347      0.263035
      9.92169      5.90808     25.80140        -0.040561      0.173839     -0.048538
      1.59580      0.91468     26.28382         0.060959     -0.341984      0.312133
      6.34411      5.33451     28.04904         0.155934      0.141593      0.069758
      2.82134      2.29427     16.52834        -0.003896     -0.002710      0.022498
      2.81337      5.56659     17.31927        -0.018364      0.014813      0.006098
      5.50695      3.59866     17.61888         0.036175     -0.000325      0.012113
      4.54298      0.69625     18.77794        -0.014638     -0.000336      0.010052
      2.79383      3.29232     19.53692         0.010869     -0.009981      0.012882
      4.64973      5.76365     19.91109        -0.000852     -0.007916     -0.003619
      5.66857      2.81632     20.82820         0.003081      0.006711     -0.015265
 -----------------------------------------------------------------------------------
    total drift:                                0.005847      0.023347     -0.001657
```

For CO₂ alone:

```
  FREE ENERGIE OF THE ION-ELECTRON SYSTEM (eV)
  ---------------------------------------------------
  free  energy   TOTEN  =       -25.19075556 eV

  energy  without entropy=      -25.19075556  energy(sigma->0) =      -25.19075556
```

So E = −823.4934 − (−796.3452) − (−25.1908) = −1.957 eV, against PET-MAD's −2.033. The largest force on the molecule's atoms is 0.50 eV/Å.

With H₂O, split:

```
       N       E                     dE             d eps       ncg     rms          rms(c)
DAV:   1    -0.205883988248E+04   -0.20588E+04   -0.62251E+03  8445   0.128E+02    0.147E+02
DAV:   2    -0.185012637565E+05   -0.16442E+05   -0.27115E+05 10155   0.658E+02    0.336E+03
DAV:   3    -0.222697189885E+05   -0.37685E+04   -0.32506E+04 10845   0.115E+03    0.132E+03
DAV:   4    -0.971839125874E+04    0.12551E+05   -0.81426E+03 10920   0.411E+02    0.729E+02
DAV:   5    -0.219552260654E+04    0.75229E+04   -0.18745E+04  9915   0.314E+02    0.329E+02
DAV:   6    -0.253944863534E+04   -0.34393E+03   -0.83688E+03  8505   0.317E+02    0.367E+02
DAV:   7    -0.245305175518E+04    0.86397E+02   -0.14576E+03  9165   0.131E+02    0.297E+02
DAV:   8    -0.115987588233E+04    0.12932E+04   -0.96587E+02  9300   0.836E+01    0.229E+02
DAV:   9    -0.106844568097E+04    0.91430E+02   -0.10970E+03  9465   0.577E+01    0.416E+02
DAV:  10    -0.120049404599E+04   -0.13205E+03   -0.80479E+02  9780   0.421E+01    0.414E+02
DAV:  11    -0.945622375060E+03    0.25487E+03   -0.59666E+02  9330   0.431E+01    0.138E+02
DAV:  12    -0.848891050321E+03    0.96731E+02   -0.44366E+02  9555   0.388E+01    0.789E+01
DAV:  13    -0.862445695340E+03   -0.13555E+02   -0.70214E+02  8775   0.299E+01    0.659E+01
DAV:  14    -0.931708472208E+03   -0.69263E+02   -0.63736E+02  8325   0.394E+01    0.532E+01
DAV:  15    -0.939573710982E+03   -0.78652E+01   -0.19940E+02  8790   0.244E+01    0.488E+01
DAV:  16    -0.931958689167E+03    0.76150E+01   -0.55092E+01  8340   0.148E+01    0.457E+01
DAV:  17    -0.100279552953E+04   -0.70837E+02   -0.26763E+02  8205   0.148E+01    0.644E+01
DAV:  18    -0.949145414721E+03    0.53650E+02   -0.35561E+01  8910   0.151E+01    0.635E+01
DAV:  19    -0.892498810677E+03    0.56647E+02   -0.14634E+02  9165   0.105E+01    0.415E+01
DAV:  20    -0.887377175172E+03    0.51216E+01   -0.29931E+01  8670   0.772E+00    0.526E+01
DAV:  21    -0.883312950144E+03    0.40642E+01   -0.56332E+01  9075   0.371E+00    0.336E+01
DAV:  22    -0.879916746886E+03    0.33962E+01   -0.16880E+00  8835   0.252E+00    0.338E+01
DAV:  23    -0.869694279565E+03    0.10222E+02   -0.33117E+00  8475   0.777E+00    0.332E+01
DAV:  24    -0.853469396738E+03    0.16225E+02   -0.24668E+01  8355   0.769E+00    0.285E+01
DAV:  25    -0.838749760313E+03    0.14720E+02   -0.59338E+00  8880   0.752E+00    0.262E+01
DAV:  26    -0.831380878682E+03    0.73689E+01   -0.10492E+01  7950   0.739E+00    0.214E+01
DAV:  27    -0.829117178785E+03    0.22637E+01   -0.11751E+00  8895   0.254E+00    0.200E+01
DAV:  28    -0.830331339352E+03   -0.12142E+01   -0.19963E+00  8715   0.301E+00    0.214E+01
DAV:  29    -0.819493674857E+03    0.10838E+02   -0.26898E+01  8550   0.417E+00    0.146E+01
DAV:  30    -0.818468239764E+03    0.10254E+01   -0.88750E+00  8295   0.555E+00    0.147E+01
DAV:  31    -0.818583178259E+03   -0.11494E+00   -0.19818E+01  8370   0.380E+00    0.238E+01
DAV:  32    -0.816891041541E+03    0.16921E+01   -0.77946E+00  8520   0.367E+00    0.193E+01
DAV:  33    -0.816871567409E+03    0.19474E-01   -0.55123E+00  8160   0.365E+00    0.127E+01
DAV:  34    -0.816039009172E+03    0.83256E+00   -0.46812E+00  8805   0.451E+00    0.158E+01
DAV:  35    -0.819494241412E+03   -0.34552E+01   -0.28718E+01  8820   0.336E+00    0.249E+01
DAV:  36    -0.818648640802E+03    0.84560E+00   -0.13696E+00  7365   0.208E+00    0.271E+01
DAV:  37    -0.819291141444E+03   -0.64250E+00   -0.41803E-01  9750   0.861E-01    0.211E+01
DAV:  38    -0.819875628066E+03   -0.58449E+00   -0.26788E-01  8310   0.947E-01    0.217E+01
DAV:  39    -0.821568043613E+03   -0.16924E+01   -0.77883E-01  8835   0.683E-01    0.239E+01
DAV:  40    -0.819185167207E+03    0.23829E+01   -0.93082E-01  8685   0.167E+00    0.228E+01
DAV:  41    -0.817800668781E+03    0.13845E+01   -0.31108E+00  8850   0.147E+00    0.202E+01
DAV:  42    -0.816666100089E+03    0.11346E+01   -0.15425E+00  7785   0.156E+00    0.170E+01
DAV:  43    -0.816543946095E+03    0.12215E+00   -0.16717E+00  7965   0.210E+00    0.142E+01
DAV:  44    -0.814549340211E+03    0.19946E+01   -0.57110E+00  7980   0.198E+00    0.112E+01
DAV:  45    -0.814669164354E+03   -0.11982E+00   -0.37841E-01  7680   0.104E+00    0.108E+01
DAV:  46    -0.814828439021E+03   -0.15927E+00   -0.17318E-01  9645   0.549E-01    0.139E+01
DAV:  47    -0.815476196852E+03   -0.64776E+00   -0.56614E+00  7815   0.538E+00    0.168E+01
DAV:  48    -0.814860292772E+03    0.61590E+00   -0.46983E+00  8430   0.239E+00    0.197E+01
DAV:  49    -0.815435098604E+03   -0.57481E+00   -0.22551E+00  8010   0.187E+00    0.174E+01
DAV:  50    -0.815880064907E+03   -0.44497E+00   -0.79947E-01  8460   0.176E+00    0.153E+01
DAV:  51    -0.815951621063E+03   -0.71556E-01   -0.42921E-01  9150   0.131E+00    0.149E+01
DAV:  52    -0.825356681640E+03   -0.94051E+01   -0.73358E+01  8025   0.548E+00    0.386E+01
DAV:  53    -0.822535877635E+03    0.28208E+01   -0.13573E+01  8385   0.453E+00    0.451E+01
DAV:  54    -0.823402584210E+03   -0.86671E+00   -0.12878E+00  8595   0.261E+00    0.300E+01
DAV:  55    -0.824102097038E+03   -0.69951E+00   -0.10770E+00  8640   0.293E+00    0.209E+01
DAV:  56    -0.821728907973E+03    0.23732E+01   -0.96286E-01  8880   0.272E+00    0.166E+01
DAV:  57    -0.814977586724E+03    0.67513E+01   -0.15293E+01  8625   0.328E+00    0.103E+01
DAV:  58    -0.814463520226E+03    0.51407E+00   -0.19852E+00  8310   0.211E+00    0.101E+01
DAV:  59    -0.814280201020E+03    0.18332E+00   -0.28461E+00  8715   0.181E+00    0.880E+00
DAV:  60    -0.814180423363E+03    0.99778E-01   -0.25924E-01  8955   0.980E-01    0.887E+00
DAV:  61    -0.814131207164E+03    0.49216E-01   -0.14007E+00  8595   0.143E+00    0.860E+00
DAV:  62    -0.815616637045E+03   -0.14854E+01   -0.12992E+01  8070   0.319E+00    0.127E+01
DAV:  63    -0.814688821529E+03    0.92782E+00   -0.17317E+00  8610   0.191E+00    0.194E+01
DAV:  64    -0.813966316375E+03    0.72251E+00   -0.79878E-01  8685   0.140E+00    0.186E+01
DAV:  65    -0.814024938146E+03   -0.58622E-01   -0.81226E-01  8160   0.153E+00    0.186E+01
DAV:  66    -0.814319349395E+03   -0.29441E+00   -0.39087E-01  8250   0.113E+00    0.183E+01
DAV:  67    -0.814195953986E+03    0.12340E+00   -0.17470E+01  7485   0.241E+00    0.237E+01
DAV:  68    -0.813824716123E+03    0.37124E+00   -0.13484E+00  7650   0.167E+00    0.267E+01
DAV:  69    -0.814000317538E+03   -0.17560E+00   -0.48026E-01  9180   0.129E+00    0.315E+01
DAV:  70    -0.813996376591E+03    0.39409E-02   -0.18857E-01  9015   0.622E-01    0.333E+01
DAV:  71    -0.814051541357E+03   -0.55165E-01   -0.11567E-01  8130   0.419E-01    0.359E+01
DAV:  72    -0.815045529682E+03   -0.99399E+00   -0.49084E+00  7650   0.109E+00    0.398E+01
DAV:  73    -0.814276367540E+03    0.76916E+00   -0.18705E+00  8100   0.173E+00    0.413E+01
DAV:  74    -0.814099700193E+03    0.17667E+00   -0.36019E-01  8865   0.100E+00    0.421E+01
DAV:  75    -0.814173498133E+03   -0.73798E-01   -0.39257E-02  8820   0.426E-01    0.469E+01
DAV:  76    -0.814533575031E+03   -0.36008E+00   -0.23804E-01  8445   0.919E-01    0.487E+01
DAV:  77    -0.814537626241E+03   -0.40512E-02   -0.53729E-02  8430   0.644E-01    0.485E+01
DAV:  78    -0.814417363907E+03    0.12026E+00   -0.55250E-02  8265   0.551E-01    0.474E+01
DAV:  79    -0.814523109894E+03   -0.10575E+00   -0.12895E-01  7290   0.624E-01    0.433E+01
DAV:  80    -0.814293254126E+03    0.22986E+00   -0.33664E-01  8985   0.149E+00    0.326E+01
DAV:  81    -0.814308202399E+03   -0.14948E-01   -0.17975E-01  8385   0.922E-01    0.337E+01
DAV:  82    -0.813937164931E+03    0.37104E+00   -0.12361E+00  7995   0.195E+00    0.236E+01
DAV:  83    -0.813900686574E+03    0.36478E-01   -0.20394E-01  8265   0.107E+00    0.972E+00
DAV:  84    -0.813525607177E+03    0.37508E+00   -0.10017E+00  8175   0.129E+00    0.805E+00
DAV:  85    -0.813466036151E+03    0.59571E-01   -0.28084E-01  8685   0.775E-01    0.544E+00
DAV:  86    -0.813324999673E+03    0.14104E+00   -0.80471E-01  8505   0.783E-01    0.404E+00
DAV:  87    -0.813405864260E+03   -0.80865E-01   -0.33655E-01  7860   0.976E-01    0.345E+00
DAV:  88    -0.813338006753E+03    0.67858E-01   -0.18974E-01  8385   0.739E-01    0.321E+00
DAV:  89    -0.813402828636E+03   -0.64822E-01   -0.31703E-01  8085   0.743E-01    0.266E+00
DAV:  90    -0.813365532663E+03    0.37296E-01   -0.32024E-02  7950   0.453E-01    0.269E+00
DAV:  91    -0.813351470336E+03    0.14062E-01   -0.55562E-02  8640   0.374E-01    0.272E+00
DAV:  92    -0.813346122192E+03    0.53481E-02   -0.64650E-02  8670   0.366E-01    0.278E+00
DAV:  93    -0.813351912040E+03   -0.57898E-02   -0.41425E-02  8175   0.304E-01    0.281E+00
DAV:  94    -0.813347185314E+03    0.47267E-02   -0.33531E-03  8220   0.158E-01    0.285E+00
DAV:  95    -0.813346104638E+03    0.10807E-02   -0.39653E-03  8115   0.140E-01    0.299E+00
DAV:  96    -0.813340703595E+03    0.54010E-02   -0.19752E-03  6750   0.123E-01    0.287E+00
DAV:  97    -0.813340077727E+03    0.62587E-03   -0.15239E-01  7695   0.703E-01    0.439E+00
DAV:  98    -0.813304997502E+03    0.35080E-01   -0.11720E-01  9195   0.603E-01    0.457E+00
DAV:  99    -0.813303197538E+03    0.18000E-02   -0.14622E-02  8265   0.294E-01    0.502E+00
DAV: 100    -0.813299964658E+03    0.32329E-02   -0.47123E-03  8805   0.166E-01    0.558E+00
DAV: 101    -0.813286601381E+03    0.13363E-01   -0.80989E-02  8295   0.240E-01    0.576E+00
DAV: 102    -0.813277310611E+03    0.92908E-02   -0.14951E-01  7890   0.600E-01    0.638E+00
DAV: 103    -0.813277641134E+03   -0.33052E-03   -0.65241E-03  7965   0.180E-01    0.681E+00
DAV: 104    -0.813276816843E+03    0.82429E-03   -0.64294E-04  8370   0.821E-02    0.677E+00
DAV: 105    -0.813276647767E+03    0.16908E-03   -0.54673E-05  4740   0.263E-02    0.677E+00
DAV: 106    -0.813281273730E+03   -0.46260E-02   -0.33775E-03  6720   0.929E-02    0.666E+00
DAV: 107    -0.813281127517E+03    0.14621E-03   -0.10810E-02  7710   0.173E-01    0.668E+00
DAV: 108    -0.813282861105E+03   -0.17336E-02   -0.70449E-03  7380   0.243E-01    0.687E+00
DAV: 109    -0.813276728548E+03    0.61326E-02   -0.90540E-03  7830   0.182E-01    0.730E+00
DAV: 110    -0.813267175059E+03    0.95535E-02   -0.18078E-02  7455   0.199E-01    0.783E+00
DAV: 111    -0.813263443813E+03    0.37312E-02   -0.11414E-02  8385   0.208E-01    0.839E+00
DAV: 112    -0.813263506515E+03   -0.62702E-04   -0.55148E-03  7680   0.220E-01    0.850E+00
DAV: 113    -0.813263477815E+03    0.28700E-04   -0.32488E-03  9135   0.126E-01    0.879E+00
DAV: 114    -0.813263767730E+03   -0.28991E-03   -0.23592E-03  7305   0.139E-01    0.852E+00
DAV: 115    -0.813264146890E+03   -0.37916E-03   -0.86672E-04  6870   0.626E-02    0.835E+00
DAV: 116    -0.813264600434E+03   -0.45354E-03   -0.26236E-04  5220   0.489E-02    0.832E+00
DAV: 117    -0.813265974818E+03   -0.13744E-02   -0.97841E-03  7305   0.173E-01    0.818E+00
DAV: 118    -0.813265983383E+03   -0.85652E-05   -0.91295E-04  8520   0.776E-02    0.813E+00
DAV: 119    -0.813266044118E+03   -0.60735E-04   -0.30527E-04  5805   0.517E-02    0.817E+00
DAV: 120    -0.813266238430E+03   -0.19431E-03   -0.42254E-04  5325   0.463E-02    0.817E+00
DAV: 121    -0.813265909340E+03    0.32909E-03   -0.32051E-04  4425   0.449E-02    0.806E+00
DAV: 122    -0.813265518320E+03    0.39102E-03   -0.36450E-03  7245   0.144E-01    0.806E+00
DAV: 123    -0.813265372333E+03    0.14599E-03   -0.54003E-04  7170   0.585E-02    0.817E+00
DAV: 124    -0.813265098750E+03    0.27358E-03   -0.90384E-04  6255   0.644E-02    0.793E+00
DAV: 125    -0.813265362074E+03   -0.26332E-03   -0.39706E-04  6495   0.581E-02    0.789E+00
DAV: 126    -0.813265248731E+03    0.11334E-03   -0.17138E-04  4545   0.311E-02    0.786E+00
DAV: 127    -0.813260726672E+03    0.45221E-02   -0.35492E-02  7005   0.544E-01    0.561E+00
DAV: 128    -0.813260292488E+03    0.43418E-03   -0.50731E-03  8295   0.178E-01    0.535E+00
DAV: 129    -0.813260326627E+03   -0.34139E-04   -0.45342E-04  6630   0.838E-02    0.539E+00
DAV: 130    -0.813260519036E+03   -0.19241E-03   -0.63129E-04  5940   0.549E-02    0.554E+00
DAV: 131    -0.813260643310E+03   -0.12427E-03   -0.11693E-02  6540   0.161E-01    0.549E+00
DAV: 132    -0.813259495235E+03    0.11481E-02   -0.66955E-03  7710   0.126E-01    0.548E+00
DAV: 133    -0.813261413922E+03   -0.19187E-02   -0.28470E-03  7890   0.123E-01    0.550E+00
DAV: 134    -0.813261317605E+03    0.96317E-04   -0.50191E-04  6315   0.562E-02    0.542E+00
DAV: 135    -0.813262188501E+03   -0.87090E-03   -0.11108E-03  5385   0.757E-02    0.522E+00
DAV: 136    -0.813263875168E+03   -0.16867E-02   -0.34329E-03  7560   0.136E-01    0.486E+00
DAV: 137    -0.813266469478E+03   -0.25943E-02   -0.14391E-02  7575   0.254E-01    0.478E+00
DAV: 138    -0.813265440371E+03    0.10291E-02   -0.37809E-03  8010   0.116E-01    0.442E+00
DAV: 139    -0.813266969787E+03   -0.15294E-02   -0.33835E-03  7395   0.981E-02    0.429E+00
DAV: 140    -0.813264393670E+03    0.25761E-02   -0.61400E-03  7305   0.168E-01    0.340E+00
DAV: 141    -0.813264713976E+03   -0.32031E-03   -0.51451E-03  7965   0.154E-01    0.187E+00
DAV: 142    -0.813262920839E+03    0.17931E-02   -0.68182E-03  7470   0.201E-01    0.104E+00
DAV: 143    -0.813262135807E+03    0.78503E-03   -0.36889E-03  8235   0.178E-01    0.891E-01
DAV: 144    -0.813262103270E+03    0.32537E-04   -0.16591E-03  7440   0.850E-02    0.393E-01
DAV: 145    -0.813263317060E+03   -0.12138E-02   -0.45317E-03  6915   0.942E-02    0.411E-01
DAV: 146    -0.813263922934E+03   -0.60587E-03   -0.14403E-03  5700   0.641E-02    0.285E-01
DAV: 147    -0.813264415417E+03   -0.49248E-03   -0.28097E-04  4965   0.472E-02    0.117E-01
DAV: 148    -0.813264693795E+03   -0.27838E-03   -0.29031E-04  4500   0.363E-02    0.956E-02
DAV: 149    -0.813264989227E+03   -0.29543E-03   -0.14741E-04  4545   0.343E-02    0.429E-02
DAV: 150    -0.813265268972E+03   -0.27975E-03   -0.79264E-05  4230   0.265E-02    0.333E-02
DAV: 151    -0.813265424729E+03   -0.15576E-03   -0.35319E-05  4425   0.236E-02    0.455E-02
DAV: 152    -0.813265514781E+03   -0.90052E-04   -0.19815E-05  4245   0.190E-02    0.457E-02
DAV: 153    -0.813265640748E+03   -0.12597E-03   -0.27561E-05  4305   0.175E-02    0.276E-02
DAV: 154    -0.813265687016E+03   -0.46268E-04   -0.11889E-05  4350   0.133E-02    0.226E-02
DAV: 155    -0.813265771389E+03   -0.84373E-04   -0.14529E-05  4140   0.123E-02    0.509E-03
DAV: 156    -0.813265800103E+03   -0.28714E-04   -0.64454E-06  4380   0.111E-02
   1 F= -.81326580E+03 E0= -.81319397E+03  d E =-.143656E+00

  FREE ENERGIE OF THE ION-ELECTRON SYSTEM (eV)
  ---------------------------------------------------
  free  energy   TOTEN  =      -813.26580010 eV

  energy  without entropy=     -813.12214445  energy(sigma->0) =     -813.19397228

 dipolmoment           0.000000      0.000000     -0.011474 electrons x Angstroem

 POSITION                                       TOTAL-FORCE (eV/Angst)
 -----------------------------------------------------------------------------------
      3.72709      7.04608     28.85832        -0.048860      0.019898     -0.053384
      8.21948      6.06940     28.37140        -0.004050      0.005614     -0.030212
      8.45714      6.41622     22.64545        -0.024381      0.002070     -0.010602
      7.89960      7.00992     23.50322        -0.016835      0.009546      0.024288
      0.37303      0.30636     23.54908         0.017607      0.065811     -0.010377
      3.47926      7.90694     24.13742        -0.026256     -0.017158     -0.077710
      7.32177      7.60393     24.34308        -0.001814     -0.002687     -0.001033
      2.97013      3.25304     24.90911         0.176002     -0.147445      0.347929
      7.35131      4.00108     25.53989        -0.006240      0.001766     -0.017301
      3.66393      3.42435     25.83905        -0.179712     -0.005305     -0.238448
      8.11916      3.20286     25.89876        -0.039705     -0.049446     -0.079757
      3.17534      6.63048     28.18223         0.061586      0.015041      0.061663
      4.24588      4.57462     14.12758         0.004604      0.010597     -0.052628
      8.41869      4.13503     15.51347        -0.001914      0.024318     -0.017192
      5.94620      7.17772     16.84118         0.010481     -0.008310      0.028538
      8.19465      5.45599     19.64363        -0.002939     -0.001802     -0.003540
     10.60782      7.72466     21.45638        -0.005083      0.003016      0.004086
      2.70348      0.21448     21.69741        -0.002013      0.000752      0.003700
      4.82707      7.11219      9.07171        -0.012188      0.012317     -0.013556
      5.49062      2.08323     10.08729         0.017519     -0.025456     -0.015692
      9.05530      5.39714     10.97682        -0.011117      0.010726     -0.000732
      1.78496      0.85816     12.96311        -0.010537     -0.001218      0.020108
      8.29661      1.12192     18.55441        -0.008336      0.006417      0.003935
      9.41729      8.42600     29.05698         0.102632     -0.144887      0.060734
     10.26126      4.40264     29.28104        -0.087601      0.059156      0.007771
      6.00480      0.22010     15.23942         0.006469     -0.026357     -0.048375
      9.22581      3.28873     22.79979        -0.008481      0.003672      0.035955
      5.15475      5.28274     23.71256         0.019489      0.012160      0.007170
      5.77670      1.45581     24.60956        -0.000035      0.068430     -0.010586
      9.92169      5.90808     25.80140         0.102620      0.188317      0.211463
      1.51022      0.72389     26.56199         0.032166     -0.177109     -0.130793
      5.65687      4.73414     28.02328        -0.061047      0.101729     -0.093642
      2.82134      2.29427     16.52834        -0.002766     -0.004257      0.023984
      2.81337      5.56659     17.31927        -0.018050      0.012289      0.012483
      5.50695      3.59866     17.61888         0.042374      0.000323      0.011497
      4.54298      0.69625     18.77794        -0.014407     -0.001516      0.011416
      2.79383      3.29232     19.53692         0.004311     -0.009641      0.009694
      4.64973      5.76365     19.91109        -0.001112     -0.003307     -0.001124
      5.66857      2.81632     20.82820        -0.002382     -0.008063      0.020268
 -----------------------------------------------------------------------------------
    total drift:                                0.006931      0.007219      0.007559
```

For H₂O alone:

```
  FREE ENERGIE OF THE ION-ELECTRON SYSTEM (eV)
  ---------------------------------------------------
  free  energy   TOTEN  =       -15.06444121 eV

  energy  without entropy=      -15.06444121  energy(sigma->0) =      -15.06444121
```

So E = −813.1940 − (−796.3452) − (−15.0644) = −1.784 eV, against PET-MAD's −1.674. The largest force on the molecule's atoms is 0.09 eV/Å.

With NH₃:

```
       N       E                     dE             d eps       ncg     rms          rms(c)
DAV:   1    -0.894352895940E+03   -0.89435E+03   -0.25682E+02  8250   0.294E+01    0.876E+01
DAV:   2    -0.167087224701E+04   -0.77652E+03   -0.90280E+03  9225   0.104E+02    0.933E+01
DAV:   3    -0.137081406335E+04    0.30006E+03   -0.17585E+04  9225   0.224E+02    0.514E+02
DAV:   4    -0.155850388360E+04   -0.18769E+03   -0.24375E+03  9090   0.116E+02    0.160E+02
DAV:   5    -0.762177626769E+03    0.79633E+03   -0.95518E+02  9420   0.766E+01    0.924E+01
DAV:   6    -0.746450716752E+03    0.15727E+02   -0.13927E+03  8970   0.552E+01    0.564E+01
DAV:   7    -0.830238398452E+03   -0.83788E+02   -0.92086E+02  9600   0.529E+01    0.338E+01
DAV:   8    -0.830512850543E+03   -0.27445E+00   -0.14637E+02  8490   0.232E+01    0.340E+01
DAV:   9    -0.828952067048E+03    0.15608E+01   -0.25335E+01  9735   0.109E+01    0.385E+01
DAV:  10    -0.833137623121E+03   -0.41856E+01   -0.14134E+01  9735   0.631E+00    0.395E+01
DAV:  11    -0.833193293408E+03   -0.55670E-01   -0.12259E+00  9540   0.237E+00    0.392E+01
DAV:  12    -0.833273952227E+03   -0.80659E-01   -0.55028E-01 10590   0.153E+00    0.380E+01
DAV:  13    -0.832041208953E+03    0.12327E+01   -0.97666E+00  8790   0.411E+00    0.370E+01
DAV:  14    -0.830173939745E+03    0.18673E+01   -0.10019E+00  8625   0.222E+00    0.358E+01
DAV:  15    -0.827483728121E+03    0.26902E+01   -0.21010E+00  8250   0.255E+00    0.333E+01
DAV:  16    -0.828001995314E+03   -0.51827E+00   -0.13560E-01  8535   0.103E+00    0.335E+01
DAV:  17    -0.826287855351E+03    0.17141E+01   -0.44753E+00  9030   0.260E+00    0.311E+01
DAV:  18    -0.825757026416E+03    0.53083E+00   -0.16265E+00  7830   0.182E+00    0.307E+01
DAV:  19    -0.825406905734E+03    0.35012E+00   -0.14801E-01  8685   0.928E-01    0.304E+01
DAV:  20    -0.824951601134E+03    0.45530E+00   -0.49794E-01  8745   0.103E+00    0.305E+01
DAV:  21    -0.822169977655E+03    0.27816E+01   -0.76685E+00  7635   0.703E+00    0.310E+01
DAV:  22    -0.821564097884E+03    0.60588E+00   -0.22798E+00  8910   0.388E+00    0.364E+01
DAV:  23    -0.821318541575E+03    0.24556E+00   -0.25710E+00  8535   0.357E+00    0.409E+01
DAV:  24    -0.820779845266E+03    0.53870E+00   -0.59508E+00  8040   0.495E+00    0.460E+01
DAV:  25    -0.820702872308E+03    0.76973E-01   -0.12409E+00  8745   0.213E+00    0.449E+01
DAV:  26    -0.820802551215E+03   -0.99679E-01   -0.23787E+00  8175   0.201E+00    0.412E+01
DAV:  27    -0.820847205110E+03   -0.44654E-01   -0.99286E-02  8085   0.851E-01    0.412E+01
DAV:  28    -0.820727490472E+03    0.11971E+00   -0.89480E-02  8790   0.807E-01    0.398E+01
DAV:  29    -0.820904310448E+03   -0.17682E+00   -0.44085E-01  7020   0.124E+00    0.410E+01
DAV:  30    -0.821662928438E+03   -0.75862E+00   -0.41606E+00  7785   0.229E+00    0.404E+01
DAV:  31    -0.822026598329E+03   -0.36367E+00   -0.20326E+00  8415   0.122E+00    0.428E+01
DAV:  32    -0.820540616009E+03    0.14860E+01   -0.11471E+00  8190   0.170E+00    0.403E+01
DAV:  33    -0.818914888152E+03    0.16257E+01   -0.20674E+00  7395   0.336E+00    0.336E+01
DAV:  34    -0.818615932360E+03    0.29896E+00   -0.57557E-01  9120   0.163E+00    0.318E+01
DAV:  35    -0.818688345315E+03   -0.72413E-01   -0.37492E-02  8790   0.658E-01    0.316E+01
DAV:  36    -0.818442223721E+03    0.24612E+00   -0.14000E-01  8085   0.824E-01    0.294E+01
DAV:  37    -0.818424596999E+03    0.17627E-01   -0.89825E-02  8220   0.685E-01    0.292E+01
DAV:  38    -0.818180909989E+03    0.24369E+00   -0.28840E-01  7620   0.117E+00    0.267E+01
DAV:  39    -0.817433126852E+03    0.74778E+00   -0.72443E+00  8010   0.582E+00    0.149E+01
DAV:  40    -0.817386304201E+03    0.46823E-01   -0.24763E+00  9075   0.339E+00    0.206E+01
DAV:  41    -0.817347650649E+03    0.38654E-01   -0.15216E-01  8550   0.127E+00    0.215E+01
DAV:  42    -0.817334964314E+03    0.12686E-01   -0.31981E-02  9435   0.570E-01    0.227E+01
DAV:  43    -0.817277440148E+03    0.57524E-01   -0.53266E-02  8160   0.500E-01    0.212E+01
DAV:  44    -0.817113225017E+03    0.16422E+00   -0.94244E-01  6900   0.217E+00    0.126E+01
DAV:  45    -0.817551428282E+03   -0.43820E+00   -0.17608E+00  9435   0.300E+00    0.129E+01
DAV:  46    -0.817438674866E+03    0.11275E+00   -0.73670E-01  7440   0.140E+00    0.131E+01
DAV:  47    -0.817196199865E+03    0.24248E+00   -0.41121E+00  8010   0.443E+00    0.123E+01
DAV:  48    -0.817075865733E+03    0.12033E+00   -0.75265E-01  7890   0.162E+00    0.116E+01
DAV:  49    -0.817073823746E+03    0.20420E-02   -0.46511E-01  9030   0.102E+00    0.126E+01
DAV:  50    -0.817104349808E+03   -0.30526E-01   -0.41442E-01  7515   0.110E+00    0.125E+01
DAV:  51    -0.817121401414E+03   -0.17052E-01   -0.19385E-01  8670   0.928E-01    0.121E+01
DAV:  52    -0.817023260372E+03    0.98141E-01   -0.61743E-01  7365   0.172E+00    0.131E+01
DAV:  53    -0.817011675774E+03    0.11585E-01   -0.16294E-01  7590   0.882E-01    0.123E+01
DAV:  54    -0.817063101109E+03   -0.51425E-01   -0.70827E-01  8700   0.884E-01    0.112E+01
DAV:  55    -0.817067509360E+03   -0.44083E-02   -0.17836E-01  7575   0.713E-01    0.116E+01
DAV:  56    -0.817151829974E+03   -0.84321E-01   -0.18567E-01  8985   0.607E-01    0.117E+01
DAV:  57    -0.817451343606E+03   -0.29951E+00   -0.48730E+00  7935   0.274E+00    0.155E+01
DAV:  58    -0.817553923828E+03   -0.10258E+00   -0.42808E-01  7650   0.154E+00    0.151E+01
DAV:  59    -0.817501794347E+03    0.52129E-01   -0.88836E-02  9315   0.684E-01    0.156E+01
DAV:  60    -0.817388507510E+03    0.11329E+00   -0.89017E-02  8625   0.355E-01    0.153E+01
DAV:  61    -0.817411162356E+03   -0.22655E-01   -0.48374E-01  7470   0.905E-01    0.145E+01
DAV:  62    -0.817224527405E+03    0.18663E+00   -0.12206E+00  8325   0.108E+00    0.137E+01
DAV:  63    -0.817417897488E+03   -0.19337E+00   -0.55184E-01  7650   0.609E-01    0.137E+01
DAV:  64    -0.817453985536E+03   -0.36088E-01   -0.65096E-02  7830   0.462E-01    0.135E+01
DAV:  65    -0.817457922531E+03   -0.39370E-02   -0.23901E-02  8190   0.365E-01    0.133E+01
DAV:  66    -0.817379579884E+03    0.78343E-01   -0.17298E-01  7380   0.678E-01    0.128E+01
DAV:  67    -0.817099251003E+03    0.28033E+00   -0.18529E+00  8370   0.134E+00    0.117E+01
DAV:  68    -0.817126618710E+03   -0.27368E-01   -0.14870E-01  7440   0.659E-01    0.119E+01
DAV:  69    -0.817082194263E+03    0.44424E-01   -0.18488E-01  8205   0.756E-01    0.118E+01
DAV:  70    -0.817086714427E+03   -0.45202E-02   -0.85102E-02  8145   0.773E-01    0.117E+01
DAV:  71    -0.817089059078E+03   -0.23447E-02   -0.56569E-02  8970   0.513E-01    0.119E+01
DAV:  72    -0.817020928948E+03    0.68130E-01   -0.18379E+00  6900   0.328E+00    0.100E+01
DAV:  73    -0.817067483955E+03   -0.46555E-01   -0.16236E-01  7965   0.136E+00    0.104E+01
DAV:  74    -0.817058195377E+03    0.92886E-02   -0.82682E-02  8670   0.879E-01    0.951E+00
DAV:  75    -0.817057322689E+03    0.87269E-03   -0.15601E-02  8910   0.308E-01    0.948E+00
DAV:  76    -0.817035968335E+03    0.21354E-01   -0.22700E-02  7635   0.492E-01    0.907E+00
DAV:  77    -0.817065122905E+03   -0.29155E-01   -0.24139E-01  7335   0.477E-01    0.769E+00
DAV:  78    -0.817045004589E+03    0.20118E-01   -0.14484E-02  8445   0.275E-01    0.735E+00
DAV:  79    -0.817007579567E+03    0.37425E-01   -0.10704E-01  6990   0.738E-01    0.828E+00
DAV:  80    -0.816973808594E+03    0.33771E-01   -0.61151E-02  8115   0.372E-01    0.850E+00
DAV:  81    -0.816976256876E+03   -0.24483E-02   -0.19019E-02  7170   0.488E-01    0.788E+00
DAV:  82    -0.816960084993E+03    0.16172E-01   -0.28754E-01  8175   0.901E-01    0.691E+00
DAV:  83    -0.816968395486E+03   -0.83105E-02   -0.12518E-01  7935   0.609E-01    0.652E+00
DAV:  84    -0.816995397028E+03   -0.27002E-01   -0.66443E-02  8160   0.416E-01    0.567E+00
DAV:  85    -0.816985511935E+03    0.98851E-02   -0.21942E-02  8175   0.381E-01    0.529E+00
DAV:  86    -0.816968426979E+03    0.17085E-01   -0.67887E-02  7485   0.411E-01    0.417E+00
DAV:  87    -0.816999093649E+03   -0.30667E-01   -0.28441E-02  7905   0.379E-01    0.278E+00
DAV:  88    -0.816995904641E+03    0.31890E-02   -0.10124E-02  8835   0.287E-01    0.254E+00
DAV:  89    -0.816966607224E+03    0.29297E-01   -0.75135E-02  7545   0.411E-01    0.203E+00
DAV:  90    -0.816957733698E+03    0.88735E-02   -0.10961E-02  8055   0.239E-01    0.171E+00
DAV:  91    -0.816951249223E+03    0.64845E-02   -0.79572E-03  7560   0.179E-01    0.102E+00
DAV:  92    -0.816948155064E+03    0.30942E-02   -0.50486E-03  7800   0.236E-01    0.843E-01
DAV:  93    -0.816945773531E+03    0.23815E-02   -0.19348E-03  8295   0.104E-01    0.800E-01
DAV:  94    -0.816943192743E+03    0.25808E-02   -0.28724E-03  6825   0.822E-02    0.767E-01
DAV:  95    -0.816941454387E+03    0.17384E-02   -0.27828E-03  6420   0.655E-02    0.665E-01
DAV:  96    -0.816942393176E+03   -0.93879E-03   -0.75663E-03  5940   0.947E-02    0.609E-01
DAV:  97    -0.816943535202E+03   -0.11420E-02   -0.12927E-03  7065   0.825E-02    0.597E-01
DAV:  98    -0.816944772080E+03   -0.12369E-02   -0.92549E-04  4575   0.497E-02    0.516E-01
DAV:  99    -0.816946998044E+03   -0.22260E-02   -0.21409E-03  6240   0.626E-02    0.356E-01
DAV: 100    -0.816947655268E+03   -0.65722E-03   -0.43100E-04  5265   0.388E-02    0.314E-01
DAV: 101    -0.816948140921E+03   -0.48565E-03   -0.10053E-04  4155   0.332E-02    0.281E-01
DAV: 102    -0.816952207657E+03   -0.40667E-02   -0.38270E-03  5955   0.589E-02    0.147E-01
DAV: 103    -0.816952600140E+03   -0.39248E-03   -0.29586E-04  5610   0.360E-02    0.152E-01
DAV: 104    -0.816952948954E+03   -0.34881E-03   -0.57499E-05  4245   0.204E-02    0.145E-01
DAV: 105    -0.816953865185E+03   -0.91623E-03   -0.32337E-04  4845   0.247E-02    0.133E-01
DAV: 106    -0.816955347781E+03   -0.14826E-02   -0.10300E-03  5160   0.373E-02    0.106E-01
DAV: 107    -0.816957005693E+03   -0.16579E-02   -0.13704E-03  5985   0.410E-02    0.847E-02
DAV: 108    -0.816957239574E+03   -0.23388E-03   -0.16011E-04  5235   0.249E-02    0.705E-02
DAV: 109    -0.816957495350E+03   -0.25578E-03   -0.60437E-05  4305   0.179E-02    0.479E-02
DAV: 110    -0.816957704298E+03   -0.20895E-03   -0.76465E-05  4440   0.177E-02    0.241E-02
DAV: 111    -0.816957832009E+03   -0.12771E-03   -0.24768E-05  4320   0.151E-02    0.134E-02
DAV: 112    -0.816957955332E+03   -0.12332E-03   -0.63574E-05  4110   0.156E-02    0.160E-02
DAV: 113    -0.816958023064E+03   -0.67731E-04   -0.21659E-05  4470   0.134E-02    0.136E-02
DAV: 114    -0.816958063520E+03   -0.40456E-04   -0.13384E-05  4185   0.101E-02    0.113E-02
DAV: 115    -0.816958086785E+03   -0.23264E-04   -0.69968E-06  4290   0.950E-03
   1 F= -.81695809E+03 E0= -.81689007E+03  d E =-.136043E+00

  FREE ENERGIE OF THE ION-ELECTRON SYSTEM (eV)
  ---------------------------------------------------
  free  energy   TOTEN  =      -816.95808678 eV

  energy  without entropy=     -816.82204330  energy(sigma->0) =     -816.89006504

 dipolmoment           0.000000      0.000000     -0.269860 electrons x Angstroem

 POSITION                                       TOTAL-FORCE (eV/Angst)
 -----------------------------------------------------------------------------------
      1.57771      2.41560     33.82752         0.130257     -0.142357      0.043704
      9.88013      4.03017     33.93585         0.088830      0.128710      0.059922
      8.54019      3.14901     33.73184        -0.201395     -0.000233      0.007831
      8.45714      6.41622     22.64545         0.026951     -0.036042     -0.041131
      7.89960      7.00992     23.50322        -0.031545      0.028419      0.028018
      0.37303      0.30636     23.54908         0.017652      0.052043     -0.037403
      3.47926      7.90694     24.13742        -0.045769     -0.064349      0.019021
      7.32177      7.60393     24.34308        -0.013741      0.016094      0.021451
      2.97013      3.25304     24.90911        -0.051852      0.002140     -0.076745
      7.35131      4.00108     25.53989        -0.233132      0.252271     -0.076446
      3.66393      3.42435     25.83905         0.087153      0.045395      0.036018
      8.11916      3.20286     25.89876         0.111400     -0.110975      0.003255
      9.50743      3.22742     33.44533        -0.021526      0.014999     -0.147590
      4.24588      4.57462     14.12758         0.004917      0.009663     -0.050715
      8.41869      4.13503     15.51347        -0.001784      0.024169     -0.015367
      5.94620      7.17772     16.84118         0.009420     -0.008390      0.030733
      8.19465      5.45599     19.64363        -0.002048     -0.000765      0.000208
     10.60782      7.72466     21.45638         0.002815     -0.000725      0.015790
      2.70348      0.21448     21.69741        -0.003707     -0.003538      0.007573
      4.82707      7.11219      9.07171        -0.017554      0.011694     -0.013592
      5.49062      2.08323     10.08729         0.016490     -0.026196     -0.009579
      9.05530      5.39714     10.97682        -0.010071      0.011585      0.000156
      1.78496      0.85816     12.96311        -0.009756     -0.000468      0.017861
      8.29661      1.12192     18.55441        -0.007876      0.005962      0.006314
      5.49182      0.10990     29.56989         0.032448     -0.042080      0.161196
      9.70945      3.38978     30.42874        -0.001663     -0.019393      0.083518
      6.00480      0.22010     15.23942         0.006104     -0.025832     -0.047213
      9.22581      3.28873     22.79979        -0.015112      0.002527      0.037630
      5.15475      5.28274     23.71256         0.032220      0.005032     -0.013255
      5.77670      1.45581     24.60956         0.002600      0.050554      0.007188
      9.92169      5.90808     25.80140        -0.043099     -0.040563     -0.064322
      1.59727      0.89743     26.47030         0.121883     -0.146727     -0.027588
      5.52558      4.55359     28.00865         0.011972      0.011568     -0.022262
      2.82134      2.29427     16.52834        -0.001915     -0.002427      0.025880
      2.81337      5.56659     17.31927        -0.017136      0.012213      0.009612
      5.50695      3.59866     17.61888         0.037177     -0.001491      0.011183
      4.54298      0.69625     18.77794        -0.015855      0.001116      0.008136
      2.79383      3.29232     19.53692         0.010339     -0.006844      0.001867
      4.64973      5.76365     19.91109        -0.000969     -0.007108     -0.005202
      5.66857      2.81632     20.82820        -0.003122      0.000351      0.004343
 -----------------------------------------------------------------------------------
    total drift:                               -0.001117      0.004037      0.035210
```

For NH₃ alone:

```
  FREE ENERGIE OF THE ION-ELECTRON SYSTEM (eV)
  ---------------------------------------------------
  free  energy   TOTEN  =       -20.19720939 eV

  energy  without entropy=      -20.19720939  energy(sigma->0) =      -20.19720939
```

So E = −816.8901 − (−796.3452) − (−20.1972) = −0.348 eV, against PET-MAD's −0.494. The largest force on the molecule's atoms is 0.20 eV/Å.

With H₂O:

```
       N       E                     dE             d eps       ncg     rms          rms(c)
DAV:   1     0.495148327808E+04    0.49515E+04   -0.14226E+05  6060   0.147E+03
DAV:   2     0.526077120979E+03   -0.44254E+04   -0.41388E+04  7020   0.572E+02
DAV:   3    -0.799029068076E+03   -0.13251E+04   -0.13025E+04  9630   0.361E+02
DAV:   4    -0.948730588600E+03   -0.14970E+03   -0.14710E+03  9150   0.132E+02
DAV:   5    -0.961886121905E+03   -0.13156E+02   -0.12785E+02  9450   0.401E+01
DAV:   6    -0.964415243080E+03   -0.25291E+01   -0.24798E+01  9345   0.136E+01    0.141E+02
DAV:   7    -0.836988281455E+03    0.12743E+03   -0.44548E+01  7575   0.279E+01    0.993E+01
DAV:   8    -0.825974266382E+03    0.11014E+02   -0.70542E+01  9525   0.146E+01    0.548E+01
DAV:   9    -0.818127822679E+03    0.78464E+01   -0.40630E+01  9465   0.978E+00    0.473E+01
DAV:  10    -0.815388765787E+03    0.27391E+01   -0.17444E+01  8880   0.758E+00    0.353E+01
DAV:  11    -0.815381106748E+03    0.76590E-02   -0.37152E+00  9285   0.402E+00    0.281E+01
DAV:  12    -0.813667901268E+03    0.17132E+01   -0.13008E+01  9015   0.483E+00    0.173E+01
DAV:  13    -0.813796247091E+03   -0.12835E+00   -0.73175E+00  8985   0.437E+00    0.153E+01
DAV:  14    -0.812654130972E+03    0.11421E+01   -0.65756E+00  9090   0.272E+00    0.135E+01
DAV:  15    -0.812446526213E+03    0.20760E+00   -0.18171E+00  8355   0.408E+00    0.995E+00
DAV:  16    -0.812300570071E+03    0.14596E+00   -0.95693E-01  8595   0.315E+00    0.804E+00
DAV:  17    -0.812262115653E+03    0.38454E-01   -0.17223E+00  9450   0.290E+00    0.652E+00
DAV:  18    -0.812303206954E+03   -0.41091E-01   -0.93093E-01  9285   0.288E+00    0.511E+00
DAV:  19    -0.812103330407E+03    0.19988E+00   -0.84816E-01  8895   0.201E+00    0.304E+00
DAV:  20    -0.812111867585E+03   -0.85372E-02   -0.62213E-01  9165   0.140E+00    0.312E+00
DAV:  21    -0.812037725258E+03    0.74142E-01   -0.33230E-01  9285   0.114E+00    0.273E+00
DAV:  22    -0.812025832922E+03    0.11892E-01   -0.18490E-01  8895   0.752E-01    0.281E+00
DAV:  23    -0.812047674430E+03   -0.21842E-01   -0.58253E-01  9225   0.855E-01    0.249E+00
DAV:  24    -0.811997344840E+03    0.50330E-01   -0.25332E-01  9105   0.767E-01    0.132E+00
DAV:  25    -0.811998658320E+03   -0.13135E-02   -0.62087E-02  8445   0.327E-01    0.137E+00
DAV:  26    -0.811992398120E+03    0.62602E-02   -0.99978E-03  7800   0.266E-01    0.127E+00
DAV:  27    -0.811977981896E+03    0.14416E-01   -0.21773E-02  8460   0.462E-01    0.108E+00
DAV:  28    -0.811967495515E+03    0.10486E-01   -0.28894E-02  9210   0.291E-01    0.111E+00
DAV:  29    -0.811964185165E+03    0.33103E-02   -0.22278E-02  8535   0.260E-01    0.111E+00
DAV:  30    -0.811957233127E+03    0.69520E-02   -0.10167E-02  8205   0.206E-01    0.408E-01
DAV:  31    -0.811955044563E+03    0.21886E-02   -0.19047E-03  7950   0.113E-01    0.366E-01
DAV:  32    -0.811954138566E+03    0.90600E-03   -0.14214E-03  7320   0.800E-02    0.346E-01
DAV:  33    -0.811953170541E+03    0.96803E-03   -0.58307E-04  6450   0.100E-01    0.321E-01
DAV:  34    -0.811942319663E+03    0.10851E-01   -0.21491E-02  6795   0.273E-01    0.566E-01
DAV:  35    -0.811941446196E+03    0.87347E-03   -0.19786E-03  8385   0.139E-01    0.606E-01
DAV:  36    -0.811941217321E+03    0.22887E-03   -0.24385E-04  5820   0.458E-02    0.600E-01
DAV:  37    -0.811941178722E+03    0.38599E-04   -0.31682E-05  4755   0.226E-02
   1 F= -.81194118E+03 E0= -.81187272E+03  d E =-.136908E+00

  FREE ENERGIE OF THE ION-ELECTRON SYSTEM (eV)
  ---------------------------------------------------
  free  energy   TOTEN  =      -811.94117872 eV

  energy  without entropy=     -811.80427056  energy(sigma->0) =     -811.87272464

 dipolmoment           0.000000      0.000000      0.148743 electrons x Angstroem

 POSITION                                       TOTAL-FORCE (eV/Angst)
 -----------------------------------------------------------------------------------
      6.15831      2.95185     31.09377         0.069760      0.055970     -0.026681
      6.58097      4.41371     31.32242         0.021468     -0.008489      0.010291
      8.45714      6.41622     22.64545        -0.003599     -0.003653     -0.004196
      7.89960      7.00992     23.50322         0.010968     -0.015207     -0.032778
      0.37303      0.30636     23.54908         0.094356      0.208795     -0.232702
      3.47926      7.90694     24.13742        -0.154936     -0.216571      0.123050
      7.32177      7.60393     24.34308        -0.008361      0.017006      0.019386
      2.97013      3.25304     24.90911        -0.052463      0.026978     -0.159470
      7.35131      4.00108     25.53989        -0.281662      0.260604     -0.115771
      3.66393      3.42435     25.83905         0.032788      0.024189      0.030166
      8.11916      3.20286     25.89876         0.257494     -0.212737      0.092374
      6.84909      3.60255     30.86088        -0.140998      0.010053      0.055160
      4.24588      4.57462     14.12758         0.009802      0.014585     -0.060322
      8.41869      4.13503     15.51347        -0.002430      0.023184     -0.025042
      5.94620      7.17772     16.84118         0.009230     -0.005345      0.021756
      8.19465      5.45599     19.64363         0.001017     -0.001342      0.004969
     10.60782      7.72466     21.45638         0.022126      0.008733      0.050687
      2.70348      0.21448     21.69741        -0.026344     -0.005319      0.013706
      4.82707      7.11219      9.07171        -0.017458      0.013652     -0.045886
      5.49062      2.08323     10.08729         0.017697     -0.025286     -0.014927
      9.05530      5.39714     10.97682        -0.008001      0.007711      0.016357
      1.78496      0.85816     12.96311        -0.011649     -0.005511      0.029759
      8.29661      1.12192     18.55441        -0.009632      0.003872      0.011002
      8.59430      8.28317     29.69365         0.076161     -0.038095      0.152959
      9.52382      3.31561     29.97870         0.015164     -0.049587      0.124184
      6.00480      0.22010     15.23942         0.008331     -0.025899     -0.059325
      9.22581      3.28873     22.79979        -0.031647     -0.014136      0.037137
      5.15475      5.28274     23.71256         0.028471      0.014685     -0.005940
      5.77670      1.45581     24.60956         0.048718      0.028945     -0.003178
      9.92169      5.90808     25.80140        -0.009398      0.013813     -0.094302
      1.68885      0.82265     26.35162        -0.001624     -0.125760      0.036925
      5.50998      4.36171     28.05502         0.035284      0.033137     -0.048777
      2.82134      2.29427     16.52834        -0.001478     -0.007092      0.026964
      2.81337      5.56659     17.31927        -0.015845      0.011576      0.011950
      5.50695      3.59866     17.61888         0.032508     -0.007907      0.015437
      4.54298      0.69625     18.77794        -0.014097      0.009291      0.009366
      2.79383      3.29232     19.53692         0.017094     -0.004790      0.008465
      4.64973      5.76365     19.91109        -0.008576     -0.015979      0.008378
      5.66857      2.81632     20.82820        -0.008242      0.001925      0.018872
 -----------------------------------------------------------------------------------
    total drift:                               -0.020905      0.000213      0.034310
```

So E = −811.8727 − (−796.3452) − (−15.0644) = −0.463 eV, against PET-MAD's −0.491. The largest force on the molecule's atoms is 0.15 eV/Å.

### Result

| Molecule | PET-MAD (eV) | DFT at that geometry, where checked (eV) | Closest contacts (Å) |
| --- | --- | --- | --- |
| CO₂ | −2.03 or lower | −1.96 | O–Rb 2.79, C–Rb 3.05 |
| H₂O, split | −1.67 | −1.78 | H–Rb 2.73, O–Rb 2.81 |
| NH₃ | −0.49 | −0.35 | N–Rb 3.03, H–Rb 3.51 |
| H₂O | −0.49 | −0.46 | O–Rb 2.83, H–Cs 3.41 |
| CO | −0.14 |  | C–Cs 3.15, O–Rb 3.87 |

DFT differs from PET-MAD by +0.08, −0.11, +0.15 and +0.03 eV. The largest in size, 0.15 eV, is taken as PET-MAD's error bar for the molecules that were checked.

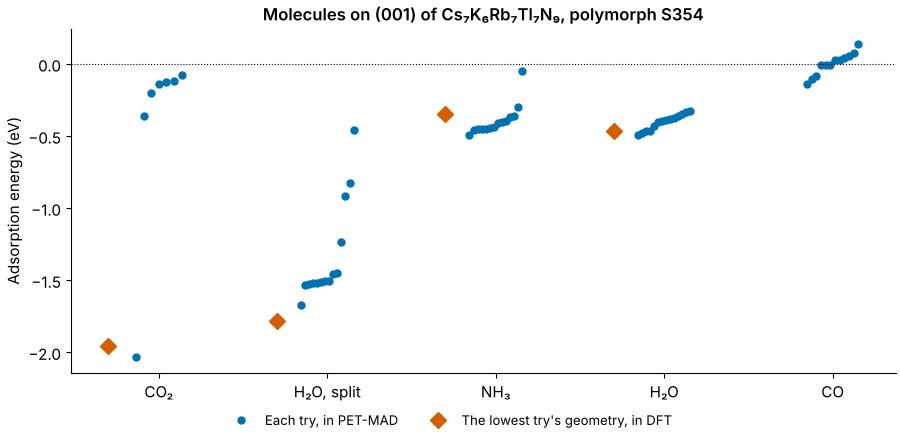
The adsorption energy at the end of each try that counts. Below zero the molecule is bound.

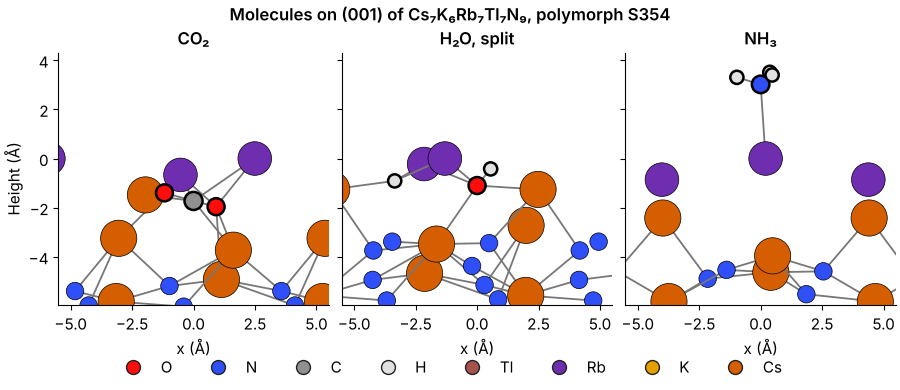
The geometries of the most strongly bound molecules in PET-MAD, seen along y, with a slice of the slab 7.2 Å deep. The molecule's atoms have heavy outlines and are drawn in front, and heights are from the face's outermost atom, which can lie outside the slice.

### Limits

These are static energies at 0 K for one molecule in each cell, with no zero-point energy or entropy. No barrier to splitting was calculated, and a search from random starts can miss the lowest site. Molecules with a spin, such as O₂, were left out, as PET-MAD has none. The lowest try of CO₂ hadn't finished relaxing, so its energy is an upper bound in PET-MAD. Under CO₂ an atom of the face moves 3.3 Å. Under H₂O, split, an atom of the face moves 1.4 Å. Spin–orbit coupling is left out, though it is strong in Tl.

## Native point defects in polymorph S354 of Cs₇K₆Rb₇Tl₇N₉

### The set-up

The host is state S354. Its space group is P1, with 36 atoms in its smallest cell.

Each defect is put in a supercell of 72 atoms, whose edges are 9.69, 14.73 and 23.59 Å and whose angles are 88.9°, 91.1° and 95.8°. A defect lies 9.69 Å from its nearest image. The supercell's vectors are the rows (1, −1, 0), (1, 1, 0) and (0, 0, 1) in the small cell's. The cell is held at the perfect crystal's size and shape, as suits a dilute defect, and all the atoms move, with no symmetry imposed.

The energies are from VASP in r²SCAN+rVV10, with plane waves to 420 eV and lighter PAW datasets than the crystal's own relaxation had, as is usual for supercells. The supercell's k-mesh is 2×2×1, with a Gaussian smearing of 0.1 eV. The atoms are relaxed on it. A mesh with one more point along each axis then gives the energies that are used, and the difference measures their error. VASP's output for the small cell, with these settings, ended as follows.

```
       N       E                     dE             d eps       ncg     rms          rms(c)
...
DAV:   9    -0.756494927884E+03   -0.49210E-02   -0.43841E-02  9330   0.281E-01    0.369E-01
DAV:  10    -0.756494236889E+03    0.69100E-03   -0.98879E-03  9225   0.143E-01    0.995E-02
DAV:  11    -0.756494737360E+03   -0.50047E-03   -0.12038E-03  9330   0.679E-02    0.701E-02
DAV:  12    -0.756495061379E+03   -0.32402E-03   -0.42789E-04  9015   0.324E-02    0.283E-02
DAV:  13    -0.756495181039E+03   -0.11966E-03   -0.74877E-05  7305   0.165E-02    0.115E-02
DAV:  14    -0.756495231898E+03   -0.50858E-04   -0.34270E-05  5820   0.837E-03    0.116E-02
DAV:  15    -0.756495270856E+03   -0.38958E-04   -0.22290E-05  4950   0.528E-03    0.579E-03
DAV:  16    -0.756495286008E+03   -0.15153E-04   -0.33928E-06  4950   0.294E-03
   1 F= -.75649529E+03 E0= -.75643657E+03  d E =-.117433E+00

  free  energy   TOTEN  =      -756.49528601 eV
  energy  without entropy=     -756.37785255  energy(sigma->0) =     -756.43656928
```

VASP's last iterations for it, and its energy in eV, were these.

```
       N       E                     dE             d eps       ncg     rms          rms(c)
...
DAV:   7    -0.151298837737E+04    0.59220E-02   -0.88796E-02  3056   0.372E-01    0.925E-01
DAV:   8    -0.151298334635E+04    0.50310E-02   -0.53401E-02  3072   0.259E-01    0.555E-01
DAV:   9    -0.151298179681E+04    0.15495E-02   -0.18647E-02  2896   0.192E-01    0.393E-01
DAV:  10    -0.151298113607E+04    0.66074E-03   -0.86395E-03  2704   0.111E-01    0.284E-01
DAV:  11    -0.151298027278E+04    0.86330E-03   -0.33250E-03  2488   0.824E-02    0.105E-01
DAV:  12    -0.151298031065E+04   -0.37879E-04   -0.13083E-03  2160   0.467E-02
   1 F= -.15129803E+04 E0= -.15128488E+04  d E =-.263077E+00

  free  energy   TOTEN  =     -1512.98031065 eV
  energy  without entropy=    -1512.71723415  energy(sigma->0) =    -1512.84877240
```

With the second sampling of k, which measures the error of the first, it gave this.

```
   1 F= -.15129567E+04 E0= -.15128324E+04  d E =-.248550E+00
```

With these settings the largest force in the small cell was 1.216 eV/Å, so its atoms were relaxed again, which left 0.041 eV/Å on a 5×4×2 mesh. The perfect supercell's energy is −1512.8488 eV, or −21.0118 eV per atom, against −756.4366/36 = −21.0121 from the small cell on that mesh. On the denser mesh the supercell's is −1512.8324 eV, which is the one that the defects are compared with. The runs have no spin.

A defect's formation energy is

E_f = E_defect − E_perfect − Σ n_i μ_i,

where n_i atoms of element i are added from a reservoir at the chemical potential μ_i. With no gap to speak of in these runs, the electrons screen any charge, so only neutral cells are needed.

### The chemical potentials

The potentials must add up to the crystal's energy, and mustn't be so high that another phase would grow instead. From the competing phases that the structure search had relaxed in its learned potential, those that bound this region were picked, with the pure elements, and calculated with the supercells' settings. Each takes the form that that potential puts lowest at 0 K, or a nearly equal one, so molecular elements are solids or lone molecules with no thermal energy. A phase whose cell had already been relaxed in DFT, for the crystal's stability, keeps that cell, and only its atoms move. A large or difficult phase's cell was relaxed in the machine-learned potential that the table names, and only its atoms in DFT.

VASP's last line for each phase is this, with the cell that it's for.

```
K16Tl22         1 F= -.12599373E+04 E0= -.12599034E+04  d E =-.678384E-01
K12Tl12         1 F= -.70603723E+03 E0= -.70603723E+03  d E =-.230183E-11
Rb16Tl22        1 F= -.13868079E+04 E0= -.13867693E+04  d E =-.772497E-01
K1              1 F= -.57124357E+01 E0= -.57098159E+01  d E =-.523957E-02
Cs1             1 F= -.24568717E+02 E0= -.24563795E+02  d E =-.984409E-02
N2Cs1           1 F= -.43267677E+02 E0= -.43263231E+02  d E =-.889244E-02  mag=     0.2886
Cs16Tl22        1 F= -.15632375E+04 E0= -.15631910E+04  d E =-.928264E-01
K1N2            1 F= -.24273652E+02 E0= -.24269336E+02  d E =-.863162E-02
Rb2N4           1 F= -.64353750E+02 E0= -.64345170E+02  d E =-.171607E-01
Rb1             1 F= -.13639841E+02 E0= -.13637836E+02  d E =-.401038E-02
Rb12Tl12        1 F= -.80113494E+03 E0= -.80113494E+03  d E =-.235462E-17
K40Tl28         1 F= -.17166517E+04 E0= -.17165714E+04  d E =-.160426E+00
Cs12Tl12        1 F= -.93354398E+03 E0= -.93354398E+03  d E =-.668347E-16
Tl2             1 F= -.10563237E+03 E0= -.10563047E+03  d E =-.379779E-02
Cs5Rb3          1 F= -.16380788E+03 E0= -.16378801E+03  d E =-.397554E-01
N8              1 F= -.71353963E+02 E0= -.71353963E+02  d E =-.110970E-37
Cs1Rb3          1 F= -.65500277E+02 E0= -.65491962E+02  d E =-.166297E-01
```

A phase's energy is its E0 over its atoms, and its formation energy is that less the pure elements' in the same proportions. For the crystal that is −21.0121 − (0.1944 × (−24.5638) + 0.1667 × (−5.7098) + 0.1944 × (−13.6378) + 0.1944 × (−52.8152) + 0.2500 × (−8.9192)) = −0.133 eV per atom.

| Phase | Space group | Energy (eV/atom) | Formation energy (eV/atom) | In the learned potential | Source |
|---|---|---|---|---|---|
| K₈Tl₁₁ | R-3c | −33.1554 | −0.174 | −0.155 | DFT, in PET-MAD's cell |
| KTl | Cmce | −29.4182 | −0.156 | −0.144 | DFT |
| Rb₈Tl₁₁ | R-3c | −36.4939 | −0.174 | −0.151 | DFT, in PET-MAD's cell |
| K | Fm-3m | −5.7098 | 0.000 | 0.000 | DFT |
| Cs | Im-3m | −24.5638 | 0.000 | 0.000 | DFT |
| CsN₂ | I4/mmm | −14.4211 | −0.287 | −0.052 | DFT |
| Cs₈Tl₁₁ | R-3c | −41.1366 | −0.217 | −0.186 | DFT |
| KN₂ | I4/mmm | −8.0898 | −0.240 | −0.003 | DFT |
| RbN₂ | Cmcm | −10.7242 | −0.232 | −0.008 | DFT |
| Rb | I4/mmm | −13.6378 | 0.000 | 0.000 | DFT |
| RbTl | Cmce | −33.3806 | −0.154 | −0.134 | DFT |
| K₁₀Tl₇ | P2_1/c | −25.2437 | −0.138 | −0.122 | DFT |
| CsTl | Cmce | −38.8977 | −0.208 | −0.171 | DFT |
| Tl | P6_3/mmc | −52.8152 | 0.000 | 0.000 | DFT |
| Cs₅Rb₃ | P4/mmm | −20.4735 | −0.007 | −0.001 | DFT |
| N | P2_13 | −8.9192 | 0.000 | 0.000 | DFT |
| CsRb₃ | Fm-3m | −16.3730 | −0.004 | −0.001 | DFT |
| Cs₇K₆Rb₇Tl₇N₉ | P1 | −21.0121 | −0.133 |  | DFT |

With these settings the crystal lies 45 meV per atom above a mixture of CsN₂, Rb, RbTl, K₁₀Tl₇ and CsTl, so no chemical potentials make it stable. A choice has to be made, and the one made here is to raise every other phase by those 45 meV per atom. The crystal then just touches that mixture, and the potentials can move only as far as the mixture's own can. This describes a metastable crystal that is kept from splitting, and a potential can exceed its pure element's by that much.

Writing Δμ for a potential less the pure element's, the crystal requires 0.1944 Δμ(Cs) + 0.1667 Δμ(K) + 0.1944 Δμ(Rb) + 0.1944 Δμ(Tl) + 0.2500 Δμ(N) = −0.133 eV. The region's corners are these, in eV.

| Δμ(Cs) | Δμ(K) | Δμ(Rb) | Δμ(Tl) | Δμ(N) | Phases that it touches |
|---|---|---|---|---|---|
| −0.06 | 0.03 | 0.05 | −0.26 | −0.33 | CsN₂, Rb, RbTl, K₁₀Tl₇, CsTl |

So the neighbouring phases leave the potentials no room, and there is only one condition, fixed by those rival phases.

### Choosing each defect's site

The small cell has 36 distinct sites, and the widest corners of the atoms' Voronoi cells give 8 distinct voids. Its vectors are (8.397, −0.002, 0.010), (3.661, 8.455, 0.009) and (0.120, 0.597, 23.577) Å.

| Site | Fractional coordinates | In the small cell | Nearest atom (Å) |
|---|---|---|---|
| Cs1 | 0.188 0.956 0.910 | 1 |  |
| Cs2 | 0.366 0.496 0.792 | 1 |  |
| Cs3 | 0.953 0.263 0.754 | 1 |  |
| Cs4 | 0.482 0.351 0.979 | 1 |  |
| Cs5 | 0.903 0.561 0.881 | 1 |  |
| Cs6 | 0.638 0.040 0.830 | 1 |  |
| Cs7 | 0.723 0.923 0.433 | 1 |  |
| K1 | 0.717 0.529 0.620 | 1 |  |
| K2 | 0.359 0.741 0.501 | 1 |  |
| K3 | 0.809 0.385 0.445 | 1 |  |
| K4 | 0.286 0.441 0.384 | 1 |  |
| K5 | 0.334 0.903 0.707 | 1 |  |
| K6 | 0.888 0.791 0.697 | 1 |  |
| Rb1 | 0.713 0.810 0.059 | 1 |  |
| Rb2 | 0.046 0.225 0.099 | 1 |  |
| Rb3 | 0.253 0.680 0.159 | 1 |  |
| Rb4 | 0.183 0.004 0.330 | 1 |  |
| Rb5 | 0.788 0.575 0.261 | 1 |  |
| Rb6 | 0.598 0.146 0.218 | 1 |  |
| Rb7 | 0.952 0.019 0.574 | 1 |  |
| Tl1 | 0.279 0.564 0.631 | 1 |  |
| Tl2 | 0.553 0.213 0.670 | 1 |  |
| Tl3 | 0.491 0.315 0.534 | 1 |  |
| Tl4 | 0.238 0.164 0.488 | 1 |  |
| Tl5 | 0.069 0.549 0.521 | 1 |  |
| Tl6 | 0.527 0.968 0.583 | 1 |  |
| Tl7 | 0.185 0.273 0.615 | 1 |  |
| N1 | 0.288 0.267 0.882 | 1 |  |
| N2 | 0.505 0.768 0.819 | 1 |  |
| N3 | 0.695 0.339 0.868 | 1 |  |
| N4 | 0.829 0.242 0.883 | 1 |  |
| N5 | 0.700 0.633 0.747 | 1 |  |
| N6 | 0.053 0.908 0.785 | 1 |  |
| N7 | 0.211 0.252 0.843 | 1 |  |
| N8 | 0.604 0.701 0.783 | 1 |  |
| N9 | 0.032 0.805 0.810 | 1 |  |
| void 1 | 0.142 0.703 0.015 | 1 | 3.49 |
| void 2 | 0.371 0.723 0.024 | 1 | 3.38 |
| void 3 | 0.629 0.487 0.090 | 1 | 3.38 |
| void 4 | 0.611 0.386 0.110 | 1 | 3.36 |
| void 5 | 0.068 0.889 0.041 | 1 | 3.36 |
| void 6 | 0.165 0.277 0.230 | 1 | 3.36 |
| void 7 | 0.063 0.511 0.013 | 1 | 3.33 |
| void 8 | 0.116 0.537 0.050 | 1 | 3.33 |

Every vacancy, interstitial and antisite was first relaxed, shaken and neutral, in the potential PET-MAD, with the far atoms held, and the lowest site of each kind went on to DFT. Cations and anions were put on one another's sites only where their electronegativities are close. The table gives the energy that it returned for each, in eV, with a star where the relaxation hadn't ended. The perfect supercell's was −249.396.

| Defect | Sites | Chosen |
|---|---|---|
| Cs vacancy | Cs1 −247.756; Cs2 −247.628; Cs3 −247.687; Cs4 −247.874; Cs5 −247.924; Cs6 −247.775; Cs7 −247.751 | Cs5 |
| Cs interstitial | void 1 −249.771; void 2 −249.686; void 3 −249.683*; void 4 −249.671*; void 5 −249.733; void 6 −249.734; void 7 −249.719*; void 8 −249.745* | void 1 |
| Cs-on-K antisite | K1 −249.133; K2 −249.075; K3 −249.140; K4 −249.200; K5 −249.137; K6 −249.120 | K4 |
| Cs-on-Rb antisite | Rb1 −249.259; Rb2 −249.321; Rb3 −249.312; Rb4 −249.308; Rb5 −249.288; Rb6 −249.294; Rb7 −249.327 | Rb7 |
| Cs-on-Tl antisite | Tl1 −246.680; Tl2 −246.759; Tl3 −246.091; Tl4 −246.701; Tl5 −247.024; Tl6 −246.791; Tl7 −246.055 | Tl5 |
| K vacancy | K1 −247.691*; K2 −247.770; K3 −247.816; K4 −247.740; K5 −247.703; K6 −247.737 | K3 |
| K interstitial | void 1 −250.116; void 2 −249.977; void 3 −249.987; void 4 −249.885*; void 5 −250.106; void 6 −250.098; void 7 −249.941*; void 8 −250.113 | void 1 |
| K-on-Cs antisite | Cs1 −249.304; Cs2 −249.440; Cs3 −249.441; Cs4 −249.386; Cs5 −249.361; Cs6 −249.463; Cs7 −249.526 | Cs7 |
| K-on-Rb antisite | Rb1 −249.510; Rb2 −249.482; Rb3 −249.472; Rb4 −249.490; Rb5 −249.504; Rb6 −249.492; Rb7 −249.514 | Rb7 |
| K-on-Tl antisite | Tl1 −246.960; Tl2 −247.069; Tl3 −246.574; Tl4 −247.092; Tl5 −247.334; Tl6 −247.123; Tl7 −246.599 | Tl5 |
| Rb vacancy | Rb1 −248.173; Rb2 −248.128; Rb3 −248.196; Rb4 −248.058; Rb5 −248.131; Rb6 −248.167; Rb7 −247.817 | Rb3 |
| Rb interstitial | void 1 −249.922; void 2 −249.816; void 3 −249.834*; void 4 −249.654; void 5 −249.922; void 6 −249.914; void 7 −249.752; void 8 −249.869* | void 5 |
| Rb-on-Cs antisite | Cs1 −249.309; Cs2 −249.390; Cs3 −249.371; Cs4 −249.368; Cs5 −249.322; Cs6 −249.410; Cs7 −249.434 | Cs7 |
| Rb-on-K antisite | K1 −249.255; K2 −249.211; K3 −249.241; K4 −249.288; K5 −249.248; K6 −249.242 | K4 |
| Rb-on-Tl antisite | Tl1 −246.776; Tl2 −246.851; Tl3 −246.327; Tl4 −246.891; Tl5 −247.156; Tl6 −246.924; Tl7 −246.316 | Tl5 |
| Tl vacancy | Tl1 −245.980; Tl2 −245.810; Tl3 −246.014*; Tl4 −246.082; Tl5 −246.079; Tl6 −246.073; Tl7 −245.946* | Tl4 |
| Tl interstitial | void 1 −251.823; void 2 −251.461; void 3 −251.680; void 4 −251.640; void 5 −251.793; void 6 −251.791; void 7 −251.577; void 8 −251.663 | void 1 |
| Tl-on-Cs antisite | Cs1 −250.227*; Cs2 −250.443; Cs3 −250.138; Cs4 −250.493*; Cs5 −250.322; Cs6 −250.136; Cs7 −250.573 | Cs7 |
| Tl-on-K antisite | K1 −250.268; K2 −250.743; K3 −250.818; K4 −250.590; K5 −250.452; K6 −250.109 | K3 |
| Tl-on-Rb antisite | Rb1 −250.731; Rb2 −250.501; Rb3 −250.499; Rb4 −250.874*; Rb5 −250.558; Rb6 −250.518; Rb7 −250.720 | Rb4 |
| N vacancy | N1 −237.883; N2 −240.312; N3 −237.884; N4 −237.903; N5 −240.238; N6 −237.884; N7 −237.873; N8 −233.287*; N9 −237.887 | N2 |
| N interstitial | void 1 −256.141; void 2 −256.088; void 3 −256.446; void 4 −256.261; void 5 −255.939; void 6 −256.520; void 7 −256.318; void 8 −256.305 | void 6 |

Together these 157 relaxations took 3 min of wall time on 60 CPU cores.

As a check on that choice, the same relaxations were made in PET-OMat. The two potentials move the perfect crystal's atoms from DFT's places by 0.18 and 0.24 Å (root mean square). Where the second prefers another site, that one went to DFT too, and the lower energy counts.

| Defect | Sites |
|---|---|
| Cs vacancy | Cs1 −222.415; Cs2 −222.566; Cs3 −222.479; Cs4 −222.605; Cs5 −222.649; Cs6 −222.759; Cs7 −222.429 |
| Cs interstitial | void 1 −223.868; void 2 −223.812; void 3 −223.829; void 4 −223.564; void 5 −223.910; void 6 −223.835; void 7 −223.844; void 8 −223.861 |
| Cs-on-K antisite | K1 −223.435; K2 −223.345; K3 −223.457; K4 −223.509; K5 −223.474; K6 −223.437 |
| Cs-on-Rb antisite | Rb1 −223.610; Rb2 −223.658; Rb3 −223.644; Rb4 −223.653; Rb5 −223.613; Rb6 −223.627; Rb7 −223.623 |
| Cs-on-Tl antisite | Tl1 −221.223; Tl2 −221.362; Tl3 −220.831; Tl4 −221.272; Tl5 −221.601; Tl6 −221.439; Tl7 −220.846 |
| K vacancy | K1 −222.428*; K2 −222.391; K3 −222.399; K4 −222.352; K5 −222.509; K6 −222.476 |
| K interstitial | void 1 −224.337; void 2 −224.191; void 3 −224.250; void 4 −224.067; void 5 −224.363; void 6 −224.265; void 7 −224.319*; void 8 −224.346 |
| K-on-Cs antisite | Cs1 −223.804; Cs2 −223.883; Cs3 −223.849; Cs4 −223.842; Cs5 −223.850; Cs6 −223.923; Cs7 −223.955 |
| K-on-Rb antisite | Rb1 −223.896; Rb2 −223.856; Rb3 −223.877; Rb4 −223.879; Rb5 −223.893; Rb6 −223.882; Rb7 −223.945 |
| K-on-Tl antisite | Tl1 −221.718; Tl2 −221.780; Tl3 −221.466; Tl4 −221.828; Tl5 −222.053; Tl6 −221.942; Tl7 −221.463 |
| Rb vacancy | Rb1 −222.810; Rb2 −222.713; Rb3 −222.704; Rb4 −222.592; Rb5 −222.714; Rb6 −222.692; Rb7 −222.459 |
| Rb interstitial | void 1 −224.121; void 2 −224.008; void 3 −224.051; void 4 −223.829; void 5 −224.152; void 6 −224.056; void 7 −224.090; void 8 −224.131 |
| Rb-on-Cs antisite | Cs1 −223.735; Cs2 −223.793; Cs3 −223.763; Cs4 −223.772; Cs5 −223.766; Cs6 −223.801; Cs7 −223.833 |
| Rb-on-K antisite | K1 −223.572; K2 −223.517; K3 −223.579; K4 −223.613; K5 −223.593; K6 −223.563 |
| Rb-on-Tl antisite | Tl1 −221.416; Tl2 −221.525; Tl3 −221.114; Tl4 −221.526; Tl5 −221.798; Tl6 −221.659; Tl7 −221.113 |
| Tl vacancy | Tl1 −220.922; Tl2 −220.810; Tl3 −220.596; Tl4 −220.952; Tl5 −220.945; Tl6 −221.045; Tl7 −220.652 |
| Tl interstitial | void 1 −225.893; void 2 −225.554; void 3 −225.768; void 4 −225.771; void 5 −225.855; void 6 −225.821; void 7 −225.784; void 8 −225.798 |
| Tl-on-Cs antisite | Cs1 −224.286*; Cs2 −224.670; Cs3 −224.600*; Cs4 −224.554; Cs5 −224.160; Cs6 −224.186; Cs7 −224.734 |
| Tl-on-K antisite | K1 −224.593; K2 −224.896; K3 −224.899; K4 −224.749; K5 −224.730; K6 −224.346 |
| Tl-on-Rb antisite | Rb1 −225.038; Rb2 −224.783; Rb3 −224.928; Rb4 −224.908; Rb5 −224.902; Rb6 −224.950; Rb7 −224.915 |
| N vacancy | N1 −213.258; N2 −215.396; N3 −213.173; N4 −213.179; N5 −215.360; N6 −213.094; N7 −213.257; N8 −211.456*; N9 −213.131 |
| N interstitial | void 1 −229.969; void 2 −229.812*; void 3 −230.228; void 4 −230.229; void 5 −230.055*; void 6 −230.263; void 7 −230.103; void 8 −230.091 |

Together these 157 relaxations took 3 min of wall time on 60 CPU cores.

### The defects, one by one

Each energy's error bar adds these in quadrature, in this order: its change with the second sampling of k, and the energy that the optimiser still expected to gain, or that of the last three steps where a large force was left. The sum goes up to the next 0.01 eV, unless it's within 0.003 eV of the one below, and is never under 0.01 eV. In VASP's lines F is the free energy and E0 the energy without smearing, which is the one used, and the count of steps starts again whenever the program did.

#### The Cs vacancy, on site Cs5

##### Charge 0, from Cs6

VASP printed this energy after each step of the relaxation, in eV, and then these last iterations.

```
   1 F= -.14876662E+04 E0= -.14875450E+04  d E =-.242410E+00
   1 F= -.14877085E+04 E0= -.14875879E+04  d E =-.148771E+04
   2 F= -.14877824E+04 E0= -.14876635E+04  d E =-.148778E+04
   3 F= -.14878014E+04 E0= -.14876832E+04  d E =-.148780E+04
   4 F= -.14878229E+04 E0= -.14877055E+04  d E =-.148782E+04
   5 F= -.14878361E+04 E0= -.14877186E+04  d E =-.148784E+04
   6 F= -.14878495E+04 E0= -.14877322E+04  d E =-.148785E+04
   7 F= -.14878548E+04 E0= -.14877376E+04  d E =-.148785E+04
   8 F= -.14878606E+04 E0= -.14877441E+04  d E =-.148786E+04
   9 F= -.14878641E+04 E0= -.14877478E+04  d E =-.148786E+04
  10 F= -.14878681E+04 E0= -.14877523E+04  d E =-.148787E+04
  11 F= -.14878700E+04 E0= -.14877541E+04  d E =-.148787E+04
  12 F= -.14878730E+04 E0= -.14877573E+04  d E =-.148787E+04
  13 F= -.14878734E+04 E0= -.14877578E+04  d E =-.148787E+04
  14 F= -.14878738E+04 E0= -.14877583E+04  d E =-.148787E+04
  15 F= -.14878745E+04 E0= -.14877592E+04  d E =-.148787E+04
  16 F= -.14878748E+04 E0= -.14877595E+04  d E =-.148787E+04
  17 F= -.14878760E+04 E0= -.14877608E+04  d E =-.148788E+04
  18 F= -.14878753E+04 E0= -.14877607E+04  d E =-.148788E+04
   1 F= -.14878774E+04 E0= -.14877626E+04  d E =-.229473E+00

       N       E                     dE             d eps       ncg     rms          rms(c)
...
DAV:   7    -0.148788541901E+04    0.15487E-01   -0.95956E-02  2976   0.399E-01    0.868E-01
DAV:   8    -0.148787836930E+04    0.70497E-02   -0.34985E-02  2912   0.253E-01    0.452E-01
DAV:   9    -0.148787825341E+04    0.11589E-03   -0.14060E-02  2816   0.186E-01    0.338E-01
DAV:  10    -0.148787880465E+04   -0.55124E-03   -0.78726E-03  2672   0.111E-01    0.371E-01
DAV:  11    -0.148787734901E+04    0.14556E-02   -0.33942E-03  2480   0.859E-02    0.769E-02
DAV:  12    -0.148787737692E+04   -0.27906E-04   -0.10590E-03  2176   0.434E-02
   1 F= -.14878774E+04 E0= -.14877626E+04  d E =-.229473E+00

  free  energy   TOTEN  =     -1487.87737692 eV
  energy  without entropy=    -1487.64790397  energy(sigma->0) =    -1487.76264044
```

It started from PET-OMat's structure, slightly shaken. In 20 steps F fell by 0.21 eV, E0 ended at −1487.7626 eV, and the largest force ended at 0.215 eV/Å.

Its atoms are N 1 to 18, K 19 to 30, Rb 31 to 44, Cs 45 to 57 and Tl 58 to 71. These are the relaxed atoms nearest to the defect, and any others that moved far.

| Atom | From the defect (Å) | Offset x, y, z (Å) | Moved (Å) |
|---|---|---|---|
| N3 | 2.90 | 1.62 2.28 0.77 | 0.30 |
| N11 | 3.06 | −2.13 −2.19 −0.17 | 0.11 |
| N1 | 3.23 | −2.32 1.90 1.21 | 0.23 |
| N4 | 3.26 | 2.49 1.68 1.26 | 0.16 |
| N9 | 3.32 | 2.62 −2.00 −0.40 | 0.22 |
| N17 | 3.36 | −1.56 −2.81 −1.00 | 0.09 |
| N7 | 3.55 | −3.02 1.86 0.28 | 0.21 |
| N6 | 3.56 | 3.19 −1.19 −1.04 | 0.23 |
| K30 | 3.74 | 1.13 −1.97 −2.97 | 0.29 |
| Cs46 | 3.77 | −0.61 3.60 −0.95 | 0.23 |
| Cs55 | 4.01 | 0.47 −3.78 1.25 | 0.26 |
| N14 | 4.03 | −1.00 −3.43 −1.86 | 0.07 |
| Cs48 | 4.10 | −0.11 2.26 3.42 | 0.49 |
| Tl59 | 4.20 | −0.05 1.45 −3.94 | 0.20 |
| Rb38 | 5.95 | −0.39 −2.01 5.59 | 0.39 |

E_defect − E_perfect = −1487.7626 − (−1512.8488) = 25.086 eV.

With the second sampling of k the same atoms gave this.

```
   1 F= -.14878589E+04 E0= -.14877554E+04  d E =-.207004E+00
```

There the difference is −1487.7554 − (−1512.8324) = 25.077 eV, which is the one used, as that mesh is denser. The error bar is √(0.009² + 0.003²), which is rounded to 0.01 eV.

Against the pure elements, E_f = 25.077 + (−24.564) = 0.51 ± 0.01 eV. It becomes 0.51 + (−0.06) = 0.45 eV when fixed by the rival phases.

##### Charge 0, another start

VASP printed this energy after each step of the relaxation, in eV, and then these last iterations.

```
   1 F= -.14876792E+04 E0= -.14875441E+04  d E =-.270194E+00
   1 F= -.14877194E+04 E0= -.14875849E+04  d E =-.148772E+04
   2 F= -.14877683E+04 E0= -.14876353E+04  d E =-.148777E+04
   3 F= -.14877791E+04 E0= -.14876465E+04  d E =-.148778E+04
   4 F= -.14877964E+04 E0= -.14876645E+04  d E =-.148780E+04
   5 F= -.14878069E+04 E0= -.14876750E+04  d E =-.148781E+04
   6 F= -.14878164E+04 E0= -.14876845E+04  d E =-.148782E+04
   7 F= -.14878225E+04 E0= -.14876908E+04  d E =-.148782E+04
   8 F= -.14878266E+04 E0= -.14876952E+04  d E =-.148783E+04
   9 F= -.14878306E+04 E0= -.14876992E+04  d E =-.148783E+04
  10 F= -.14878335E+04 E0= -.14877021E+04  d E =-.148783E+04
  11 F= -.14878358E+04 E0= -.14877042E+04  d E =-.148784E+04
  12 F= -.14878375E+04 E0= -.14877059E+04  d E =-.148784E+04
  13 F= -.14878319E+04 E0= -.14877001E+04  d E =-.148783E+04
  14 F= -.14878397E+04 E0= -.14877080E+04  d E =-.148784E+04
  15 F= -.14878414E+04 E0= -.14877098E+04  d E =-.148784E+04
  16 F= -.14878424E+04 E0= -.14877108E+04  d E =-.148784E+04
  17 F= -.14878456E+04 E0= -.14877140E+04  d E =-.148785E+04
  18 F= -.14878478E+04 E0= -.14877164E+04  d E =-.148785E+04
   1 F= -.14878489E+04 E0= -.14877175E+04  d E =-.262722E+00

       N       E                     dE             d eps       ncg     rms          rms(c)
...
DAV:   8    -0.148784711549E+04    0.29989E-01   -0.92323E-02  2928   0.291E-01    0.488E-01
DAV:   9    -0.148785107720E+04   -0.39617E-02   -0.31833E-02  2744   0.185E-01    0.504E-01
DAV:  10    -0.148784934377E+04    0.17334E-02   -0.11371E-02  2704   0.126E-01    0.222E-01
DAV:  11    -0.148784973687E+04   -0.39310E-03   -0.47397E-03  2448   0.824E-02    0.261E-01
DAV:  12    -0.148784882512E+04    0.91175E-03   -0.21331E-03  2440   0.650E-02    0.573E-02
DAV:  13    -0.148784885906E+04   -0.33947E-04   -0.46727E-04  2056   0.319E-02
   1 F= -.14878489E+04 E0= -.14877175E+04  d E =-.262722E+00

  free  energy   TOTEN  =     -1487.84885906 eV
  energy  without entropy=    -1487.58613664  energy(sigma->0) =    -1487.71749785
```

It started from PET-MAD's structure, slightly shaken. In 20 steps F fell by 0.17 eV, E0 ended at −1487.7175 eV, and the largest force ended at 0.380 eV/Å.

Its atoms are N 1 to 18, K 19 to 30, Rb 31 to 44, Cs 45 to 57 and Tl 58 to 71. These are the relaxed atoms nearest to the defect, and any others that moved far.

| Atom | From the defect (Å) | Offset x, y, z (Å) | Moved (Å) |
|---|---|---|---|
| N3 | 3.18 | −2.50 −1.93 −0.36 | 0.10 |
| N4 | 3.32 | −1.81 −2.79 0.01 | 0.12 |
| N8 | 3.34 | −2.07 1.21 −2.33 | 0.09 |
| N16 | 3.35 | 1.49 −2.86 −0.92 | 0.27 |
| N2 | 3.48 | −2.63 1.78 −1.45 | 0.04 |
| N10 | 3.61 | 2.22 −2.84 −0.01 | 0.41 |
| N5 | 3.65 | −1.54 0.67 −3.24 | 0.17 |
| N18 | 3.74 | 2.31 2.09 −2.08 | 0.54 |
| Cs47 | 3.88 | −0.67 −2.40 −2.97 | 0.19 |
| Cs56 | 3.98 | −0.23 3.81 −1.15 | 0.36 |
| Cs52 | 4.16 | 3.57 −0.69 −2.02 | 0.18 |
| Rb31 | 4.29 | −0.50 1.90 3.81 | 0.56 |
| N15 | 4.77 | 2.63 3.17 −2.42 | 0.34 |
| K24 | 4.92 | 0.67 1.85 −4.51 | 0.13 |

E_defect − E_perfect = −1487.7175 − (−1512.8488) = 25.131 eV.

With the second sampling of k the same atoms gave this.

```
   1 F= -.14878243E+04 E0= -.14877039E+04  d E =-.240732E+00
```

There the difference is −1487.7039 − (−1512.8324) = 25.129 eV, which is the one used, as that mesh is denser. The error bar is √(0.003² + 0.006²), which is rounded to 0.01 eV.

Against the pure elements, E_f = 25.129 + (−24.564) = 0.56 ± 0.01 eV. It becomes 0.56 + (−0.06) = 0.50 eV when fixed by the rival phases. The first start shown for this charge has a formation energy lower by 0.051 eV, and that one counts.

#### The Cs interstitial, from void 1

##### Charge 0

VASP printed this energy after each step of the relaxation, in eV, and then these last iterations.

```
   1 F= -.15368848E+04 E0= -.15367522E+04  d E =-.265094E+00
   1 F= -.15369875E+04 E0= -.15368562E+04  d E =-.153699E+04
   2 F= -.15370585E+04 E0= -.15369282E+04  d E =-.153706E+04
   3 F= -.15370765E+04 E0= -.15369463E+04  d E =-.153708E+04
   4 F= -.15370955E+04 E0= -.15369654E+04  d E =-.153710E+04
   5 F= -.15371048E+04 E0= -.15369748E+04  d E =-.153710E+04
   6 F= -.15371135E+04 E0= -.15369837E+04  d E =-.153711E+04
   7 F= -.15371200E+04 E0= -.15369904E+04  d E =-.153712E+04
   8 F= -.15371280E+04 E0= -.15369990E+04  d E =-.153713E+04
   9 F= -.15371330E+04 E0= -.15370047E+04  d E =-.153713E+04
  10 F= -.15371370E+04 E0= -.15370094E+04  d E =-.153714E+04
  11 F= -.15371406E+04 E0= -.15370141E+04  d E =-.153714E+04
  12 F= -.15371431E+04 E0= -.15370170E+04  d E =-.153714E+04
  13 F= -.15371442E+04 E0= -.15370184E+04  d E =-.153714E+04
  14 F= -.15371455E+04 E0= -.15370198E+04  d E =-.153715E+04
  15 F= -.15371437E+04 E0= -.15370184E+04  d E =-.153714E+04
  16 F= -.15371467E+04 E0= -.15370214E+04  d E =-.153715E+04
  17 F= -.15371470E+04 E0= -.15370219E+04  d E =-.153715E+04
  18 F= -.15371463E+04 E0= -.15370214E+04  d E =-.153715E+04
   1 F= -.15371470E+04 E0= -.15370222E+04  d E =-.249626E+00

       N       E                     dE             d eps       ncg     rms          rms(c)
...
DAV:   7    -0.153715242836E+04   -0.67076E-03   -0.53208E-02  3064   0.276E-01    0.797E-01
DAV:   8    -0.153714712969E+04    0.52987E-02   -0.32023E-02  3032   0.178E-01    0.274E-01
DAV:   9    -0.153714735144E+04   -0.22175E-03   -0.74622E-03  2760   0.132E-01    0.254E-01
DAV:  10    -0.153714733795E+04    0.13495E-04   -0.38054E-03  2440   0.728E-02    0.187E-01
DAV:  11    -0.153714705741E+04    0.28054E-03   -0.15786E-03  2232   0.497E-02    0.805E-02
DAV:  12    -0.153714702804E+04    0.29370E-04   -0.69721E-04  1976   0.296E-02
   1 F= -.15371470E+04 E0= -.15370222E+04  d E =-.249626E+00

  free  energy   TOTEN  =     -1537.14702804 eV
  energy  without entropy=    -1536.89740158  energy(sigma->0) =    -1537.02221481
```

It started from PET-MAD's structure, slightly shaken. In 20 steps F fell by 0.26 eV, E0 ended at −1537.0222 eV, and the largest force ended at 0.078 eV/Å.

Its atoms are N 1 to 18, K 19 to 30, Rb 31 to 44, Cs 45 to 59 and Tl 60 to 73. These are the relaxed atoms nearest to the defect, and any others that moved far.

| Atom | From the defect (Å) | Offset x, y, z (Å) | Moved (Å) |
|---|---|---|---|
| Cs59 (the defect's) | 0.00 | 0.00 0.00 0.00 |  |
| Cs45 | 4.08 | 1.43 2.69 −2.72 | 0.31 |
| Cs48 | 4.16 | 1.83 −3.62 −0.91 | 1.21 |
| Cs56 | 4.23 | −2.62 −0.77 −3.23 | 0.08 |
| Rb33 | 4.39 | 0.18 0.43 4.36 | 1.23 |
| N1 | 4.47 | −0.36 −3.23 −3.07 | 0.13 |
| Rb38 | 4.68 | −4.38 0.93 1.35 | 1.31 |
| N9 | 5.05 | −0.62 1.26 −4.85 | 0.06 |
| Rb31 | 5.06 | 4.82 1.12 1.09 | 0.51 |
| Rb32 | 5.09 | −2.77 −3.70 2.14 | 0.41 |
| Rb39 | 5.32 | 1.14 4.75 2.11 | 0.35 |
| N7 | 5.33 | −1.07 −3.35 −4.01 | 0.14 |
| Cs46 | 5.53 | 1.09 −1.37 −5.25 | 0.09 |
| N3 | 5.56 | 3.28 −2.73 −3.57 | 0.10 |
| Rb42 | 7.15 | −4.01 −0.48 5.90 | 0.58 |
| Rb35 | 7.36 | 4.47 −0.50 5.82 | 0.49 |
| Rb40 | 9.06 | −8.23 0.22 3.78 | 0.84 |

E_defect − E_perfect = −1537.0222 − (−1512.8488) = −24.173 eV.

With the second sampling of k the same atoms gave this.

```
   1 F= -.15371281E+04 E0= -.15370058E+04  d E =-.244642E+00
```

There the difference is −1537.0058 − (−1512.8324) = −24.173 eV, which is the one used, as that mesh is denser. The error bar is √(0.000² + 0.001²), which is rounded to 0.01 eV.

Against the pure elements, E_f = −24.173 − (−24.564) = 0.39 ± 0.01 eV. It becomes 0.39 − (−0.06) = 0.45 eV when fixed by the rival phases.

##### Charge 0, another start, from void 5

VASP printed this energy after each step of the relaxation, in eV, and then these last iterations.

```
   1 F= -.15368010E+04 E0= -.15366627E+04  d E =-.276503E+00
   1 F= -.15369137E+04 E0= -.15367767E+04  d E =-.153691E+04
   2 F= -.15369712E+04 E0= -.15368352E+04  d E =-.153697E+04
   3 F= -.15370020E+04 E0= -.15368658E+04  d E =-.153700E+04
   4 F= -.15370271E+04 E0= -.15368904E+04  d E =-.153703E+04
   5 F= -.15370412E+04 E0= -.15369045E+04  d E =-.153704E+04
   6 F= -.15370519E+04 E0= -.15369156E+04  d E =-.153705E+04
   7 F= -.15370608E+04 E0= -.15369253E+04  d E =-.153706E+04
   8 F= -.15370713E+04 E0= -.15369368E+04  d E =-.153707E+04
   9 F= -.15370827E+04 E0= -.15369496E+04  d E =-.153708E+04
  10 F= -.15370933E+04 E0= -.15369618E+04  d E =-.153709E+04
  11 F= -.15371008E+04 E0= -.15369712E+04  d E =-.153710E+04
  12 F= -.15371057E+04 E0= -.15369766E+04  d E =-.153711E+04
  13 F= -.15371096E+04 E0= -.15369811E+04  d E =-.153711E+04
  14 F= -.15371121E+04 E0= -.15369843E+04  d E =-.153711E+04
  15 F= -.15371148E+04 E0= -.15369873E+04  d E =-.153711E+04
  16 F= -.15371170E+04 E0= -.15369904E+04  d E =-.153712E+04
  17 F= -.15371183E+04 E0= -.15369915E+04  d E =-.153712E+04
  18 F= -.15371200E+04 E0= -.15369937E+04  d E =-.153712E+04
   1 F= -.15371213E+04 E0= -.15369950E+04  d E =-.252545E+00

       N       E                     dE             d eps       ncg     rms          rms(c)
...
DAV:   9    -0.153712721983E+04   -0.61111E-02   -0.31053E-02  3088   0.262E-01    0.769E-01
DAV:  10    -0.153712135217E+04    0.58677E-02   -0.29019E-02  2864   0.160E-01    0.315E-01
DAV:  11    -0.153712148281E+04   -0.13063E-03   -0.45706E-03  2720   0.111E-01    0.192E-01
DAV:  12    -0.153712136478E+04    0.11803E-03   -0.21278E-03  2416   0.586E-02    0.115E-01
DAV:  13    -0.153712120237E+04    0.16241E-03   -0.50520E-04  2088   0.339E-02    0.307E-02
DAV:  14    -0.153712125421E+04   -0.51845E-04   -0.13481E-04  1664   0.181E-02
   1 F= -.15371213E+04 E0= -.15369950E+04  d E =-.252545E+00

  free  energy   TOTEN  =     -1537.12125421 eV
  energy  without entropy=    -1536.86870874  energy(sigma->0) =    -1536.99498147
```

It started from PET-OMat's structure, slightly shaken. In 20 steps F fell by 0.32 eV, E0 ended at −1536.9950 eV, and the largest force ended at 0.092 eV/Å.

Its atoms are N 1 to 18, K 19 to 30, Rb 31 to 44, Cs 45 to 59 and Tl 60 to 73. These are the relaxed atoms nearest to the defect, and any others that moved far.

| Atom | From the defect (Å) | Offset x, y, z (Å) | Moved (Å) |
|---|---|---|---|
| Cs59 (the defect's) | 0.00 | 0.00 0.00 0.00 |  |
| Cs45 | 3.99 | 2.14 1.69 −2.91 | 0.33 |
| Rb33 | 4.32 | 1.12 −0.73 4.11 | 1.08 |
| Cs56 | 4.34 | −1.98 −1.79 −3.43 | 0.10 |
| Rb38 | 4.50 | −4.37 −0.08 1.08 | 1.92 |
| Cs48 | 4.80 | 2.32 −4.07 −1.04 | 0.65 |
| Rb39 | 4.93 | 2.04 3.99 2.05 | 0.43 |
| N9 | 5.03 | 0.04 0.27 −5.02 | 0.04 |
| N4 | 5.17 | −0.01 3.92 −3.38 | 0.09 |
| Rb32 | 5.25 | −2.04 −4.45 1.92 | 0.25 |
| N1 | 5.41 | 0.26 −4.24 −3.35 | 0.02 |
| Rb31 | 5.45 | 5.36 0.10 0.96 | 0.65 |
| Rb36 | 5.70 | −2.25 3.16 4.16 | 0.48 |
| Cs50 | 5.72 | −2.41 2.26 −4.67 | 0.07 |
| Rb42 | 6.63 | −3.21 −1.37 5.64 | 0.45 |
| Cs55 | 7.38 | −6.19 −3.86 −1.13 | 0.43 |
| Rb35 | 7.90 | 5.16 −1.50 5.79 | 0.55 |
| Rb40 | 8.63 | −7.67 −0.59 3.91 | 1.12 |

E_defect − E_perfect = −1536.9950 − (−1512.8488) = −24.146 eV.

With the second sampling of k the same atoms gave this.

```
   1 F= -.15371100E+04 E0= -.15369864E+04  d E =-.247293E+00
```

There the difference is −1536.9864 − (−1512.8324) = −24.154 eV, which is the one used, as that mesh is denser. The error bar is √(0.008² + 0.004²), which is rounded to 0.01 eV.

Against the pure elements, E_f = −24.154 − (−24.564) = 0.41 ± 0.01 eV. It becomes 0.41 − (−0.06) = 0.47 eV when fixed by the rival phases. The first start shown for this charge has a formation energy lower by 0.019 eV, and that one counts.

#### The Cs-on-K antisite, on site K4

##### Charge 0

VASP printed this energy after each step of the relaxation, in eV, and then these last iterations.

```
   1 F= -.15318386E+04 E0= -.15317077E+04  d E =-.261805E+00
   1 F= -.15318516E+04 E0= -.15317206E+04  d E =-.153185E+04
   2 F= -.15318578E+04 E0= -.15317270E+04  d E =-.153186E+04
   3 F= -.15318606E+04 E0= -.15317299E+04  d E =-.153186E+04
   4 F= -.15318619E+04 E0= -.15317314E+04  d E =-.153186E+04
   5 F= -.15318623E+04 E0= -.15317320E+04  d E =-.153186E+04
   6 F= -.15318631E+04 E0= -.15317329E+04  d E =-.153186E+04
   7 F= -.15318620E+04 E0= -.15317316E+04  d E =-.153186E+04
   8 F= -.15318637E+04 E0= -.15317334E+04  d E =-.153186E+04
   9 F= -.15318626E+04 E0= -.15317324E+04  d E =-.153186E+04
  10 F= -.15318639E+04 E0= -.15317337E+04  d E =-.153186E+04
  11 F= -.15318635E+04 E0= -.15317333E+04  d E =-.153186E+04
  12 F= -.15318641E+04 E0= -.15317338E+04  d E =-.153186E+04
   1 F= -.15318642E+04 E0= -.15317338E+04  d E =-.260790E+00

       N       E                     dE             d eps       ncg     rms          rms(c)
...
DAV:   7    -0.153186675570E+04    0.52892E-02   -0.42371E-02  3056   0.226E-01    0.520E-01
DAV:   8    -0.153186550427E+04    0.12514E-02   -0.21043E-02  2968   0.150E-01    0.379E-01
DAV:   9    -0.153186432980E+04    0.11745E-02   -0.38587E-03  2616   0.101E-01    0.128E-01
DAV:  10    -0.153186444269E+04   -0.11289E-03   -0.27180E-03  2328   0.528E-02    0.175E-01
DAV:  11    -0.153186414357E+04    0.29912E-03   -0.11795E-03  2136   0.416E-02    0.584E-02
DAV:  12    -0.153186422934E+04   -0.85765E-04   -0.41963E-04  1984   0.228E-02
   1 F= -.15318642E+04 E0= -.15317338E+04  d E =-.260790E+00

  free  energy   TOTEN  =     -1531.86422934 eV
  energy  without entropy=    -1531.60343984  energy(sigma->0) =    -1531.73383459
```

It started from PET-MAD's structure, slightly shaken. In 14 steps F fell by 0.03 eV, E0 ended at −1531.7338 eV, and the largest force ended at 0.056 eV/Å.

Its atoms are N 1 to 18, K 19 to 29, Rb 30 to 43, Cs 44 to 58 and Tl 59 to 72. These are the relaxed atoms nearest to the defect, and any others that moved far.

| Atom | From the defect (Å) | Offset x, y, z (Å) | Moved (Å) |
|---|---|---|---|
| Cs44 (the defect's) | 0.00 | 0.00 0.00 0.00 | 0.25 |
| Tl62 | 3.83 | −1.41 −2.29 2.73 | 0.05 |
| Tl63 | 3.90 | −1.43 0.95 3.51 | 0.03 |
| Tl61 | 4.14 | 1.27 −0.99 3.81 | 0.01 |
| K20 | 4.34 | 1.71 2.59 3.03 | 0.03 |
| K21 | 4.57 | 4.21 −0.46 1.72 | 0.06 |
| K26 | 4.58 | −4.24 −0.49 1.67 | 0.03 |
| Rb33 | 4.71 | −2.54 −3.81 −1.09 | 0.13 |
| Rb41 | 4.86 | −3.88 1.14 −2.69 | 0.22 |
| Rb35 | 4.87 | 1.67 −2.66 −3.73 | 0.20 |
| Cs58 | 4.95 | 1.76 −4.39 1.44 | 0.03 |
| Rb40 | 5.12 | 1.21 4.86 −1.07 | 0.13 |
| Rb32 | 5.51 | 0.61 1.93 −5.12 | 0.09 |
| Rb34 | 5.58 | 4.77 1.14 −2.66 | 0.08 |

E_defect − E_perfect = −1531.7338 − (−1512.8488) = −18.885 eV.

With the second sampling of k the same atoms gave this.

```
   1 F= -.15318345E+04 E0= -.15317093E+04  d E =-.250385E+00
```

There the difference is −1531.7093 − (−1512.8324) = −18.877 eV, which is the one used, as that mesh is denser. The error bar is √(0.008² + 0.000²), which is rounded to 0.01 eV.

Against the pure elements, E_f = −18.877 − (−24.564) + (−5.710) = −0.02 ± 0.01 eV. It becomes −0.02 − (−0.06) + (0.03) = 0.07 eV when fixed by the rival phases.

#### The Cs-on-Rb antisite, on site Rb7

##### Charge 0

VASP printed this energy after each step of the relaxation, in eV, and then these last iterations.

```
   1 F= -.15239471E+04 E0= -.15238161E+04  d E =-.262029E+00
   1 F= -.15239548E+04 E0= -.15238237E+04  d E =-.152395E+04
   2 F= -.15239578E+04 E0= -.15238268E+04  d E =-.152396E+04
   3 F= -.15239585E+04 E0= -.15238276E+04  d E =-.152396E+04
   4 F= -.15239566E+04 E0= -.15238258E+04  d E =-.152396E+04
   5 F= -.15239586E+04 E0= -.15238277E+04  d E =-.152396E+04
   6 F= -.15239537E+04 E0= -.15238227E+04  d E =-.152395E+04
   7 F= -.15239593E+04 E0= -.15238284E+04  d E =-.152396E+04
   8 F= -.15239592E+04 E0= -.15238284E+04  d E =-.152396E+04
   9 F= -.15239594E+04 E0= -.15238286E+04  d E =-.152396E+04
  10 F= -.15239592E+04 E0= -.15238285E+04  d E =-.152396E+04
  11 F= -.15239597E+04 E0= -.15238290E+04  d E =-.152396E+04
  12 F= -.15239579E+04 E0= -.15238271E+04  d E =-.152396E+04
   1 F= -.15239600E+04 E0= -.15238292E+04  d E =-.261583E+00

       N       E                     dE             d eps       ncg     rms          rms(c)
...
DAV:   9    -0.152397355750E+04   -0.14407E-01   -0.10336E-01  3056   0.329E-01    0.112E+00
DAV:  10    -0.152395950983E+04    0.14048E-01   -0.42592E-02  2968   0.230E-01    0.278E-01
DAV:  11    -0.152396208588E+04   -0.25761E-02   -0.13850E-02  2952   0.157E-01    0.434E-01
DAV:  12    -0.152395989787E+04    0.21880E-02   -0.80480E-03  2592   0.101E-01    0.144E-01
DAV:  13    -0.152395990923E+04   -0.11365E-04   -0.17750E-03  2480   0.552E-02    0.713E-02
DAV:  14    -0.152396002585E+04   -0.11662E-03   -0.33518E-04  1896   0.256E-02
   1 F= -.15239600E+04 E0= -.15238292E+04  d E =-.261583E+00

  free  energy   TOTEN  =     -1523.96002585 eV
  energy  without entropy=    -1523.69844326  energy(sigma->0) =    -1523.82923456
```

It started from PET-MAD's structure, slightly shaken. In 14 steps F fell by 0.01 eV, E0 ended at −1523.8292 eV, and the largest force ended at 0.129 eV/Å.

Its atoms are N 1 to 18, K 19 to 30, Rb 31 to 43, Cs 44 to 58 and Tl 59 to 72. These are the relaxed atoms nearest to the defect, and any others that moved far.

| Atom | From the defect (Å) | Offset x, y, z (Å) | Moved (Å) |
|---|---|---|---|
| Cs44 (the defect's) | 0.00 | 0.00 0.00 0.00 | 0.08 |
| K30 | 3.71 | −1.35 −1.76 2.98 | 0.04 |
| K20 | 3.79 | 2.43 −2.33 −1.74 | 0.03 |
| Tl71 | 3.82 | −3.79 −0.35 0.21 | 0.05 |
| Tl69 | 3.82 | 2.98 1.27 −2.03 | 0.03 |
| Tl72 | 3.83 | 2.92 2.26 1.01 | 0.03 |
| Tl61 | 3.90 | −2.79 2.56 −0.93 | 0.02 |
| Tl60 | 3.94 | −2.66 1.78 2.29 | 0.04 |
| Tl59 | 4.12 | 1.06 −3.74 1.37 | 0.04 |
| Cs58 | 4.14 | −2.30 −0.82 −3.34 | 0.04 |
| Tl63 | 4.20 | −0.73 −3.94 −1.26 | 0.02 |
| K21 | 4.35 | 0.14 3.08 −3.06 | 0.01 |
| K23 | 4.35 | 2.83 −0.82 3.20 | 0.02 |
| K19 | 4.54 | −0.11 4.40 1.10 | 0.03 |

E_defect − E_perfect = −1523.8292 − (−1512.8488) = −10.980 eV.

With the second sampling of k the same atoms gave this.

```
   1 F= -.15239359E+04 E0= -.15238120E+04  d E =-.247840E+00
```

There the difference is −1523.8120 − (−1512.8324) = −10.980 eV, which is the one used, as that mesh is denser. The error bar is √(0.001² + 0.001²), which is rounded to 0.01 eV.

Against the pure elements, E_f = −10.980 − (−24.564) + (−13.638) = −0.05 ± 0.01 eV. It becomes −0.05 − (−0.06) + (0.05) = 0.05 eV when fixed by the rival phases.

##### Charge 0, another start, from Rb2

VASP printed this energy after each step of the relaxation, in eV, and then these last iterations.

```
   1 F= -.15239109E+04 E0= -.15237793E+04  d E =-.263271E+00
   1 F= -.15239161E+04 E0= -.15237846E+04  d E =-.152392E+04
   2 F= -.15239205E+04 E0= -.15237894E+04  d E =-.152392E+04
   3 F= -.15239210E+04 E0= -.15237899E+04  d E =-.152392E+04
   4 F= -.15239216E+04 E0= -.15237905E+04  d E =-.152392E+04
   5 F= -.15239209E+04 E0= -.15237897E+04  d E =-.152392E+04
   6 F= -.15239222E+04 E0= -.15237909E+04  d E =-.152392E+04
   7 F= -.15238988E+04 E0= -.15237677E+04  d E =-.152390E+04
   8 F= -.15239226E+04 E0= -.15237913E+04  d E =-.152392E+04
   9 F= -.15239228E+04 E0= -.15237915E+04  d E =-.152392E+04
  10 F= -.15239200E+04 E0= -.15237888E+04  d E =-.152392E+04
  11 F= -.15239231E+04 E0= -.15237918E+04  d E =-.152392E+04
  12 F= -.15239231E+04 E0= -.15237919E+04  d E =-.152392E+04
   1 F= -.15239234E+04 E0= -.15237920E+04  d E =-.262809E+00

       N       E                     dE             d eps       ncg     rms          rms(c)
...
DAV:   6    -0.152392536052E+04   -0.75036E-03   -0.15775E-02  2872   0.141E-01    0.450E-01
DAV:   7    -0.152392328615E+04    0.20744E-02   -0.99052E-03  2568   0.879E-02    0.162E-01
DAV:   8    -0.152392439692E+04   -0.11108E-02   -0.60762E-03  2504   0.823E-02    0.295E-01
DAV:   9    -0.152392307058E+04    0.13263E-02   -0.35514E-03  2256   0.608E-02    0.790E-02
DAV:  10    -0.152392330617E+04   -0.23558E-03   -0.54167E-04  2056   0.314E-02    0.554E-02
DAV:  11    -0.152392336842E+04   -0.62254E-04   -0.26502E-04  1696   0.190E-02
   1 F= -.15239234E+04 E0= -.15237920E+04  d E =-.262809E+00

  free  energy   TOTEN  =     -1523.92336842 eV
  energy  without entropy=    -1523.66055936  energy(sigma->0) =    -1523.79196389
```

It started from PET-OMat's structure, slightly shaken. In 14 steps F fell by 0.01 eV, E0 ended at −1523.7920 eV, and the largest force ended at 0.106 eV/Å.

Its atoms are N 1 to 18, K 19 to 30, Rb 31 to 43, Cs 44 to 58 and Tl 59 to 72. These are the relaxed atoms nearest to the defect, and any others that moved far.

| Atom | From the defect (Å) | Offset x, y, z (Å) | Moved (Å) |
|---|---|---|---|
| Cs44 (the defect's) | 0.00 | 0.00 0.00 0.00 | 0.09 |
| Rb39 | 4.88 | −0.23 −4.65 1.44 | 0.09 |
| Cs52 | 5.02 | 0.17 −2.43 −4.38 | 0.03 |
| Rb42 | 5.04 | −4.07 −0.61 2.91 | 0.07 |
| Rb41 | 5.06 | −0.89 3.11 3.89 | 0.06 |
| Cs48 | 5.11 | 4.16 1.03 −2.79 | 0.06 |
| Rb37 | 5.12 | −0.61 5.01 −0.87 | 0.07 |
| Cs55 | 5.23 | −4.29 1.03 −2.81 | 0.06 |
| N13 | 5.32 | −1.76 −0.04 −5.02 | 0.03 |
| Rb35 | 5.33 | 4.43 −0.56 2.91 | 0.06 |
| Rb32 | 5.42 | 3.45 3.91 1.49 | 0.05 |
| N1 | 5.46 | 2.17 0.20 −5.00 | 0.02 |
| Rb31 | 5.65 | −4.34 −3.51 −0.88 | 0.03 |
| Cs56 | 5.68 | 0.00 2.65 −5.02 | 0.02 |

E_defect − E_perfect = −1523.7920 − (−1512.8488) = −10.943 eV.

With the second sampling of k the same atoms gave this.

```
   1 F= -.15238945E+04 E0= -.15237711E+04  d E =-.246849E+00
```

There the difference is −1523.7711 − (−1512.8324) = −10.939 eV, which is the one used, as that mesh is denser. The error bar is √(0.005² + 0.001²), which is rounded to 0.01 eV.

Against the pure elements, E_f = −10.939 − (−24.564) + (−13.638) = −0.01 ± 0.01 eV. It becomes −0.01 − (−0.06) + (0.05) = 0.10 eV when fixed by the rival phases. The first start shown for this charge has a formation energy lower by 0.041 eV, and that one counts.

#### The Cs-on-Tl antisite, on site Tl5

##### Charge 0

VASP printed this energy after each step of the relaxation, in eV, and then these last iterations.

```
   1 F= -.14836720E+04 E0= -.14835220E+04  d E =-.300003E+00
   1 F= -.14837456E+04 E0= -.14835961E+04  d E =-.148375E+04
   2 F= -.14837804E+04 E0= -.14836315E+04  d E =-.148378E+04
   3 F= -.14837925E+04 E0= -.14836442E+04  d E =-.148379E+04
   4 F= -.14837996E+04 E0= -.14836517E+04  d E =-.148380E+04
   5 F= -.14838035E+04 E0= -.14836560E+04  d E =-.148380E+04
   6 F= -.14838050E+04 E0= -.14836576E+04  d E =-.148381E+04
   7 F= -.14838061E+04 E0= -.14836587E+04  d E =-.148381E+04
   8 F= -.14838058E+04 E0= -.14836584E+04  d E =-.148381E+04
   9 F= -.14838060E+04 E0= -.14836585E+04  d E =-.148381E+04
  10 F= -.14838061E+04 E0= -.14836585E+04  d E =-.148381E+04
  11 F= -.14838066E+04 E0= -.14836590E+04  d E =-.148381E+04
  12 F= -.14838068E+04 E0= -.14836593E+04  d E =-.148381E+04
   1 F= -.14838049E+04 E0= -.14836578E+04  d E =-.294186E+00

       N       E                     dE             d eps       ncg     rms          rms(c)
...
DAV:  10    -0.148380690833E+04    0.28859E-01   -0.64695E-02  3016   0.385E-01    0.667E-01
DAV:  11    -0.148380904417E+04   -0.21358E-02   -0.43168E-02  2928   0.227E-01    0.635E-01
DAV:  12    -0.148380466106E+04    0.43831E-02   -0.12081E-02  2608   0.140E-01    0.235E-01
DAV:  13    -0.148380502673E+04   -0.36566E-03   -0.31058E-03  2496   0.825E-02    0.939E-02
DAV:  14    -0.148380487651E+04    0.15022E-03   -0.56830E-04  2096   0.380E-02    0.412E-02
DAV:  15    -0.148380494257E+04   -0.66067E-04   -0.11376E-04  1520   0.182E-02
   1 F= -.14838049E+04 E0= -.14836578E+04  d E =-.294186E+00

  free  energy   TOTEN  =     -1483.80494257 eV
  energy  without entropy=    -1483.51075706  energy(sigma->0) =    -1483.65784982
```

It started from PET-MAD's structure, slightly shaken. In 14 steps F fell by 0.13 eV, E0 ended at −1483.6579 eV, and the largest force ended at 0.058 eV/Å.

Its atoms are N 1 to 18, K 19 to 30, Rb 31 to 44, Cs 45 to 59 and Tl 60 to 72. These are the relaxed atoms nearest to the defect, and any others that moved far.

| Atom | From the defect (Å) | Offset x, y, z (Å) | Moved (Å) |
|---|---|---|---|
| Cs52 (the defect's) | 0.00 | 0.00 0.00 0.00 | 0.99 |
| Tl63 | 3.79 | 0.75 −3.65 −0.65 | 0.18 |
| Tl60 | 3.81 | 2.52 −0.47 2.82 | 0.17 |
| K25 | 3.86 | −2.36 −0.80 2.94 | 0.42 |
| Tl65 | 3.88 | 0.77 −2.94 2.40 | 0.16 |
| Tl71 | 4.00 | −2.00 3.06 1.61 | 0.25 |
| K27 | 4.00 | −2.38 −2.46 −2.08 | 0.80 |
| Cs59 | 4.11 | −0.99 3.24 −2.32 | 0.87 |
| K20 | 4.13 | 3.99 1.07 −0.15 | 0.09 |
| Tl62 | 4.29 | 3.46 −2.48 0.52 | 0.06 |
| K22 | 4.31 | 2.30 −1.36 −3.39 | 0.43 |
| Rb37 | 4.34 | 1.64 3.72 1.52 | 0.27 |
| K26 | 4.53 | −4.39 1.10 −0.21 | 0.08 |
| K30 | 4.80 | 0.20 1.68 4.49 | 0.07 |
| Rb36 | 8.49 | −0.97 4.45 −7.16 | 0.33 |

E_defect − E_perfect = −1483.6579 − (−1512.8488) = 29.191 eV.

With the second sampling of k the same atoms gave this.

```
   1 F= -.14838565E+04 E0= -.14837228E+04  d E =-.267445E+00
```

There the difference is −1483.7228 − (−1512.8324) = 29.110 eV, which is the one used, as that mesh is denser. The error bar is √(0.081² + 0.004²), which is rounded to 0.08 eV.

Against the pure elements, E_f = 29.110 − (−24.564) + (−52.815) = 0.86 ± 0.08 eV. It becomes 0.86 − (−0.06) + (−0.26) = 0.66 eV when fixed by the rival phases.

#### The K vacancy, on site K3

##### Charge 0

VASP printed this energy after each step of the relaxation, in eV, and then these last iterations.

```
   1 F= -.15067179E+04 E0= -.15065891E+04  d E =-.257554E+00
   1 F= -.15067407E+04 E0= -.15066122E+04  d E =-.150674E+04
   2 F= -.15067538E+04 E0= -.15066252E+04  d E =-.150675E+04
   3 F= -.15067595E+04 E0= -.15066307E+04  d E =-.150676E+04
   4 F= -.15067670E+04 E0= -.15066379E+04  d E =-.150677E+04
   5 F= -.15067704E+04 E0= -.15066412E+04  d E =-.150677E+04
   6 F= -.15067732E+04 E0= -.15066437E+04  d E =-.150677E+04
   7 F= -.15067750E+04 E0= -.15066455E+04  d E =-.150678E+04
   8 F= -.15067773E+04 E0= -.15066477E+04  d E =-.150678E+04
   9 F= -.15067786E+04 E0= -.15066488E+04  d E =-.150678E+04
  10 F= -.15067800E+04 E0= -.15066500E+04  d E =-.150678E+04
  11 F= -.15067812E+04 E0= -.15066511E+04  d E =-.150678E+04
  12 F= -.15067821E+04 E0= -.15066518E+04  d E =-.150678E+04
  13 F= -.15067826E+04 E0= -.15066521E+04  d E =-.150678E+04
  14 F= -.15067813E+04 E0= -.15066507E+04  d E =-.150678E+04
  15 F= -.15067823E+04 E0= -.15066519E+04  d E =-.150678E+04
   1 F= -.15067732E+04 E0= -.15066430E+04  d E =-.260393E+00

       N       E                     dE             d eps       ncg     rms          rms(c)
...
DAV:  11    -0.150679182458E+04   -0.18909E-02   -0.16050E-01  3016   0.446E-01    0.142E+00
DAV:  12    -0.150677556878E+04    0.16256E-01   -0.49052E-02  3000   0.307E-01    0.736E-01
DAV:  13    -0.150677939827E+04   -0.38295E-02   -0.50363E-02  3080   0.248E-01    0.899E-01
DAV:  14    -0.150677308509E+04    0.63132E-02   -0.28872E-02  2744   0.167E-01    0.160E-01
DAV:  15    -0.150677332742E+04   -0.24233E-03   -0.28557E-03  2560   0.766E-02    0.188E-01
DAV:  16    -0.150677321422E+04    0.11320E-03   -0.10037E-03  2008   0.367E-02
   1 F= -.15067732E+04 E0= -.15066430E+04  d E =-.260393E+00

  free  energy   TOTEN  =     -1506.77321422 eV
  energy  without entropy=    -1506.51282093  energy(sigma->0) =    -1506.64301758
```

It started from PET-MAD's structure, slightly shaken. In 17 steps F fell by 0.06 eV, E0 ended at −1506.6430 eV, and the largest force ended at 0.088 eV/Å.

Its atoms are N 1 to 18, K 19 to 29, Rb 30 to 43, Cs 44 to 57 and Tl 58 to 71. These are the relaxed atoms nearest to the defect, and any others that moved far.

| Atom | From the defect (Å) | Offset x, y, z (Å) | Moved (Å) |
|---|---|---|---|
| Tl68 | 3.44 | 2.81 −1.76 0.92 | 0.12 |
| Tl60 | 3.61 | −2.87 −0.55 2.12 | 0.04 |
| Tl69 | 3.61 | 2.86 1.39 1.73 | 0.13 |
| Rb34 | 3.95 | 0.28 1.45 −3.66 | 0.69 |
| K20 | 3.95 | −2.30 2.97 1.22 | 0.21 |
| K19 | 3.99 | −0.14 1.24 3.79 | 0.38 |
| Rb36 | 4.17 | −0.05 −2.96 2.94 | 0.17 |
| Rb40 | 4.26 | 1.58 −3.01 −2.57 | 0.33 |
| K21 | 4.37 | −4.11 0.45 −1.41 | 0.08 |
| Cs57 | 4.44 | −2.33 −3.78 −0.26 | 0.15 |
| K27 | 4.53 | 4.26 0.49 −1.47 | 0.07 |
| Cs50 | 4.75 | 1.31 4.56 −0.22 | 0.05 |
| Tl71 | 4.99 | 2.83 −0.87 4.01 | 0.08 |
| Tl61 | 5.94 | −5.56 −1.82 1.04 | 0.03 |

E_defect − E_perfect = −1506.6430 − (−1512.8488) = 6.206 eV.

With the second sampling of k the same atoms gave this.

```
   1 F= -.15067380E+04 E0= -.15066124E+04  d E =-.251096E+00
```

There the difference is −1506.6124 − (−1512.8324) = 6.220 eV, which is the one used, as that mesh is denser. The error bar is √(0.014² + 0.015²), which is rounded to 0.02 eV.

Against the pure elements, E_f = 6.220 + (−5.710) = 0.51 ± 0.02 eV. It becomes 0.51 + (0.03) = 0.54 eV when fixed by the rival phases.

Another start, from K5, ended at nearly the same energy.

```
1 F= -.15067705E+04 E0= -.15066362E+04  d E =-.268659E+00
```

#### The K interstitial, from void 1

##### Charge 0

VASP printed this energy after each step of the relaxation, in eV, and then these last iterations.

```
   1 F= -.15181332E+04 E0= -.15179981E+04  d E =-.270087E+00
   1 F= -.15182150E+04 E0= -.15180812E+04  d E =-.151821E+04
   2 F= -.15182807E+04 E0= -.15181488E+04  d E =-.151828E+04
   3 F= -.15182955E+04 E0= -.15181639E+04  d E =-.151830E+04
   4 F= -.15183142E+04 E0= -.15181830E+04  d E =-.151831E+04
   5 F= -.15183227E+04 E0= -.15181915E+04  d E =-.151832E+04
   6 F= -.15183311E+04 E0= -.15181999E+04  d E =-.151833E+04
   7 F= -.15183375E+04 E0= -.15182062E+04  d E =-.151834E+04
   8 F= -.15183453E+04 E0= -.15182140E+04  d E =-.151835E+04
   9 F= -.15183486E+04 E0= -.15182178E+04  d E =-.151835E+04
  10 F= -.15183543E+04 E0= -.15182246E+04  d E =-.151835E+04
  11 F= -.15183566E+04 E0= -.15182272E+04  d E =-.151836E+04
  12 F= -.15183378E+04 E0= -.15182110E+04  d E =-.151834E+04
  13 F= -.15183600E+04 E0= -.15182315E+04  d E =-.151836E+04
  14 F= -.15183607E+04 E0= -.15182317E+04  d E =-.151836E+04
  15 F= -.15183618E+04 E0= -.15182331E+04  d E =-.151836E+04
  16 F= -.15183569E+04 E0= -.15182306E+04  d E =-.151836E+04
  17 F= -.15183631E+04 E0= -.15182354E+04  d E =-.151836E+04
  18 F= -.15183637E+04 E0= -.15182358E+04  d E =-.151836E+04
   1 F= -.15183638E+04 E0= -.15182360E+04  d E =-.255535E+00

       N       E                     dE             d eps       ncg     rms          rms(c)
...
DAV:   9    -0.151836496506E+04   -0.83881E-03   -0.15355E-02  3064   0.189E-01    0.357E-01
DAV:  10    -0.151836488956E+04    0.75497E-04   -0.10630E-02  2640   0.109E-01    0.331E-01
DAV:  11    -0.151836386416E+04    0.10254E-02   -0.33898E-03  2560   0.882E-02    0.821E-02
DAV:  12    -0.151836394707E+04   -0.82906E-04   -0.15999E-03  2192   0.485E-02    0.131E-01
DAV:  13    -0.151836370064E+04    0.24643E-03   -0.79610E-04  1992   0.303E-02    0.385E-02
DAV:  14    -0.151836380430E+04   -0.10366E-03   -0.10620E-04  1712   0.147E-02
   1 F= -.15183638E+04 E0= -.15182360E+04  d E =-.255535E+00

  free  energy   TOTEN  =     -1518.36380430 eV
  energy  without entropy=    -1518.10826977  energy(sigma->0) =    -1518.23603703
```

It started from PET-MAD's structure, slightly shaken. In 20 steps F fell by 0.23 eV, E0 ended at −1518.2360 eV, and the largest force ended at 0.117 eV/Å.

Its atoms are N 1 to 18, K 19 to 31, Rb 32 to 45, Cs 46 to 59 and Tl 60 to 73. These are the relaxed atoms nearest to the defect, and any others that moved far.

| Atom | From the defect (Å) | Offset x, y, z (Å) | Moved (Å) |
|---|---|---|---|
| K31 (the defect's) | 0.00 | 0.00 0.00 0.00 |  |
| Rb34 | 4.12 | 0.91 −0.70 3.95 | 1.25 |
| Cs46 | 4.13 | 1.94 1.75 −3.20 | 0.28 |
| Rb39 | 4.21 | −4.14 0.15 0.77 | 1.51 |
| Cs57 | 4.55 | −2.07 −1.71 −3.67 | 0.03 |
| Rb40 | 4.65 | 1.72 3.98 1.68 | 0.32 |
| Cs49 | 4.77 | 2.18 −4.02 −1.34 | 0.69 |
| Rb32 | 4.97 | 4.93 0.14 0.67 | 0.90 |
| Rb33 | 5.01 | −2.07 −4.26 1.61 | 0.18 |
| N9 | 5.43 | −0.07 0.33 −5.42 | 0.10 |
| N4 | 5.49 | −0.12 4.06 −3.69 | 0.08 |
| N1 | 5.62 | 0.10 −4.27 −3.65 | 0.13 |
| Rb37 | 5.68 | −2.34 3.26 4.01 | 0.38 |
| Cs51 | 6.01 | −2.47 2.33 −4.95 | 0.10 |
| Rb43 | 6.53 | −3.50 −1.29 5.36 | 0.59 |
| Cs56 | 7.48 | −6.33 −3.75 −1.36 | 0.41 |
| Rb36 | 7.62 | 5.14 −1.36 5.46 | 0.40 |
| Rb41 | 8.44 | −7.82 −0.47 3.14 | 0.84 |

E_defect − E_perfect = −1518.2360 − (−1512.8488) = −5.387 eV.

With the second sampling of k the same atoms gave this.

```
   1 F= -.15183549E+04 E0= -.15182321E+04  d E =-.245746E+00
```

There the difference is −1518.2321 − (−1512.8324) = −5.400 eV, which is the one used, as that mesh is denser. The error bar is √(0.012² + 0.002²), which is rounded to 0.01 eV.

Against the pure elements, E_f = −5.400 − (−5.710) = 0.31 ± 0.01 eV. It becomes 0.31 − (0.03) = 0.28 eV when fixed by the rival phases.

Another start, from void 5, ended at nearly the same energy.

```
1 F= -.15183637E+04 E0= -.15182349E+04  d E =-.257746E+00
```

#### The K-on-Cs antisite, on site Cs7

##### Charge 0

VASP printed this energy after each step of the relaxation, in eV, and then these last iterations.

```
   1 F= -.14940164E+04 E0= -.14938855E+04  d E =-.261799E+00
   1 F= -.14940246E+04 E0= -.14938937E+04  d E =-.149402E+04
   2 F= -.14940280E+04 E0= -.14938971E+04  d E =-.149403E+04
   3 F= -.14940289E+04 E0= -.14938979E+04  d E =-.149403E+04
   4 F= -.14940292E+04 E0= -.14938982E+04  d E =-.149403E+04
   5 F= -.14940274E+04 E0= -.14938965E+04  d E =-.149403E+04
   6 F= -.14940293E+04 E0= -.14938983E+04  d E =-.149403E+04
   7 F= -.14939961E+04 E0= -.14938648E+04  d E =-.149400E+04
   8 F= -.14940302E+04 E0= -.14938990E+04  d E =-.149403E+04
   9 F= -.14940302E+04 E0= -.14938991E+04  d E =-.149403E+04
  10 F= -.14940299E+04 E0= -.14938988E+04  d E =-.149403E+04
  11 F= -.14940297E+04 E0= -.14938985E+04  d E =-.149403E+04
  12 F= -.14940301E+04 E0= -.14938989E+04  d E =-.149403E+04
   1 F= -.14940302E+04 E0= -.14938990E+04  d E =-.262414E+00

       N       E                     dE             d eps       ncg     rms          rms(c)
...
DAV:  10    -0.149403542325E+04    0.11719E-01   -0.47546E-02  2984   0.263E-01    0.762E-01
DAV:  11    -0.149403900109E+04   -0.35778E-02   -0.30487E-02  2928   0.194E-01    0.952E-01
DAV:  12    -0.149403071391E+04    0.82872E-02   -0.10573E-02  2696   0.127E-01    0.427E-01
DAV:  13    -0.149402983778E+04    0.87613E-03   -0.59533E-03  2584   0.841E-02    0.101E-01
DAV:  14    -0.149403028410E+04   -0.44633E-03   -0.11674E-03  2464   0.542E-02    0.398E-02
DAV:  15    -0.149403024724E+04    0.36863E-04   -0.10367E-04  1632   0.189E-02
   1 F= -.14940302E+04 E0= -.14938990E+04  d E =-.262414E+00

  free  energy   TOTEN  =     -1494.03024724 eV
  energy  without entropy=    -1493.76783289  energy(sigma->0) =    -1493.89904007
```

It started from PET-MAD's structure, slightly shaken. In 14 steps F fell by 0.01 eV, E0 ended at −1493.8990 eV, and the largest force ended at 0.051 eV/Å.

Its atoms are N 1 to 18, K 19 to 31, Rb 32 to 45, Cs 46 to 58 and Tl 59 to 72. These are the relaxed atoms nearest to the defect, and any others that moved far.

| Atom | From the defect (Å) | Offset x, y, z (Å) | Moved (Å) |
|---|---|---|---|
| K25 (the defect's) | 0.00 | 0.00 0.00 0.00 | 0.23 |
| Tl64 | 3.64 | −1.34 0.55 3.34 | 0.03 |
| Tl69 | 3.88 | −3.06 2.13 1.06 | 0.06 |
| Tl70 | 3.93 | 1.67 −3.01 1.88 | 0.03 |
| Rb45 | 4.06 | 2.42 0.97 3.12 | 0.05 |
| Tl68 | 4.09 | −0.38 3.45 2.18 | 0.04 |
| K20 | 4.11 | −3.59 −1.43 1.40 | 0.02 |
| K21 | 4.58 | −1.12 −4.44 0.08 | 0.03 |
| K28 | 4.65 | 2.52 3.90 0.06 | 0.09 |
| Rb42 | 4.86 | −4.05 0.73 −2.59 | 0.07 |
| K29 | 4.90 | −1.63 4.43 −1.33 | 0.04 |
| Rb35 | 4.94 | 4.18 0.67 −2.56 | 0.14 |
| Rb36 | 5.00 | −0.56 −2.81 −4.10 | 0.15 |
| K27 | 5.22 | 4.82 −1.42 1.40 | 0.02 |

E_defect − E_perfect = −1493.8990 − (−1512.8488) = 18.950 eV.

With the second sampling of k the same atoms gave this.

```
   1 F= -.14940042E+04 E0= -.14938798E+04  d E =-.248699E+00
```

There the difference is −1493.8798 − (−1512.8324) = 18.953 eV, which is the one used, as that mesh is denser. The error bar is √(0.003² + 0.001²), which is rounded to 0.01 eV.

Against the pure elements, E_f = 18.953 + (−24.564) − (−5.710) = 0.10 ± 0.01 eV. It becomes 0.10 + (−0.06) − (0.03) = 0.01 eV when fixed by the rival phases.

#### The K-on-Rb antisite, on site Rb7

##### Charge 0

VASP printed this energy after each step of the relaxation, in eV, and then these last iterations.

```
   1 F= -.15050474E+04 E0= -.15049153E+04  d E =-.264165E+00
   1 F= -.15050545E+04 E0= -.15049225E+04  d E =-.150505E+04
   2 F= -.15050574E+04 E0= -.15049254E+04  d E =-.150506E+04
   3 F= -.15050580E+04 E0= -.15049261E+04  d E =-.150506E+04
   4 F= -.15050582E+04 E0= -.15049263E+04  d E =-.150506E+04
   5 F= -.15050577E+04 E0= -.15049257E+04  d E =-.150506E+04
   6 F= -.15050586E+04 E0= -.15049266E+04  d E =-.150506E+04
   7 F= -.15050517E+04 E0= -.15049196E+04  d E =-.150505E+04
   8 F= -.15050592E+04 E0= -.15049271E+04  d E =-.150506E+04
   9 F= -.15050592E+04 E0= -.15049272E+04  d E =-.150506E+04
  10 F= -.15050597E+04 E0= -.15049278E+04  d E =-.150506E+04
  11 F= -.15050599E+04 E0= -.15049280E+04  d E =-.150506E+04
  12 F= -.15050601E+04 E0= -.15049282E+04  d E =-.150506E+04
   1 F= -.15050560E+04 E0= -.15049241E+04  d E =-.263912E+00

       N       E                     dE             d eps       ncg     rms          rms(c)
...
DAV:  12    -0.150505671461E+04    0.86109E-03   -0.47895E-02  3000   0.275E-01    0.360E-01
DAV:  13    -0.150506017539E+04   -0.34608E-02   -0.31079E-02  2976   0.171E-01    0.735E-01
DAV:  14    -0.150505568480E+04    0.44906E-02   -0.23516E-02  2768   0.128E-01    0.136E-01
DAV:  15    -0.150505591172E+04   -0.22692E-03   -0.19951E-03  2456   0.679E-02    0.959E-02
DAV:  16    -0.150505605731E+04   -0.14560E-03   -0.49821E-04  1976   0.305E-02    0.474E-02
DAV:  17    -0.150505601918E+04    0.38129E-04   -0.10603E-04  1664   0.187E-02
   1 F= -.15050560E+04 E0= -.15049241E+04  d E =-.263912E+00

  free  energy   TOTEN  =     -1505.05601918 eV
  energy  without entropy=    -1504.79210698  energy(sigma->0) =    -1504.92406308
```

It started from PET-MAD's structure, slightly shaken. In 14 steps F fell by 0.01 eV, E0 ended at −1504.9241 eV, and the largest force ended at 0.043 eV/Å.

Its atoms are N 1 to 18, K 19 to 31, Rb 32 to 44, Cs 45 to 58 and Tl 59 to 72. These are the relaxed atoms nearest to the defect, and any others that moved far.

| Atom | From the defect (Å) | Offset x, y, z (Å) | Moved (Å) |
|---|---|---|---|
| K25 (the defect's) | 0.00 | 0.00 0.00 0.00 | 0.19 |
| Tl72 | 3.64 | 2.88 2.01 0.95 | 0.04 |
| Tl69 | 3.69 | 2.87 1.03 −2.08 | 0.08 |
| Tl71 | 3.74 | −3.68 −0.59 0.18 | 0.07 |
| K31 | 3.74 | −1.33 −2.04 2.84 | 0.05 |
| Tl61 | 3.74 | −2.77 2.32 −0.98 | 0.03 |
| Tl60 | 3.77 | −2.60 1.54 2.25 | 0.03 |
| K20 | 3.86 | 2.32 −2.52 −1.77 | 0.10 |
| Cs58 | 4.17 | −2.23 −1.07 −3.36 | 0.06 |
| K21 | 4.26 | 0.10 2.88 −3.14 | 0.05 |
| K23 | 4.31 | 2.79 −1.10 3.10 | 0.04 |
| K19 | 4.32 | −0.08 4.20 1.01 | 0.04 |
| Tl59 | 4.34 | 1.11 −3.99 1.31 | 0.02 |
| Tl63 | 4.44 | −0.76 −4.18 −1.27 | 0.05 |

E_defect − E_perfect = −1504.9241 − (−1512.8488) = 7.925 eV.

With the second sampling of k the same atoms gave this.

```
   1 F= -.15050350E+04 E0= -.15049097E+04  d E =-.250625E+00
```

There the difference is −1504.9097 − (−1512.8324) = 7.923 eV, which is the one used, as that mesh is denser. The error bar is √(0.002² + 0.008²), which is rounded to 0.01 eV.

Against the pure elements, E_f = 7.923 − (−5.710) + (−13.638) = −0.01 ± 0.01 eV. It becomes −0.01 − (0.03) + (0.05) = 0.01 eV when fixed by the rival phases.

#### The K-on-Tl antisite, on site Tl5

##### Charge 0

VASP printed this energy after each step of the relaxation, in eV, and then these last iterations.

```
   1 F= -.14649694E+04 E0= -.14648219E+04  d E =-.295041E+00
   1 F= -.14650268E+04 E0= -.14648794E+04  d E =-.146503E+04
   2 F= -.14650546E+04 E0= -.14649079E+04  d E =-.146505E+04
   3 F= -.14650633E+04 E0= -.14649171E+04  d E =-.146506E+04
   4 F= -.14650684E+04 E0= -.14649230E+04  d E =-.146507E+04
   5 F= -.14650709E+04 E0= -.14649256E+04  d E =-.146507E+04
   6 F= -.14650727E+04 E0= -.14649273E+04  d E =-.146507E+04
   7 F= -.14650732E+04 E0= -.14649278E+04  d E =-.146507E+04
   8 F= -.14650714E+04 E0= -.14649264E+04  d E =-.146507E+04
   9 F= -.14650734E+04 E0= -.14649282E+04  d E =-.146507E+04
  10 F= -.14650740E+04 E0= -.14649287E+04  d E =-.146507E+04
  11 F= -.14650724E+04 E0= -.14649269E+04  d E =-.146507E+04
  12 F= -.14650739E+04 E0= -.14649285E+04  d E =-.146507E+04
   1 F= -.14650697E+04 E0= -.14649246E+04  d E =-.290237E+00

       N       E                     dE             d eps       ncg     rms          rms(c)
...
DAV:  10    -0.146508899717E+04    0.36300E-03   -0.15863E-01  3024   0.470E-01    0.153E+00
DAV:  11    -0.146507331343E+04    0.15684E-01   -0.12209E-01  3040   0.385E-01    0.869E-01
DAV:  12    -0.146508341240E+04   -0.10099E-01   -0.69198E-02  3016   0.273E-01    0.115E+00
DAV:  13    -0.146506963901E+04    0.13773E-01   -0.21295E-02  2872   0.196E-01    0.462E-01
DAV:  14    -0.146506965141E+04   -0.12401E-04   -0.90902E-03  2728   0.122E-01    0.135E-01
DAV:  15    -0.146506969718E+04   -0.45767E-04   -0.14400E-03  2432   0.615E-02
   1 F= -.14650697E+04 E0= -.14649246E+04  d E =-.290237E+00

  free  energy   TOTEN  =     -1465.06969718 eV
  energy  without entropy=    -1464.77946038  energy(sigma->0) =    -1464.92457878
```

It started from PET-MAD's structure, slightly shaken. In 14 steps F fell by 0.10 eV, E0 ended at −1464.9246 eV, and the largest force ended at 0.057 eV/Å.

Its atoms are N 1 to 18, K 19 to 31, Rb 32 to 45, Cs 46 to 59 and Tl 60 to 72. These are the relaxed atoms nearest to the defect, and any others that moved far.

| Atom | From the defect (Å) | Offset x, y, z (Å) | Moved (Å) |
|---|---|---|---|
| K25 (the defect's) | 0.00 | 0.00 0.00 0.00 | 0.74 |
| Tl60 | 3.54 | 2.39 −0.30 2.59 | 0.17 |
| Tl65 | 3.60 | 0.61 −2.80 2.17 | 0.18 |
| Tl63 | 3.68 | 0.56 −3.53 −0.87 | 0.17 |
| K26 | 3.75 | −2.52 −0.63 2.70 | 0.40 |
| K28 | 3.96 | −2.50 −2.12 −2.21 | 0.63 |
| K20 | 4.03 | 3.81 1.26 −0.39 | 0.07 |
| Tl62 | 4.04 | 3.30 −2.31 0.27 | 0.09 |
| Tl71 | 4.10 | −2.11 3.22 1.41 | 0.28 |
| K22 | 4.21 | 2.10 −1.21 −3.45 | 0.27 |
| Cs59 | 4.24 | −1.10 3.28 −2.46 | 0.70 |
| Rb38 | 4.32 | 1.50 3.86 1.27 | 0.24 |
| K31 | 4.61 | 0.04 1.84 4.23 | 0.05 |
| K27 | 4.68 | −4.49 1.27 −0.38 | 0.15 |

E_defect − E_perfect = −1464.9246 − (−1512.8488) = 47.924 eV.

With the second sampling of k the same atoms gave this.

```
   1 F= -.14650914E+04 E0= -.14649572E+04  d E =-.268373E+00
```

There the difference is −1464.9572 − (−1512.8324) = 47.875 eV, which is the one used, as that mesh is denser. The error bar is √(0.049² + 0.009²), which is rounded to 0.05 eV.

Against the pure elements, E_f = 47.875 − (−5.710) + (−52.815) = 0.77 ± 0.05 eV. It becomes 0.77 − (0.03) + (−0.26) = 0.48 eV when fixed by the rival phases.

#### The Rb vacancy, on site Rb3

##### Charge 0, from Rb1

VASP printed this energy after each step of the relaxation, in eV, and then these last iterations.

```
   1 F= -.14990282E+04 E0= -.14988963E+04  d E =-.263709E+00
   1 F= -.14990457E+04 E0= -.14989142E+04  d E =-.149905E+04
   2 F= -.14990797E+04 E0= -.14989490E+04  d E =-.149908E+04
   3 F= -.14990902E+04 E0= -.14989599E+04  d E =-.149909E+04
   4 F= -.14991033E+04 E0= -.14989732E+04  d E =-.149910E+04
   5 F= -.14991151E+04 E0= -.14989851E+04  d E =-.149912E+04
   6 F= -.14991228E+04 E0= -.14989926E+04  d E =-.149912E+04
   7 F= -.14991271E+04 E0= -.14989968E+04  d E =-.149913E+04
   8 F= -.14991299E+04 E0= -.14989996E+04  d E =-.149913E+04
   9 F= -.14991321E+04 E0= -.14990020E+04  d E =-.149913E+04
  10 F= -.14991337E+04 E0= -.14990039E+04  d E =-.149913E+04
  11 F= -.14991348E+04 E0= -.14990052E+04  d E =-.149913E+04
  12 F= -.14991146E+04 E0= -.14989866E+04  d E =-.149911E+04
  13 F= -.14991361E+04 E0= -.14990068E+04  d E =-.149914E+04
  14 F= -.14991373E+04 E0= -.14990081E+04  d E =-.149914E+04
  15 F= -.14991331E+04 E0= -.14990041E+04  d E =-.149913E+04
  16 F= -.14991386E+04 E0= -.14990094E+04  d E =-.149914E+04
  17 F= -.14991387E+04 E0= -.14990096E+04  d E =-.149914E+04
   1 F= -.14991397E+04 E0= -.14990106E+04  d E =-.258128E+00

       N       E                     dE             d eps       ncg     rms          rms(c)
...
DAV:  10    -0.149913946112E+04    0.79572E-02   -0.14587E-02  2728   0.161E-01    0.135E-01
DAV:  11    -0.149913954558E+04   -0.84455E-04   -0.35739E-03  2544   0.874E-02    0.935E-02
DAV:  12    -0.149913979404E+04   -0.24847E-03   -0.86778E-04  2112   0.405E-02    0.102E-01
DAV:  13    -0.149913949784E+04    0.29620E-03   -0.61344E-04  1944   0.321E-02    0.442E-02
DAV:  14    -0.149913967088E+04   -0.17304E-03   -0.15349E-04  1680   0.198E-02    0.210E-02
DAV:  15    -0.149913965692E+04    0.13954E-04   -0.44398E-05  1344   0.107E-02
   1 F= -.14991397E+04 E0= -.14990106E+04  d E =-.258128E+00

  free  energy   TOTEN  =     -1499.13965692 eV
  energy  without entropy=    -1498.88152933  energy(sigma->0) =    -1499.01059313
```

It started from PET-OMat's structure, slightly shaken. In 19 steps F fell by 0.11 eV, E0 ended at −1499.0106 eV, and the largest force ended at 0.064 eV/Å.

Its atoms are N 1 to 18, K 19 to 30, Rb 31 to 43, Cs 44 to 57 and Tl 58 to 71. These are the relaxed atoms nearest to the defect, and any others that moved far.

| Atom | From the defect (Å) | Offset x, y, z (Å) | Moved (Å) |
|---|---|---|---|
| Rb39 | 3.86 | 3.47 −0.79 1.50 | 1.08 |
| Cs54 | 4.14 | 0.17 3.72 −1.79 | 0.78 |
| Rb32 | 4.41 | −3.88 −0.75 1.96 | 0.65 |
| Rb42 | 4.50 | 0.03 3.01 3.35 | 0.50 |
| Rb38 | 4.58 | 0.33 −4.51 0.77 | 0.58 |
| Cs48 | 4.64 | 0.70 −2.29 −3.98 | 0.16 |
| Rb34 | 5.09 | −0.05 −1.75 4.78 | 0.20 |
| Cs44 | 5.34 | −3.91 1.08 −3.47 | 0.02 |
| Cs47 | 5.75 | −3.65 −3.97 −1.98 | 0.08 |
| Cs56 | 5.78 | 0.15 1.74 −5.51 | 0.13 |
| N10 | 5.80 | −1.89 3.65 −4.09 | 0.07 |
| Cs51 | 5.83 | 4.54 1.06 −3.50 | 0.07 |
| N2 | 5.88 | −1.93 −0.60 −5.52 | 0.05 |
| N13 | 5.92 | 2.51 3.39 −4.16 | 0.07 |
| Rb31 | 6.12 | 4.67 3.78 1.15 | 0.45 |
| Rb41 | 8.73 | 3.13 6.69 4.65 | 0.38 |

E_defect − E_perfect = −1499.0106 − (−1512.8488) = 13.838 eV.

With the second sampling of k the same atoms gave this.

```
   1 F= -.14990930E+04 E0= -.14989733E+04  d E =-.239352E+00
```

There the difference is −1498.9733 − (−1512.8324) = 13.859 eV, which is the one used, as that mesh is denser. The error bar is √(0.021² + 0.001²), which is rounded to 0.02 eV.

Against the pure elements, E_f = 13.859 + (−13.638) = 0.22 ± 0.02 eV. It becomes 0.22 + (0.05) = 0.27 eV when fixed by the rival phases.

##### Charge 0, another start

VASP printed this energy after each step of the relaxation, in eV, and then these last iterations.

```
   1 F= -.14990850E+04 E0= -.14989596E+04  d E =-.250717E+00
   1 F= -.14990993E+04 E0= -.14989740E+04  d E =-.149910E+04
   2 F= -.14991221E+04 E0= -.14989967E+04  d E =-.149912E+04
   3 F= -.14991323E+04 E0= -.14990066E+04  d E =-.149913E+04
   4 F= -.14991423E+04 E0= -.14990158E+04  d E =-.149914E+04
   5 F= -.14991503E+04 E0= -.14990232E+04  d E =-.149915E+04
   6 F= -.14991537E+04 E0= -.14990265E+04  d E =-.149915E+04
   7 F= -.14991559E+04 E0= -.14990288E+04  d E =-.149916E+04
   8 F= -.14991574E+04 E0= -.14990305E+04  d E =-.149916E+04
   9 F= -.14991584E+04 E0= -.14990316E+04  d E =-.149916E+04
  10 F= -.14991589E+04 E0= -.14990321E+04  d E =-.149916E+04
  11 F= -.14991594E+04 E0= -.14990327E+04  d E =-.149916E+04
  12 F= -.14991593E+04 E0= -.14990327E+04  d E =-.149916E+04
  13 F= -.14991594E+04 E0= -.14990328E+04  d E =-.149916E+04
   1 F= -.14991581E+04 E0= -.14990316E+04  d E =-.253043E+00

       N       E                     dE             d eps       ncg     rms          rms(c)
...
DAV:   9    -0.149916882804E+04   -0.80026E-02   -0.78656E-02  2936   0.303E-01    0.955E-01
DAV:  10    -0.149916018409E+04    0.86439E-02   -0.22591E-02  2800   0.205E-01    0.612E-01
DAV:  11    -0.149915807936E+04    0.21047E-02   -0.13149E-02  2536   0.110E-01    0.221E-01
DAV:  12    -0.149915883036E+04   -0.75100E-03   -0.59550E-03  2632   0.959E-02    0.266E-01
DAV:  13    -0.149915806394E+04    0.76642E-03   -0.16911E-03  2432   0.585E-02    0.746E-02
DAV:  14    -0.149915811735E+04   -0.53409E-04   -0.36679E-04  1928   0.234E-02
   1 F= -.14991581E+04 E0= -.14990316E+04  d E =-.253043E+00

  free  energy   TOTEN  =     -1499.15811735 eV
  energy  without entropy=    -1498.90507469  energy(sigma->0) =    -1499.03159602
```

It started from PET-MAD's structure, slightly shaken. In 15 steps F fell by 0.07 eV, E0 ended at −1499.0316 eV, and the largest force ended at 0.027 eV/Å.

Its atoms are N 1 to 18, K 19 to 30, Rb 31 to 43, Cs 44 to 57 and Tl 58 to 71. These are the relaxed atoms nearest to the defect, and any others that moved far.

| Atom | From the defect (Å) | Offset x, y, z (Å) | Moved (Å) |
|---|---|---|---|
| Rb35 | 3.95 | 0.56 −3.74 1.13 | 0.88 |
| Rb38 | 4.27 | 0.39 4.12 −1.07 | 0.58 |
| Rb37 | 4.39 | −3.67 1.01 −2.20 | 0.44 |
| Rb41 | 4.47 | −3.81 −0.53 2.27 | 0.57 |
| Rb34 | 4.65 | 3.94 −0.70 2.37 | 0.22 |
| Rb40 | 4.78 | 0.49 2.77 3.87 | 0.17 |
| Rb31 | 4.82 | 4.21 0.81 −2.19 | 0.30 |
| Cs47 | 5.17 | 0.71 −2.91 −4.21 | 0.03 |
| Rb32 | 5.56 | −3.53 −3.99 −1.59 | 0.27 |
| K22 | 5.74 | −0.59 −1.96 5.37 | 0.09 |
| Cs44 | 6.23 | 0.42 2.19 −5.82 | 0.04 |
| Rb42 | 6.60 | 4.93 4.08 1.58 | 0.36 |
| Cs55 | 7.43 | −3.44 −1.24 −6.46 | 0.01 |
| Rb33 | 7.55 | −2.95 −5.68 4.00 | 0.12 |

E_defect − E_perfect = −1499.0316 − (−1512.8488) = 13.817 eV.

With the second sampling of k the same atoms gave this.

```
   1 F= -.14990906E+04 E0= -.14989688E+04  d E =-.243704E+00
```

There the difference is −1498.9688 − (−1512.8324) = 13.864 eV, which is the one used, as that mesh is denser. The error bar is √(0.046² + 0.002²), which is rounded to 0.05 eV.

Against the pure elements, E_f = 13.864 + (−13.638) = 0.23 ± 0.05 eV. It becomes 0.23 + (0.05) = 0.27 eV when fixed by the rival phases. The first start shown for this charge has a formation energy lower by 0.005 eV, and that one counts.

#### The Rb interstitial, from void 5

##### Charge 0

VASP printed this energy after each step of the relaxation, in eV, and then these last iterations.

```
   1 F= -.15259720E+04 E0= -.15258371E+04  d E =-.269894E+00
   1 F= -.15260708E+04 E0= -.15259372E+04  d E =-.152607E+04
   2 F= -.15261440E+04 E0= -.15260116E+04  d E =-.152614E+04
   3 F= -.15261636E+04 E0= -.15260309E+04  d E =-.152616E+04
   4 F= -.15261878E+04 E0= -.15260543E+04  d E =-.152619E+04
   5 F= -.15261976E+04 E0= -.15260638E+04  d E =-.152620E+04
   6 F= -.15262068E+04 E0= -.15260728E+04  d E =-.152621E+04
   7 F= -.15262125E+04 E0= -.15260787E+04  d E =-.152621E+04
   8 F= -.15262214E+04 E0= -.15260886E+04  d E =-.152622E+04
   9 F= -.15262263E+04 E0= -.15260940E+04  d E =-.152623E+04
  10 F= -.15262320E+04 E0= -.15261006E+04  d E =-.152623E+04
  11 F= -.15262352E+04 E0= -.15261044E+04  d E =-.152624E+04
  12 F= -.15262381E+04 E0= -.15261087E+04  d E =-.152624E+04
  13 F= -.15262403E+04 E0= -.15261108E+04  d E =-.152624E+04
  14 F= -.15262325E+04 E0= -.15261027E+04  d E =-.152623E+04
  15 F= -.15262424E+04 E0= -.15261130E+04  d E =-.152624E+04
  16 F= -.15262428E+04 E0= -.15261139E+04  d E =-.152624E+04
  17 F= -.15262435E+04 E0= -.15261150E+04  d E =-.152624E+04
  18 F= -.15262442E+04 E0= -.15261160E+04  d E =-.152624E+04
   1 F= -.15262444E+04 E0= -.15261165E+04  d E =-.255936E+00

       N       E                     dE             d eps       ncg     rms          rms(c)
...
DAV:   7    -0.152624830926E+04   -0.40292E-02   -0.49516E-02  3072   0.272E-01    0.732E-01
DAV:   8    -0.152624889728E+04   -0.58802E-03   -0.60190E-02  2784   0.184E-01    0.737E-01
DAV:   9    -0.152624451896E+04    0.43783E-02   -0.19389E-02  2848   0.166E-01    0.271E-01
DAV:  10    -0.152624530086E+04   -0.78190E-03   -0.81338E-03  2608   0.950E-02    0.319E-01
DAV:  11    -0.152624445548E+04    0.84538E-03   -0.34573E-03  2464   0.711E-02    0.128E-01
DAV:  12    -0.152624442734E+04    0.28137E-04   -0.12569E-03  2112   0.378E-02
   1 F= -.15262444E+04 E0= -.15261165E+04  d E =-.255936E+00

  free  energy   TOTEN  =     -1526.24442734 eV
  energy  without entropy=    -1525.98849122  energy(sigma->0) =    -1526.11645928
```

It started from PET-MAD's structure, slightly shaken. In 20 steps F fell by 0.27 eV, E0 ended at −1526.1165 eV, and the largest force ended at 0.135 eV/Å.

Its atoms are N 1 to 18, K 19 to 30, Rb 31 to 45, Cs 46 to 59 and Tl 60 to 73. These are the relaxed atoms nearest to the defect, and any others that moved far.

| Atom | From the defect (Å) | Offset x, y, z (Å) | Moved (Å) |
|---|---|---|---|
| Rb45 (the defect's) | 0.00 | 0.00 0.00 0.00 |  |
| Cs46 | 4.13 | 2.16 1.53 −3.17 | 0.29 |
| Rb33 | 4.19 | 1.22 −0.92 3.90 | 1.13 |
| Rb38 | 4.31 | −4.23 −0.16 0.80 | 1.82 |
| Cs57 | 4.55 | −1.88 −1.94 −3.66 | 0.05 |
| Rb39 | 4.73 | 2.06 3.88 1.77 | 0.38 |
| Cs49 | 4.92 | 2.36 −4.12 −1.30 | 0.56 |
| Rb32 | 5.15 | −1.92 −4.49 1.64 | 0.20 |
| N4 | 5.29 | 0.08 3.83 −3.65 | 0.07 |
| Rb31 | 5.34 | 5.29 −0.03 0.71 | 0.74 |
| N9 | 5.35 | 0.13 0.11 −5.35 | 0.06 |
| Rb36 | 5.42 | −2.14 3.02 3.96 | 0.44 |
| N1 | 5.74 | 0.32 −4.43 −3.63 | 0.06 |
| Cs51 | 5.81 | −2.29 2.11 −4.90 | 0.06 |
| Rb42 | 6.42 | −3.17 −1.49 5.38 | 0.47 |
| Cs56 | 7.44 | −6.13 −4.00 −1.37 | 0.42 |
| Rb35 | 7.84 | 5.30 −1.61 5.54 | 0.48 |
| Rb40 | 8.39 | −7.61 −0.68 3.48 | 1.00 |

E_defect − E_perfect = −1526.1165 − (−1512.8488) = −13.268 eV.

With the second sampling of k the same atoms gave this.

```
   1 F= -.15262380E+04 E0= -.15261149E+04  d E =-.246357E+00
```

There the difference is −1526.1149 − (−1512.8324) = −13.282 eV, which is the one used, as that mesh is denser. The error bar is √(0.015² + 0.002²), which is rounded to 0.02 eV.

Against the pure elements, E_f = −13.282 − (−13.638) = 0.36 ± 0.02 eV. It becomes 0.36 − (0.05) = 0.31 eV when fixed by the rival phases.

#### The Rb-on-Cs antisite, on site Cs7

##### Charge 0

VASP printed this energy after each step of the relaxation, in eV, and then these last iterations.

```
   1 F= -.15019754E+04 E0= -.15018441E+04  d E =-.262581E+00
   1 F= -.15019794E+04 E0= -.15018483E+04  d E =-.150198E+04
   2 F= -.15019811E+04 E0= -.15018501E+04  d E =-.150198E+04
   3 F= -.15019818E+04 E0= -.15018507E+04  d E =-.150198E+04
   4 F= -.15019817E+04 E0= -.15018508E+04  d E =-.150198E+04
   5 F= -.15019797E+04 E0= -.15018487E+04  d E =-.150198E+04
   6 F= -.15019817E+04 E0= -.15018507E+04  d E =-.150198E+04
   7 F= -.15019798E+04 E0= -.15018486E+04  d E =-.150198E+04
   8 F= -.15019823E+04 E0= -.15018511E+04  d E =-.150198E+04
   9 F= -.15019816E+04 E0= -.15018505E+04  d E =-.150198E+04
  10 F= -.15019825E+04 E0= -.15018514E+04  d E =-.150198E+04
  11 F= -.15019824E+04 E0= -.15018512E+04  d E =-.150198E+04
  12 F= -.15019828E+04 E0= -.15018516E+04  d E =-.150198E+04
   1 F= -.15019828E+04 E0= -.15018516E+04  d E =-.262390E+00

       N       E                     dE             d eps       ncg     rms          rms(c)
...
DAV:   6    -0.150200388495E+04   -0.19054E-01   -0.91575E-02  3264   0.313E-01    0.143E+00
DAV:   7    -0.150198915664E+04    0.14728E-01   -0.86393E-02  3072   0.286E-01    0.901E-01
DAV:   8    -0.150198307592E+04    0.60807E-02   -0.46765E-02  2888   0.198E-01    0.361E-01
DAV:   9    -0.150198519488E+04   -0.21190E-02   -0.12541E-02  2760   0.139E-01    0.489E-01
DAV:  10    -0.150198267420E+04    0.25207E-02   -0.56348E-03  2576   0.949E-02    0.106E-01
DAV:  11    -0.150198280327E+04   -0.12907E-03   -0.13901E-03  2472   0.542E-02
   1 F= -.15019828E+04 E0= -.15018516E+04  d E =-.262390E+00

  free  energy   TOTEN  =     -1501.98280327 eV
  energy  without entropy=    -1501.72041304  energy(sigma->0) =    -1501.85160815
```

It started from PET-MAD's structure, slightly shaken. In 14 steps F fell by 0.01 eV, E0 ended at −1501.8516 eV, and the largest force ended at 0.038 eV/Å.

Its atoms are N 1 to 18, K 19 to 30, Rb 31 to 45, Cs 46 to 58 and Tl 59 to 72. These are the relaxed atoms nearest to the defect, and any others that moved far.

| Atom | From the defect (Å) | Offset x, y, z (Å) | Moved (Å) |
|---|---|---|---|
| Rb38 (the defect's) | 0.00 | 0.00 0.00 0.00 | 0.12 |
| Tl64 | 3.76 | −1.40 0.52 3.45 | 0.02 |
| Tl69 | 3.95 | −3.12 2.12 1.18 | 0.03 |
| Tl70 | 3.99 | 1.61 −3.05 1.99 | 0.01 |
| Rb45 | 4.11 | 2.36 0.94 3.23 | 0.03 |
| Tl68 | 4.14 | −0.43 3.43 2.29 | 0.02 |
| K20 | 4.21 | −3.65 −1.45 1.50 | 0.02 |
| K27 | 4.63 | 2.47 3.91 0.16 | 0.05 |
| K21 | 4.64 | −1.19 −4.48 0.17 | 0.01 |
| K28 | 4.89 | −1.69 4.41 −1.24 | 0.03 |
| Rb42 | 4.89 | −4.14 0.71 −2.51 | 0.03 |
| Rb34 | 4.91 | 4.17 0.68 −2.49 | 0.07 |
| Rb35 | 5.02 | −0.63 −2.87 −4.06 | 0.07 |
| K26 | 5.19 | 4.76 −1.45 1.50 | 0.01 |

E_defect − E_perfect = −1501.8516 − (−1512.8488) = 10.997 eV.

With the second sampling of k the same atoms gave this.

```
   1 F= -.15019567E+04 E0= -.15018324E+04  d E =-.248447E+00
```

There the difference is −1501.8324 − (−1512.8324) = 11.000 eV, which is the one used, as that mesh is denser. The error bar is √(0.003² + 0.000²), which is rounded to 0.01 eV.

Against the pure elements, E_f = 11.000 + (−24.564) − (−13.638) = 0.07 ± 0.01 eV. It becomes 0.07 + (−0.06) − (0.05) = −0.03 eV when fixed by the rival phases.

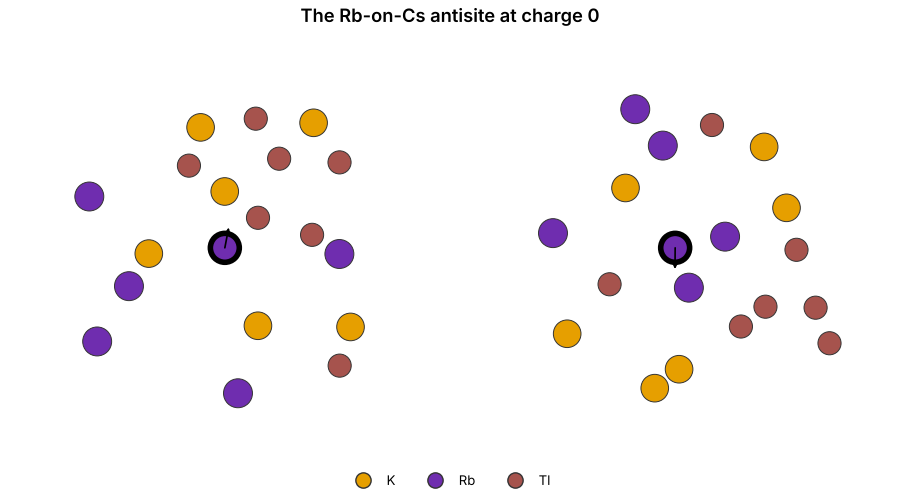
The relaxed atoms within 6.2 Å of the Rb-on-Cs antisite at charge 0, in two views. The defect's own atom has a thick black ring. An arrow starts at an atom's new place and shows the move that brought it there, 6 times enlarged, where that is over 0.1 Å.

#### The Rb-on-K antisite, on site K4

##### Charge 0

VASP printed this energy after each step of the relaxation, in eV, and then these last iterations.

```
   1 F= -.15208918E+04 E0= -.15207606E+04  d E =-.262446E+00
   1 F= -.15208995E+04 E0= -.15207683E+04  d E =-.152090E+04
   2 F= -.15209023E+04 E0= -.15207712E+04  d E =-.152090E+04
   3 F= -.15209035E+04 E0= -.15207725E+04  d E =-.152090E+04
   4 F= -.15209032E+04 E0= -.15207723E+04  d E =-.152090E+04
   5 F= -.15209040E+04 E0= -.15207731E+04  d E =-.152090E+04
   6 F= -.15208171E+04 E0= -.15206858E+04  d E =-.152082E+04
   7 F= -.15209046E+04 E0= -.15207736E+04  d E =-.152090E+04
   8 F= -.15209047E+04 E0= -.15207738E+04  d E =-.152090E+04
   9 F= -.15209048E+04 E0= -.15207739E+04  d E =-.152090E+04
  10 F= -.15209050E+04 E0= -.15207742E+04  d E =-.152091E+04
  11 F= -.15209022E+04 E0= -.15207711E+04  d E =-.152090E+04
  12 F= -.15209047E+04 E0= -.15207738E+04  d E =-.152090E+04
   1 F= -.15209051E+04 E0= -.15207743E+04  d E =-.261754E+00

       N       E                     dE             d eps       ncg     rms          rms(c)
...
DAV:  11    -0.152090914618E+04    0.90896E-03   -0.35848E-02  2920   0.224E-01    0.606E-01
DAV:  12    -0.152090598165E+04    0.31645E-02   -0.11706E-02  2712   0.137E-01    0.401E-01
DAV:  13    -0.152090471153E+04    0.12701E-02   -0.86274E-03  2536   0.101E-01    0.986E-02
DAV:  14    -0.152090528165E+04   -0.57012E-03   -0.14686E-03  2368   0.688E-02    0.358E-02
DAV:  15    -0.152090507333E+04    0.20831E-03   -0.19700E-04  1656   0.254E-02    0.240E-02
DAV:  16    -0.152090513862E+04   -0.65285E-04   -0.58076E-05  1408   0.160E-02
   1 F= -.15209051E+04 E0= -.15207743E+04  d E =-.261754E+00

  free  energy   TOTEN  =     -1520.90513862 eV
  energy  without entropy=    -1520.64338418  energy(sigma->0) =    -1520.77426140
```

It started from PET-MAD's structure, slightly shaken. In 14 steps F fell by 0.01 eV, E0 ended at −1520.7743 eV, and the largest force ended at 0.042 eV/Å.

Its atoms are N 1 to 18, K 19 to 29, Rb 30 to 44, Cs 45 to 58 and Tl 59 to 72. These are the relaxed atoms nearest to the defect, and any others that moved far.

| Atom | From the defect (Å) | Offset x, y, z (Å) | Moved (Å) |
|---|---|---|---|
| Rb30 (the defect's) | 0.00 | 0.00 0.00 0.00 | 0.15 |
| Tl62 | 3.76 | −1.42 −2.31 2.61 | 0.02 |
| Tl63 | 3.81 | −1.44 0.94 3.40 | 0.02 |
| Tl61 | 4.04 | 1.26 −1.01 3.70 | 0.01 |
| K20 | 4.24 | 1.70 2.57 2.91 | 0.02 |
| K21 | 4.50 | 4.18 −0.48 1.59 | 0.02 |
| K26 | 4.54 | −4.24 −0.49 1.56 | 0.01 |
| Rb34 | 4.67 | −2.50 −3.77 −1.16 | 0.05 |
| Rb42 | 4.82 | −3.79 1.11 −2.76 | 0.11 |
| Rb36 | 4.87 | 1.59 −2.62 −3.78 | 0.11 |
| Cs58 | 4.92 | 1.76 −4.40 1.32 | 0.02 |
| Rb41 | 5.06 | 1.19 4.79 −1.15 | 0.07 |
| Rb33 | 5.54 | 0.59 1.91 −5.17 | 0.03 |
| Rb35 | 5.57 | 4.73 1.11 −2.73 | 0.03 |

E_defect − E_perfect = −1520.7743 − (−1512.8488) = −7.925 eV.

With the second sampling of k the same atoms gave this.

```
   1 F= -.15208804E+04 E0= -.15207563E+04  d E =-.248163E+00
```

There the difference is −1520.7563 − (−1512.8324) = −7.924 eV, which is the one used, as that mesh is denser. The error bar is √(0.002² + 0.000²), which is rounded to 0.01 eV.

Against the pure elements, E_f = −7.924 + (−5.710) − (−13.638) = 0.00 ± 0.01 eV. It becomes 0.00 + (0.03) − (0.05) = −0.01 eV when fixed by the rival phases.

#### The Rb-on-Tl antisite, on site Tl5

##### Charge 0

VASP printed this energy after each step of the relaxation, in eV, and then these last iterations.

```
   1 F= -.14727832E+04 E0= -.14726345E+04  d E =-.297457E+00
   1 F= -.14728490E+04 E0= -.14727005E+04  d E =-.147285E+04
   2 F= -.14728823E+04 E0= -.14727346E+04  d E =-.147288E+04
   3 F= -.14728929E+04 E0= -.14727458E+04  d E =-.147289E+04
   4 F= -.14728983E+04 E0= -.14727519E+04  d E =-.147290E+04
   5 F= -.14729015E+04 E0= -.14727552E+04  d E =-.147290E+04
   6 F= -.14729037E+04 E0= -.14727572E+04  d E =-.147290E+04
   7 F= -.14729042E+04 E0= -.14727579E+04  d E =-.147290E+04
   8 F= -.14729034E+04 E0= -.14727574E+04  d E =-.147290E+04
   9 F= -.14729044E+04 E0= -.14727583E+04  d E =-.147290E+04
  10 F= -.14729050E+04 E0= -.14727587E+04  d E =-.147291E+04
  11 F= -.14729053E+04 E0= -.14727590E+04  d E =-.147291E+04
  12 F= -.14729049E+04 E0= -.14727588E+04  d E =-.147290E+04
   1 F= -.14729051E+04 E0= -.14727591E+04  d E =-.291833E+00

       N       E                     dE             d eps       ncg     rms          rms(c)
...
DAV:   7    -0.147290619670E+04   -0.83502E-03   -0.17718E-02  3016   0.204E-01    0.381E-01
DAV:   8    -0.147290701275E+04   -0.81605E-03   -0.14801E-02  2728   0.127E-01    0.431E-01
DAV:   9    -0.147290510815E+04    0.19046E-02   -0.59700E-03  2536   0.933E-02    0.167E-01
DAV:  10    -0.147290523422E+04   -0.12607E-03   -0.28169E-03  2304   0.617E-02    0.176E-01
DAV:  11    -0.147290508101E+04    0.15322E-03   -0.16880E-03  2160   0.536E-02    0.751E-02
DAV:  12    -0.147290505142E+04    0.29581E-04   -0.77189E-04  1968   0.350E-02
   1 F= -.14729051E+04 E0= -.14727591E+04  d E =-.291833E+00

  free  energy   TOTEN  =     -1472.90505142 eV
  energy  without entropy=    -1472.61321852  energy(sigma->0) =    -1472.75913497
```

It started from PET-MAD's structure, slightly shaken. In 14 steps F fell by 0.12 eV, E0 ended at −1472.7591 eV, and the largest force ended at 0.106 eV/Å.

Its atoms are N 1 to 18, K 19 to 30, Rb 31 to 45, Cs 46 to 59 and Tl 60 to 72. These are the relaxed atoms nearest to the defect, and any others that moved far.

| Atom | From the defect (Å) | Offset x, y, z (Å) | Moved (Å) |
|---|---|---|---|
| Rb38 (the defect's) | 0.00 | 0.00 0.00 0.00 | 0.85 |
| Tl60 | 3.68 | 2.46 −0.41 2.70 | 0.16 |
| Tl65 | 3.74 | 0.67 −2.88 2.28 | 0.16 |
| Tl63 | 3.75 | 0.64 −3.61 −0.78 | 0.17 |
| K25 | 3.80 | −2.46 −0.74 2.80 | 0.41 |
| K27 | 3.98 | −2.45 −2.29 −2.15 | 0.69 |
| Tl71 | 4.04 | −2.07 3.13 1.49 | 0.26 |
| K20 | 4.07 | 3.89 1.14 −0.29 | 0.08 |
| Tl62 | 4.15 | 3.36 −2.40 0.37 | 0.09 |
| Cs59 | 4.17 | −1.06 3.23 −2.41 | 0.78 |
| K22 | 4.26 | 2.16 −1.32 −3.42 | 0.33 |
| Rb37 | 4.30 | 1.55 3.77 1.38 | 0.26 |
| K26 | 4.62 | −4.46 1.17 −0.30 | 0.11 |
| K30 | 4.67 | 0.10 1.74 4.33 | 0.05 |

E_defect − E_perfect = −1472.7591 − (−1512.8488) = 40.090 eV.

With the second sampling of k the same atoms gave this.

```
   1 F= -.14729390E+04 E0= -.14728050E+04  d E =-.267994E+00
```

There the difference is −1472.8050 − (−1512.8324) = 40.027 eV, which is the one used, as that mesh is denser. The error bar is √(0.062² + 0.001²), which is rounded to 0.06 eV.

Against the pure elements, E_f = 40.027 − (−13.638) + (−52.815) = 0.85 ± 0.06 eV. It becomes 0.85 − (0.05) + (−0.26) = 0.54 eV when fixed by the rival phases.

#### The Tl vacancy, on site Tl4

##### Charge 0, from Tl6

VASP printed this energy after each step of the relaxation, in eV, and then these last iterations.

```
   1 F= -.14591677E+04 E0= -.14590346E+04  d E =-.266158E+00
   1 F= -.14592069E+04 E0= -.14590734E+04  d E =-.145921E+04
   2 F= -.14592391E+04 E0= -.14591051E+04  d E =-.145924E+04
   3 F= -.14592500E+04 E0= -.14591166E+04  d E =-.145925E+04
   4 F= -.14592592E+04 E0= -.14591263E+04  d E =-.145926E+04
   5 F= -.14592728E+04 E0= -.14591404E+04  d E =-.145927E+04
   6 F= -.14592838E+04 E0= -.14591518E+04  d E =-.145928E+04
   7 F= -.14592896E+04 E0= -.14591581E+04  d E =-.145929E+04
   8 F= -.14592953E+04 E0= -.14591640E+04  d E =-.145930E+04
   9 F= -.14592985E+04 E0= -.14591674E+04  d E =-.145930E+04
  10 F= -.14592990E+04 E0= -.14591679E+04  d E =-.145930E+04
  11 F= -.14592999E+04 E0= -.14591689E+04  d E =-.145930E+04
  12 F= -.14593000E+04 E0= -.14591688E+04  d E =-.145930E+04
  13 F= -.14593008E+04 E0= -.14591698E+04  d E =-.145930E+04
  14 F= -.14592949E+04 E0= -.14591644E+04  d E =-.145929E+04
  15 F= -.14593014E+04 E0= -.14591704E+04  d E =-.145930E+04
  16 F= -.14593018E+04 E0= -.14591707E+04  d E =-.145930E+04
   1 F= -.14593022E+04 E0= -.14591712E+04  d E =-.261999E+00

       N       E                     dE             d eps       ncg     rms          rms(c)
...
DAV:   7    -0.145930342897E+04    0.10225E-02   -0.19269E-02  2576   0.116E-01    0.342E-01
DAV:   8    -0.145930229646E+04    0.11325E-02   -0.75627E-03  2480   0.858E-02    0.147E-01
DAV:   9    -0.145930228114E+04    0.15328E-04   -0.14702E-03  2424   0.633E-02    0.871E-02
DAV:  10    -0.145930245958E+04   -0.17844E-03   -0.99013E-04  1912   0.390E-02    0.128E-01
DAV:  11    -0.145930225186E+04    0.20771E-03   -0.46444E-04  1784   0.281E-02    0.351E-02
DAV:  12    -0.145930222454E+04    0.27328E-04   -0.10017E-04  1440   0.174E-02
   1 F= -.14593022E+04 E0= -.14591712E+04  d E =-.261999E+00

  free  energy   TOTEN  =     -1459.30222454 eV
  energy  without entropy=    -1459.04022556  energy(sigma->0) =    -1459.17122505
```

It started from PET-OMat's structure, slightly shaken. In 18 steps F fell by 0.13 eV, E0 ended at −1459.1712 eV, and the largest force ended at 0.061 eV/Å.

Its atoms are N 1 to 18, K 19 to 30, Rb 31 to 44, Cs 45 to 58 and Tl 59 to 71. These are the relaxed atoms nearest to the defect, and any others that moved far.

| Atom | From the defect (Å) | Offset x, y, z (Å) | Moved (Å) |
|---|---|---|---|
| Tl66 | 2.75 | 0.92 1.88 1.78 | 0.42 |
| Tl68 | 2.94 | −1.51 1.57 −1.98 | 0.36 |
| Tl71 | 3.37 | −1.83 2.71 0.83 | 0.18 |
| K23 | 3.38 | −1.79 −0.46 2.84 | 0.12 |
| K20 | 3.40 | −2.09 −1.96 −1.83 | 0.21 |
| Tl67 | 3.45 | 0.96 3.10 −1.18 | 0.21 |
| Rb44 | 3.78 | 3.74 0.51 −0.23 | 0.11 |
| Cs51 | 3.81 | 1.47 −0.38 −3.50 | 0.12 |
| K24 | 4.01 | 2.48 −1.55 2.74 | 0.13 |
| K19 | 4.05 | −0.10 −3.91 1.06 | 0.31 |
| Tl69 | 4.68 | 2.94 −3.42 −1.27 | 0.28 |
| N5 | 4.72 | 0.19 −2.72 3.85 | 0.14 |
| Rb37 | 4.72 | −4.71 0.36 −0.21 | 0.09 |
| Tl59 | 5.04 | −3.56 −3.38 1.13 | 0.02 |

E_defect − E_perfect = −1459.1712 − (−1512.8488) = 53.678 eV.

With the second sampling of k the same atoms gave this.

```
   1 F= -.14593228E+04 E0= -.14591953E+04  d E =-.255094E+00
```

There the difference is −1459.1953 − (−1512.8324) = 53.637 eV, which is the one used, as that mesh is denser. The error bar is √(0.040² + 0.001²), which is rounded to 0.04 eV.

Against the pure elements, E_f = 53.637 + (−52.815) = 0.82 ± 0.04 eV. It becomes 0.82 + (−0.26) = 0.56 eV when fixed by the rival phases.

Another start ended at nearly the same energy.

```
1 F= -.14593156E+04 E0= -.14591835E+04  d E =-.264305E+00
```

#### The Tl interstitial, from void 1

##### Charge 0

VASP printed this energy after each step of the relaxation, in eV, and then these last iterations.

```
   1 F= -.15654596E+04 E0= -.15653314E+04  d E =-.256490E+00
   1 F= -.15655398E+04 E0= -.15654131E+04  d E =-.156554E+04
   2 F= -.15656083E+04 E0= -.15654837E+04  d E =-.156561E+04
   3 F= -.15656273E+04 E0= -.15655036E+04  d E =-.156563E+04
   4 F= -.15656459E+04 E0= -.15655226E+04  d E =-.156565E+04
   5 F= -.15656634E+04 E0= -.15655407E+04  d E =-.156566E+04
   6 F= -.15656763E+04 E0= -.15655537E+04  d E =-.156568E+04
   7 F= -.15657088E+04 E0= -.15655872E+04  d E =-.156571E+04
   8 F= -.15657259E+04 E0= -.15656049E+04  d E =-.156573E+04
   9 F= -.15657358E+04 E0= -.15656151E+04  d E =-.156574E+04
  10 F= -.15657447E+04 E0= -.15656242E+04  d E =-.156574E+04
  11 F= -.15657483E+04 E0= -.15656283E+04  d E =-.156575E+04
  12 F= -.15657511E+04 E0= -.15656313E+04  d E =-.156575E+04
  13 F= -.15657528E+04 E0= -.15656329E+04  d E =-.156575E+04
  14 F= -.15657549E+04 E0= -.15656351E+04  d E =-.156575E+04
  15 F= -.15657545E+04 E0= -.15656348E+04  d E =-.156575E+04
  16 F= -.15657564E+04 E0= -.15656369E+04  d E =-.156576E+04
  17 F= -.15657565E+04 E0= -.15656371E+04  d E =-.156576E+04
  18 F= -.15657579E+04 E0= -.15656386E+04  d E =-.156576E+04
   1 F= -.15657583E+04 E0= -.15656394E+04  d E =-.237935E+00

       N       E                     dE             d eps       ncg     rms          rms(c)
...
DAV:   8    -0.156575643673E+04    0.15167E-01   -0.32242E-02  2880   0.231E-01    0.302E-01
DAV:   9    -0.156575981175E+04   -0.33750E-02   -0.11356E-02  2824   0.175E-01    0.287E-01
DAV:  10    -0.156575990978E+04   -0.98034E-04   -0.12146E-02  2760   0.127E-01    0.315E-01
DAV:  11    -0.156575809327E+04    0.18165E-02   -0.41306E-03  2560   0.889E-02    0.991E-02
DAV:  12    -0.156575837121E+04   -0.27794E-03   -0.69410E-04  2072   0.424E-02    0.398E-02
DAV:  13    -0.156575833273E+04    0.38483E-04   -0.17318E-04  1640   0.192E-02
   1 F= -.15657583E+04 E0= -.15656394E+04  d E =-.237935E+00

  free  energy   TOTEN  =     -1565.75833273 eV
  energy  without entropy=    -1565.52039819  energy(sigma->0) =    -1565.63936546
```

It started from PET-MAD's structure, slightly shaken. In 20 steps F fell by 0.30 eV, E0 ended at −1565.6394 eV, and the largest force ended at 0.114 eV/Å.

Its atoms are N 1 to 18, K 19 to 30, Rb 31 to 44, Cs 45 to 58 and Tl 59 to 73. These are the relaxed atoms nearest to the defect, and any others that moved far.

| Atom | From the defect (Å) | Offset x, y, z (Å) | Moved (Å) |
|---|---|---|---|
| Tl73 (the defect's) | 0.00 | 0.00 0.00 0.00 |  |
| Rb38 | 3.68 | −3.49 0.98 0.69 | 0.52 |
| Rb33 | 3.77 | 0.41 −0.17 3.74 | 1.14 |
| Rb31 | 3.95 | 3.87 0.17 0.74 | 1.74 |
| Cs45 | 3.99 | 1.54 1.99 −3.09 | 0.15 |
| Cs48 | 3.99 | 1.75 −3.31 −1.39 | 0.32 |
| Rb39 | 4.01 | 0.88 3.73 1.18 | 0.94 |
| Rb32 | 4.12 | −1.96 −3.34 1.40 | 0.71 |
| Cs56 | 4.35 | −2.24 −1.30 −3.49 | 0.20 |
| N1 | 5.39 | −0.21 −3.94 −3.68 | 0.17 |
| N9 | 5.48 | −0.35 0.65 −5.43 | 0.12 |
| N4 | 5.80 | −0.35 4.47 −3.68 | 0.13 |
| Cs50 | 6.17 | −2.68 2.69 −4.87 | 0.15 |
| Cs46 | 6.20 | 1.33 −1.96 −5.73 | 0.09 |
| Rb42 | 6.67 | −4.07 −0.86 5.21 | 0.87 |
| Cs55 | 7.51 | −6.50 −3.54 −1.28 | 0.59 |
| Rb43 | 7.64 | 5.30 3.96 3.82 | 0.58 |
| Rb40 | 8.41 | −8.17 0.26 1.94 | 1.26 |
| Rb34 | 8.91 | −2.19 −5.57 6.60 | 0.34 |

E_defect − E_perfect = −1565.6394 − (−1512.8488) = −52.791 eV.

With the second sampling of k the same atoms gave this.

```
   1 F= -.15656940E+04 E0= -.15655767E+04  d E =-.234542E+00
```

There the difference is −1565.5767 − (−1512.8324) = −52.744 eV, which is the one used, as that mesh is denser. The error bar is √(0.046² + 0.002²), which is rounded to 0.05 eV.

Against the pure elements, E_f = −52.744 − (−52.815) = 0.07 ± 0.05 eV. It becomes 0.07 − (−0.26) = 0.33 eV when fixed by the rival phases.

#### The Tl-on-Cs antisite, on site Cs7

##### Charge 0

VASP printed this energy after each step of the relaxation, in eV, and then these last iterations.

```
   1 F= -.15404321E+04 E0= -.15403010E+04  d E =-.262163E+00
   1 F= -.15404858E+04 E0= -.15403550E+04  d E =-.154049E+04
   2 F= -.15405145E+04 E0= -.15403836E+04  d E =-.154051E+04
   3 F= -.15405264E+04 E0= -.15403951E+04  d E =-.154053E+04
   4 F= -.15405361E+04 E0= -.15404042E+04  d E =-.154054E+04
   5 F= -.15405441E+04 E0= -.15404120E+04  d E =-.154054E+04
   6 F= -.15405526E+04 E0= -.15404203E+04  d E =-.154055E+04
   7 F= -.15405523E+04 E0= -.15404205E+04  d E =-.154055E+04
   8 F= -.15405571E+04 E0= -.15404251E+04  d E =-.154056E+04
   9 F= -.15405591E+04 E0= -.15404271E+04  d E =-.154056E+04
  10 F= -.15405600E+04 E0= -.15404281E+04  d E =-.154056E+04
  11 F= -.15405486E+04 E0= -.15404183E+04  d E =-.154055E+04
  12 F= -.15405613E+04 E0= -.15404300E+04  d E =-.154056E+04
  13 F= -.15405622E+04 E0= -.15404304E+04  d E =-.154056E+04
  14 F= -.15405625E+04 E0= -.15404306E+04  d E =-.154056E+04
  15 F= -.15405546E+04 E0= -.15404229E+04  d E =-.154055E+04
   1 F= -.15405545E+04 E0= -.15404229E+04  d E =-.263255E+00

       N       E                     dE             d eps       ncg     rms          rms(c)
DAV:   1    -0.154055916811E+04   -0.15406E+04   -0.14172E-02  2368   0.154E-01    0.385E-01
DAV:   2    -0.154065257040E+04   -0.93402E-01   -0.53954E-01  3088   0.674E-01    0.208E+00
DAV:   3    -0.154055357603E+04    0.98994E-01   -0.35136E-01  3120   0.595E-01    0.347E-01
DAV:   4    -0.154055411590E+04   -0.53987E-03   -0.15701E-02  2928   0.182E-01    0.641E-02
DAV:   5    -0.154055465204E+04   -0.53614E-03   -0.21114E-03  2528   0.605E-02    0.112E-01
DAV:   6    -0.154055451704E+04    0.13500E-03   -0.79905E-04  1808   0.275E-02
   1 F= -.15405545E+04 E0= -.15404229E+04  d E =-.263255E+00

  free  energy   TOTEN  =     -1540.55451704 eV
  energy  without entropy=    -1540.29126244  energy(sigma->0) =    -1540.42288974
```

It started from PET-MAD's structure, slightly shaken. In 17 steps F fell by 0.12 eV, E0 ended at −1540.4229 eV, and the largest force ended at 0.094 eV/Å.

Its atoms are N 1 to 18, K 19 to 30, Rb 31 to 44, Cs 45 to 57 and Tl 58 to 72. These are the relaxed atoms nearest to the defect, and any others that moved far.

| Atom | From the defect (Å) | Offset x, y, z (Å) | Moved (Å) |
|---|---|---|---|
| Tl58 (the defect's) | 0.00 | 0.00 0.00 0.00 | 1.27 |
| Tl69 | 3.15 | −2.79 0.74 1.27 | 0.19 |
| Tl68 | 3.30 | −0.07 2.13 2.51 | 0.05 |
| K28 | 3.70 | −1.37 3.28 −1.04 | 0.10 |
| Tl64 | 3.77 | −1.05 −0.78 3.53 | 0.14 |
| K27 | 3.83 | 2.81 2.58 0.37 | 0.12 |
| Rb44 | 3.98 | 2.57 −0.53 2.99 | 0.53 |
| Rb34 | 4.32 | 3.84 −0.71 −1.84 | 0.89 |
| Rb43 | 4.33 | 0.21 0.68 −4.27 | 0.64 |
| Rb41 | 4.39 | −3.74 −0.51 −2.24 | 0.14 |
| K20 | 4.42 | −3.09 −2.79 1.49 | 0.31 |
| Rb35 | 5.23 | −0.36 −3.88 −3.48 | 0.54 |
| Tl70 | 5.28 | 2.03 −4.36 2.18 | 0.09 |
| Tl72 | 5.55 | −2.95 1.76 4.36 | 0.19 |
| Rb39 | 8.61 | −4.15 1.38 −7.42 | 0.33 |

E_defect − E_perfect = −1540.4229 − (−1512.8488) = −27.574 eV.

With the second sampling of k the same atoms gave this.

```
   1 F= -.15405053E+04 E0= -.15403762E+04  d E =-.258366E+00
```

There the difference is −1540.3762 − (−1512.8324) = −27.544 eV, which is the one used, as that mesh is denser. The error bar is √(0.030² + 0.014²), which is rounded to 0.04 eV.

Against the pure elements, E_f = −27.544 + (−24.564) − (−52.815) = 0.71 ± 0.04 eV. It becomes 0.71 + (−0.06) − (−0.26) = 0.91 eV when fixed by the rival phases.

#### The Tl-on-K antisite, on site K3

##### Charge 0

VASP printed this energy after each step of the relaxation, in eV, and then these last iterations.

```
   1 F= -.15598171E+04 E0= -.15596839E+04  d E =-.266399E+00
   1 F= -.15598677E+04 E0= -.15597348E+04  d E =-.155987E+04
   2 F= -.15598898E+04 E0= -.15597569E+04  d E =-.155989E+04
   3 F= -.15598984E+04 E0= -.15597653E+04  d E =-.155990E+04
   4 F= -.15599051E+04 E0= -.15597720E+04  d E =-.155991E+04
   5 F= -.15599092E+04 E0= -.15597761E+04  d E =-.155991E+04
   6 F= -.15599125E+04 E0= -.15597793E+04  d E =-.155991E+04
   7 F= -.15599136E+04 E0= -.15597804E+04  d E =-.155991E+04
   8 F= -.15599073E+04 E0= -.15597745E+04  d E =-.155991E+04
   9 F= -.15599152E+04 E0= -.15597820E+04  d E =-.155992E+04
  10 F= -.15599159E+04 E0= -.15597828E+04  d E =-.155992E+04
  11 F= -.15598994E+04 E0= -.15597658E+04  d E =-.155990E+04
  12 F= -.15599161E+04 E0= -.15597828E+04  d E =-.155992E+04
  13 F= -.15599164E+04 E0= -.15597833E+04  d E =-.155992E+04
   1 F= -.15599171E+04 E0= -.15597838E+04  d E =-.266473E+00

       N       E                     dE             d eps       ncg     rms          rms(c)
...
DAV:   6    -0.155991705138E+04    0.18720E-01   -0.54990E-02  3032   0.270E-01    0.442E-01
DAV:   7    -0.155991974761E+04   -0.26962E-02   -0.26675E-02  2928   0.170E-01    0.551E-01
DAV:   8    -0.155991728920E+04    0.24584E-02   -0.10532E-02  2928   0.125E-01    0.222E-01
DAV:   9    -0.155991848534E+04   -0.11961E-02   -0.73205E-03  2648   0.900E-02    0.376E-01
DAV:  10    -0.155991706686E+04    0.14185E-02   -0.39061E-03  2592   0.700E-02    0.986E-02
DAV:  11    -0.155991705247E+04    0.14389E-04   -0.99459E-04  2216   0.397E-02
   1 F= -.15599171E+04 E0= -.15597838E+04  d E =-.266473E+00

  free  energy   TOTEN  =     -1559.91705247 eV
  energy  without entropy=    -1559.65057926  energy(sigma->0) =    -1559.78381587
```

It started from PET-MAD's structure, slightly shaken. In 15 steps F fell by 0.10 eV, E0 ended at −1559.7838 eV, and the largest force ended at 0.079 eV/Å.

Its atoms are N 1 to 18, K 19 to 29, Rb 30 to 43, Cs 44 to 57 and Tl 58 to 72. These are the relaxed atoms nearest to the defect, and any others that moved far.

| Atom | From the defect (Å) | Offset x, y, z (Å) | Moved (Å) |
|---|---|---|---|
| Tl58 (the defect's) | 0.00 | 0.00 0.00 0.00 | 0.49 |
| Tl69 | 3.11 | 2.24 −1.90 1.02 | 0.17 |
| Tl70 | 3.19 | 2.30 1.34 1.76 | 0.09 |
| Tl61 | 3.93 | −3.23 −0.74 2.12 | 0.15 |
| K20 | 3.96 | −2.65 2.70 1.15 | 0.33 |
| Rb34 | 4.04 | −0.15 1.31 −3.82 | 0.61 |
| K27 | 4.05 | 3.76 0.33 −1.48 | 0.04 |
| K19 | 4.15 | −0.66 1.06 3.96 | 0.14 |
| Rb40 | 4.16 | 1.04 −3.06 −2.62 | 0.48 |
| K21 | 4.34 | −4.10 0.17 −1.42 | 0.56 |
| Cs50 | 4.40 | 0.72 4.32 −0.34 | 0.11 |
| Rb36 | 4.42 | −0.50 −3.23 2.98 | 0.08 |
| Cs57 | 4.71 | −2.59 −3.92 −0.31 | 0.30 |
| Tl72 | 4.80 | 2.32 −0.97 4.08 | 0.12 |

E_defect − E_perfect = −1559.7838 − (−1512.8488) = −46.935 eV.

With the second sampling of k the same atoms gave this.

```
   1 F= -.15599100E+04 E0= -.15597820E+04  d E =-.255976E+00
```

There the difference is −1559.7820 − (−1512.8324) = −46.950 eV, which is the one used, as that mesh is denser. The error bar is √(0.015² + 0.005²), which is rounded to 0.02 eV.

Against the pure elements, E_f = −46.950 + (−5.710) − (−52.815) = 0.16 ± 0.02 eV. It becomes 0.16 + (0.03) − (−0.26) = 0.45 eV when fixed by the rival phases.

#### The Tl-on-Rb antisite, on site Rb4

##### Charge 0

VASP printed this energy after each step of the relaxation, in eV, and then these last iterations.

```
   1 F= -.15518186E+04 E0= -.15516866E+04  d E =-.263911E+00
   1 F= -.15518840E+04 E0= -.15517531E+04  d E =-.155188E+04
   2 F= -.15519473E+04 E0= -.15518183E+04  d E =-.155195E+04
   3 F= -.15519666E+04 E0= -.15518378E+04  d E =-.155197E+04
   4 F= -.15519870E+04 E0= -.15518578E+04  d E =-.155199E+04
   5 F= -.15520010E+04 E0= -.15518711E+04  d E =-.155200E+04
   6 F= -.15520116E+04 E0= -.15518813E+04  d E =-.155201E+04
   7 F= -.15520212E+04 E0= -.15518909E+04  d E =-.155202E+04
   8 F= -.15520300E+04 E0= -.15519001E+04  d E =-.155203E+04
   9 F= -.15520345E+04 E0= -.15519051E+04  d E =-.155203E+04
  10 F= -.15520391E+04 E0= -.15519105E+04  d E =-.155204E+04
  11 F= -.15520417E+04 E0= -.15519134E+04  d E =-.155204E+04
  12 F= -.15520444E+04 E0= -.15519161E+04  d E =-.155204E+04
  13 F= -.15520472E+04 E0= -.15519191E+04  d E =-.155205E+04
  14 F= -.15520489E+04 E0= -.15519213E+04  d E =-.155205E+04
  15 F= -.15520505E+04 E0= -.15519231E+04  d E =-.155205E+04
  16 F= -.15520377E+04 E0= -.15519133E+04  d E =-.155204E+04
  17 F= -.15520529E+04 E0= -.15519267E+04  d E =-.155205E+04
  18 F= -.15520532E+04 E0= -.15519262E+04  d E =-.155205E+04
   1 F= -.15520541E+04 E0= -.15519274E+04  d E =-.253307E+00

       N       E                     dE             d eps       ncg     rms          rms(c)
...
DAV:   7    -0.155205833527E+04   -0.72942E-03   -0.64869E-02  3112   0.264E-01    0.606E-01
DAV:   8    -0.155205497694E+04    0.33583E-02   -0.33234E-02  3008   0.223E-01    0.410E-01
DAV:   9    -0.155205472584E+04    0.25109E-03   -0.84957E-03  2968   0.132E-01    0.235E-01
DAV:  10    -0.155205477704E+04   -0.51193E-04   -0.59889E-03  2576   0.893E-02    0.245E-01
DAV:  11    -0.155205398525E+04    0.79179E-03   -0.19029E-03  2336   0.565E-02    0.704E-02
DAV:  12    -0.155205408441E+04   -0.99164E-04   -0.70162E-04  2072   0.305E-02
   1 F= -.15520541E+04 E0= -.15519274E+04  d E =-.253307E+00

  free  energy   TOTEN  =     -1552.05408441 eV
  energy  without entropy=    -1551.80077697  energy(sigma->0) =    -1551.92743069
```

It started from PET-MAD's structure, slightly shaken. In 20 steps F fell by 0.24 eV, E0 ended at −1551.9274 eV, and the largest force ended at 0.080 eV/Å.

Its atoms are N 1 to 18, K 19 to 30, Rb 31 to 43, Cs 44 to 57 and Tl 58 to 72. These are the relaxed atoms nearest to the defect, and any others that moved far.

| Atom | From the defect (Å) | Offset x, y, z (Å) | Moved (Å) |
|---|---|---|---|
| Tl58 (the defect's) | 0.00 | 0.00 0.00 0.00 | 1.23 |
| Tl62 | 3.05 | 0.94 0.83 2.78 | 0.22 |
| K27 | 3.68 | −1.95 2.55 1.81 | 0.14 |
| Rb39 | 3.69 | −1.07 −2.22 −2.75 | 2.58 |
| K22 | 3.79 | 2.22 3.05 0.33 | 0.08 |
| K26 | 3.87 | 0.18 −2.71 2.76 | 0.33 |
| Rb41 | 3.97 | −1.36 2.86 −2.39 | 1.30 |
| Rb35 | 4.11 | 2.96 −0.02 −2.86 | 1.13 |
| Cs57 | 4.35 | 3.88 −1.38 1.40 | 0.10 |
| Cs50 | 4.55 | −4.19 −1.27 1.23 | 0.38 |
| Rb43 | 5.22 | −2.10 −0.44 4.76 | 0.10 |
| Tl63 | 5.50 | 0.86 4.07 3.60 | 0.16 |
| Tl71 | 5.65 | 2.49 −0.85 5.00 | 0.05 |
| K28 | 5.70 | −1.49 −5.49 0.35 | 0.09 |
| Rb32 | 6.73 | −0.71 0.76 −6.65 | 0.45 |
| Rb42 | 6.91 | −5.40 1.20 −4.15 | 1.16 |
| Rb33 | 7.32 | 2.62 4.55 −5.10 | 0.44 |
| Rb34 | 7.59 | −5.52 −4.54 −2.57 | 0.39 |
| Rb37 | 7.84 | 2.74 −2.86 −6.77 | 0.95 |
| Rb31 | 8.68 | −4.33 −2.83 −6.97 | 0.84 |
| Rb38 | 9.35 | 6.98 0.66 −6.18 | 0.90 |

E_defect − E_perfect = −1551.9274 − (−1512.8488) = −39.079 eV.

With the second sampling of k the same atoms gave this.

```
   1 F= -.15519841E+04 E0= -.15518578E+04  d E =-.252611E+00
```

There the difference is −1551.8578 − (−1512.8324) = −39.025 eV, which is the one used, as that mesh is denser. The error bar is √(0.053² + 0.002²), which is rounded to 0.06 eV.

Against the pure elements, E_f = −39.025 + (−13.638) − (−52.815) = 0.15 ± 0.06 eV. It becomes 0.15 + (0.05) − (−0.26) = 0.46 eV when fixed by the rival phases.

##### Charge 0, another start, from Rb1

VASP printed this energy after each step of the relaxation, in eV, and then these last iterations.

```
   1 F= -.15518070E+04 E0= -.15516889E+04  d E =-.236320E+00
   1 F= -.15518740E+04 E0= -.15517576E+04  d E =-.155187E+04
   2 F= -.15519401E+04 E0= -.15518274E+04  d E =-.155194E+04
   3 F= -.15519580E+04 E0= -.15518470E+04  d E =-.155196E+04
   4 F= -.15519763E+04 E0= -.15518668E+04  d E =-.155198E+04
   5 F= -.15519827E+04 E0= -.15518734E+04  d E =-.155198E+04
   6 F= -.15519878E+04 E0= -.15518787E+04  d E =-.155199E+04
   7 F= -.15519914E+04 E0= -.15518823E+04  d E =-.155199E+04
   8 F= -.15519952E+04 E0= -.15518865E+04  d E =-.155200E+04
   9 F= -.15519975E+04 E0= -.15518892E+04  d E =-.155200E+04
  10 F= -.15520005E+04 E0= -.15518926E+04  d E =-.155200E+04
  11 F= -.15520025E+04 E0= -.15518949E+04  d E =-.155200E+04
  12 F= -.15520044E+04 E0= -.15518970E+04  d E =-.155200E+04
  13 F= -.15520059E+04 E0= -.15518984E+04  d E =-.155201E+04
  14 F= -.15520061E+04 E0= -.15518986E+04  d E =-.155201E+04
  15 F= -.15520067E+04 E0= -.15518993E+04  d E =-.155201E+04
  16 F= -.15520003E+04 E0= -.15518937E+04  d E =-.155200E+04
  17 F= -.15520066E+04 E0= -.15518998E+04  d E =-.155201E+04
  18 F= -.15520057E+04 E0= -.15518988E+04  d E =-.155201E+04
   1 F= -.15520080E+04 E0= -.15519008E+04  d E =-.214421E+00

       N       E                     dE             d eps       ncg     rms          rms(c)
...
DAV:   9    -0.155201719080E+04   -0.11331E-01   -0.59637E-02  3096   0.280E-01    0.940E-01
DAV:  10    -0.155200774511E+04    0.94457E-02   -0.19126E-02  2888   0.173E-01    0.323E-01
DAV:  11    -0.155200792500E+04   -0.17988E-03   -0.64934E-03  2616   0.127E-01    0.151E-01
DAV:  12    -0.155200835947E+04   -0.43447E-03   -0.30726E-03  2480   0.632E-02    0.157E-01
DAV:  13    -0.155200785678E+04    0.50269E-03   -0.15369E-03  2072   0.427E-02    0.649E-02
DAV:  14    -0.155200799529E+04   -0.13851E-03   -0.35619E-04  1864   0.254E-02
   1 F= -.15520080E+04 E0= -.15519008E+04  d E =-.214421E+00

  free  energy   TOTEN  =     -1552.00799529 eV
  energy  without entropy=    -1551.79357478  energy(sigma->0) =    -1551.90078503
```

It started from PET-OMat's structure, slightly shaken. In 20 steps F fell by 0.20 eV, E0 ended at −1551.9008 eV, and the largest force ended at 0.095 eV/Å.

Its atoms are N 1 to 18, K 19 to 30, Rb 31 to 43, Cs 44 to 57 and Tl 58 to 72. These are the relaxed atoms nearest to the defect, and any others that moved far.

| Atom | From the defect (Å) | Offset x, y, z (Å) | Moved (Å) |
|---|---|---|---|
| Tl58 (the defect's) | 0.00 | 0.00 0.00 0.00 | 0.66 |
| Rb32 | 3.77 | −3.43 −0.07 1.57 | 0.90 |
| Rb39 | 3.80 | 3.72 −0.29 0.70 | 1.52 |
| Rb38 | 3.92 | 0.63 −3.86 0.18 | 0.79 |
| Rb42 | 4.08 | 0.23 3.14 2.59 | 1.03 |
| Rb34 | 4.14 | 0.53 −1.19 3.93 | 0.73 |
| Cs54 | 4.27 | 0.44 3.73 −2.02 | 1.32 |
| Cs48 | 4.46 | 0.99 −1.57 −4.05 | 0.39 |
| Cs47 | 5.05 | −3.31 −3.11 −2.22 | 0.31 |
| Cs44 | 5.37 | −3.58 1.56 −3.69 | 0.13 |
| N2 | 6.02 | −1.67 −0.06 −5.79 | 0.05 |
| N3 | 6.11 | −1.52 −3.59 −4.71 | 0.13 |
| N10 | 6.18 | −1.69 4.14 −4.27 | 0.19 |
| Cs56 | 6.24 | 0.38 2.28 −5.80 | 0.17 |
| Rb35 | 6.50 | −2.80 −4.65 3.58 | 0.45 |
| Rb31 | 6.68 | 4.99 4.33 0.94 | 0.51 |
| Rb41 | 8.89 | 2.98 7.19 4.30 | 0.78 |

E_defect − E_perfect = −1551.9008 − (−1512.8488) = −39.052 eV.

With the second sampling of k the same atoms gave this.

```
   1 F= -.15518850E+04 E0= -.15517668E+04  d E =-.236505E+00
```

There the difference is −1551.7668 − (−1512.8324) = −38.934 eV, which is the one used, as that mesh is denser. The error bar is √(0.118² + 0.001²), which is rounded to 0.12 eV.

Against the pure elements, E_f = −38.934 + (−13.638) − (−52.815) = 0.24 ± 0.12 eV. It becomes 0.24 + (0.05) − (−0.26) = 0.55 eV when fixed by the rival phases. The first start shown for this charge has a formation energy lower by 0.091 eV, and that one counts.

#### The N vacancy, on site N2

##### Charge 0

VASP printed this energy after each step of the relaxation, in eV, and then these last iterations.

```
   1 F= -.15033952E+04 E0= -.15032608E+04  d E =-.268874E+00
   1 F= -.15034991E+04 E0= -.15033658E+04  d E =-.150350E+04
   2 F= -.15036315E+04 E0= -.15034995E+04  d E =-.150363E+04
   3 F= -.15036663E+04 E0= -.15035342E+04  d E =-.150367E+04
   4 F= -.15037339E+04 E0= -.15036009E+04  d E =-.150373E+04
   5 F= -.15037531E+04 E0= -.15036199E+04  d E =-.150375E+04
   6 F= -.15037783E+04 E0= -.15036447E+04  d E =-.150378E+04
   7 F= -.15037900E+04 E0= -.15036562E+04  d E =-.150379E+04
   8 F= -.15038052E+04 E0= -.15036710E+04  d E =-.150381E+04
   9 F= -.15038148E+04 E0= -.15036800E+04  d E =-.150381E+04
  10 F= -.15038202E+04 E0= -.15036848E+04  d E =-.150382E+04
  11 F= -.15038247E+04 E0= -.15036894E+04  d E =-.150382E+04
  12 F= -.15038264E+04 E0= -.15036912E+04  d E =-.150383E+04
  13 F= -.15038287E+04 E0= -.15036940E+04  d E =-.150383E+04
  14 F= -.15038305E+04 E0= -.15036958E+04  d E =-.150383E+04
  15 F= -.15038222E+04 E0= -.15036878E+04  d E =-.150382E+04
  16 F= -.15038322E+04 E0= -.15036976E+04  d E =-.150383E+04
  17 F= -.15038329E+04 E0= -.15036983E+04  d E =-.150383E+04
  18 F= -.15038324E+04 E0= -.15036978E+04  d E =-.150383E+04
   1 F= -.15038336E+04 E0= -.15036990E+04  d E =-.269190E+00

       N       E                     dE             d eps       ncg     rms          rms(c)
...
DAV:   9    -0.150383642138E+04   -0.49638E-02   -0.25202E-02  2824   0.193E-01    0.539E-01
DAV:  10    -0.150383499064E+04    0.14307E-02   -0.11863E-02  2592   0.139E-01    0.411E-01
DAV:  11    -0.150383360556E+04    0.13851E-02   -0.32317E-03  2520   0.791E-02    0.177E-01
DAV:  12    -0.150383376854E+04   -0.16298E-03   -0.13466E-03  2248   0.511E-02    0.135E-01
DAV:  13    -0.150383353796E+04    0.23058E-03   -0.52354E-04  1960   0.308E-02    0.273E-02
DAV:  14    -0.150383363247E+04   -0.94505E-04   -0.12205E-04  1632   0.183E-02
   1 F= -.15038336E+04 E0= -.15036990E+04  d E =-.269190E+00

  free  energy   TOTEN  =     -1503.83363247 eV
  energy  without entropy=    -1503.56444279  energy(sigma->0) =    -1503.69903763
```

It started from PET-MAD's structure, slightly shaken. In 20 steps F fell by 0.44 eV, E0 ended at −1503.6990 eV, and the largest force ended at 0.211 eV/Å.

Its atoms are N 1 to 17, K 18 to 29, Rb 30 to 43, Cs 44 to 57 and Tl 58 to 71. These are the relaxed atoms nearest to the defect, and any others that moved far.

| Atom | From the defect (Å) | Offset x, y, z (Å) | Moved (Å) |
|---|---|---|---|
| N7 | 1.49 | 1.01 −0.43 −1.00 | 0.49 |
| N4 | 2.43 | 1.08 −1.42 −1.64 | 0.25 |
| Cs45 | 2.90 | −1.92 −2.05 −0.71 | 0.36 |
| Cs56 | 2.98 | 2.01 2.19 0.25 | 0.20 |
| K22 | 3.07 | −0.88 1.01 −2.76 | 0.07 |
| Cs48 | 3.48 | 2.73 −1.63 1.40 | 0.17 |
| Cs44 | 3.50 | −2.10 1.75 2.19 | 0.22 |
| N5 | 3.51 | −3.25 1.05 −0.80 | 0.12 |
| N2 | 3.61 | 0.16 −3.47 0.99 | 0.18 |
| N8 | 3.93 | −3.92 0.27 −0.20 | 0.12 |
| N15 | 4.18 | −0.72 4.09 0.47 | 0.06 |
| K23 | 4.31 | 3.22 0.08 −2.86 | 0.14 |
| N9 | 4.47 | 0.00 4.24 1.40 | 0.05 |
| N17 | 4.59 | 4.57 0.33 −0.27 | 0.06 |

E_defect − E_perfect = −1503.6990 − (−1512.8488) = 9.150 eV.

With the second sampling of k the same atoms gave this.

```
   1 F= -.15038139E+04 E0= -.15036874E+04  d E =-.252999E+00
```

There the difference is −1503.6874 − (−1512.8324) = 9.145 eV, which is the one used, as that mesh is denser. The error bar is √(0.005² + 0.002²), which is rounded to 0.01 eV.

Against the pure elements, E_f = 9.145 + (−8.919) = 0.23 ± 0.01 eV. It becomes 0.23 + (−0.33) = −0.11 eV when fixed by the rival phases.

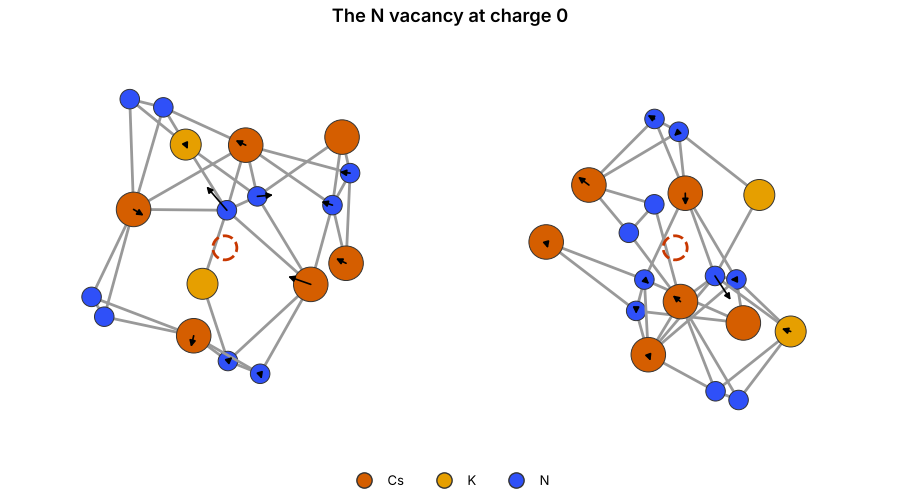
The relaxed atoms within 5.4 Å of the N vacancy at charge 0, in two views. The dashed ring is the site that was emptied. An arrow starts at an atom's new place and shows the move that brought it there, 2 times enlarged, where that is over 0.1 Å.

#### The N interstitial, from void 6

##### Charge 0

VASP printed this energy after each step of the relaxation, in eV, and then these last iterations.

```
   1 F= -.15200290E+04 E0= -.15199153E+04  d E =-.227295E+00
   1 F= -.15201134E+04 E0= -.15199997E+04  d E =-.152011E+04
   2 F= -.15201856E+04 E0= -.15200725E+04  d E =-.152019E+04
   3 F= -.15202040E+04 E0= -.15200917E+04  d E =-.152020E+04
   4 F= -.15202141E+04 E0= -.15201019E+04  d E =-.152021E+04
   5 F= -.15202222E+04 E0= -.15201098E+04  d E =-.152022E+04
   6 F= -.15202267E+04 E0= -.15201141E+04  d E =-.152023E+04
   7 F= -.15202323E+04 E0= -.15201196E+04  d E =-.152023E+04
   8 F= -.15202344E+04 E0= -.15201215E+04  d E =-.152023E+04
   9 F= -.15202361E+04 E0= -.15201232E+04  d E =-.152024E+04
  10 F= -.15202374E+04 E0= -.15201245E+04  d E =-.152024E+04
  11 F= -.15202376E+04 E0= -.15201249E+04  d E =-.152024E+04
  12 F= -.15202389E+04 E0= -.15201262E+04  d E =-.152024E+04
  13 F= -.15202298E+04 E0= -.15201174E+04  d E =-.152023E+04
  14 F= -.15202397E+04 E0= -.15201271E+04  d E =-.152024E+04
  15 F= -.15202401E+04 E0= -.15201275E+04  d E =-.152024E+04
   1 F= -.15202396E+04 E0= -.15201270E+04  d E =-.225154E+00

       N       E                     dE             d eps       ncg     rms          rms(c)
...
DAV:  13    -0.152024045836E+04    0.21058E-02   -0.20371E-02  2936   0.142E-01    0.400E-01
DAV:  14    -0.152023973133E+04    0.72703E-03   -0.69863E-03  2728   0.993E-02    0.134E-01
DAV:  15    -0.152023958351E+04    0.14783E-03   -0.12687E-03  2560   0.488E-02    0.557E-02
DAV:  16    -0.152023975841E+04   -0.17490E-03   -0.73223E-04  2032   0.291E-02    0.100E-01
DAV:  17    -0.152023955437E+04    0.20404E-03   -0.22909E-04  1632   0.192E-02    0.354E-02
DAV:  18    -0.152023956148E+04   -0.71097E-05   -0.18316E-04  1648   0.131E-02
   1 F= -.15202396E+04 E0= -.15201270E+04  d E =-.225154E+00

  free  energy   TOTEN  =     -1520.23956148 eV
  energy  without entropy=    -1520.01440771  energy(sigma->0) =    -1520.12698460
```

It started from PET-MAD's structure, slightly shaken. In 17 steps F fell by 0.21 eV, E0 ended at −1520.1270 eV, and the largest force ended at 0.034 eV/Å.

Its atoms are N 1 to 19, K 20 to 31, Rb 32 to 45, Cs 46 to 59 and Tl 60 to 73. These are the relaxed atoms nearest to the defect, and any others that moved far.

| Atom | From the defect (Å) | Offset x, y, z (Å) | Moved (Å) |
|---|---|---|---|
| N19 (the defect's) | 0.00 | 0.00 0.00 0.00 |  |
| K23 | 2.84 | 0.92 0.83 2.55 | 0.52 |
| Rb34 | 2.88 | 1.33 2.20 −1.29 | 1.22 |
| Rb37 | 2.88 | 2.38 −1.56 −0.48 | 0.44 |
| Rb33 | 2.90 | −1.07 −0.90 −2.54 | 1.27 |
| Rb43 | 2.90 | −2.32 1.72 0.28 | 0.43 |
| Rb35 | 2.92 | −1.18 −2.24 1.45 | 0.65 |
| K28 | 5.48 | −3.14 0.46 4.47 | 0.03 |
| Tl63 | 5.59 | −0.28 −1.31 5.43 | 0.06 |
| Rb44 | 6.02 | −5.71 −1.65 −0.94 | 0.13 |
| Cs59 | 6.11 | 2.84 −3.43 4.19 | 0.04 |
| Rb36 | 6.18 | 5.84 2.03 0.19 | 0.04 |
| Rb39 | 6.21 | −2.19 3.78 −4.41 | 0.29 |
| Rb41 | 6.38 | −1.98 −5.62 −2.26 | 0.03 |
| Rb40 | 7.54 | 6.58 −1.48 −3.37 | 0.56 |
| Rb32 | 7.97 | 5.63 3.51 −4.42 | 0.58 |

These pairs are much closer than any of their kind in the perfect crystal: Rb–Rb at 3.99 Å and Rb–Rb at 4.01 Å.

E_defect − E_perfect = −1520.1270 − (−1512.8488) = −7.278 eV.

With the second sampling of k the same atoms gave this.

```
   1 F= -.15201250E+04 E0= -.15200034E+04  d E =-.243163E+00
```

There the difference is −1520.0034 − (−1512.8324) = −7.171 eV, which is the one used, as that mesh is denser. The error bar is √(0.107² + 0.001²), which is rounded to 0.11 eV.

Against the pure elements, E_f = −7.171 − (−8.919) = 1.75 ± 0.11 eV. It becomes 1.75 − (−0.33) = 2.08 eV when fixed by the rival phases.

### All the formation energies

| Defect | fixed by the rival phases (eV) | Error bar (eV) |
|---|---|---|
| Cs vacancy | 0.45 | 0.01 |
| Cs interstitial | 0.45 | 0.01 |
| Cs-on-K antisite | 0.07 | 0.01 |
| Cs-on-Rb antisite | 0.05 | 0.01 |
| Cs-on-Tl antisite | 0.66 | 0.08 |
| K vacancy | 0.54 | 0.02 |
| K interstitial | 0.28 | 0.01 |
| K-on-Cs antisite | 0.01 | 0.01 |
| K-on-Rb antisite | 0.01 | 0.01 |
| K-on-Tl antisite | 0.48 | 0.05 |
| Rb vacancy | 0.27 | 0.02 |
| Rb interstitial | 0.31 | 0.02 |
| Rb-on-Cs antisite | −0.03 | 0.01 |
| Rb-on-K antisite | −0.01 | 0.01 |
| Rb-on-Tl antisite | 0.54 | 0.06 |
| Tl vacancy | 0.56 | 0.04 |
| Tl interstitial | 0.33 | 0.05 |
| Tl-on-Cs antisite | 0.91 | 0.04 |
| Tl-on-K antisite | 0.45 | 0.02 |
| Tl-on-Rb antisite | 0.46 | 0.06 |
| N vacancy | −0.11 | 0.01 |
| N interstitial | 2.08 | 0.11 |

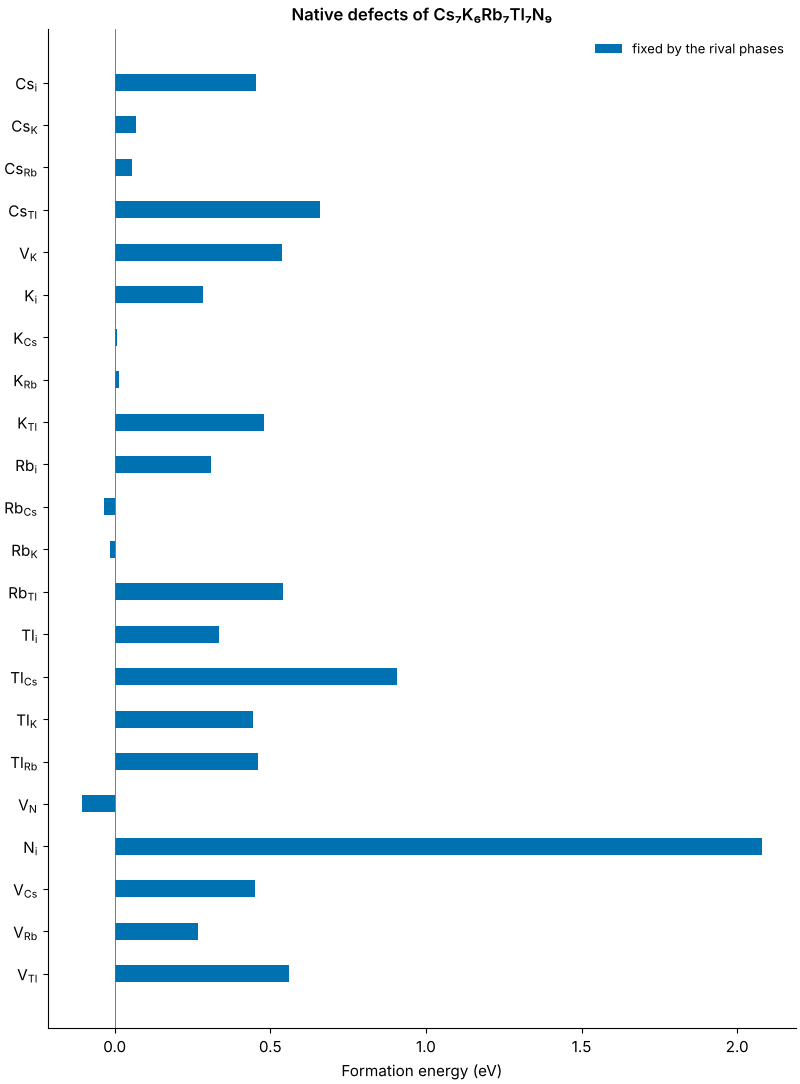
Each defect's formation energy at the chemical potentials that the neighbouring phases fix. V is a vacancy. A subscript i marks an interstitial. A pair of elements is an atom of the first on a site of the second.

### Disorder that keeps the composition

A set of defects that keeps the composition has an energy that depends on no chemical potential. Its members are far apart. In its error bar their changes with k add with their signs.

| Set | Defects | Their E_f against the pure elements (eV) | Sum (eV) | For each defect (eV) |
|---|---|---|---|---|
| K–Rb exchange | K-on-Rb antisite, Rb-on-K antisite | (−0.01) + (0.00) | 0.00 ± 0.01 | 0.00 |
| Cs–Rb exchange | Cs-on-Rb antisite, Rb-on-Cs antisite | (−0.05) + (0.07) | 0.02 ± 0.01 | 0.01 |
| Cs–K exchange | Cs-on-K antisite, K-on-Cs antisite | (−0.02) + (0.10) | 0.08 ± 0.02 | 0.04 |
| Rb Frenkel pair | Rb vacancy, Rb interstitial | (0.22) + (0.36) | 0.58 ± 0.01 | 0.29 |
| Schottky set | 7 × Cs vacancy, 6 × K vacancy, 9 × N vacancy, 7 × Rb vacancy, 7 × Tl vacancy | 7 × (0.51) + 6 × (0.51) + 9 × (0.23) + 7 × (0.22) + 7 × (0.82), with 36 atoms returned to the crystal at −0.133 each | 11.20 ± 0.19 | 0.31 |
| K Frenkel pair | K vacancy, K interstitial | (0.51) + (0.31) | 0.82 ± 0.02 | 0.41 |
| Tl Frenkel pair | Tl vacancy, Tl interstitial | (0.82) + (0.07) | 0.89 ± 0.01 | 0.45 |
| Cs Frenkel pair | Cs vacancy, Cs interstitial | (0.51) + (0.39) | 0.90 ± 0.01 | 0.45 |
| K–Tl exchange | K-on-Tl antisite, Tl-on-K antisite | (0.77) + (0.16) | 0.93 ± 0.07 | 0.46 |
| Rb–Tl exchange | Rb-on-Tl antisite, Tl-on-Rb antisite | (0.85) + (0.15) | 1.00 ± 0.01 | 0.50 |
| Cs–Tl exchange | Cs-on-Tl antisite, Tl-on-Cs antisite | (0.86) + (0.71) | 1.57 ± 0.06 | 0.78 |
| N Frenkel pair | N vacancy, N interstitial | (0.23) + (1.75) | 1.97 ± 0.11 | 0.99 |

### Limits

The supercell has 72 atoms, and no larger one was tried. Each kind was calculated on one site, from one start, except for the few that were started again, where the lowest formation energy counts. Clusters and impurities are left out, so the cheapest defect is only that among defects of single atoms. The crystal has covalent N–N bonds, so a defect of a whole bonded group, which wasn't tried, could be cheaper. In 7 of the states that count the energy had nearly stopped falling, but a force of over 0.1 eV/Å was left. The error bars cover the k-points, and the unfinished relaxation, and leave out the cell's size, the functional and any lower minimum that no start found.
